# Simulated properties of Eu3Nb4CrO16, polymorph S1

The nominal charges in Eu3Nb4CrO16 are Eu +3, Nb +5, Cr +3 and O -2. A structure search gave the polymorphs and their orderings their names. “The learned potential” is the interatomic potential of that search. PET-MAD and PET-OMat are open learned potentials, and are named wherever they're used. Our DFT code, like VASP, is a plane-wave DFT code. These logs supplement a report on the compound, whose other calculations supply the inputs that aren't derived here.

S1, an ordered state, as calculated in r²SCAN+rVV10 with no U, in fractional coordinates:
P2/c; a 19.933, b 5.539, c 5.246, α 90.0, β 94.7, γ 90.0
Eu 2f 0.500 0.741 0.750
Eu 4g 0.241 0.260 0.273
Nb 4g 0.370 0.803 0.261
Nb 4g 0.888 0.816 0.195
Cr 2e 0.000 0.645 0.750
O 4g 0.689 0.940 0.994
O 4g 0.570 0.060 0.983
O 4g 0.566 0.413 0.597
O 4g 0.693 0.586 0.381
O 4g 0.172 0.938 0.046
O 4g 0.064 0.127 0.114
O 4g 0.052 0.380 0.593
O 4g 0.176 0.591 0.414
Eu has 8 O at 2.32–2.51 Å; Nb has 6 O at 1.84–2.23 Å; Cr has 6 O at 1.96–2.01 Å.
By those neighbours, the Eu polyhedra share edges with one another and form sheets; the Nb polyhedra share edges with one another and form chains; the Cr polyhedra share edges with one another and form chains. All the bonds between cations and anions together form a three-dimensional network.

A calculation below may use another cell or other axes, or relax the structure again.

## Magnetism of Eu3Nb4CrO16, polymorph S1

The report has this polymorph's magnetic study, which fixed its Hubbard U as follows.

Our DFT code, linear response in r²SCAN+U, polymorph S1, in a first state, with U in = Cr 4.0 eV, Eu 4.0 eV, cell repeated 2×1×1
Crystal: 96 atoms, lattice volume = 1154.415 Å³
Cr (atom 32 and its equivalents): n₀ = 4.1535, χ₀ = -0.2043 eV⁻¹, χ = -0.1178 eV⁻¹, U = 3.597 eV
Eu (atom 42 and its equivalents): n₀ = 6.0903, χ₀ = -0.0468 eV⁻¹, χ = -0.0418 eV⁻¹, U = 2.553 eV
Eu (atom 43 and its equivalents): n₀ = 6.0888, χ₀ = -0.0464 eV⁻¹, χ = -0.0415 eV⁻¹, U = 2.544 eV

Our DFT code, linear response in r²SCAN+U, polymorph S1, in the lowest state of an earlier search, with U in = Cr 3.6 eV, Eu 2.55 eV, cell repeated 2×1×1
Crystal: 96 atoms, lattice volume = 1154.415 Å³
Cr (atom 32 and its equivalents): n₀ = 4.1651, χ₀ = -0.2076 eV⁻¹, χ = -0.1187 eV⁻¹, U = 3.606 eV
Cr (atom 33 and its equivalents): n₀ = 4.1651, χ₀ = -0.2076 eV⁻¹, χ = -0.1187 eV⁻¹, U = 3.606 eV
Eu (atom 42 and its equivalents): n₀ = 6.1181, χ₀ = -0.0660 eV⁻¹, χ = -0.0545 eV⁻¹, U = 3.212 eV
Eu (atom 43 and its equivalents): n₀ = 6.1164, χ₀ = -0.0657 eV⁻¹, χ = -0.0543 eV⁻¹, U = 3.210 eV
Eu (atom 44 and its equivalents): n₀ = 6.1181, χ₀ = -0.0660 eV⁻¹, χ = -0.0545 eV⁻¹, U = 3.212 eV
Eu (atom 45 and its equivalents): n₀ = 6.1164, χ₀ = -0.0657 eV⁻¹, χ = -0.0543 eV⁻¹, U = 3.211 eV

Our DFT code, linear response in r²SCAN+U, polymorph S1, in the lowest state of that study, with U in = Cr 3.61 eV, Eu 3.21 eV, cell repeated 2×1×1
Crystal: 96 atoms, lattice volume = 1154.415 Å³
Cr (atom 32 and its equivalents): n₀ = 4.1648, χ₀ = -0.2074 eV⁻¹, χ = -0.1187 eV⁻¹, U = 3.603 eV
Eu (atom 42 and its equivalents): n₀ = 6.1046, χ₀ = -0.0563 eV⁻¹, χ = -0.0484 eV⁻¹, U = 2.920 eV
Eu (atom 43 and its equivalents): n₀ = 6.1030, χ₀ = -0.0560 eV⁻¹, χ = -0.0481 eV⁻¹, U = 2.917 eV

U by element, polymorph S1. The U used comes from the state before the last search, as the mean over that element's sites, and the last column is how far it moves when recalculated in that search's lowest state
element  U used (eV)  from             change (eV)
Cr       3.61         linear response  -0.01
Eu       3.21         linear response  -0.29

## Elastic constants of Eu3Nb4CrO16, polymorph S1

The elastic tensor says how hard the crystal is to deform in each way, and so whether it is mechanically stable, how stiff a polycrystal or a film of it would be, and how fast sound travels in it. It is found here by straining the cell a little, relaxing the atoms and reading the stress.

### The set-up

The calculations are in VASP, with the projector augmented-wave method, plane waves up to 600 eV and r²SCAN+rVV10 with a Hubbard U of 2.9 eV on Cr's d shell (fitted to half of HSE06's gap) and 5.6 eV on Eu's f shell (fitted to HSE06's gap). The cell has 48 atoms, and its k-mesh is 4×4×1, centred on Γ. The usual mixing of densities diverges here, so at each point the energy is minimised directly. A few ordinary cycles then give the levels and the stress, and the listings are of those. There is no spin–orbit coupling. Every distorted cell keeps that mesh and the same Fourier grids, of which the finer is 80×80×288, so that the errors of the grids cancel between cells. VASP calculates one fixed geometry at a time, which is called a point, and a quasi-Newton optimiser outside it moves the atoms between points, with a first guess at the curvatures that it corrects as it goes. The U comes from a separate calculation on this compound, and is held fixed as the cell is strained. No error bar here covers its uncertainty. The spins are in the lowest collinear order that fits this cell. A larger cell may hold a lower one. The cell's moment is 6.00 μB, and the moments within the atoms' spheres are 2.48, 2.48 μB on Cr and -5.93, 5.93, 5.93, -5.93, 5.93, -5.93 μB on Eu.

The U and these settings move the minimum a little, so the cell was relaxed again, from where an earlier relaxation had ended, and then the atoms alone. The points' volumes were 577.21, 581.51, 582.01, 581.68, 581.68, 581.68, 581.68, 581.68, 581.68, 581.68, 581.68, 581.68, 581.68, 581.68, 581.68 and 581.68 Å³. A soft crystal's stress depends strongly on where its atoms sit, so the limit on forces is 3 meV/Å, or 6 after eight points. A relaxation that never meets its limits ends by calculating its best geometry again. VASP's input for the last of these points was:

```
ENCUT = 600
PREC = Normal
LASPH = True
GGA_COMPAT = False
LMAXMIX = 6
LREAL = False
ISIF = 2
ALGO = Normal
EDIFF = 1.44e-05
NELM = 100
NELMIN = 14
NBANDS = 277
ISMEAR = 0
SIGMA = 0.03
NGXF = 80
NGYF = 80
NGZF = 288
NGX = 36
NGY = 36
NGZ = 128
AMIX = 0.05
AMIX_MAG = 0.1
BMIX_MAG = 0.3
AMIN = 0.03
ISPIN = 2
MAGMOM = 0.0 0.0 0.0 0.0 0.0 0.0 0.0 0.0 0.0 0.0 0.0 0.0 0.0 0.0 0.0 0.0 0.0 0.0 0.0 0.0 0.0 0.0 0.0 0.0 0.0 0.0 0.0 0.0 0.0 0.0 0.0 0.0 2.606 2.606 0.0 0.0 0.0 0.0 0.0 0.0 0.0 0.0 -5.711 5.724 5.711 -5.725 5.724 -5.725
LDAU = True
LDAUTYPE = 2
LDAUL = -1 2 -1 3
LDAUU = 0.0 2.9 0.0 5.6
LDAUJ = 0 0 0 0
METAGGA = R2SCAN
LUSE_VDW = True
IVDW_NL = 2
BPARAM = 11.95
CPARAM = 0.0093
```

At the first point the electrons settled only in a direct minimisation of the energy, which isn't listed, and were then checked in these cycles, whose columns are the step, the energy in eV, its change, the change of the band energy, the number of evaluations, and the residuals of the orbitals and of the density:

```
DAV:   1    -0.801467747463E+03   -0.80147E+03   -0.82458E-05 10425   0.424E-02    0.329E-02
DAV:   2    -0.801467748965E+03   -0.15023E-05   -0.16033E-05  9540   0.220E-02    0.321E-02
DAV:   3    -0.801467749239E+03   -0.27338E-06   -0.34543E-06  9000   0.159E-02    0.345E-02
DAV:   4    -0.801467750231E+03   -0.99215E-06   -0.24077E-06  8595   0.217E-02    0.612E-02
DAV:   5    -0.801467749426E+03    0.80522E-06   -0.19175E-06  7845   0.306E-02
```

For each point the next listing has VASP's last cycle, its energy in eV and its stress, and then the largest force. The stress is in kbar, in the order xx, yy, zz, xy, yz, zx, and is positive in compression. Below, stresses are multiplied by −0.1, to be in GPa and positive in tension, and are put in the order xx, yy, zz, yz, xz, xy.

```
point 1
DAV:   5    -0.801467749426E+03    0.80522E-06   -0.19175E-06  7845   0.306E-02
   1 F= -.80146775E+03 E0= -.80146775E+03  d E =-.577425E-34  mag=     6.0000
  in kB      16.06819    13.05217    11.99591     0.00000     0.00000     2.72873
  largest force 202.0 meV/Å
point 2
DAV:   5    -0.801522153803E+03   -0.14855E-06   -0.14319E-06  6735   0.964E-03
   1 F= -.80152215E+03 E0= -.80152215E+03  d E =-.688223E-31  mag=     6.0000
  in kB      -7.50855    -7.34430    -6.88257     0.00000     0.00000     0.93924
  largest force 63.0 meV/Å
point 3
DAV:   5    -0.801524459729E+03   -0.75357E-07   -0.18192E-06  6195   0.118E-02
   1 F= -.80152446E+03 E0= -.80152446E+03  d E =-.146709E-27  mag=     6.0000
  in kB      -8.44744    -8.15278    -8.34654     0.00000     0.00000     0.14904
  largest force 27.9 meV/Å
point 4
DAV:   5    -0.801525197340E+03   -0.20570E-06   -0.20398E-06  6000   0.100E-02
   1 F= -.80152520E+03 E0= -.80152520E+03  d E =-.456808E-29  mag=     6.0000
  in kB      -7.43765    -7.39437    -7.50139     0.00000     0.00000     0.03175
  largest force 8.9 meV/Å
point 5
DAV:   5    -0.801525199129E+03   -0.30304E-07   -0.44079E-07  5760   0.523E-03
   1 F= -.80152520E+03 E0= -.80152520E+03  d E =-.512386E-29  mag=     6.0000
  in kB      -7.44803    -7.39834    -7.50226     0.00000    -0.00000     0.03515
  largest force 9.3 meV/Å
point 6
DAV:   5    -0.801525208468E+03   -0.15260E-06   -0.16175E-06  6090   0.969E-03
   1 F= -.80152521E+03 E0= -.80152521E+03  d E =-.848555E-28  mag=     6.0000
  in kB      -7.39137    -7.47760    -7.54022     0.00000    -0.00000     0.12544
  largest force 11.1 meV/Å
point 7
DAV:   5    -0.801525207462E+03   -0.20915E-06   -0.15624E-06  5625   0.896E-03
   1 F= -.80152521E+03 E0= -.80152521E+03  d E =-.629924E-28  mag=     6.0000
  in kB      -7.38059    -7.43202    -7.53617     0.00000    -0.00000     0.10971
  largest force 10.1 meV/Å
point 8
DAV:   5    -0.801525199208E+03   -0.14158E-06   -0.16063E-06  5640   0.102E-02
   1 F= -.80152520E+03 E0= -.80152520E+03  d E =-.140940E-28  mag=     6.0000
  in kB      -7.41849    -7.39771    -7.47206     0.00000    -0.00000     0.11094
  largest force 10.9 meV/Å
point 9
DAV:  14    -0.801525215995E+03   -0.36933E-07   -0.41281E-07  5400   0.472E-03
   1 F= -.80152522E+03 E0= -.80152522E+03  d E =-.724129E-28  mag=     6.0000
  in kB      -7.39532    -7.44228    -7.49953     0.00000    -0.00000     0.10694
  largest force 6.4 meV/Å
point 10
DAV:  14    -0.801525214637E+03   -0.50946E-07   -0.50726E-07  5355   0.558E-03
   1 F= -.80152521E+03 E0= -.80152521E+03  d E =-.885054E-28  mag=     6.0000
  in kB      -7.39843    -7.43662    -7.50084     0.00000    -0.00000     0.12506
  largest force 7.0 meV/Å
point 11
DAV:  14    -0.801525214528E+03   -0.50291E-07   -0.47869E-07  5310   0.504E-03
   1 F= -.80152521E+03 E0= -.80152521E+03  d E =-.824029E-28  mag=     6.0000
  in kB      -7.39791    -7.44195    -7.51071     0.00000    -0.00000     0.11984
  largest force 8.5 meV/Å
point 12
DAV:  14    -0.801525218234E+03   -0.40709E-07   -0.39649E-07  5340   0.476E-03
   1 F= -.80152522E+03 E0= -.80152522E+03  d E =-.697643E-28  mag=     6.0000
  in kB      -7.40688    -7.47560    -7.51139     0.00000    -0.00000     0.11858
  largest force 6.6 meV/Å
point 13
DAV:  14    -0.801525216589E+03   -0.42448E-07   -0.52085E-07  5175   0.575E-03
   1 F= -.80152522E+03 E0= -.80152522E+03  d E =-.101015E-27  mag=     6.0000
  in kB      -7.39618    -7.45165    -7.50730     0.00000    -0.00000     0.11750
  largest force 7.1 meV/Å
point 14
DAV:  14    -0.801525216112E+03   -0.38170E-07   -0.37824E-07  5175   0.443E-03
   1 F= -.80152522E+03 E0= -.80152522E+03  d E =-.108747E-27  mag=     6.0000
  in kB      -7.38976    -7.44602    -7.50569     0.00000    -0.00000     0.12161
  largest force 7.5 meV/Å
point 15
DAV:  14    -0.801525217636E+03   -0.31971E-07   -0.29204E-07  5190   0.443E-03
   1 F= -.80152522E+03 E0= -.80152522E+03  d E =-.103830E-27  mag=     6.0000
  in kB      -7.39053    -7.46232    -7.50785     0.00000    -0.00000     0.12246
  largest force 4.6 meV/Å
point 16
DAV:  14    -0.801525218430E+03   -0.21682E-08   -0.25157E-08  5175   0.114E-03
   1 F= -.80152522E+03 E0= -.80152522E+03  d E =-.105127E-27  mag=     6.0000
  in kB      -7.38904    -7.46168    -7.50767     0.00000    -0.00000     0.12115
  largest force 1.6 meV/Å
```

The last point's cell, and its atoms' positions in Å and forces in eV/Å, follow. The atoms are in the order 32 O, 2 Cr, 8 Nb and 6 Eu.

```
  volume of cell :      581.68
      direct lattice vectors                 reciprocal lattice vectors
     0.417896467 -0.000000000 -5.240042540     0.000462083  0.000000000 -0.190801294
    -0.000000000 -5.542663569 -0.000000000    -0.000000000 -0.180418672  0.000000000
   -20.023864022  0.000000000 -0.048493887    -0.049930767  0.000000000 -0.003982008

 POSITION                                       TOTAL-FORCE (eV/Angst)
 -----------------------------------------------------------------------------------
     -6.01579     -0.32678     -2.63363         0.000147      0.000006     -0.000074
     -8.40273     -5.21551     -2.74817         0.000250      0.000117     -0.000075
    -13.79913     -0.32678     -0.03488        -0.000147      0.000006      0.000074
    -10.99429     -5.21551     -5.16039        -0.000250      0.000117      0.000075
     -8.30043     -3.23489     -4.76757         0.000306      0.000038      0.000162
     -6.12304     -2.31035     -0.60978         0.000254      0.000054     -0.000035
    -11.09659     -3.23489     -3.14099        -0.000306      0.000038     -0.000162
    -13.69187     -2.31035     -2.05874        -0.000254      0.000054      0.000035
     -8.61169     -0.32701     -0.12816         0.000210      0.000024     -0.000112
     -5.80682     -5.21589     -5.25363         0.000116      0.000018     -0.000035
    -11.20323     -0.32701     -2.54036        -0.000210      0.000024      0.000112
    -13.59020     -5.21589     -2.65493        -0.000116      0.000018      0.000035
    -11.30553     -2.30764     -0.52095        -0.000268      0.000171     -0.000136
    -13.48294     -3.23228     -4.67874        -0.000310     -0.000026      0.000020
     -8.50939     -2.30764     -2.14756         0.000268      0.000171      0.000136
     -5.91408     -3.23228     -3.22982         0.000310     -0.000026     -0.000020
    -16.37973     -0.33908     -2.42296         0.000061      0.000011     -0.000064
    -18.58425     -4.85037     -2.08471         0.000091      0.000055      0.000018
     -3.43518     -0.33908     -0.24556        -0.000061      0.000011      0.000064
     -1.23067     -4.85037     -0.58381        -0.000091      0.000055     -0.000018
    -18.60480     -3.43290     -4.79973         0.000089      0.000093     -0.000001
    -16.46387     -2.27684     -0.48969         0.000000     -0.000017      0.000005
     -0.79222     -3.43290     -3.10882        -0.000089      0.000093      0.000001
     -3.35104     -2.27684     -2.17882        -0.000000     -0.000017     -0.000005
    -18.37530     -0.69241     -4.70471        -0.000059     -0.000028     -0.000065
    -16.17080     -5.20361     -5.04301         0.000053      0.000010      0.000026
     -1.02172     -0.69241     -3.20385         0.000059     -0.000028      0.000065
     -3.22622     -5.20361     -2.86555        -0.000053      0.000010     -0.000026
     -1.00114     -2.10986     -0.48886         0.000011     -0.000019      0.000039
     -3.14205     -3.26588     -4.79886         0.000022     -0.000023     -0.000014
    -18.81378     -2.10986     -2.17966        -0.000011     -0.000019     -0.000039
    -16.25497     -3.26588     -3.10970        -0.000022     -0.000023      0.000014
      0.31342     -1.95993     -3.93003         0.000000      0.000101      0.000000
      0.10447     -3.58284     -1.31001         0.000000      0.000131      0.000000
    -12.50103     -1.10971     -1.28759         0.000807     -0.000147      0.000057
    -12.29206     -4.43287     -3.90759         0.000866      0.000259      0.000055
     -7.31388     -1.10971     -1.38092        -0.000807     -0.000147     -0.000057
     -7.10495     -4.43287     -4.00097        -0.000866      0.000259     -0.000055
     -2.12610     -1.02845     -1.59501        -0.000115      0.000055      0.000001
     -1.91713     -4.51430     -4.21505        -0.000159     -0.000013     -0.000022
    -17.68882     -1.02845     -1.07351         0.000115      0.000055     -0.000001
    -17.47989     -4.51430     -3.69351         0.000159     -0.000013      0.000022
     -9.69851     -1.43528     -3.95428         0.000000     -0.001435     -0.000000
    -15.09370     -4.10346     -1.23997        -0.000956      0.000603     -0.000378
     -9.90746     -4.10714     -1.33426         0.000000     -0.000444     -0.000000
    -14.88475     -1.43926     -3.85999        -0.001468     -0.000417     -0.000486
     -4.72121     -4.10346     -1.42854         0.000956      0.000603      0.000378
     -4.51227     -1.43926     -4.04857         0.001468     -0.000417      0.000486
 -----------------------------------------------------------------------------------
    total drift:                               -0.000000     -0.001757      0.000000
```

This is the unstrained structure of polymorph S1. Reduced by its symmetry, with the conventional cell in Å and degrees and one atom of each site, it is:

```
P2/c; a 20.024, b 5.543, c 5.257, α 90.0, β 94.4, γ 90.0
Eu 2f 0.500 0.741 0.750
Eu 4g 0.241 0.260 0.270
Nb 4g 0.371 0.800 0.260
Nb 4g 0.887 0.814 0.197
Cr 2e 0.000 0.646 0.750
O 4g 0.689 0.941 0.000
O 4g 0.570 0.059 0.980
O 4g 0.567 0.416 0.594
O 4g 0.692 0.583 0.386
O 4g 0.172 0.939 0.045
O 4g 0.064 0.125 0.111
O 4g 0.052 0.381 0.593
O 4g 0.176 0.589 0.414
Eu has 8 O at 2.33–2.50 Å; Nb has 6 O at 1.84–2.26 Å; Cr has 6 O at 1.98–2.02 Å.
```

Tensors and directions refer to the frame that has x along a and y along b. In it the conventional cell's vectors, in Å, are:

```
a = 20.0239 0.0000 0.0485
b = 0.0000 5.5427 0.0000
c = -0.4179 0.0000 5.2400
```

### The strained cells

Hooke's law in Voigt's notation is σ = C ε, where the indices 1 to 6 stand for xx, yy, zz, yz, xz and xy, and a shear is the engineering strain, twice the tensor's entry. The symmetry of this cell leaves 13 independent constants. Each strain gives six stresses, and 4 strains fix them all. Each is taken with both signs, and half the difference of the two stresses is used, which cancels the stress at rest and the term of second order. In each run the first point has the atoms carried along by the strain, and the later ones relax them at a fixed cell. The last geometry is calculated again, from its own orbitals, since the stress settles later than the energy. The forces' change between such repeats is their noise, and can take them a little over the limit.

Strain 1 is ε₁ = 1%.

```
point 1
DAV:   5    -0.801457830891E+03   -0.12609E-06   -0.21140E-06  8640   0.152E-02
   1 F= -.80145783E+03 E0= -.80145783E+03  d E =-.477223E-57  mag=     6.0000
  in kB     -44.74931   -23.99688   -23.51288     0.00000     0.00000    -1.37423
  largest force 180.2 meV/Å
point 2
DAV:   5    -0.801471520382E+03   -0.30314E-06   -0.32040E-06  7008   0.137E-02
   1 F= -.80147152E+03 E0= -.80147152E+03  d E =-.412148E-41  mag=     6.0000
  in kB     -36.44564   -18.85485   -21.44348     0.00000     0.00000    -1.15192
  largest force 21.6 meV/Å
point 3
DAV:   5    -0.801471853580E+03   -0.17451E-06   -0.17223E-06  6688   0.122E-02
   1 F= -.80147185E+03 E0= -.80147185E+03  d E =-.417366E-43  mag=     6.0000
  in kB     -37.03911   -18.86337   -21.24243     0.00000     0.00000    -1.12480
  largest force 9.4 meV/Å
point 4
DAV:   5    -0.801471859359E+03   -0.16055E-06   -0.16081E-06  6336   0.118E-02
   1 F= -.80147186E+03 E0= -.80147186E+03  d E =-.144094E-41  mag=     6.0000
  in kB     -37.04976   -18.94693   -21.27115     0.00000     0.00000    -1.15525
  largest force 17.0 meV/Å
point 5
DAV:  14    -0.801471863049E+03   -0.92186E-07   -0.85540E-07  5520   0.862E-03
   1 F= -.80147186E+03 E0= -.80147186E+03  d E =-.749758E-42  mag=     6.0000
  in kB     -37.07228   -18.95116   -21.27246     0.00000     0.00000    -1.12521
  largest force 7.1 meV/Å
point 6
DAV:  14    -0.801471854765E+03   -0.56003E-07   -0.72869E-07  5472   0.865E-03
   1 F= -.80147185E+03 E0= -.80147185E+03  d E =-.165619E-42  mag=     6.0000
  in kB     -37.05135   -18.89577   -21.28547     0.00000     0.00000    -1.12506
  largest force 8.8 meV/Å
point 7
DAV:  14    -0.801471866287E+03    0.37995E-07   -0.63810E-07  6616   0.671E-03
   1 F= -.80147187E+03 E0= -.80147187E+03  d E =-.505344E-44  mag=     6.0000
  in kB     -37.08800   -18.96808   -21.28864     0.00000     0.00000    -1.12375
  largest force 3.3 meV/Å
point 8
DAV:  14    -0.801471867794E+03   -0.78588E-07   -0.78120E-07  6312   0.892E-03
   1 F= -.80147187E+03 E0= -.80147187E+03  d E =-.967618E-43  mag=     6.0000
  in kB     -37.07439   -18.95307   -21.27495     0.00000     0.00000    -1.10891
  largest force 9.3 meV/Å
point 9
DAV:  14    -0.801471864167E+03   -0.70795E-07   -0.72486E-07  5712   0.815E-03
   1 F= -.80147186E+03 E0= -.80147186E+03  d E =-.108382E-42  mag=     6.0000
  in kB     -37.07479   -18.95547   -21.25712     0.00000     0.00000    -1.08848
  largest force 11.1 meV/Å
point 10
DAV:  14    -0.801471864296E+03   -0.56214E-07   -0.58357E-07  5472   0.710E-03
   1 F= -.80147186E+03 E0= -.80147186E+03  d E =-.320299E-42  mag=     6.0000
  in kB     -37.05136   -18.92948   -21.26657     0.00000     0.00000    -1.12824
  largest force 9.0 meV/Å
point 11
DAV:  14    -0.801471869538E+03   -0.63694E-07   -0.64463E-07  5472   0.790E-03
   1 F= -.80147187E+03 E0= -.80147187E+03  d E =-.285474E-42  mag=     6.0000
  in kB     -37.06325   -18.94907   -21.26500     0.00000     0.00000    -1.10751
  largest force 9.8 meV/Å
point 12
DAV:  14    -0.801471862255E+03   -0.70519E-07   -0.70419E-07  5472   0.853E-03
   1 F= -.80147186E+03 E0= -.80147186E+03  d E =-.144586E-42  mag=     6.0000
  in kB     -37.07163   -18.94664   -21.27945     0.00000     0.00000    -1.11431
  largest force 7.1 meV/Å
point 13
DAV:  14    -0.801471868022E+03   -0.78384E-07   -0.58967E-07  5448   0.685E-03
   1 F= -.80147187E+03 E0= -.80147187E+03  d E =-.226795E-42  mag=     6.0000
  in kB     -37.06470   -18.94700   -21.27224     0.00000     0.00000    -1.11690
  largest force 8.7 meV/Å
point 14
DAV:  14    -0.801471861932E+03   -0.11960E-06   -0.10106E-06  5472   0.930E-03
   1 F= -.80147186E+03 E0= -.80147186E+03  d E =-.445771E-42  mag=     6.0000
  in kB     -37.05226   -18.94093   -21.28309     0.00000     0.00000    -1.13388
  largest force 13.2 meV/Å
point 15
DAV:  14    -0.801471869579E+03   -0.46493E-07   -0.56142E-07  5424   0.824E-03
   1 F= -.80147187E+03 E0= -.80147187E+03  d E =-.196888E-42  mag=     6.0000
  in kB     -37.08315   -18.96095   -21.29173     0.00000     0.00000    -1.11401
  largest force 8.4 meV/Å
point 16
DAV:  14    -0.801471865917E+03   -0.12128E-06   -0.75614E-07  5400   0.842E-03
   1 F= -.80147187E+03 E0= -.80147187E+03  d E =-.154381E-42  mag=     6.0000
  in kB     -37.07392   -18.96175   -21.28229     0.00000     0.00000    -1.11202
  largest force 10.5 meV/Å
point 17
DAV:  14    -0.801471866301E+03   -0.52554E-07   -0.53527E-07  6608   0.645E-03
   1 F= -.80147187E+03 E0= -.80147187E+03  d E =-.719965E-44  mag=     6.0000
  in kB     -37.06847   -18.94835   -21.26890     0.00000     0.00000    -1.12372
  largest force 3.3 meV/Å
point 18
DAV:  14    -0.801471868228E+03   -0.69340E-08   -0.75034E-08  6232   0.256E-03
   1 F= -.80147187E+03 E0= -.80147187E+03  d E =-.141152E-42  mag=     6.0000
  in kB     -37.07050   -18.94973   -21.27082     0.00000     0.00000    -1.12529
  largest force 3.4 meV/Å
```

The last point's cell, positions and forces are:

```
  volume of cell :      587.50
      direct lattice vectors                 reciprocal lattice vectors
     0.422075500  0.000000000 -5.240042500     0.000457509  0.000000000 -0.190801295
     0.000000000 -5.542663600  0.000000000     0.000000000 -0.180418671 -0.000000000
   -20.224102600  0.000000000 -0.048493900    -0.049436404 -0.000000000 -0.003982009

 POSITION                                       TOTAL-FORCE (eV/Angst)
 -----------------------------------------------------------------------------------
     -6.08455     -0.33019     -2.64043        -0.001821     -0.000191      0.000867
     -8.47998     -5.21198     -2.74293        -0.000896      0.000158     -0.000681
    -13.50644     -0.33019     -5.26812         0.001821     -0.000191     -0.000867
    -11.11101     -5.21198     -5.16563         0.000896      0.000158      0.000681
     -8.38450     -3.24013     -4.76290        -0.000121      0.000349     -0.000759
     -6.18402     -2.30424     -0.61655        -0.002931      0.000530     -0.000805
    -11.20649     -3.24013     -3.14566         0.000121      0.000349      0.000759
    -13.82905     -2.30424     -2.05197         0.002931      0.000530      0.000805
     -8.69105     -0.32992     -0.12298        -0.001098      0.000007     -0.000134
     -6.29552     -5.21236     -0.02034        -0.001849      0.000053      0.000573
    -11.32202     -0.32992     -2.54554         0.001098      0.000007      0.000134
    -13.71754     -5.21236     -2.64818         0.001849      0.000053     -0.000573
    -11.41741     -2.30177     -0.52558        -0.000021     -0.000418      0.000502
    -13.61814     -3.23830     -4.67199         0.003191     -0.000373      0.000984
     -8.59566     -2.30177     -2.14294         0.000021     -0.000418     -0.000502
     -5.97285     -3.23830     -3.23657        -0.003191     -0.000373     -0.000984
    -16.54733     -0.33933     -2.42451        -0.000490      0.000399      0.000217
    -18.76169     -4.84773     -2.08733         0.000166     -0.000294      0.000107
     -3.46573     -0.33933     -0.24401         0.000490      0.000399     -0.000217
     -1.25138     -4.84773     -0.58119        -0.000166     -0.000294     -0.000107
    -18.79407     -3.43449     -4.79372         0.001339     -0.000180     -0.000062
    -16.62825     -2.27483     -0.48951        -0.000406      0.001256     -0.000103
     -0.79692     -3.43449     -3.11483        -0.001339     -0.000180      0.000062
     -3.38481     -2.27483     -2.17901         0.000406      0.001256      0.000103
    -18.55063     -0.69559     -4.70734         0.000232      0.000549      0.000047
    -16.33635     -5.20361     -5.04459        -0.000397     -0.000365      0.000490
     -1.04036     -0.69559     -3.20122        -0.000232      0.000549     -0.000047
     -3.25464     -5.20361     -2.86396         0.000397     -0.000365     -0.000490
     -1.00796     -2.10881     -0.49487        -0.001276      0.000209      0.000052
     -3.17370     -3.26813     -4.79901         0.000316     -0.001111     -0.000048
    -19.00511     -2.10881     -2.17365         0.001276      0.000209     -0.000052
    -16.41729     -3.26813     -3.10955        -0.000316     -0.001111      0.000048
      0.31656     -1.95677     -3.93003         0.000000      0.001169      0.000000
      0.10552     -3.58659     -1.31001         0.000000     -0.000012      0.000000
    -12.62517     -1.10848     -1.28686        -0.002928      0.001239     -0.000100
    -12.41402     -4.43375     -3.90678        -0.003052     -0.001180     -0.000396
     -7.38789     -1.10848     -1.38165         0.002928      0.001239      0.000100
     -7.17697     -4.43375     -4.00178         0.003052     -0.001180      0.000396
     -2.15086     -1.03152     -1.59451         0.000117     -0.000739      0.000197
     -1.93990     -4.51161     -4.21458         0.000068      0.001050      0.000377
    -17.86221     -1.03152     -1.07401        -0.000117     -0.000739     -0.000197
    -17.65109     -4.51161     -3.69397        -0.000068      0.001050     -0.000377
     -9.79549     -1.43281     -3.95428         0.000000     -0.002347      0.000000
    -15.24302     -4.10604     -1.23813        -0.000294      0.000880      0.000574
    -10.00653     -4.10882     -1.33426         0.000000     -0.000095      0.000000
    -15.03198     -1.43667     -3.85819        -0.000247     -0.001186      0.000596
     -4.77005     -4.10604     -1.43039         0.000294      0.000880     -0.000574
     -4.55901     -1.43667     -4.05037         0.000247     -0.001186     -0.000596
 -----------------------------------------------------------------------------------
    total drift:                               -0.000000      0.000188      0.000000
```

Strain 1 reversed is ε₁ = −1%.

```
point 1
DAV:   5    -0.801455622374E+03   -0.21084E-06   -0.21081E-06  7696   0.114E-02
   1 F= -.80145562E+03 E0= -.80145562E+03  d E =-.316708E-12  mag=     6.0000
  in kB      31.14173    10.36213     9.70270     0.00000     0.00000     1.55563
  largest force 188.5 meV/Å
point 2
DAV:   5    -0.801469527681E+03   -0.35075E-06   -0.34103E-06  7088   0.154E-02
   1 F= -.80146953E+03 E0= -.80146953E+03  d E =-.765302E-12  mag=     6.0000
  in kB      22.59320     4.85932     7.43973     0.00000     0.00000     1.44097
  largest force 20.7 meV/Å
point 3
DAV:   5    -0.801469893475E+03   -0.17679E-06   -0.18703E-06  6504   0.127E-02
   1 F= -.80146989E+03 E0= -.80146989E+03  d E =-.116222E-10  mag=     6.0000
  in kB      23.12619     4.94968     7.15568     0.00000     0.00000     1.27296
  largest force 9.3 meV/Å
point 4
DAV:   5    -0.801469934155E+03   -0.16439E-06   -0.16473E-06  5952   0.115E-02
   1 F= -.80146993E+03 E0= -.80146993E+03  d E =-.655258E-11  mag=     6.0000
  in kB      23.17359     4.92144     7.20723     0.00000     0.00000     1.36584
  largest force 4.5 meV/Å
point 5
DAV:  14    -0.801469935335E+03   -0.75830E-07   -0.79571E-07  5464   0.892E-03
   1 F= -.80146994E+03 E0= -.80146994E+03  d E =-.102826E-10  mag=     6.0000
  in kB      23.15783     4.97573     7.20219     0.00000     0.00000     1.30606
  largest force 5.0 meV/Å
point 6
DAV:  14    -0.801469935036E+03   -0.82786E-07   -0.61259E-07  6648   0.754E-03
   1 F= -.80146994E+03 E0= -.80146994E+03  d E =-.332796E-12  mag=     6.0000
  in kB      23.14900     4.89498     7.18263     0.00000     0.00000     1.36381
  largest force 3.9 meV/Å
point 7
DAV:  14    -0.801469936963E+03   -0.25086E-06   -0.70297E-07  6735   0.753E-03
   1 F= -.80146994E+03 E0= -.80146994E+03  d E =-.273828E-40  mag=     6.0000
  in kB      23.21413     5.03972     7.27682     0.00000     0.00000     1.31555
  largest force 3.6 meV/Å
point 8
DAV:  14    -0.801469940379E+03   -0.68067E-07   -0.65234E-07  5895   0.684E-03
   1 F= -.80146994E+03 E0= -.80146994E+03  d E =-.105978E-37  mag=     6.0000
  in kB      23.14434     4.96058     7.21087     0.00000     0.00000     1.32774
  largest force 5.6 meV/Å
point 9
DAV:  14    -0.801469930149E+03   -0.65251E-07   -0.62127E-07  5715   0.644E-03
   1 F= -.80146993E+03 E0= -.80146993E+03  d E =-.624618E-37  mag=     6.0000
  in kB      23.15260     4.96991     7.19243     0.00000     0.00000     1.30712
  largest force 8.6 meV/Å
point 10
DAV:  14    -0.801469931820E+03   -0.63679E-07   -0.60418E-07  5535   0.631E-03
   1 F= -.80146993E+03 E0= -.80146993E+03  d E =-.269895E-36  mag=     6.0000
  in kB      23.14805     4.96358     7.19679     0.00000     0.00000     1.31249
  largest force 7.5 meV/Å
point 11
DAV:  14    -0.801469937989E+03   -0.60681E-07   -0.61565E-07  5430   0.540E-03
   1 F= -.80146994E+03 E0= -.80146994E+03  d E =-.267629E-36  mag=     6.0000
  in kB      23.14396     4.95838     7.19825     0.00000     0.00000     1.31984
  largest force 8.5 meV/Å
point 12
DAV:  14    -0.801469927116E+03   -0.54279E-07   -0.54045E-07  5490   0.599E-03
   1 F= -.80146993E+03 E0= -.80146993E+03  d E =-.252846E-36  mag=     6.0000
  in kB      23.14904     4.96447     7.18827     0.00000     0.00000     1.30850
  largest force 8.4 meV/Å
point 13
DAV:  14    -0.801469934625E+03   -0.32815E-07   -0.39226E-07  5370   0.490E-03
   1 F= -.80146993E+03 E0= -.80146993E+03  d E =-.387675E-36  mag=     6.0000
  in kB      23.15109     4.96423     7.19355     0.00000     0.00000     1.31101
  largest force 6.4 meV/Å
point 14
DAV:  14    -0.801469932145E+03   -0.43867E-07   -0.44024E-07  5250   0.551E-03
   1 F= -.80146993E+03 E0= -.80146993E+03  d E =-.432037E-36  mag=     6.0000
  in kB      23.14603     4.96801     7.19310     0.00000     0.00000     1.30853
  largest force 5.6 meV/Å
point 15
DAV:  14    -0.801469933372E+03   -0.40309E-08   -0.44751E-08  5220   0.148E-03
   1 F= -.80146993E+03 E0= -.80146993E+03  d E =-.438456E-36  mag=     6.0000
  in kB      23.14656     4.96926     7.19419     0.00000     0.00000     1.30853
  largest force 2.5 meV/Å
```

The last point's cell, positions and forces are:

```
  volume of cell :      575.86
      direct lattice vectors                 reciprocal lattice vectors
     0.413717500  0.000000000 -5.240042500     0.000466751  0.000000000 -0.190801295
     0.000000000 -5.542663600  0.000000000     0.000000000 -0.180418671  0.000000000
   -19.823625400 -0.000000000 -0.048493900    -0.050435119 -0.000000000 -0.003982008

 POSITION                                       TOTAL-FORCE (eV/Angst)
 -----------------------------------------------------------------------------------
     -5.94686     -0.32352     -2.62718        -0.000893      0.000303      0.000060
     -8.32487     -5.21841     -2.75291        -0.000839      0.000044      0.000288
    -13.66990     -0.32352     -0.04134         0.000893      0.000303     -0.000060
    -10.87818     -5.21841     -5.15564         0.000839      0.000044     -0.000288
     -8.21606     -3.22944     -4.77220        -0.001014      0.000515     -0.000316
     -6.06136     -2.31594     -0.60303        -0.001201      0.000421     -0.000274
    -10.98698     -3.22944     -3.13636         0.001014      0.000515      0.000316
    -13.55541     -2.31594     -2.06548         0.001201      0.000421      0.000274
     -8.53171     -0.32400     -0.13291        -0.000933      0.000347      0.000200
     -5.73999     -5.21893     -5.24719        -0.000970      0.000220      0.000214
    -11.08505     -0.32400     -2.53561         0.000933      0.000347     -0.000200
    -13.46306     -5.21893     -2.66137         0.000970      0.000220     -0.000214
    -11.19389     -2.31299     -0.51630         0.001077      0.000083      0.000311
    -13.34856     -3.22648     -4.68541         0.001176      0.000011      0.000081
     -8.42287     -2.31299     -2.15221        -0.001077      0.000083     -0.000311
     -5.85449     -3.22648     -3.22314        -0.001176      0.000011     -0.000081
    -16.21243     -0.33911     -2.42137         0.000105      0.000227     -0.000144
    -18.40685     -4.85347     -2.08188         0.000152      0.000177      0.000103
     -3.40434     -0.33911     -0.24714        -0.000105      0.000227      0.000144
     -1.20992     -4.85347     -0.58664        -0.000152      0.000177     -0.000103
    -18.41563     -3.43197     -4.80577         0.000016      0.000178      0.000050
    -16.29999     -2.27893     -0.48974         0.000099      0.000180     -0.000101
     -0.78742     -3.43197     -3.10278        -0.000016      0.000178     -0.000050
     -3.31678     -2.27893     -2.17878        -0.000099      0.000180      0.000101
    -18.19989     -0.68976     -4.70183         0.000028      0.000230     -0.000136
    -16.00563     -5.20361     -5.04151         0.000070      0.000332      0.000145
     -1.00316     -0.68976     -3.20673        -0.000028      0.000230      0.000136
     -3.19742     -5.20361     -2.86704        -0.000070      0.000332     -0.000145
     -0.99430     -2.11125     -0.48283         0.000137      0.000274     -0.000088
     -3.10981     -3.26381     -4.79874        -0.000157      0.000279     -0.000017
    -18.62247     -2.11125     -2.18569        -0.000137      0.000274      0.000088
    -16.09324     -3.26381     -3.10982         0.000157      0.000279      0.000017
      0.31029     -1.96422     -3.93003        -0.000000      0.000546      0.000000
      0.10343     -3.57899     -1.31001        -0.000000      0.000341      0.000000
    -12.37725     -1.11067     -1.28837        -0.002510      0.000230     -0.000250
    -12.17037     -4.43175     -3.90839        -0.002490      0.000309     -0.000107
     -7.23952     -1.11067     -1.38014         0.002510      0.000230      0.000250
     -7.03268     -4.43175     -4.00016         0.002490      0.000309      0.000107
     -2.10091     -1.02543     -1.59570         0.000230      0.000391      0.000005
     -1.89414     -4.51754     -4.21579         0.000170      0.000295      0.000145
    -17.51586     -1.02543     -1.07281        -0.000230      0.000391     -0.000005
    -17.30891     -4.51754     -3.69277        -0.000170      0.000295     -0.000145
     -9.60152     -1.43737     -3.95428        -0.000000     -0.002135     -0.000000
    -14.94488     -4.10046     -1.24183         0.000221     -0.002332     -0.000943
     -9.80838     -4.10486     -1.33426        -0.000000     -0.000743     -0.000000
    -14.73809     -1.44176     -3.86184         0.000531     -0.001719     -0.001618
     -4.67188     -4.10046     -1.42668        -0.000221     -0.002332      0.000943
     -4.46496     -1.44176     -4.04672        -0.000531     -0.001719      0.001618
 -----------------------------------------------------------------------------------
    total drift:                               -0.000000     -0.003274      0.000000
```

Strain 2 is ε₂ = 1%.

```
point 1
DAV:   5    -0.801464597439E+03   -0.22488E-06   -0.21181E-06  7904   0.125E-02
   1 F= -.80146460E+03 E0= -.80146460E+03  d E =-.167979E-47  mag=     6.0000
  in kB     -24.01556   -40.56386   -21.27861     0.00000     0.00000    -0.50939
  largest force 257.0 meV/Å
point 2
DAV:   5    -0.801483807232E+03   -0.18696E-06   -0.24769E-06  6688   0.148E-02
   1 F= -.80148381E+03 E0= -.80148381E+03  d E =-.351235E-39  mag=     6.0000
  in kB     -18.79735   -28.67153   -17.61238     0.00000     0.00000     0.25984
  largest force 24.0 meV/Å
point 3
DAV:   5    -0.801484370874E+03   -0.20664E-06   -0.20977E-06  6288   0.132E-02
   1 F= -.80148437E+03 E0= -.80148437E+03  d E =-.101158E-38  mag=     6.0000
  in kB     -18.77447   -29.58118   -17.77644     0.00000     0.00000     0.66069
  largest force 8.9 meV/Å
point 4
DAV:   5    -0.801484387769E+03   -0.17909E-06   -0.18048E-06  5688   0.120E-02
   1 F= -.80148439E+03 E0= -.80148439E+03  d E =-.214993E-38  mag=     6.0000
  in kB     -18.92667   -29.72191   -17.85367     0.00000     0.00000     0.61361
  largest force 5.7 meV/Å
point 5
DAV:  14    -0.801484390624E+03   -0.70206E-07   -0.71583E-07  5472   0.822E-03
   1 F= -.80148439E+03 E0= -.80148439E+03  d E =-.200405E-38  mag=     6.0000
  in kB     -18.92303   -29.67134   -17.83804     0.00000     0.00000     0.61033
  largest force 7.4 meV/Å
point 6
DAV:  14    -0.801484393703E+03   -0.55603E-07   -0.64465E-07  5472   0.764E-03
   1 F= -.80148439E+03 E0= -.80148439E+03  d E =-.248672E-38  mag=     6.0000
  in kB     -18.87069   -29.59976   -17.83575     0.00000     0.00000     0.57825
  largest force 9.1 meV/Å
point 7
DAV:  14    -0.801484382200E+03   -0.72469E-07   -0.15454E-06  6768   0.132E-02
   1 F= -.80148438E+03 E0= -.80148438E+03  d E =-.184898E-42  mag=     6.0000
  in kB     -18.88517   -29.67574   -17.81729     0.00000     0.00000     0.61403
  largest force 4.7 meV/Å
point 8
DAV:  14    -0.801484392040E+03   -0.12368E-06   -0.12255E-06  6376   0.112E-02
   1 F= -.80148439E+03 E0= -.80148439E+03  d E =-.645765E-40  mag=     6.0000
  in kB     -18.87125   -29.61512   -17.84019     0.00000     0.00000     0.57547
  largest force 8.9 meV/Å
point 9
DAV:  14    -0.801484376519E+03   -0.10169E-06   -0.96867E-07  5832   0.997E-03
   1 F= -.80148438E+03 E0= -.80148438E+03  d E =-.170402E-39  mag=     6.0000
  in kB     -18.82882   -29.53753   -17.85262     0.00000     0.00000     0.53286
  largest force 9.1 meV/Å
point 10
DAV:  14    -0.801484390597E+03   -0.61074E-07   -0.63470E-07  5512   0.781E-03
   1 F= -.80148439E+03 E0= -.80148439E+03  d E =-.268157E-39  mag=     6.0000
  in kB     -18.89385   -29.66155   -17.85474     0.00000     0.00000     0.59253
  largest force 9.4 meV/Å
point 11
DAV:  14    -0.801484386396E+03   -0.71988E-07   -0.71268E-07  5472   0.783E-03
   1 F= -.80148439E+03 E0= -.80148439E+03  d E =-.282447E-39  mag=     6.0000
  in kB     -18.91370   -29.67225   -17.85915     0.00000     0.00000     0.59520
  largest force 11.9 meV/Å
point 12
DAV:  14    -0.801484392310E+03   -0.84212E-07   -0.84040E-07  5464   0.860E-03
   1 F= -.80148439E+03 E0= -.80148439E+03  d E =-.306286E-39  mag=     6.0000
  in kB     -18.86969   -29.60673   -17.85431     0.00000     0.00000     0.56382
  largest force 9.8 meV/Å
point 13
DAV:  14    -0.801484380979E+03   -0.99775E-07   -0.10336E-06  5456   0.991E-03
   1 F= -.80148438E+03 E0= -.80148438E+03  d E =-.382116E-39  mag=     6.0000
  in kB     -18.82093   -29.57636   -17.79930     0.00000     0.00000     0.58554
  largest force 8.2 meV/Å
point 14
DAV:  14    -0.801484384443E+03   -0.12205E-06   -0.13410E-06  6792   0.883E-03
   1 F= -.80148438E+03 E0= -.80148438E+03  d E =-.373930E-43  mag=     6.0000
  in kB     -18.91585   -29.70891   -17.84759     0.00000     0.00000     0.61547
  largest force 4.8 meV/Å
point 15
DAV:  14    -0.801484389321E+03   -0.16655E-07   -0.20630E-07  6432   0.464E-03
   1 F= -.80148439E+03 E0= -.80148439E+03  d E =-.596334E-41  mag=     6.0000
  in kB     -18.92458   -29.71697   -17.85552     0.00000     0.00000     0.61430
  largest force 4.7 meV/Å
```

The last point's cell, positions and forces are:

```
  volume of cell :      587.50
      direct lattice vectors                 reciprocal lattice vectors
     0.417896500  0.000000000 -5.240042500     0.000462084  0.000000000 -0.190801295
     0.000000000 -5.598090200  0.000000000     0.000000000 -0.178632349 -0.000000000
   -20.023864000  0.000000000 -0.048493900    -0.049930767 -0.000000000 -0.003982008

 POSITION                                       TOTAL-FORCE (eV/Angst)
 -----------------------------------------------------------------------------------
     -6.01504     -0.33641     -2.64566        -0.000539     -0.000410     -0.001287
     -8.40006     -5.26213     -2.73822        -0.000232      0.000040      0.000687
    -13.38198     -0.33641     -5.26290         0.000539     -0.000410      0.001287
    -10.99696     -5.26213     -5.17034         0.000232      0.000040     -0.000687
     -8.30191     -3.28481     -4.76187        -0.001033     -0.001317      0.000010
     -6.11734     -2.31565     -0.61745         0.000328      0.001257     -0.000637
    -11.09510     -3.28481     -3.14668         0.001033     -0.001317     -0.000010
    -13.69758     -2.31565     -2.05106        -0.000328      0.001257      0.000637
     -8.60905     -0.33609     -0.11820        -0.000221     -0.000401      0.000494
     -6.22405     -5.26182     -0.02561        -0.000298      0.000158     -0.001323
    -11.20587     -0.33609     -2.55031         0.000221     -0.000401     -0.000494
    -13.59086     -5.26182     -2.64290         0.000298      0.000158      0.001323
    -11.30408     -2.31343     -0.52668         0.001165      0.000902      0.000050
    -13.48866     -3.28252     -4.67108        -0.000235     -0.001776      0.000720
     -8.51083     -2.31343     -2.14183        -0.001165      0.000902     -0.000050
     -5.90836     -3.28252     -3.23748         0.000235     -0.001776     -0.000720
    -16.38365     -0.34171     -2.42899         0.000158     -0.000203      0.000727
    -18.58497     -4.89333     -2.08505         0.000012      0.001109     -0.000256
     -3.43126     -0.34171     -0.23953        -0.000158     -0.000203     -0.000727
     -1.22995     -4.89333     -0.58346        -0.000012      0.001109      0.000256
    -18.60655     -3.47021     -4.79508        -0.000563      0.000478      0.000144
    -16.46562     -2.28530     -0.49354         0.000203      0.000432      0.000244
     -0.79047     -3.47021     -3.11348         0.000563      0.000478     -0.000144
     -3.34930     -2.28530     -2.17497        -0.000203      0.000432     -0.000244
    -18.37607     -0.70453     -4.70507         0.000222     -0.000734      0.000012
    -16.17470     -5.25624     -5.04900         0.000145      0.000024      0.000535
     -1.02095     -0.70453     -3.20348        -0.000222     -0.000734     -0.000012
     -3.22232     -5.25624     -2.85956        -0.000145      0.000024     -0.000535
     -0.99937     -2.12758     -0.49351         0.000528     -0.000795     -0.000195
     -3.14029     -3.31275     -4.79504        -0.000406     -0.000364     -0.000300
    -18.81554     -2.12758     -2.17501        -0.000528     -0.000795      0.000195
    -16.25673     -3.31275     -3.11351         0.000406     -0.000364      0.000300
      0.31342     -1.98278     -3.93003        -0.000000     -0.000164     -0.000000
      0.10447     -3.61498     -1.31001        -0.000000     -0.001159     -0.000000
    -12.50278     -1.11189     -1.28665        -0.000420     -0.000576      0.000016
    -12.29386     -4.48627     -3.90673        -0.000474      0.000102      0.000085
     -7.31214     -1.11189     -1.38186         0.000420     -0.000576     -0.000016
     -7.10316     -4.48627     -4.00183         0.000474      0.000102     -0.000085
     -2.12440     -1.03441     -1.59093        -0.000562      0.000330      0.000007
     -1.91530     -4.56355     -4.21091        -0.000471     -0.000634      0.000006
    -17.69051     -1.03441     -1.07759         0.000562      0.000330     -0.000007
    -17.48172     -4.56355     -3.69765         0.000471     -0.000634     -0.000006
     -9.69851     -1.45277     -3.95428        -0.000000      0.001251     -0.000000
    -15.09784     -4.14186     -1.23770        -0.000396      0.000090     -0.001143
     -9.90746     -4.14573     -1.33426        -0.000000      0.000947     -0.000000
    -14.88899     -1.45646     -3.85747         0.000193      0.001851     -0.004352
     -4.71708     -4.14186     -1.43081         0.000396      0.000090      0.001143
     -4.50803     -1.45646     -4.05108        -0.000193      0.001851      0.004352
 -----------------------------------------------------------------------------------
    total drift:                               -0.000000     -0.000092     -0.000000
```

Strain 2 reversed is ε₂ = −1%.

```
point 1
DAV:   5    -0.801462671195E+03   -0.37683E-06   -0.37014E-06  8704   0.165E-02
   1 F= -.80146267E+03 E0= -.80146267E+03  d E =-.644843E-14  mag=     6.0000
  in kB      10.32296    27.16537     7.06079     0.00000     0.00000     0.95458
  largest force 265.2 meV/Å
point 2
DAV:   5    -0.801481346352E+03   -0.32320E-06   -0.26758E-06  6736   0.165E-02
   1 F= -.80148135E+03 E0= -.80148135E+03  d E =-.108214E-12  mag=     6.0000
  in kB       4.88278    15.50847     3.11194     0.00000     0.00000     0.45747
  largest force 24.1 meV/Å
point 3
DAV:   5    -0.801482056814E+03   -0.21165E-06   -0.21025E-06  6400   0.122E-02
   1 F= -.80148206E+03 E0= -.80148206E+03  d E =-.584476E-13  mag=     6.0000
  in kB       4.99526    16.38121     3.30371     0.00000     0.00000    -0.21851
  largest force 8.9 meV/Å
point 4
DAV:   5    -0.801482118563E+03   -0.19715E-06   -0.20294E-06  5768   0.125E-02
   1 F= -.80148212E+03 E0= -.80148212E+03  d E =-.731479E-13  mag=     6.0000
  in kB       5.03678    16.52789     3.44224     0.00000     0.00000    -0.14435
  largest force 5.3 meV/Å
point 5
DAV:  14    -0.801482115193E+03   -0.95119E-07   -0.95245E-07  5496   0.924E-03
   1 F= -.80148212E+03 E0= -.80148212E+03  d E =-.116942E-12  mag=     6.0000
  in kB       5.02267    16.45477     3.38454     0.00000     0.00000    -0.14302
  largest force 7.5 meV/Å
point 6
DAV:  14    -0.801482116414E+03   -0.70744E-07   -0.63790E-07  5472   0.711E-03
   1 F= -.80148212E+03 E0= -.80148212E+03  d E =-.108558E-12  mag=     6.0000
  in kB       5.01733    16.42133     3.40032     0.00000     0.00000    -0.10830
  largest force 10.2 meV/Å
point 7
DAV:  14    -0.801482112568E+03   -0.13939E-06   -0.15771E-06  6704   0.134E-02
   1 F= -.80148211E+03 E0= -.80148211E+03  d E =-.355392E-16  mag=     6.0000
  in kB       4.96944    16.45798     3.37542     0.00000     0.00000    -0.14593
  largest force 4.2 meV/Å
point 8
DAV:  14    -0.801482112961E+03   -0.14907E-06   -0.14674E-06  6408   0.125E-02
   1 F= -.80148211E+03 E0= -.80148211E+03  d E =-.597613E-13  mag=     6.0000
  in kB       5.00226    16.41492     3.40092     0.00000     0.00000    -0.09609
  largest force 10.4 meV/Å
point 9
DAV:  14    -0.801482095592E+03   -0.12112E-06   -0.11360E-06  5816   0.107E-02
   1 F= -.80148210E+03 E0= -.80148210E+03  d E =-.766954E-13  mag=     6.0000
  in kB       4.95324    16.26667     3.38735     0.00000     0.00000    -0.00433
  largest force 7.6 meV/Å
point 10
DAV:  14    -0.801482118452E+03   -0.56600E-07   -0.55711E-07  5520   0.733E-03
   1 F= -.80148212E+03 E0= -.80148212E+03  d E =-.678712E-13  mag=     6.0000
  in kB       5.01597    16.46130     3.42726     0.00000     0.00000    -0.11338
  largest force 8.2 meV/Å
point 11
DAV:  14    -0.801482114811E+03   -0.79650E-07   -0.78090E-07  5472   0.851E-03
   1 F= -.80148211E+03 E0= -.80148211E+03  d E =-.732549E-13  mag=     6.0000
  in kB       5.02130    16.47480     3.43395     0.00000     0.00000    -0.11965
  largest force 12.6 meV/Å
point 12
DAV:  14    -0.801482113717E+03   -0.84183E-07   -0.88179E-07  5472   0.869E-03
   1 F= -.80148211E+03 E0= -.80148211E+03  d E =-.778251E-13  mag=     6.0000
  in kB       4.99571    16.39800     3.42404     0.00000     0.00000    -0.07121
  largest force 9.3 meV/Å
point 13
DAV:  14    -0.801482100930E+03   -0.75444E-07   -0.67558E-07  5472   0.820E-03
   1 F= -.80148210E+03 E0= -.80148210E+03  d E =-.822719E-13  mag=     6.0000
  in kB       4.98102    16.35269     3.38491     0.00000     0.00000    -0.07336
  largest force 9.0 meV/Å
point 14
DAV:  14    -0.801482118367E+03   -0.55479E-07   -0.58014E-07  5440   0.709E-03
   1 F= -.80148212E+03 E0= -.80148212E+03  d E =-.778249E-13  mag=     6.0000
  in kB       5.01269    16.44798     3.41481     0.00000     0.00000    -0.11743
  largest force 6.3 meV/Å
point 15
DAV:  14    -0.801482112924E+03   -0.51390E-07   -0.51642E-07  5376   0.742E-03
   1 F= -.80148211E+03 E0= -.80148211E+03  d E =-.837284E-13  mag=     6.0000
  in kB       5.00530    16.42701     3.40695     0.00000     0.00000    -0.10695
  largest force 10.3 meV/Å
point 16
DAV:  14    -0.801482116941E+03   -0.38235E-07   -0.34046E-07  5320   0.560E-03
   1 F= -.80148212E+03 E0= -.80148212E+03  d E =-.795114E-13  mag=     6.0000
  in kB       4.99662    16.41504     3.40778     0.00000     0.00000    -0.09620
  largest force 5.8 meV/Å
point 17
DAV:  14    -0.801482112052E+03   -0.82466E-07   -0.11015E-06  6696   0.113E-02
   1 F= -.80148211E+03 E0= -.80148211E+03  d E =-.427714E-14  mag=     6.0000
  in kB       4.96890    16.38805     3.38073     0.00000     0.00000    -0.09656
  largest force 3.2 meV/Å
point 18
DAV:  14    -0.801482117661E+03   -0.91895E-08   -0.11086E-07  6400   0.343E-03
   1 F= -.80148212E+03 E0= -.80148212E+03  d E =-.142371E-13  mag=     6.0000
  in kB       4.99459    16.41354     3.40675     0.00000     0.00000    -0.09564
  largest force 3.1 meV/Å
```

The last point's cell, positions and forces are:

```
  volume of cell :      575.86
      direct lattice vectors                 reciprocal lattice vectors
     0.417896500  0.000000000 -5.240042500     0.000462084  0.000000000 -0.190801295
     0.000000000 -5.487237000  0.000000000     0.000000000 -0.182241081 -0.000000000
   -20.023864000  0.000000000 -0.048493900    -0.049930767 -0.000000000 -0.003982008

 POSITION                                       TOTAL-FORCE (eV/Angst)
 -----------------------------------------------------------------------------------
     -6.01651     -0.31785     -2.62130         0.000103     -0.000056     -0.000390
     -8.40484     -5.16781     -2.75739         0.000062      0.000277     -0.000024
    -13.79841     -0.31785     -0.04722        -0.000103     -0.000056      0.000390
    -10.99218     -5.16781     -5.15117        -0.000062      0.000277      0.000024
     -8.29815     -3.18503     -4.77429        -0.000360     -0.000054     -0.000065
     -6.12918     -2.30463     -0.60006         0.000304      0.000423     -0.000031
    -11.09887     -3.18503     -3.13427         0.000360     -0.000054      0.000065
    -13.68574     -2.30463     -2.06845        -0.000304      0.000423      0.000031
     -8.61384     -0.31827     -0.13745         0.000071     -0.000132      0.000104
     -5.80748     -5.16912     -5.24126         0.000038      0.000360     -0.000180
    -11.20107     -0.31827     -2.53107        -0.000071     -0.000132     -0.000104
    -13.58954     -5.16912     -2.66729        -0.000038      0.000360      0.000180
    -11.30769     -2.30105     -0.51416         0.000292      0.000259     -0.000100
    -13.47690     -3.18231     -4.68846        -0.000372     -0.000037     -0.000078
     -8.50723     -2.30105     -2.15435        -0.000292      0.000259      0.000100
     -5.92012     -3.18231     -3.22009         0.000372     -0.000037      0.000078
    -16.37662     -0.33698     -2.41771        -0.000040      0.000183      0.000115
    -18.58420     -4.80787     -2.08500         0.000173      0.000598      0.000065
     -3.43829     -0.33698     -0.25081         0.000040      0.000183     -0.000115
     -1.23072     -4.80787     -0.58352        -0.000173      0.000598     -0.000065
    -18.60271     -3.39567     -4.80510        -0.000000      0.000537      0.000264
    -16.46246     -2.26817     -0.48568         0.000216      0.000363     -0.000050
     -0.79431     -3.39567     -3.10345         0.000000      0.000537     -0.000264
     -3.35245     -2.26817     -2.18284        -0.000216      0.000363      0.000050
    -18.37513     -0.68057     -4.70496         0.000006      0.000233      0.000053
    -16.16777     -5.15071     -5.03783         0.000082      0.000305      0.000060
     -1.02189     -0.68057     -3.20360        -0.000006      0.000233     -0.000053
     -3.22925     -5.15071     -2.87073        -0.000082      0.000305     -0.000060
     -1.00332     -2.09276     -0.48351         0.000147      0.000428      0.000173
     -3.14343     -3.21951     -4.80278        -0.000129      0.000124      0.000056
    -18.81160     -2.09276     -2.18501        -0.000147      0.000428     -0.000173
    -16.25359     -3.21951     -3.10578         0.000129      0.000124     -0.000056
      0.31342     -1.93750     -3.93003        -0.000000      0.000234      0.000000
      0.10447     -3.55088     -1.31001        -0.000000      0.000072      0.000000
    -12.49954     -1.10752     -1.28904        -0.000009      0.000273      0.000078
    -12.29043     -4.37902     -3.90889        -0.000066      0.000116      0.000095
     -7.31537     -1.10752     -1.37947         0.000009      0.000273     -0.000078
     -7.10659     -4.37902     -3.99967         0.000066      0.000116     -0.000095
     -2.12725     -1.02286     -1.59910        -0.000064      0.000432      0.000082
     -1.91850     -4.46512     -4.21922         0.000140      0.000251      0.000039
    -17.68767     -1.02286     -1.06941         0.000064      0.000432     -0.000082
    -17.47852     -4.46512     -3.68933        -0.000140      0.000251     -0.000039
     -9.69851     -1.41743     -3.95428        -0.000000     -0.001641      0.000000
    -15.09009     -4.06520     -1.24281         0.001488     -0.001824     -0.000706
     -9.90746     -4.06818     -1.33426        -0.000000     -0.003105      0.000000
    -14.88105     -1.42183     -3.86295         0.000545     -0.000839      0.000199
     -4.72482     -4.06520     -1.42570        -0.001488     -0.001824      0.000706
     -4.51596     -1.42183     -4.04560        -0.000545     -0.000839     -0.000199
 -----------------------------------------------------------------------------------
    total drift:                               -0.000002      0.000466     -0.000000
```

Strain 3 is ε₃ = 1%, ε₄ = 1.5%.

```
point 1
DAV:   5    -0.801417228850E+03   -0.31655E-06   -0.44246E-06  9160   0.143E-02
   1 F= -.80141723E+03 E0= -.80141723E+03  d E =-.110187E-31  mag=     6.0000
  in kB     -23.05223   -20.72860   -42.80572    -2.71965   -15.95703    -0.28488
  largest force 273.8 meV/Å
point 2
DAV:   5    -0.801438414936E+03   -0.33361E-06   -0.33767E-06  7256   0.177E-02
   1 F= -.80143841E+03 E0= -.80143841E+03  d E =-.346883E-34  mag=     6.0000
  in kB     -21.06796   -17.33962   -38.35032     0.91261   -11.13015    -1.22788
  largest force 34.0 meV/Å
point 3
DAV:   5    -0.801438849537E+03   -0.32469E-06   -0.29903E-06  7216   0.171E-02
   1 F= -.80143885E+03 E0= -.80143885E+03  d E =-.283060E-41  mag=     6.0000
  in kB     -20.96379   -17.62743   -38.43738     1.23423   -11.02621    -1.07141
  largest force 17.2 meV/Å
point 4
DAV:   5    -0.801438851644E+03   -0.39709E-06   -0.51935E-06  9192   0.189E-02
   1 F= -.80143885E+03 E0= -.80143885E+03  d E =-.193579E-33  mag=     6.0000
  in kB     -20.97869   -17.64823   -38.45878     1.23765   -11.03036    -1.07267
  largest force 6.2 meV/Å
point 5
DAV:   5    -0.801438866598E+03   -0.30035E-06   -0.28399E-06  7312   0.160E-02
   1 F= -.80143887E+03 E0= -.80143887E+03  d E =-.109138E-37  mag=     6.0000
  in kB     -21.04925   -17.68510   -38.48115     1.18981   -11.05198    -1.09306
  largest force 14.2 meV/Å
point 6
DAV:  14    -0.801438838877E+03   -0.56047E-07   -0.59664E-07  6872   0.852E-03
   1 F= -.80143884E+03 E0= -.80143884E+03  d E =-.311713E-33  mag=     6.0000
  in kB     -21.07324   -17.74995   -38.53216     1.13530   -11.08239    -1.12894
  largest force 8.8 meV/Å
point 7
DAV:  14    -0.801438863696E+03   -0.94289E-07   -0.96804E-07  6520   0.981E-03
   1 F= -.80143886E+03 E0= -.80143886E+03  d E =-.271292E-32  mag=     6.0000
  in kB     -21.03660   -17.72338   -38.50182     1.19129   -11.06883    -1.08827
  largest force 7.7 meV/Å
point 8
DAV:  14    -0.801438858711E+03   -0.92150E-07   -0.89767E-07  6304   0.927E-03
   1 F= -.80143886E+03 E0= -.80143886E+03  d E =-.509407E-32  mag=     6.0000
  in kB     -21.01371   -17.65370   -38.49320     1.19176   -11.05114    -1.10497
  largest force 13.6 meV/Å
point 9
DAV:  14    -0.801438867620E+03   -0.71515E-07   -0.64179E-07  6208   0.756E-03
   1 F= -.80143887E+03 E0= -.80143887E+03  d E =-.350370E-32  mag=     6.0000
  in kB     -21.02710   -17.69362   -38.48719     1.18308   -11.05595    -1.09255
  largest force 8.5 meV/Å
point 10
DAV:  14    -0.801438865175E+03   -0.61053E-07   -0.60689E-07  6064   0.793E-03
   1 F= -.80143887E+03 E0= -.80143887E+03  d E =-.531500E-32  mag=     6.0000
  in kB     -21.03825   -17.71463   -38.51475     1.19953   -11.06568    -1.11277
  largest force 7.4 meV/Å
point 11
DAV:  14    -0.801438853255E+03   -0.11759E-06   -0.11330E-06  7296   0.101E-02
   1 F= -.80143885E+03 E0= -.80143885E+03  d E =-.305228E-33  mag=     6.0000
  in kB     -20.88328   -17.55041   -38.36100     1.23791   -11.03022    -1.07276
  largest force 6.1 meV/Å
point 12
DAV:  14    -0.801438868338E+03   -0.13474E-06   -0.13797E-06  6976   0.127E-02
   1 F= -.80143887E+03 E0= -.80143887E+03  d E =-.274865E-33  mag=     6.0000
  in kB     -21.04139   -17.68035   -38.47375     1.19253   -11.05238    -1.09415
  largest force 12.1 meV/Å
point 13
DAV:  14    -0.801438848206E+03   -0.57509E-07   -0.62104E-07  6760   0.837E-03
   1 F= -.80143885E+03 E0= -.80143885E+03  d E =-.520755E-33  mag=     6.0000
  in kB     -21.08442   -17.73495   -38.53801     1.13896   -11.07439    -1.13636
  largest force 8.5 meV/Å
point 14
DAV:  14    -0.801438853110E+03   -0.39310E-06   -0.13529E-06  7280   0.173E-02
   1 F= -.80143885E+03 E0= -.80143885E+03  d E =-.332383E-33  mag=     6.0000
  in kB     -20.96445   -17.63132   -38.44278     1.23792   -11.03038    -1.07355
  largest force 5.9 meV/Å
point 15
DAV:  14    -0.801438857467E+03   -0.14632E-07   -0.15631E-07  6936   0.349E-03
   1 F= -.80143886E+03 E0= -.80143886E+03  d E =-.695792E-33  mag=     6.0000
  in kB     -20.95629   -17.62342   -38.43421     1.23765   -11.03040    -1.07470
  largest force 6.1 meV/Å
```

The last point's cell, positions and forces are:

```
  volume of cell :      587.47
      direct lattice vectors                 reciprocal lattice vectors
     0.417896500 -0.039300300 -5.292442900     0.000462083  0.001416921 -0.188922696
     0.000000000 -5.542663600 -0.041570000    -0.000000000 -0.180428720  0.001339817
   -20.023864000 -0.000363700 -0.048978800    -0.049930767  0.000029571 -0.003942802

 POSITION                                       TOTAL-FORCE (eV/Angst)
 -----------------------------------------------------------------------------------
     -6.01322     -0.35183     -2.64740        -0.003213     -0.000327      0.001321
     -8.40383     -5.23371     -2.82139         0.001631      0.000099     -0.001014
    -13.79952     -0.32449     -0.05150        -0.003702      0.000067      0.002233
    -10.99413     -5.25370     -5.24564         0.005384     -0.000383     -0.001930
     -8.30134     -3.27341     -4.83915        -0.002684     -0.000991      0.001414
     -6.12156     -2.31471     -0.62486         0.001861      0.001401     -0.001667
    -11.09888     -3.26350     -3.20095         0.002505      0.004021      0.003793
    -13.69007     -2.31860     -2.10042         0.000712     -0.003232     -0.002349
     -8.61189     -0.32859     -0.13744        -0.004261      0.000086      0.001803
     -5.80649     -5.25790     -5.33145         0.004467     -0.000383     -0.002449
    -11.20218     -0.34869     -2.56168        -0.000456     -0.000013      0.001161
    -13.59279     -5.23058     -2.73562         0.003860      0.000303     -0.001216
    -11.30461     -2.30893     -0.54379         0.003873      0.000612     -0.001091
    -13.48450     -3.26768     -4.75807        -0.001024     -0.001701      0.002106
     -8.50708     -2.31888     -2.18204        -0.001334     -0.003802     -0.003271
     -5.91585     -3.26376     -3.28252        -0.000269      0.003319      0.002651
    -16.38265     -0.36271     -2.45555         0.001726      0.001027     -0.002028
    -18.57994     -4.85485     -2.14740         0.000572      0.000680      0.002498
     -3.43323     -0.34400     -0.24309        -0.005540     -0.001001      0.000068
     -1.23329     -4.85119     -0.62027         0.001815      0.002870     -0.000260
    -18.60661     -3.47046     -4.87367        -0.001415      0.002639     -0.000037
    -16.46150     -2.27243     -0.51841         0.001965     -0.002405     -0.001163
     -0.78971     -3.46935     -3.16615         0.000014      0.002376      0.001834
     -3.35081     -2.28816     -2.20326        -0.001696     -0.001922     -0.002060
    -18.37274     -0.73106     -4.76271        -0.002448     -0.003083      0.000351
    -16.17274     -5.23824     -5.13989         0.004575      0.000888     -0.000104
     -1.02603     -0.72742     -3.23565        -0.001306     -0.000600     -0.002194
     -3.22337     -5.21957     -2.92742        -0.002153     -0.000839      0.002395
     -0.99934     -2.11178     -0.50944         0.000659     -0.002075     -0.000589
     -3.14444     -3.30988     -4.86454        -0.002555      0.002939      0.000739
    -18.81626     -2.11291     -2.21689        -0.000953     -0.002959     -0.001733
    -16.25516     -3.29418     -3.17974         0.000806      0.001611      0.002066
      0.31203     -1.99300     -3.98651         0.000418      0.000718     -0.000350
    -19.91802     -3.58927     -1.39655         0.000830     -0.000709      0.000466
    -12.50946     -1.11878     -1.30995         0.000083      0.000336      0.003937
    -12.28432     -4.46048     -3.98707        -0.004420     -0.001456     -0.002887
     -7.32164     -1.12186     -1.39593         0.003008      0.001425      0.002442
     -7.09644     -4.46354     -4.07296        -0.001410     -0.000333     -0.004048
     -2.13657     -1.03195     -1.61115         0.004523     -0.000305     -0.001317
     -1.90409     -4.54863     -4.28926         0.002921     -0.000943     -0.001230
    -17.70184     -1.03372     -1.09371        -0.000431      0.001254      0.001680
    -17.46952     -4.55033     -3.77188        -0.001867     -0.000154      0.001344
     -9.70222     -1.46513     -4.00633        -0.001934     -0.002001     -0.000646
    -15.09161     -4.10967     -1.28933        -0.001101      0.002473     -0.000059
     -9.90354     -4.11727     -1.37663        -0.001984      0.002418      0.000025
    -14.88753     -1.46650     -3.91947        -0.002563     -0.000566     -0.003100
     -4.71837     -4.11588     -1.46319         0.001774      0.001586     -0.000711
     -4.51432     -1.47267     -4.09386         0.000737     -0.002964      0.003177
 -----------------------------------------------------------------------------------
    total drift:                               -0.000200     -0.000153      0.000099
```

Strain 3 reversed is ε₃ = −1%, ε₄ = −1.5%.

```
point 1
DAV:   5    -0.801410249264E+03   -0.27372E-07   -0.21309E-06  8240   0.192E-02
   1 F= -.80141025E+03 E0= -.80141025E+03  d E =-.110765E-11  mag=     6.0000
  in kB      10.11252     7.59125    30.47145     3.01509    17.44427     0.71976
  largest force 303.8 meV/Å
point 2
DAV:   5    -0.801433621697E+03   -0.31701E-06   -0.31765E-06  7256   0.179E-02
   1 F= -.80143362E+03 E0= -.80143362E+03  d E =-.401853E-59  mag=     6.0000
  in kB       7.77352     3.27694    25.33514    -0.57125    11.93271     2.03894
  largest force 33.7 meV/Å
point 3
DAV:   5    -0.801434139514E+03   -0.15563E-06   -0.14895E-06  7008   0.126E-02
   1 F= -.80143414E+03 E0= -.80143414E+03  d E =-.120332E-60  mag=     6.0000
  in kB       7.36309     3.49954    25.44860    -0.99897    11.70615     1.89830
  largest force 17.0 meV/Å
point 4
DAV:   5    -0.801434134910E+03   -0.73315E-06   -0.28304E-06  8920   0.216E-02
   1 F= -.80143413E+03 E0= -.80143413E+03  d E =-.721526E-62  mag=     6.0000
  in kB       7.36777     3.51521    25.46107    -1.00040    11.70915     1.90326
  largest force 11.2 meV/Å
point 5
DAV:   5    -0.801434160881E+03   -0.17909E-06   -0.20383E-06  7256   0.138E-02
   1 F= -.80143416E+03 E0= -.80143416E+03  d E =-.814141E-59  mag=     6.0000
  in kB       7.43848     3.49385    25.42864    -0.97564    11.73943     1.89466
  largest force 11.0 meV/Å
point 6
DAV:  14    -0.801434155271E+03   -0.54155E-07   -0.66030E-07  6840   0.750E-03
   1 F= -.80143416E+03 E0= -.80143416E+03  d E =-.340857E-58  mag=     6.0000
  in kB       7.42786     3.52813    25.45198    -0.98618    11.75686     1.90145
  largest force 10.5 meV/Å
point 7
DAV:  14    -0.801434165031E+03   -0.74171E-07   -0.74960E-07  6504   0.829E-03
   1 F= -.80143417E+03 E0= -.80143417E+03  d E =-.137630E-58  mag=     6.0000
  in kB       7.41669     3.53341    25.45144    -0.97065    11.75718     1.88593
  largest force 12.1 meV/Å
point 8
DAV:  14    -0.801434144769E+03   -0.11855E-06   -0.57330E-07  6384   0.810E-03
   1 F= -.80143414E+03 E0= -.80143414E+03  d E =-.331459E-58  mag=     6.0000
  in kB       7.40894     3.49616    25.47132    -0.98696    11.74086     1.89396
  largest force 8.9 meV/Å
point 9
DAV:  14    -0.801434137256E+03   -0.16017E-06   -0.16660E-06  7368   0.137E-02
   1 F= -.80143414E+03 E0= -.80143414E+03  d E =-.193183E-62  mag=     6.0000
  in kB       7.42429     3.51165    25.48671    -0.98731    11.74115     1.89316
  largest force 8.7 meV/Å
point 10
DAV:  14    -0.801434163699E+03   -0.64123E-07   -0.71085E-07  6888   0.876E-03
   1 F= -.80143416E+03 E0= -.80143416E+03  d E =-.165273E-58  mag=     6.0000
  in kB       7.44829     3.55563    25.46235    -0.97584    11.74171     1.88014
  largest force 7.2 meV/Å
point 11
DAV:  14    -0.801434168017E+03   -0.80712E-07   -0.84268E-07  6616   0.865E-03
   1 F= -.80143417E+03 E0= -.80143417E+03  d E =-.176780E-58  mag=     6.0000
  in kB       7.42652     3.53024    25.46904    -0.98443    11.74684     1.89894
  largest force 9.4 meV/Å
point 12
DAV:  14    -0.801434159746E+03   -0.71261E-07   -0.67658E-07  6448   0.867E-03
   1 F= -.80143416E+03 E0= -.80143416E+03  d E =-.988296E-59  mag=     6.0000
  in kB       7.41747     3.52253    25.46094    -0.94941    11.75236     1.88853
  largest force 8.5 meV/Å
point 13
DAV:  14    -0.801434169415E+03   -0.13100E-06   -0.99727E-07  6320   0.102E-02
   1 F= -.80143417E+03 E0= -.80143417E+03  d E =-.182930E-57  mag=     6.0000
  in kB       7.44499     3.55147    25.47439    -0.96463    11.74723     1.87759
  largest force 12.4 meV/Å
point 14
DAV:  14    -0.801434156275E+03   -0.15192E-06   -0.15495E-06  7304   0.132E-02
   1 F= -.80143416E+03 E0= -.80143416E+03  d E =-.174231E-59  mag=     6.0000
  in kB       7.40736     3.51736    25.42320    -0.97564    11.74148     1.87902
  largest force 6.7 meV/Å
point 15
DAV:  14    -0.801434159512E+03   -0.10218E-06   -0.10618E-06  6936   0.108E-02
   1 F= -.80143416E+03 E0= -.80143416E+03  d E =-.108801E-59  mag=     6.0000
  in kB       7.41935     3.53706    25.47425    -0.96833    11.74959     1.89547
  largest force 7.8 meV/Å
point 16
DAV:  14    -0.801434160599E+03   -0.54562E-07   -0.65650E-07  6576   0.839E-03
   1 F= -.80143416E+03 E0= -.80143416E+03  d E =-.542339E-59  mag=     6.0000
  in kB       7.43266     3.55377    25.46903    -0.94196    11.75038     1.87535
  largest force 7.1 meV/Å
point 17
DAV:  14    -0.801434158193E+03   -0.75881E-07   -0.75562E-07  6400   0.832E-03
   1 F= -.80143416E+03 E0= -.80143416E+03  d E =-.218196E-57  mag=     6.0000
  in kB       7.42651     3.53041    25.44430    -0.97229    11.74330     1.87601
  largest force 9.4 meV/Å
point 18
DAV:  14    -0.801434166404E+03   -0.10524E-06   -0.10557E-06  6304   0.101E-02
   1 F= -.80143417E+03 E0= -.80143417E+03  d E =-.685939E-58  mag=     6.0000
  in kB       7.43324     3.53808    25.46593    -0.95441    11.74512     1.88759
  largest force 13.1 meV/Å
point 19
DAV:  14    -0.801434109713E+03   -0.59146E-07   -0.58661E-07  6488   0.782E-03
   1 F= -.80143411E+03 E0= -.80143411E+03  d E =-.291108E-17  mag=     6.0000
  in kB       7.41900     3.55140    25.43428    -0.96151    11.75206     1.84934
  largest force 18.4 meV/Å
point 20
DAV:  14    -0.801434168982E+03   -0.70249E-07   -0.71186E-07  6352   0.900E-03
   1 F= -.80143417E+03 E0= -.80143417E+03  d E =-.720208E-14  mag=     6.0000
  in kB       7.42426     3.53628    25.43846    -0.96501    11.74653     1.86890
  largest force 1.9 meV/Å
point 21
DAV:  14    -0.801434170337E+03   -0.93132E-08   -0.77712E-08  6016   0.240E-03
   1 F= -.80143417E+03 E0= -.80143417E+03  d E =-.698783E-13  mag=     6.0000
  in kB       7.42732     3.53898    25.44173    -0.96554    11.74658     1.86816
  largest force 1.9 meV/Å
```

The last point's cell, positions and forces are:

```
  volume of cell :      575.83
      direct lattice vectors                 reciprocal lattice vectors
     0.417896500  0.039300300 -5.187642100     0.000462084 -0.001445547 -0.192739531
    -0.000000000 -5.542663600  0.041570000     0.000000000 -0.180428923 -0.001366885
   -20.023864000  0.000363700 -0.048009000    -0.049930767 -0.000030168 -0.004022459

 POSITION                                       TOTAL-FORCE (eV/Angst)
 -----------------------------------------------------------------------------------
     -6.01837     -0.30178     -2.61906         0.000192     -0.000086     -0.000163
     -8.40115     -5.19732     -2.67522         0.000231     -0.000052     -0.000030
    -13.38114     -0.28990     -5.20880        -0.000096      0.000193      0.000005
    -10.99419     -5.17701     -5.07292        -0.000222     -0.000132     -0.000148
     -8.29755     -3.19585     -4.69758         0.000443      0.000147     -0.000117
     -6.12664     -2.30701     -0.59269         0.000282     -0.000071     -0.000142
    -11.09390     -3.20532     -3.08093        -0.000344     -0.000028     -0.000051
    -13.69409     -2.30342     -2.01769        -0.000519      0.000331      0.000011
     -8.61178     -0.32592     -0.12135         0.000338      0.000105      0.000003
     -6.22481     -5.21312      0.01470         0.000189     -0.000214     -0.000032
    -11.20480     -0.30565     -2.51903        -0.000154      0.000021      0.000004
    -13.58759     -5.20124     -2.57508        -0.000058      0.000122      0.000034
    -11.30842     -2.30712     -0.49669        -0.000333     -0.000133      0.000101
    -13.47935     -3.19597     -4.60136        -0.000286      0.000011      0.000084
     -8.51205     -2.29763     -2.11334         0.000396      0.000016     -0.000026
     -5.91191     -3.19953     -3.17643         0.000637     -0.000330     -0.000020
    -16.37808     -0.31628     -2.39211         0.000062      0.000091     -0.000149
    -18.58872     -4.84672     -2.02184        -0.000063      0.000044      0.000035
     -3.43746     -0.33475     -0.24853         0.000098     -0.000214     -0.000089
     -1.22815     -4.84954     -0.54579         0.000122      0.000037      0.000194
    -18.60305     -3.39554     -4.72563        -0.000030      0.000086      0.000032
    -16.46695     -2.28061     -0.45993        -0.000113     -0.000123      0.000093
     -0.79524     -3.39420     -3.05218         0.000106      0.000018      0.000104
     -3.35223     -2.26558     -2.15346         0.000194     -0.000015     -0.000011
    -18.37783     -0.65352     -4.64813        -0.000109     -0.000026     -0.000233
    -16.16852     -5.16821     -4.94550        -0.000060      0.000142     -0.000016
     -1.01723     -0.65632     -3.17209         0.000030     -0.000003     -0.000109
     -3.22788     -5.18671     -2.80186        -0.000038     -0.000046     -0.000017
     -1.00292     -2.10751     -0.46832        -0.000092     -0.000104     -0.000085
     -3.13900     -3.22244     -4.73412         0.000043      0.000128     -0.000131
    -18.81078     -2.10885     -2.14167        -0.000203     -0.000021     -0.000124
    -16.25377     -3.23745     -3.04053        -0.000313      0.000041     -0.000064
    -19.70854     -1.92561     -3.92166         0.000082     -0.000071     -0.000079
      0.10256     -3.57742     -1.27223         0.000081     -0.000074     -0.000200
    -12.49304     -1.10214     -1.26658         0.000279     -0.000369     -0.000146
    -12.29948     -4.40389     -3.82737         0.000361     -0.000113      0.000170
     -7.30647     -1.09913     -1.36681        -0.000356      0.000134     -0.000244
     -7.11292     -4.40080     -3.92762        -0.000329      0.000346     -0.000041
     -2.11632     -1.02529     -1.57877         0.000043      0.000435     -0.000036
     -1.92970     -4.47932     -4.13969        -0.000199      0.000249     -0.000192
    -17.67624     -1.02368     -1.05429         0.000296     -0.000282      0.000133
    -17.48968     -4.47777     -3.61517         0.000072     -0.000388     -0.000052
     -9.69391     -1.40522     -3.90302        -0.000308      0.001012      0.000487
    -15.09649     -4.09726     -1.19027        -0.000083      0.000865     -0.000635
     -9.91202     -4.09770     -1.29135         0.000329     -0.000302     -0.000094
    -14.88099     -1.41183     -3.80132        -0.000086      0.000816     -0.000586
     -4.72502     -4.09115     -1.39279        -0.000128     -0.001231      0.001002
     -4.50939     -1.40576     -4.00386        -0.000383     -0.000964      0.001569
 -----------------------------------------------------------------------------------
    total drift:                                0.000114      0.000545     -0.000447
```

Strain 4 is ε₅ = 1.5%, ε₆ = 1.5%.

```
point 1
DAV:   5    -0.801405981290E+03   -0.22291E-06   -0.18259E-06  9264   0.133E-02
   1 F= -.80140598E+03 E0= -.80140598E+03  d E =-.669291E-38  mag=     6.0000
  in kB      -8.13406    -7.57540    -7.21170   -22.02861    -2.43361   -21.71699
  largest force 630.6 meV/Å
point 2
DAV:   5    -0.801461419274E+03   -0.99259E-07   -0.17189E-06  7168   0.144E-02
   1 F= -.80146142E+03 E0= -.80146142E+03  d E =-.154060E-40  mag=     6.0000
  in kB      -8.59602    -7.52832    -9.44609    -9.85663     0.90389   -10.02437
  largest force 92.6 meV/Å
point 3
DAV:   5    -0.801461418101E+03    0.37460E-06   -0.26371E-06  9470   0.226E-02
   1 F= -.80146142E+03 E0= -.80146142E+03  d E =-.298673E-47  mag=     6.0000
  in kB      -8.61078    -7.54142    -9.46592    -9.85865     0.90088   -10.02237
  largest force 91.7 meV/Å
point 4
DAV:   5    -0.801463572651E+03   -0.21083E-06   -0.21219E-06  7310   0.129E-02
   1 F= -.80146357E+03 E0= -.80146357E+03  d E =-.241312E-52  mag=     6.0000
  in kB      -8.48773    -6.60927    -9.07211   -11.30972     1.01554   -11.79675
  largest force 30.7 meV/Å
point 5
DAV:   5    -0.801463794693E+03   -0.18279E-06   -0.17907E-06  7070   0.127E-02
   1 F= -.80146379E+03 E0= -.80146379E+03  d E =-.149471E-12  mag=     6.0000
  in kB      -8.48957    -6.80338    -9.07679   -10.91071     0.96932   -11.43640
  largest force 6.4 meV/Å
point 6
DAV:  14    -0.801463795992E+03   -0.46944E-07   -0.52963E-07  6500   0.776E-03
   1 F= -.80146380E+03 E0= -.80146380E+03  d E =-.493851E-59  mag=     6.0000
  in kB      -8.48429    -6.80557    -9.13816   -10.90024     0.99213   -11.43787
  largest force 4.2 meV/Å
point 7
DAV:  14    -0.801463799801E+03   -0.89014E-07   -0.89214E-07  6230   0.960E-03
   1 F= -.80146380E+03 E0= -.80146380E+03  d E =-.259477E-55  mag=     6.0000
  in kB      -8.50483    -6.81815    -9.11858   -10.90742     0.99245   -11.42975
  largest force 7.6 meV/Å
point 8
DAV:  14    -0.801463802192E+03   -0.55312E-07   -0.55895E-07  6150   0.683E-03
   1 F= -.80146380E+03 E0= -.80146380E+03  d E =-.367300E-15  mag=     6.0000
  in kB      -8.50200    -6.81501    -9.11058   -10.91919     0.99131   -11.43385
  largest force 12.0 meV/Å
point 9
DAV:  14    -0.801463799273E+03   -0.54366E-07   -0.55185E-07  6200   0.707E-03
   1 F= -.80146380E+03 E0= -.80146380E+03  d E =-.164895E-56  mag=     6.0000
  in kB      -8.50032    -6.81554    -9.11784   -10.89705     0.99089   -11.43029
  largest force 9.0 meV/Å
point 10
DAV:  14    -0.801463790883E+03   -0.98131E-07   -0.97241E-07  6780   0.908E-03
   1 F= -.80146379E+03 E0= -.80146379E+03  d E =-.155934E-49  mag=     6.0000
  in kB      -8.50343    -6.83137    -9.09656   -10.88144     0.99218   -11.38680
  largest force 9.1 meV/Å
point 11
DAV:  14    -0.801463803190E+03   -0.51747E-07   -0.51642E-07  6250   0.638E-03
   1 F= -.80146380E+03 E0= -.80146380E+03  d E =-.469687E-52  mag=     6.0000
  in kB      -8.50603    -6.82117    -9.09306   -10.90358     0.99072   -11.40922
  largest force 9.3 meV/Å
point 12
DAV:  14    -0.801463799915E+03   -0.76936E-07   -0.77382E-07  6180   0.861E-03
   1 F= -.80146380E+03 E0= -.80146380E+03  d E =-.511098E-47  mag=     6.0000
  in kB      -8.51407    -6.83878    -9.07969   -10.91223     0.99101   -11.38932
  largest force 10.3 meV/Å
point 13
DAV:  14    -0.801463795955E+03   -0.80989E-07   -0.79805E-07  6200   0.846E-03
   1 F= -.80146380E+03 E0= -.80146380E+03  d E =-.116913E-45  mag=     6.0000
  in kB      -8.50903    -6.83558    -9.08729   -10.88654     0.98992   -11.39106
  largest force 11.6 meV/Å
point 14
DAV:  14    -0.801463803252E+03   -0.44864E-07   -0.60744E-07  6200   0.791E-03
   1 F= -.80146380E+03 E0= -.80146380E+03  d E =-.128622E-45  mag=     6.0000
  in kB      -8.50692    -6.82805    -9.09857   -10.89558     0.99123   -11.40250
  largest force 7.7 meV/Å
point 15
DAV:  14    -0.801463803501E+03   -0.46632E-07   -0.45903E-07  6180   0.646E-03
   1 F= -.80146380E+03 E0= -.80146380E+03  d E =-.804196E-16  mag=     6.0000
  in kB      -8.50848    -6.83044    -9.08606   -10.89986     0.99007   -11.39879
  largest force 9.8 meV/Å
point 16
DAV:  14    -0.801463798451E+03   -0.63745E-07   -0.62845E-07  6180   0.732E-03
   1 F= -.80146380E+03 E0= -.80146380E+03  d E =-.153773E-52  mag=     6.0000
  in kB      -8.51735    -6.84229    -9.08991   -10.89869     0.99023   -11.39322
  largest force 9.0 meV/Å
point 17
DAV:  14    -0.801463802309E+03   -0.54431E-07   -0.54831E-07  6200   0.714E-03
   1 F= -.80146380E+03 E0= -.80146380E+03  d E =-.768104E-48  mag=     6.0000
  in kB      -8.51034    -6.83359    -9.09764   -10.89152     0.99114   -11.39823
  largest force 8.1 meV/Å
point 18
DAV:  14    -0.801463802318E+03   -0.87959E-07   -0.88405E-07  6160   0.887E-03
   1 F= -.80146380E+03 E0= -.80146380E+03  d E =-.467312E-71  mag=     6.0000
  in kB      -8.50653    -6.83094    -9.08767   -10.89425     0.98937   -11.39649
  largest force 11.6 meV/Å
point 19
DAV:  14    -0.801463801678E+03   -0.49877E-07   -0.58277E-07  6180   0.778E-03
   1 F= -.80146380E+03 E0= -.80146380E+03  d E =-.402548E-55  mag=     6.0000
  in kB      -8.50892    -6.83345    -9.08870   -10.89846     0.99081   -11.39678
  largest force 9.2 meV/Å
point 20
DAV:  14    -0.801463796193E+03   -0.15280E-07   -0.52380E-07  6250   0.752E-03
   1 F= -.80146380E+03 E0= -.80146380E+03  d E =-.504513E-52  mag=     6.0000
  in kB      -8.49547    -6.81634    -9.14897   -10.90071     0.99193   -11.43872
  largest force 3.8 meV/Å
point 21
DAV:  14    -0.801463797004E+03   -0.62792E-08   -0.63791E-08  6160   0.223E-03
   1 F= -.80146380E+03 E0= -.80146380E+03  d E =-.181150E-50  mag=     6.0000
  in kB      -8.48486    -6.80507    -9.13845   -10.90053     0.99229   -11.43684
  largest force 3.8 meV/Å
```

The last point's cell, positions and forces are:

```
  volume of cell :      581.62
      direct lattice vectors                 reciprocal lattice vectors
     0.378596200  0.003134200 -5.236908300     0.001893306 -0.000014200 -0.190815494
    -0.041570000 -5.542663600  0.000000000     0.001353292 -0.180428821 -0.000010149
   -20.024227700 -0.150179000 -0.198672900    -0.049906517  0.000374299 -0.003607710

 POSITION                                       TOTAL-FORCE (eV/Angst)
 -----------------------------------------------------------------------------------
     -6.03343     -0.35412     -2.65532        -0.000780      0.000490      0.000079
     -8.46802     -5.28542     -2.82144        -0.000900      0.000025      0.000849
    -13.80004     -0.43902     -0.15583         0.000098     -0.000830     -0.000953
    -11.07246     -5.30046     -5.23865         0.001688      0.000660      0.000141
     -8.35986     -3.29648     -4.84318        -0.000953      0.001051      0.000416
     -6.14813     -2.34578     -0.62836        -0.001205     -0.000222     -0.000283
    -11.15442     -3.31319     -3.21572         0.001282     -0.000085      0.000465
    -13.71066     -2.43001     -2.18421         0.002159     -0.000201     -0.000677
     -8.61468     -0.38949     -0.19705        -0.001473     -0.000701     -0.000393
     -5.88712     -5.25075     -5.27975        -0.000034      0.001122      0.001110
    -11.21914     -0.40453     -2.61429         0.001135      0.000049     -0.000650
    -13.65368     -5.33559     -2.78025         0.000726     -0.000412     -0.000190
    -11.32746     -2.39354     -0.59246         0.001499     -0.000772     -0.000305
    -13.53916     -3.34400     -4.80706         0.001734      0.000286      0.000167
     -8.53280     -2.37671     -2.21989        -0.000960      0.000104     -0.000654
     -5.97667     -3.25961     -3.25134        -0.001751      0.000282      0.000652
    -16.39779     -0.47078     -2.55671         0.000506     -0.000080     -0.000901
    -18.64243     -5.00411     -2.22949         0.000010      0.000387      0.000686
     -3.43597     -0.34915     -0.25546        -0.000570     -0.000807     -0.000447
     -1.27049     -4.85603     -0.58949         0.000208      0.000768      0.000881
    -18.66040     -3.58038     -4.95252         0.000040      0.000609      0.000258
    -16.47907     -2.40702     -0.62098         0.000136     -0.001061     -0.000878
     -0.84587     -3.42686     -3.10899         0.000004      0.000052      0.000009
     -3.38575     -2.29070     -2.19401        -0.000534      0.000401      0.000512
    -18.41670     -0.83361     -4.84603        -0.000403     -0.000863     -0.000953
    -16.25124     -5.34036     -5.18010         0.000490      0.000753      0.000532
     -1.04475     -0.68556     -3.20603        -0.000296      0.000265     -0.000974
     -3.28939     -5.21874     -2.87882        -0.000497      0.000206      0.000798
     -1.02680     -2.10925     -0.48307        -0.000119     -0.000433     -0.000368
     -3.20807     -3.28257     -4.81461        -0.000470      0.001285      0.000848
    -18.84138     -2.26275     -2.32649        -0.000064     -0.000118     -0.000193
    -16.30155     -3.39885     -3.24150         0.000440     -0.000589     -0.000550
    -19.75096     -2.10702     -4.12732         0.000124      0.000057      0.000166
      0.06375     -3.58258     -1.30825         0.000419     -0.000444      0.000246
    -12.52810     -1.22742     -1.39967        -0.003309     -0.000542      0.000198
    -12.34346     -4.51260     -3.99444        -0.003328     -0.000340     -0.001705
     -7.34372     -1.17728     -1.44127         0.002366      0.000709      0.002226
     -7.15901     -4.46238     -4.03594         0.002418      0.000721     -0.000368
     -2.15858     -1.04823     -1.60622         0.000319      0.001398      0.001022
     -1.97035     -4.51412     -4.21614         0.000159     -0.000985     -0.000173
    -17.71682     -1.17547     -1.21943         0.000169      0.000853      0.000341
    -17.52864     -4.64135     -3.82930        -0.000069     -0.001376     -0.001096
     -9.73504     -1.50730     -4.03145        -0.000083      0.000037     -0.000118
    -15.13450     -4.22872     -1.36201        -0.001167     -0.002041     -0.000701
     -9.95211     -4.18268     -1.40427        -0.000469     -0.000690      0.000341
    -14.91904     -1.56183     -3.98984        -0.001048     -0.001052     -0.002147
     -4.76821     -4.12775     -1.44571         0.001094      0.000665      0.002122
     -4.55262     -1.46085     -4.07356         0.001258      0.001407      0.000614
 -----------------------------------------------------------------------------------
    total drift:                               -0.000182     -0.001182      0.000322
```

Strain 4 reversed is ε₅ = −1.5%, ε₆ = −1.5%.

```
point 1
DAV:   5    -0.801403729727E+03   -0.21050E-06   -0.24137E-06  9328   0.140E-02
   1 F= -.80140373E+03 E0= -.80140373E+03  d E =-.822915E-54  mag=     6.0000
  in kB      -3.74604    -5.37442    -5.71085    22.48037     3.30003    22.21092
  largest force 651.1 meV/Å
point 2
DAV:   5    -0.801458600827E+03   -0.20984E-07   -0.19771E-06  7152   0.218E-02
   1 F= -.80145860E+03 E0= -.80145860E+03  d E =-.281488E-47  mag=     6.0000
  in kB      -4.63609    -7.08406    -4.54787    11.43246    -0.65480    11.58689
  largest force 72.9 meV/Å
point 3
DAV:   5    -0.801460562555E+03   -0.23426E-06   -0.23833E-06  7440   0.136E-02
   1 F= -.80146056E+03 E0= -.80146056E+03  d E =-.996775E-11  mag=     6.0000
  in kB      -4.75602    -7.78902    -4.61694    11.41281    -1.15015    12.37074
  largest force 20.4 meV/Å
point 4
DAV:   5    -0.801460695698E+03   -0.20376E-06   -0.20219E-06  6912   0.128E-02
   1 F= -.80146070E+03 E0= -.80146070E+03  d E =-.202589E-56  mag=     6.0000
  in kB      -4.73502    -7.72339    -4.69393    11.41412    -1.16963    12.46336
  largest force 14.7 meV/Å
point 5
DAV:  14    -0.801460708545E+03   -0.11314E-07   -0.59641E-07  6376   0.798E-03
   1 F= -.80146071E+03 E0= -.80146071E+03  d E =-.306126E-50  mag=     6.0000
  in kB      -4.78448    -7.73813    -4.67006    11.38461    -1.14873    12.48028
  largest force 4.7 meV/Å
point 6
DAV:  14    -0.801460718864E+03   -0.80210E-07   -0.79644E-07  6136   0.936E-03
   1 F= -.80146072E+03 E0= -.80146072E+03  d E =-.987396E-50  mag=     6.0000
  in kB      -4.76162    -7.70956    -4.66660    11.37638    -1.14641    12.40087
  largest force 7.5 meV/Å
point 7
DAV:  14    -0.801460702330E+03   -0.13733E-06   -0.14104E-06  7344   0.121E-02
   1 F= -.80146070E+03 E0= -.80146070E+03  d E =-.361200E-53  mag=     6.0000
  in kB      -4.78513    -7.73866    -4.66821    11.38573    -1.14850    12.48113
  largest force 3.0 meV/Å
point 8
DAV:  14    -0.801460721900E+03   -0.10394E-06   -0.61709E-07  6904   0.817E-03
   1 F= -.80146072E+03 E0= -.80146072E+03  d E =-.168934E-51  mag=     6.0000
  in kB      -4.75840    -7.69943    -4.67929    11.37601    -1.15638    12.38875
  largest force 3.4 meV/Å
point 9
DAV:  14    -0.801460708016E+03   -0.57044E-07   -0.57829E-07  7320   0.705E-03
   1 F= -.80146071E+03 E0= -.80146071E+03  d E =-.612844E-59  mag=     6.0000
  in kB      -4.78084    -7.73505    -4.66544    11.38581    -1.14884    12.48352
  largest force 2.8 meV/Å
point 10
DAV:  14    -0.801460722752E+03   -0.26987E-07   -0.51367E-07  6770   0.745E-03
   1 F= -.80146072E+03 E0= -.80146072E+03  d E =-.205848E-58  mag=     6.0000
  in kB      -4.75802    -7.71419    -4.68549    11.37643    -1.15640    12.39619
  largest force 2.9 meV/Å
point 11
DAV:  14    -0.801460723522E+03   -0.84256E-08   -0.76089E-08  6200   0.235E-03
   1 F= -.80146072E+03 E0= -.80146072E+03  d E =-.254725E-58  mag=     6.0000
  in kB      -4.76138    -7.71751    -4.68965    11.37621    -1.15626    12.39713
  largest force 2.8 meV/Å
```

The last point's cell, positions and forces are:

```
  volume of cell :      581.62
      direct lattice vectors                 reciprocal lattice vectors
     0.457196800 -0.003134200 -5.243176700    -0.000969035 -0.000007268 -0.190808564
     0.041570000 -5.542663600  0.000000000    -0.001353292 -0.180428821 -0.000010151
   -20.023500300  0.150179000  0.101685100    -0.049966254 -0.000374747 -0.004356755

 POSITION                                       TOTAL-FORCE (eV/Angst)
 -----------------------------------------------------------------------------------
     -5.99832     -0.29788     -2.60841        -0.000153      0.000706      0.000072
     -8.33676     -5.14725     -2.67739        -0.000574     -0.000453      0.000313
    -13.34272     -0.21939     -5.16280        -0.000245      0.000757      0.000430
    -10.91498     -5.12969     -5.07761         0.000401     -0.000685     -0.000576
     -8.23891     -3.17380     -4.69313        -0.000683     -0.000351     -0.000203
     -6.09866     -2.27373     -0.58915        -0.001290      0.000010      0.000370
    -11.03748     -3.15399     -3.06414         0.000433     -0.000829      0.000257
    -13.67564     -2.19324     -1.93634         0.001658      0.000178     -0.000633
     -8.60979     -0.26592     -0.06394        -0.000498      0.000591      0.000546
     -6.18203     -5.17629      0.02135         0.000193     -0.000499     -0.000359
    -11.18797     -0.24841     -2.46414         0.000397      0.000744     -0.000429
    -13.52641     -5.09777     -2.53308        -0.000000     -0.000773      0.000014
    -11.28576     -2.22179     -0.44847         0.000360      0.000371      0.000207
    -13.42604     -3.12187     -4.55231         0.001086     -0.000021     -0.000497
     -8.48716     -2.24169     -2.07748        -0.000730      0.000718     -0.000045
     -5.84906     -3.20240     -3.20522        -0.001852     -0.000170      0.000780
    -16.36280     -0.20767     -2.29075         0.000300     -0.000342      0.000069
    -18.52713     -4.69680     -1.94130         0.000639      0.000182      0.000076
     -3.43400     -0.32853     -0.23438        -0.000111     -0.000351     -0.000691
     -1.18951     -4.84458     -0.57647        -0.000322      0.000259      0.000554
    -18.54927     -3.28509     -4.64726         0.000267     -0.000013      0.000463
    -16.44960     -2.14648     -0.35958         0.000080     -0.000212     -0.000087
     -0.73814     -3.43814     -3.10784         0.000215     -0.000083     -0.000214
     -3.31654     -2.26240     -2.16225        -0.000259     -0.000027      0.000229
    -18.33523     -0.55106     -4.56497         0.000544     -0.000002     -0.000564
    -16.09074     -5.06704     -4.90710         0.000209      0.000385      0.000530
     -0.99760     -0.69880     -3.20016        -0.000562     -0.000236     -0.000116
     -3.16194     -5.18789     -2.85071        -0.000265      0.000378      0.000092
     -0.97545     -2.11053     -0.49423        -0.000113     -0.000111     -0.000491
     -3.07510     -3.24913     -4.78193         0.000101      0.000026      0.000163
    -18.78664     -1.95745     -2.03355        -0.000052      0.000118      0.000304
    -16.20824     -3.13322     -2.97920         0.000418      0.000003     -0.000094
      0.35364     -1.96315     -3.93174        -0.000117     -0.000224      0.000005
    -19.87839     -3.43244     -1.20971        -0.000105     -0.000035      0.000008
    -12.47459     -0.99549     -1.17902        -0.002312     -0.000217      0.000319
    -12.24053     -4.35012     -3.81834        -0.002211      0.000147     -0.000216
     -7.28422     -1.04553     -1.32316         0.002775     -0.000163      0.000157
     -7.05016     -4.40012     -3.96249         0.002766      0.000022     -0.000415
     -2.09248     -1.00895     -1.58390        -0.000383      0.000048     -0.000124
     -1.86367     -4.51439     -4.21270        -0.000511     -0.000212     -0.000328
    -17.66103     -0.88120     -0.92878         0.000092      0.000228      0.000193
    -17.43229     -4.38667     -3.55753         0.000054      0.000002      0.000087
     -9.66244     -1.36275     -3.87774         0.000051     -0.000161      0.000263
    -15.05310     -3.97892     -1.11934        -0.000221     -0.000722     -0.001056
     -9.86230     -4.03288     -1.26381         0.000298      0.000100     -0.000037
    -14.85128     -1.31683     -3.73238        -0.000513     -0.000066     -0.000962
     -4.67351     -4.07880     -1.40909         0.000478      0.000257      0.000809
     -4.47160     -1.41667     -4.02211         0.000266      0.000729      0.000830
 -----------------------------------------------------------------------------------
    total drift:                                0.000058      0.000045      0.000138
```

### From the stresses to their changes

With a finite basis, VASP's normal stresses carry an offset, which its energies don't, and which falls as one over the volume. It can be read from any strain that changes the volume, provided that both its cells settled and stayed in the same state. Between the two signs, Simpson's rule gives the work per volume as (σ₊ + 4σ₀ + σ₋)·ε/3, and the excess of that over the rise in energy per volume, divided by the change in relative volume, is the offset.

| strain | work (MPa) | rise in energy (MPa) | change in relative volume | offset (GPa) |
| --- | --- | --- | --- | --- |
| 1 | 14.49 | -0.53 | 0.020 | 0.751 |
| 2 | 14.38 | -0.63 | 0.020 | 0.750 |
| 3 | 13.98 | -1.29 | 0.020 | 0.764 |

Their median, 0.751 GPa, times the unstrained volume over the cell's own, is taken off every normal stress from here on. The values span 0.013 GPa. That leaves the unstrained cell with a stress of -0.012 -0.005 -0.001 0.000 -0.012 0.000 GPa.

Strain 1. Less the offset, the relaxed stress is 2.963 1.151 1.383 0.000 0.113 0.000 GPa, and the opposite strain's -3.074 -1.256 -1.478 0.000 -0.131 0.000. Half their difference is 3.018 1.203 1.431 0.000 0.122 0.000 GPa. From the first points, with the atoms clamped, it is 3.802 1.725 1.668 0.000 0.146 0.000 GPa. The atoms relaxed away from where the strain put them. Taking half the difference between the two signs, the root mean square and the largest shift of each element are, in mÅ: O 7.9 and 11.4; Cr 3.8 and 3.8; Nb 3.6 and 4.8; Eu 3.3 and 3.8.

Strain 2. Less the offset, the relaxed stress is 1.149 2.228 1.042 0.000 -0.061 0.000 GPa, and the opposite strain's -1.258 -2.400 -1.100 0.000 0.010 0.000. Half their difference is 1.203 2.314 1.071 0.000 -0.035 0.000 GPa. From the first points, with the atoms clamped, it is 1.724 3.394 1.424 0.000 0.073 0.000 GPa. The atoms relaxed away from where the strain put them. Taking half the difference between the two signs, the root mean square and the largest shift of each element are, in mÅ: O 13.2 and 20.6; Cr 3.4 and 3.8; Nb 7.9 and 9.5; Eu 4.8 and 5.6.

Strain 3. Less the offset, the relaxed stress is 1.352 1.018 3.100 1.103 0.107 -0.124 GPa, and the opposite strain's -1.502 -1.113 -3.303 -1.175 -0.187 0.097. Half their difference is 1.427 1.066 3.201 1.139 0.147 -0.110 GPa. From the first points, with the atoms clamped, it is 1.666 1.424 3.671 1.670 0.050 0.287 GPa. The atoms relaxed away from where the strain put them. Taking half the difference between the two signs, the root mean square and the largest shift of each element are, in mÅ: O 10.0 and 15.8; Cr 5.0 and 5.0; Nb 12.2 and 15.3; Eu 7.8 and 10.5.

Strain 4. Less the offset, the relaxed stress is 0.097 -0.071 0.162 -0.099 1.144 1.090 GPa, and the opposite strain's -0.275 0.020 -0.282 0.116 -1.240 -1.138. Half their difference is 0.186 -0.046 0.222 -0.107 1.192 1.114 GPa. From the first points, with the atoms clamped, it is 0.219 0.110 0.075 0.287 2.196 2.225 GPa. The atoms relaxed away from where the strain put them. Taking half the difference between the two signs, the root mean square and the largest shift of each element are, in mÅ: O 17.8 and 30.6; Cr 4.1 and 4.1; Nb 21.4 and 29.1; Eu 15.1 and 21.1.

### Checks

The energies give a second estimate of each strain's stiffness, ε·Cε/|ε|², which owes nothing to the stresses. It can be much noisier, since the number of plane waves changes in steps with the cell, and so is only a check against gross errors. The sag is the work done on a cell, by the trapezoid rule, less its rise in energy, as a mean over the two signs. It is near zero if the response is linear, and large if the atoms or electrons fell into another state.

| strain | stiffness from the stresses (GPa) | from the energies (GPa) | mean sag (meV/atom) | largest shift of an atom (mÅ) | largest stress that the fit misses (GPa) |
| --- | --- | --- | --- | --- | --- |
| 1 | 301.8 | 299.2 | 0.010 | 11.5 | 0.002 |
| 2 | 231.4 | 231.2 | 0.001 | 21.0 | 0.004 |
| 3 | 151.1 | 150.4 | 0.009 | 16.1 | 0.002 |
| 4 | 76.9 | 77.1 | -0.004 | 31.8 | 0.002 |

To test the strain's size, strain 4 was repeated at half of it.

For ε₅ = 0.75%, ε₆ = 0.75%, the points were:

```
point 1
DAV:   5    -0.801495761927E+03   -0.24909E-06   -0.31307E-06  8664   0.161E-02
   1 F= -.80149576E+03 E0= -.80149576E+03  d E =-.200683E-44  mag=     6.0000
  in kB      -8.13606    -7.77371    -7.62949   -11.06588    -1.32316   -10.81953
  largest force 317.8 meV/Å
point 2
DAV:   5    -0.801509577842E+03   -0.21306E-06   -0.22204E-06  7504   0.143E-02
   1 F= -.80150958E+03 E0= -.80150958E+03  d E =-.388836E-43  mag=     6.0000
  in kB      -8.18915    -7.51168    -8.60733    -5.17671     0.39985    -5.14170
  largest force 41.4 meV/Å
point 3
DAV:   5    -0.801509577215E+03    0.22204E-06   -0.29776E-06  8352   0.209E-02
   1 F= -.80150958E+03 E0= -.80150958E+03  d E =-.799852E-45  mag=     6.0000
  in kB      -8.17940    -7.50201    -8.59655    -5.17610     0.39983    -5.13805
  largest force 42.6 meV/Å
point 4
DAV:   5    -0.801510071375E+03   -0.12745E-06   -0.19739E-06  7064   0.130E-02
   1 F= -.80151007E+03 E0= -.80151007E+03  d E =-.177065E-54  mag=     6.0000
  in kB      -8.10328    -7.02326    -8.43187    -5.73769     0.50973    -5.98579
  largest force 15.5 meV/Å
point 5
DAV:   5    -0.801510116746E+03   -0.22839E-06   -0.21034E-06  6960   0.137E-02
   1 F= -.80151012E+03 E0= -.80151012E+03  d E =-.246969E-11  mag=     6.0000
  in kB      -8.09808    -7.09165    -8.48509    -5.55919     0.51309    -5.84252
  largest force 11.8 meV/Å
point 6
DAV:  14    -0.801510110075E+03   -0.14299E-06   -0.13403E-06  6448   0.115E-02
   1 F= -.80151011E+03 E0= -.80151011E+03  d E =-.172968E-42  mag=     6.0000
  in kB      -8.14915    -7.18775    -8.52241    -5.45848     0.52594    -5.69134
  largest force 14.2 meV/Å
point 7
DAV:  14    -0.801510125124E+03   -0.94791E-07   -0.95965E-07  6448   0.949E-03
   1 F= -.80151013E+03 E0= -.80151013E+03  d E =-.702584E-42  mag=     6.0000
  in kB      -8.11288    -7.11544    -8.48281    -5.55794     0.52474    -5.80209
  largest force 8.3 meV/Å
point 8
DAV:  14    -0.801510129116E+03   -0.88257E-07   -0.87182E-07  6048   0.845E-03
   1 F= -.80151013E+03 E0= -.80151013E+03  d E =-.557621E-42  mag=     6.0000
  in kB      -8.11648    -7.14324    -8.45565    -5.56978     0.51250    -5.80655
  largest force 12.3 meV/Å
point 9
DAV:  14    -0.801510129653E+03   -0.46784E-07   -0.66287E-07  5968   0.806E-03
   1 F= -.80151013E+03 E0= -.80151013E+03  d E =-.484628E-42  mag=     6.0000
  in kB      -8.12541    -7.14582    -8.48288    -5.55824     0.51956    -5.79705
  largest force 11.9 meV/Å
point 10
DAV:  14    -0.801510114643E+03   -0.10532E-06   -0.10459E-06  6040   0.942E-03
   1 F= -.80151011E+03 E0= -.80151011E+03  d E =-.485475E-42  mag=     6.0000
  in kB      -8.12499    -7.13750    -8.49148    -5.49256     0.52660    -5.75234
  largest force 17.4 meV/Å
point 11
DAV:  14    -0.801510127107E+03   -0.77867E-07   -0.74958E-07  7280   0.868E-03
   1 F= -.80151013E+03 E0= -.80151013E+03  d E =-.164984E-42  mag=     6.0000
  in kB      -8.11205    -7.11411    -8.48238    -5.55858     0.52447    -5.80286
  largest force 5.2 meV/Å
point 12
DAV:  14    -0.801510129174E+03   -0.13984E-07   -0.15541E-07  6856   0.326E-03
   1 F= -.80151013E+03 E0= -.80151013E+03  d E =-.572618E-42  mag=     6.0000
  in kB      -8.10737    -7.11033    -8.47792    -5.55849     0.52440    -5.80208
  largest force 5.2 meV/Å
```

For ε₅ = −0.75%, ε₆ = −0.75%, the points were:

```
point 1
DAV:   5    -0.801494985955E+03   -0.27620E-07   -0.24488E-06  8640   0.176E-02
   1 F= -.80149499E+03 E0= -.80149499E+03  d E =-.414274E-50  mag=     6.0000
  in kB      -5.89881    -6.64386    -6.84604    11.18018     1.53830    11.13150
  largest force 322.9 meV/Å
point 2
DAV:   5    -0.801508676811E+03   -0.27520E-06   -0.29711E-06  7144   0.168E-02
   1 F= -.80150868E+03 E0= -.80150868E+03  d E =-.891628E-48  mag=     6.0000
  in kB      -6.21115    -7.30673    -6.14775     5.56432    -0.34171     5.70354
  largest force 34.6 meV/Å
point 3
DAV:   5    -0.801509187875E+03   -0.17627E-06   -0.18536E-06  7008   0.121E-02
   1 F= -.80150919E+03 E0= -.80150919E+03  d E =-.201027E-16  mag=     6.0000
  in kB      -6.24704    -7.69454    -6.23148     5.67013    -0.55635     6.17201
  largest force 8.0 meV/Å
point 4
DAV:   5    -0.801509200760E+03   -0.16160E-06   -0.15579E-06  6848   0.117E-02
   1 F= -.80150920E+03 E0= -.80150920E+03  d E =-.736990E-55  mag=     6.0000
  in kB      -6.26097    -7.65136    -6.25644     5.65668    -0.55983     6.19492
  largest force 12.0 meV/Å
point 5
DAV:  14    -0.801509192258E+03   -0.58841E-07   -0.62193E-07  6336   0.819E-03
   1 F= -.80150919E+03 E0= -.80150919E+03  d E =-.140418E-52  mag=     6.0000
  in kB      -6.28007    -7.64603    -6.22150     5.61176    -0.55500     6.25443
  largest force 8.7 meV/Å
point 6
DAV:  14    -0.801509195465E+03   -0.10591E-06   -0.10607E-06  6320   0.105E-02
   1 F= -.80150920E+03 E0= -.80150920E+03  d E =-.142076E-48  mag=     6.0000
  in kB      -6.27876    -7.67412    -6.22893     5.64215    -0.55432     6.20145
  largest force 7.5 meV/Å
point 7
DAV:  14    -0.801509205596E+03   -0.10533E-06   -0.77341E-07  6040   0.901E-03
   1 F= -.80150921E+03 E0= -.80150921E+03  d E =-.449509E-55  mag=     6.0000
  in kB      -6.27445    -7.66783    -6.22724     5.65064    -0.55883     6.21531
  largest force 11.1 meV/Å
point 8
DAV:  14    -0.801509198203E+03   -0.63643E-07   -0.60617E-07  6056   0.770E-03
   1 F= -.80150920E+03 E0= -.80150920E+03  d E =-.537336E-47  mag=     6.0000
  in kB      -6.27155    -7.66645    -6.22690     5.64392    -0.55981     6.23424
  largest force 11.4 meV/Å
point 9
DAV:  14    -0.801509194219E+03   -0.12871E-06   -0.13378E-06  5944   0.110E-02
   1 F= -.80150919E+03 E0= -.80150919E+03  d E =-.100787E-10  mag=     6.0000
  in kB      -6.26517    -7.66022    -6.22638     5.64848    -0.55772     6.22775
  largest force 9.1 meV/Å
point 10
DAV:  14    -0.801509194011E+03   -0.12840E-06   -0.14223E-06  7312   0.121E-02
   1 F= -.80150919E+03 E0= -.80150919E+03  d E =-.344364E-51  mag=     6.0000
  in kB      -6.25877    -7.65318    -6.20809     5.64236    -0.55440     6.19786
  largest force 6.3 meV/Å
point 11
DAV:  14    -0.801509197118E+03   -0.10685E-06   -0.10711E-06  6880   0.107E-02
   1 F= -.80150920E+03 E0= -.80150920E+03  d E =-.237800E-47  mag=     6.0000
  in kB      -6.26579    -7.64005    -6.23077     5.65807    -0.56214     6.19866
  largest force 12.1 meV/Å
point 12
DAV:  14    -0.801509198559E+03   -0.10159E-06   -0.10222E-06  6704   0.100E-02
   1 F= -.80150920E+03 E0= -.80150920E+03  d E =-.654804E-47  mag=     6.0000
  in kB      -6.27728    -7.65971    -6.22030     5.63888    -0.56083     6.22757
  largest force 13.5 meV/Å
point 13
DAV:  14    -0.801509190567E+03   -0.89160E-07   -0.89530E-07  6448   0.982E-03
   1 F= -.80150919E+03 E0= -.80150919E+03  d E =-.462192E-48  mag=     6.0000
  in kB      -6.28010    -7.68320    -6.24142     5.65130    -0.55500     6.21310
  largest force 17.6 meV/Å
point 14
DAV:  14    -0.801509207289E+03   -0.75510E-07   -0.68993E-07  6232   0.777E-03
   1 F= -.80150921E+03 E0= -.80150921E+03  d E =-.668054E-47  mag=     6.0000
  in kB      -6.27470    -7.66202    -6.23984     5.64495    -0.56050     6.20587
  largest force 12.0 meV/Å
point 15
DAV:  14    -0.801509192282E+03   -0.13558E-06   -0.16638E-06  7304   0.140E-02
   1 F= -.80150919E+03 E0= -.80150919E+03  d E =-.124852E-51  mag=     6.0000
  in kB      -6.25449    -7.64897    -6.20561     5.64258    -0.55408     6.20086
  largest force 6.0 meV/Å
point 16
DAV:  14    -0.801509200567E+03   -0.11343E-07   -0.14940E-07  6952   0.349E-03
   1 F= -.80150920E+03 E0= -.80150920E+03  d E =-.205097E-50  mag=     6.0000
  in kB      -6.27252    -7.66797    -6.22359     5.64265    -0.55414     6.20166
  largest force 6.2 meV/Å
```

Less the offset, the relaxed stress is 0.059 -0.040 0.096 -0.052 0.580 0.556 GPa, and the opposite strain's -0.124 0.015 -0.129 0.055 -0.620 -0.564. Half their difference is 0.092 -0.028 0.113 -0.054 0.600 0.560 GPa. Doubled, that is 0.183 -0.056 0.225 -0.108 1.200 1.120 GPa, against the whole strain's 0.186 -0.046 0.222 -0.107 1.192 1.114. The difference has a part of 0.0033 GPa that is common to the three normal stresses, and at most 0.0087 GPa besides. The first is read as noise in the pressure, which any strain would have, and over a normal strain of 1% it is 0.33 GPa in a constant. The second holds noise as well as any curvature, and over the whole strain's smallest component, 1.5%, it is 0.58 GPa.

### The tensor

A least-squares fit of a tensor with the crystal's symmetry to all these stresses has 7 to spare. It leaves at most 0.35 GPa unexplained in a constant, and a standard deviation of 0.25 GPa. With the atoms relaxed it is, in GPa:

```
   301.8    120.3    142.9      0.0     12.3      0.0
   120.3    231.4    106.8      0.0     -3.2      0.0
   142.9    106.8    320.1      0.0     14.8      0.0
     0.0      0.0      0.0     75.9      0.0     -7.3
    12.3     -3.2     14.8      0.0     79.4      0.0
     0.0      0.0      0.0     -7.3      0.0     74.3
```

With the atoms clamped it is:

```
   380.2    172.5    166.7      0.0     14.6      0.0
   172.5    339.4    142.4      0.0      7.3      0.0
   166.7    142.4    367.1      0.0      5.0      0.0
     0.0      0.0      0.0    111.3      0.0     19.1
    14.6      7.3      5.0      0.0    146.4      0.0
     0.0      0.0      0.0     19.1      0.0    148.4
```

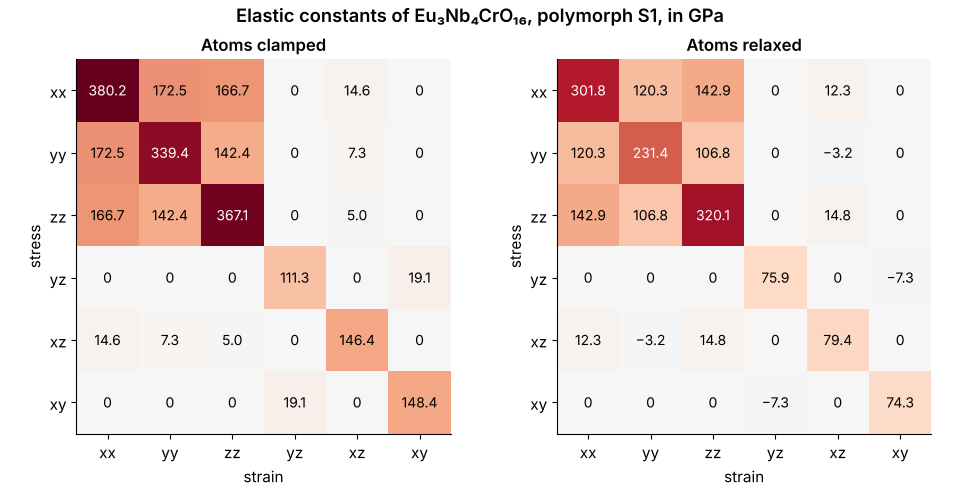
The elastic constants of polymorph S1 in GPa, with the atoms carried along by the strain (left) and after they relax (right). The atoms' own relaxation lowers the six diagonal constants by 13 to 50%.

The error bar of a constant is taken as the root of the summed squares of the fit's scatter and the change with the size of the strain, which is √(0.25² + 0.58²) = 0.63 GPa. A constant with an index of 1, 2 or 3 also has the noise in the pressure, which makes √(0.63² + 0.33²) = 0.71 GPa. It covers those alone, as far as the runs here test them. It leaves out the k-mesh, which wasn't tested, the cutoff, the Fourier grids, the limit on forces, the stress left in the unstrained cell, the functional's error and the effect of temperature.

A crystal is mechanically stable if every strain costs energy, which needs all six eigenvalues to be positive in Kelvin's form, where each shear's row and column is multiplied by √2. They are 132.7, 135.6, 161.1, 164.8, 179.2 and 539.3 GPa. It is mechanically stable, since the tensor's least eigenvalue is 132.7 GPa, for a strain in the proportions ε₁ = −0.66, ε₂ = 1, ε₃ = −0.15, ε₅ = 1.03. This tests uniform strains only. The atoms relax within each strained cell's own size and symmetry, so an unstable vibration need not show.

### A polycrystal's moduli

The compliance is the tensor's inverse. In 1/TPa it is:

```
    4.76    -1.79    -1.50     0.00    -0.53     0.00
   -1.79     5.80    -1.17     0.00     0.73     0.00
   -1.50    -1.17     4.21     0.00    -0.60     0.00
    0.00     0.00     0.00    13.30     0.00     1.30
   -0.53     0.73    -0.60     0.00    12.81     0.00
    0.00     0.00     0.00     1.30     0.00    13.59
```

Voigt's bound gives every grain the same strain. With A = C₁₁ + C₂₂ + C₃₃ = 853.4, B = C₁₂ + C₁₃ + C₂₃ = 370.0 and D = C₄₄ + C₅₅ + C₆₆ = 229.6 GPa, the bulk modulus is (A + 2B)/9 = 177.0 GPa and the shear modulus (A − B + 3D)/15 = 78.1 GPa. Reuss's bound gives every grain the same stress. The same sums of the compliance are A′ = 14.77, B′ = -4.46 and D′ = 39.70 per TPa, so the bulk modulus is 1/(A′ + 2B′) = 171.0 GPa and the shear modulus 15/(4A′ − 4B′ + 3D′) = 76.5 GPa.

Hill's means of the two bounds are K = 174.0 GPa and G = 77.3 GPa. Young's modulus is then 9KG/(3K + G) = 202.1 GPa, and Poisson's ratio (3K − 2G)/(6K + 2G) = 0.306. The universal index of anisotropy comes from the ratios of the bounds, as 5 × 78.148/76.512 + 177.049/170.974 − 6 = 0.14, where an isotropic solid has 0.

Pugh's ratio K/G is 2.25. The larger it is, the more easily the crystal shears for its resistance to compression.

### How it depends on direction

Written with four indices, C_ijkl is the entry of Voigt's matrix, and S_ijkl is that of the compliance above, halved for each of its two pairs of indices that is a shear. Along a unit vector n, Young's modulus is 1/(S_ijkl n_i n_j n_k n_l), and the linear compressibility, by which a pressure shortens that direction, is S_ijkk n_i n_j. The shear modulus and Poisson's ratio also depend on a second direction at right angles, so the table has their ranges. The squares of the three sound speeds are the eigenvalues of C_ijkl n_j n_l over the density. The directions are those of the conventional cell.

| direction | Young's modulus (GPa) | linear compressibility (1/TPa) | shear modulus (GPa) | Poisson's ratio | sound speeds (km/s) |
| --- | --- | --- | --- | --- | --- |
| [1 0 0] | 210.2 | 1.47 | 73.5 to 78.1 | 0.32 to 0.38 | 3.38, 3.49, 6.83 |
| [0 1 0] | 172.3 | 2.84 | 67.8 to 82.4 | 0.17 to 0.34 | 3.23, 3.56, 5.97 |
| [0 0 1] | 231.7 | 1.57 | 76.4 to 78.3 | 0.29 to 0.35 | 3.45, 3.49, 6.98 |
| [1 1 0] | 208.5 | 1.56 | 69.8 to 81.5 | 0.28 to 0.39 | 3.30, 3.55, 6.78 |
| [1 0 1] | 222.0 | 1.37 | 70.3 to 79.7 | 0.35 | 3.30, 3.54, 6.97 |
| [1 0 −1] | 198.8 | 1.57 | 77.2 to 78.9 | 0.31 to 0.38 | 3.46, 3.49, 6.69 |
| [0 1 1] | 191.4 | 2.24 | 71.4 to 84.1 | 0.24 to 0.33 | 3.32, 3.63, 6.42 |
| [1 1 1] | 215.2 | 1.47 | 69.2 to 82.5 | 0.30 to 0.38 | 3.27, 3.59, 6.89 |
| [1 1 −1] | 201.0 | 1.65 | 72.4 to 81.2 | 0.28 to 0.39 | 3.36, 3.54, 6.67 |

Over all directions, given as Cartesian unit vectors, Young's modulus runs from 169.8 GPa along (0.27, 0.91, 0.33) to 251.2 GPa along (0.38, 0.00, 0.92), and the linear compressibility runs from 1.30 per TPa along (0.77, 0.00, 0.64) to 2.84 per TPa along (0.00, 1.00, 0.00). The shear modulus runs from 66.8 to 87.8 GPa, and Poisson's ratio from 0.17 to 0.42.

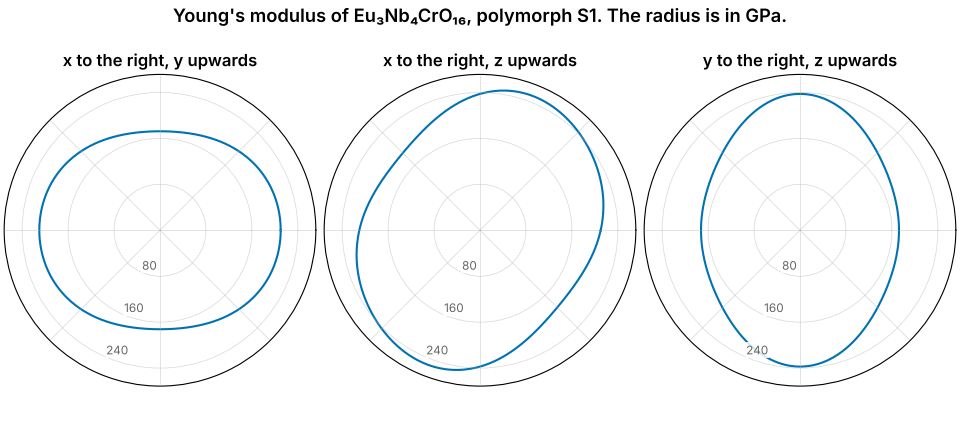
Young's modulus of polymorph S1 along each direction in the three Cartesian planes. An isotropic solid would give three equal circles. Over all directions, in these planes or not, it runs from 169.8 to 251.2 GPa.

### Sound and the Debye temperature

With the standard atomic masses, the cell's 2271.00 u in 581.68 Å³ make a density ρ of 6.483 g/cm³. In a polycrystal the longitudinal speed is √((K + 4G/3)/ρ) = 6.538 km/s and the transverse √(G/ρ) = 3.454 km/s. With these as v_l and v_t, Debye's mean speed is v = [(2/v_t³ + 1/v_l³)/3]^(−1/3) = 3.861 km/s. Averaging the single crystal's own 1/v³ over directions gives 3.850 km/s instead. With 48 atoms in the cell, Debye's wave number is k_D = (6π² N/V)^(1/3) = 1.6970 per Å, and the Debye temperature is ħ k_D v/k_B = 500 K. It governs the lattice's heat capacity at low temperatures, and ignores the optical branches.

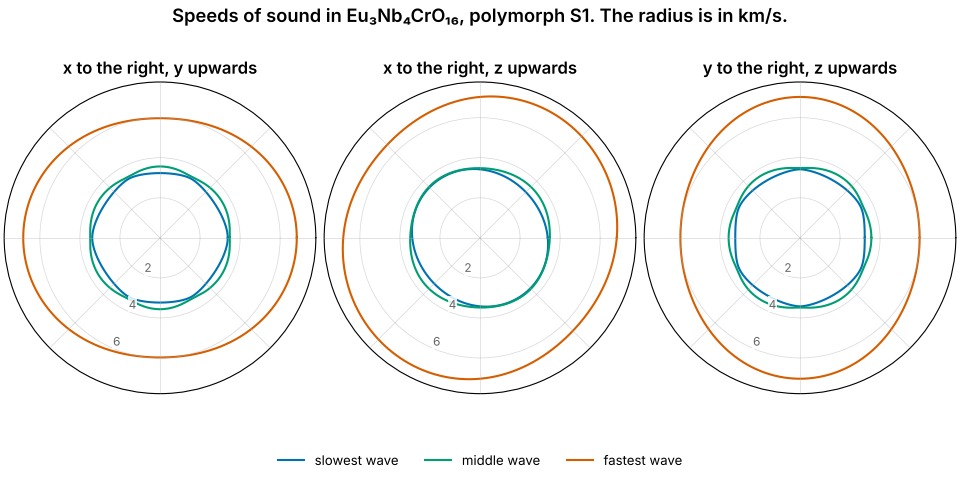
The phase speeds of the three sound waves of polymorph S1 along each direction in the three Cartesian planes. In these planes the slowest falls to 3.22 km/s, and the fastest reaches 7.21 km/s.

For error bars, the working above was repeated on 1,000 tensors. In each, every independent constant was shifted by a Gaussian draw with a standard deviation of 0.63 GPa. The noise in the pressure, 0.33 GPa, was drawn once for all the constants whose indices are both at most 3, and separately for each that has one such index. Half the range that holds the middle 68% of the results gives K = 174.0 ± 0.4 GPa, G = 77.3 ± 0.2 GPa, a Young's modulus of 202.1 ± 0.6 GPa, a Poisson's ratio of 0.306 ± 0.001, a longitudinal speed of 6.54 ± 0.01 km/s, a transverse speed of 3.45 ± 0.01 km/s and a Debye temperature of 500 ± 1 K. These leave out the uncertainty of Hill's mean itself, which the bounds put within ±3.0 GPa for K and ±0.8 GPa for G.

### Films

A film that is held to a substrate has an equal strain e in its plane and no stress on its faces. Its energy per volume is M e², where M is the plane's biaxial modulus, and its strain along the normal is proportional to e. The tensor gives these for the low-index planes:

| plane | biaxial modulus (GPa) | normal strain over e | energy at a misfit of 2% (meV/atom) |
| --- | --- | --- | --- |
| (1 0 0) | 267.5 | -0.86 | 8.1 |
| (0 1 0) | 342.4 | -0.98 | 10.4 |
| (0 0 1) | 289.5 | -0.78 | 8.8 |
| (1 1 0) | 334.1 | -0.97 | 10.1 |
| (1 0 1) | 288.2 | -0.75 | 8.7 |
| (1 0 −1) | 283.5 | -0.85 | 8.6 |
| (0 1 1) | 298.0 | -0.91 | 9.0 |
| (1 1 1) | 285.0 | -0.93 | 8.6 |
| (1 1 −1) | 309.9 | -0.88 | 9.4 |

### How far to trust it

These are the constants of a perfect crystal at 0 K without vibrations. Warming usually softens a crystal, and pores soften a polycrystal much more. No error bar here covers the functional's own error.

## Ideal strength of Eu3Nb4CrO16, polymorph S1

The ideal strength is the highest stress that a perfect crystal bears before it gives way. A real one fails at its flaws far sooner, but the ideal strength sets the limit, and shows which bonds go first and whether shear or tension is the easier way to fail.

The settings and the unstrained structure are those of the elastic constants: VASP with plane waves up to 600 eV and r²SCAN+rVV10 with a Hubbard U of 2.9 eV on Cr's d shell (fitted to half of HSE06's gap) and 5.6 eV on Eu's f shell (fitted to HSE06's gap), in a cell of 48 atoms with a 4×4×1 k-mesh. The usual mixing of densities diverges here, so at each point the energy is minimised directly. A few ordinary cycles then give the levels and the stress, and the listings are of those. There is no spin–orbit coupling. The spins are in the lowest collinear order that fits this cell. A larger cell may hold a lower one. A load is applied in steps, each to the last one's relaxed cell. One strain is imposed, and the other five and the atoms relax until those stresses match the unstrained cell's, to forces under 10 meV/Å, or 20 after eight points. A relaxation starts from a guess in the open learned potential PET-OMat, where that stays near the start. That guess could break a bond too soon, so where the stress falls by over 3% straight after its highest, the step is done again without it. So only the first peak is found, which may be a slip or a change of structure rather than a fracture. The first pull is across the most widely spaced planes. The shear slides the most widely spaced planes along their shortest repeat, in one sense only. The cell keeps whatever symmetry the load leaves it, so a weaker way of failing that breaks that symmetry, or needs a larger cell, would be missed. The numbers of k-points and of points in the Fourier grids stay as they were, so along a stretch the k-mesh gets finer and the grids coarser.

For each point the listings have VASP's last cycle, its energy in eV and its stress, and then the largest force. The stress is in kbar, in the order xx, yy, zz, xy, yz, zx, and is positive in compression. In the tables it is multiplied by −0.1 and resolved on the load. It is the true stress, and the strain is the engineering one. Normal stresses first have the finite basis's offset taken off, which is 0.751 GPa, with tension positive, times the unstrained volume over the cell's own. The unstrained cell keeps a stress of -0.012 -0.005 -0.001 0.000 -0.012 0.000 GPa, with tension positive and in the order xx, yy, zz, yz, xz, xy. Indices are the conventional cell's, and Cartesian directions refer to the frame that has x along a and y along b. The unstrained cell's last point was:

```
DAV:  14    -0.801525218430E+03   -0.21682E-08   -0.25157E-08  5175   0.114E-03
   1 F= -.80152522E+03 E0= -.80152522E+03  d E =-.105127E-27  mag=     6.0000
  in kB      -7.38904    -7.46168    -7.50767     0.00000    -0.00000     0.12115
```

Gaps are followed on the k-mesh alone, whose points are in the calculated cell's reciprocal vectors, so the true one may be smaller.

The levels, in eV, are:

```
on the mesh  k = 0.0000 0.5000 0.0000  spin 1  highest filled 5.4268  lowest empty 7.9776
on the mesh  k = 0.5000 0.5000 0.0000  spin 2  highest filled 4.8345  lowest empty 7.9382
```

The gap is 7.9382 − 5.4268 = 2.5114 eV.

### The pull across (1 0 0)

In Cartesian axes the pull is along (1.00, 0.00, 0.08). Each step adds a strain of 4% to the last cell. At step 4 the stress fell when the relaxation started from the guess, so that run is set aside, and from that step on the listings are of runs without one.

Step 1:

```
point 1
DAV:   5    -0.800895048845E+03   -0.28854E-06   -0.38464E-06  7376   0.130E-02
   1 F= -.80089505E+03 E0= -.80089505E+03  d E =-.104494E-56  mag=     6.0000
  in kB     -90.48389    -2.10656    -2.08880     0.00000     0.00000    -6.27684
  largest force 78.3 meV/Å
point 2
DAV:   5    -0.800901910424E+03   -0.19238E-06   -0.19779E-06  6312   0.136E-02
   1 F= -.80090191E+03 E0= -.80090191E+03  d E =-.133098E-52  mag=     6.0000
  in kB     -95.67494    -7.37979    -8.20667     0.00000     0.00000    -6.93800
  largest force 21.3 meV/Å
point 3
DAV:   5    -0.800902067483E+03   -0.17408E-06   -0.23202E-06  6264   0.149E-02
   1 F= -.80090207E+03 E0= -.80090207E+03  d E =-.147538E-49  mag=     6.0000
  in kB     -95.46720    -7.47028    -8.14497     0.00000     0.00000    -6.91042
  largest force 5.6 meV/Å
```

The last point's cell, positions and forces are:

```
  volume of cell :      589.31
      direct lattice vectors                 reciprocal lattice vectors
     0.423985180  0.000000000 -5.174207218     0.000804655  0.000000000 -0.193200387
     0.000000000 -5.467199831  0.000000000     0.000000000 -0.182908990  0.000000000
   -20.825256849 -0.000000000 -0.086734581    -0.048002233 -0.000000000 -0.003933402

 POSITION                                       TOTAL-FORCE (eV/Angst)
 -----------------------------------------------------------------------------------
     -6.30035     -0.32631     -2.63567        -0.002372     -0.001965      0.001633
     -8.72072     -5.14024     -2.71794        -0.000808      0.002156     -0.000618
    -13.88893     -0.32631     -5.21238         0.002372     -0.001965     -0.001633
    -11.46856     -5.14024     -5.13011         0.000808      0.002156      0.000618
     -8.64386     -3.18416     -4.72193        -0.001231      0.001230      0.000579
     -6.38076     -2.28493     -0.62883        -0.001459      0.001226     -0.002406
    -11.54542     -3.18416     -3.12612         0.001231      0.001230     -0.000579
    -14.23250     -2.28493     -2.04501         0.001459      0.001226      0.002406
     -8.93265     -0.32669     -0.13084        -0.001030     -0.002000     -0.000423
     -6.51224     -5.14073     -0.04853        -0.002788      0.001991      0.001529
    -11.68061     -0.32669     -2.54300         0.001030     -0.002000      0.000423
    -14.10102     -5.14073     -2.62531         0.002788      0.001991     -0.001529
    -11.75739     -2.28278     -0.53901         0.001101     -0.000814     -0.000637
    -14.02048     -3.18211     -4.63208         0.001313     -0.000686      0.002584
     -8.85588     -2.28278     -2.13483        -0.001101     -0.000814      0.000637
     -6.16880     -3.18211     -3.21596        -0.001313     -0.000686     -0.002584
    -17.04762     -0.33214     -2.41902        -0.000456      0.001095     -0.000204
    -19.29840     -4.78938     -2.09639         0.001003      0.000341     -0.001581
     -3.56564     -0.33214     -0.25482         0.000456      0.001095      0.000204
     -1.31487     -4.78938     -0.57744        -0.001003      0.000341      0.001581
    -19.36525     -3.37827     -4.76114        -0.001228      0.000625     -0.000014
    -17.11873     -2.26245     -0.49760         0.000408      0.002084     -0.001093
     -0.82403     -3.37827     -3.08691         0.001228      0.000625      0.000014
     -3.49453     -2.26245     -2.17624        -0.000408      0.002084      0.001093
    -19.08641     -0.67815     -4.68350         0.000903     -0.001170     -0.002228
    -16.83565     -5.13515     -5.00616        -0.000262     -0.001022     -0.000261
     -1.10287     -0.67815     -3.16455        -0.000903     -0.001170      0.002228
     -3.35363     -5.13515     -2.84188         0.000262     -0.001022      0.000261
     -1.03604     -2.08936     -0.49984         0.001436     -0.000529     -0.000200
     -3.28252     -3.20488     -4.76331        -0.000234     -0.001802      0.001065
    -19.57723     -2.08936     -2.17400        -0.001436     -0.000529      0.000200
    -16.90676     -3.20488     -3.08473         0.000234     -0.001802     -0.001065
      0.31799     -1.91135     -3.88066         0.000000      0.000738     -0.000000
      0.10600     -3.55640     -1.29355         0.000000      0.001609     -0.000000
    -12.99655     -1.10718     -1.29049        -0.003520      0.002176     -0.000472
    -12.78452     -4.35986     -3.87754        -0.003512     -0.001870     -0.000742
     -7.61671     -1.10718     -1.38335         0.003520      0.002176      0.000472
     -7.40476     -4.35986     -3.97051         0.003512     -0.001870      0.000742
     -2.23378     -1.04086     -1.58574         0.002330      0.000343     -0.002458
     -2.02189     -4.42659     -4.17292         0.001943      0.000201     -0.002449
    -18.37948     -1.04086     -1.08809        -0.002330      0.000343      0.002458
    -18.16739     -4.42659     -3.67513        -0.001943      0.000201      0.002449
    -10.09464     -1.40500     -3.92402         0.000000      0.003094     -0.000000
    -15.68580     -4.06054     -1.24235        -0.002042     -0.003672     -0.003783
    -10.30663     -4.06178     -1.33692         0.000000     -0.004466     -0.000000
    -15.47379     -1.40639     -3.82963        -0.002265      0.001576     -0.001018
     -4.92746     -4.06054     -1.43149         0.002042     -0.003672      0.003783
     -4.71549     -1.40639     -4.01841         0.002265      0.001576      0.001018
 -----------------------------------------------------------------------------------
    total drift:                               -0.000000     -0.000118     -0.000000
```

The levels, in eV, are:

```
on the mesh  k = 0.0000 0.5000 0.0000  spin 1  highest filled 5.1936  lowest empty 7.7016
on the mesh  k = 0.5000 0.5000 0.0000  spin 2  highest filled 4.6536  lowest empty 7.6655
```

The gap is 7.6655 − 5.1936 = 2.4719 eV.

Step 2:

```
point 1
DAV:   5    -0.798907808837E+03   -0.11206E-06   -0.31874E-06  8488   0.204E-02
   1 F= -.79890781E+03 E0= -.79890781E+03  d E =-.165074E-39  mag=     6.0000
  in kB    -187.91489    -1.21369    -4.44083     0.00000     0.00000   -14.00502
  largest force 106.7 meV/Å
point 2
DAV:   5    -0.798916380724E+03   -0.17641E-06   -0.22549E-06  6400   0.132E-02
   1 F= -.79891638E+03 E0= -.79891638E+03  d E =-.596429E-24  mag=     6.0000
  in kB    -191.80668    -7.52354    -8.27045     0.00000     0.00000   -14.62243
  largest force 24.4 meV/Å
point 3
DAV:   5    -0.798916642646E+03   -0.16386E-06   -0.23788E-06  6264   0.145E-02
   1 F= -.79891664E+03 E0= -.79891664E+03  d E =-.293052E-21  mag=     6.0000
  in kB    -191.57926    -7.33776    -8.60202     0.00000     0.00000   -14.54018
  largest force 14.0 meV/Å
point 4
DAV:   5    -0.798916648196E+03   -0.20010E-06   -0.20269E-06  6328   0.128E-02
   1 F= -.79891665E+03 E0= -.79891665E+03  d E =-.521923E-20  mag=     6.0000
  in kB    -191.49919    -7.23304    -8.47711     0.00000     0.00000   -14.52293
  largest force 12.9 meV/Å
point 5
DAV:   5    -0.798916478527E+03   -0.23180E-06   -0.22833E-06  5640   0.141E-02
   1 F= -.79891648E+03 E0= -.79891648E+03  d E =-.180783E-19  mag=     6.0000
  in kB    -191.47747    -7.18348    -8.36728     0.00000     0.00000   -14.51998
  largest force 19.2 meV/Å
point 6
DAV:   5    -0.798916766977E+03   -0.22443E-06   -0.22644E-06  5784   0.130E-02
   1 F= -.79891677E+03 E0= -.79891677E+03  d E =-.163913E-20  mag=     6.0000
  in kB    -191.54665    -7.26081    -8.45966     0.00000     0.00000   -14.52699
  largest force 2.9 meV/Å
```

The last point's cell, positions and forces are:

```
  volume of cell :      598.49
      direct lattice vectors                 reciprocal lattice vectors
     0.434007171  0.000000000 -5.111451369     0.001005442 -0.000000000 -0.195553779
    -0.000000000 -5.403159476  0.000000000     0.000000000 -0.185076899  0.000000000
   -21.661002585 -0.000000000 -0.111370298    -0.046145769  0.000000000 -0.003918182

 POSITION                                       TOTAL-FORCE (eV/Angst)
 -----------------------------------------------------------------------------------
     -6.59949     -0.33421     -2.64365         0.000720     -0.000091      0.000093
     -9.04571     -5.06814     -2.67558         0.001050     -0.000166      0.000021
    -14.41051     -0.33421     -5.13489        -0.000720     -0.000091     -0.000093
    -11.96428     -5.06814     -5.10296        -0.001050     -0.000166     -0.000021
     -9.00215     -3.14819     -4.67015         0.001208     -0.000288      0.000190
     -6.64348     -2.25499     -0.64779         0.001795     -0.000521      0.000183
    -12.00784     -3.14819     -3.10840        -0.001208     -0.000288     -0.000190
    -14.80052     -2.25499     -2.01931        -0.001795     -0.000521     -0.000183
     -9.26273     -0.33392     -0.11990         0.000749     -0.000061     -0.000164
     -6.81640     -5.06881     -0.08785         0.000439     -0.000018      0.000046
    -12.18127     -0.33392     -2.54720        -0.000749     -0.000061      0.000164
    -14.62760     -5.06881     -2.57924        -0.000439     -0.000018     -0.000046
    -12.22468     -2.25387     -0.55260        -0.000220      0.000348     -0.000219
    -14.58371     -3.14800     -4.57503        -0.001238     -0.000250      0.000228
     -9.21932     -2.25387     -2.11449         0.000220      0.000348      0.000219
     -6.42628     -3.14800     -3.20351         0.001238     -0.000250     -0.000228
    -17.74418     -0.32959     -2.41009         0.000081      0.000247     -0.000391
    -20.03152     -4.73428     -2.09248         0.000185      0.000538     -0.000687
     -3.69982     -0.32959     -0.25700        -0.000081      0.000247      0.000391
     -1.41247     -4.73428     -0.57462        -0.000185      0.000538      0.000687
    -20.15839     -3.33515     -4.71040        -0.000607      0.000352     -0.000375
    -17.80039     -2.24554     -0.49754        -0.000722      0.000322      0.000008
     -0.85160     -3.33515     -3.06815         0.000607      0.000352      0.000375
     -3.64361     -2.24554     -2.16956         0.000722      0.000322     -0.000008
    -19.81456     -0.66976     -4.64832         0.000409      0.000246      0.000362
    -17.52721     -5.07402     -4.96584         0.000559     -0.000270     -0.000345
     -1.19543     -0.66976     -3.13022        -0.000409      0.000246     -0.000362
     -3.48278     -5.07402     -2.81270        -0.000559     -0.000270      0.000345
     -1.06856     -2.06888     -0.51244        -0.000461      0.000321     -0.000078
     -3.42645     -3.15809     -4.72527        -0.000390      0.000602     -0.000371
    -20.37544     -2.06888     -2.15465         0.000461      0.000321      0.000078
    -17.58354     -3.15809     -3.05328         0.000390      0.000602      0.000371
      0.32551     -1.87438     -3.83359         0.000000     -0.001851     -0.000000
      0.10850     -3.52970     -1.27786         0.000000     -0.001373     -0.000000
    -13.51317     -1.10200     -1.28553         0.002037     -0.001560      0.000637
    -13.29600     -4.30055     -3.84114         0.001690      0.000240      0.000152
     -7.93083     -1.10200     -1.38156        -0.002037     -0.001560     -0.000637
     -7.71399     -4.30055     -3.93741        -0.001690      0.000240     -0.000152
     -2.34516     -1.05010     -1.57334        -0.001011      0.000792     -0.000638
     -2.12829     -4.35377     -4.12912        -0.000177      0.001420     -0.000301
    -19.09884     -1.05010     -1.09375         0.001011      0.000792      0.000638
    -18.88171     -4.35377     -3.64942         0.000177      0.001420      0.000301
    -10.50500     -1.38230     -3.88927         0.000000      0.000223     -0.000000
    -16.30424     -4.02099     -1.23585         0.001159     -0.001815      0.002016
    -10.72200     -4.01920     -1.33355         0.000000      0.001185     -0.000000
    -16.08729     -1.38226     -3.79156         0.002464      0.000519      0.000759
     -5.13976     -4.02099     -1.43125        -0.001159     -0.001815     -0.002016
     -4.92270     -1.38226     -3.98699        -0.002464      0.000519     -0.000759
 -----------------------------------------------------------------------------------
    total drift:                               -0.000000      0.008400     -0.000000
```

The levels, in eV, are:

```
on the mesh  k = 0.2500 0.0000 0.0000  spin 1  highest filled 5.0142  lowest empty 7.3242
on the mesh  k = 0.5000 0.5000 0.0000  spin 2  highest filled 4.5245  lowest empty 7.3107
```

The gap is 7.3107 − 5.0142 = 2.2965 eV.

Step 3:

```
point 1
DAV:   5    -0.795423799671E+03   -0.16369E-06   -0.43899E-06  8232   0.160E-02
   1 F= -.79542380E+03 E0= -.79542380E+03  d E =-.348661E-63  mag=     6.0000
  in kB    -287.60805    -1.26585    -4.42062     0.00000     0.00000   -22.35015
  largest force 141.7 meV/Å
point 2
DAV:   5    -0.795437248120E+03   -0.22913E-06   -0.21087E-06  6384   0.138E-02
   1 F= -.79543725E+03 E0= -.79543725E+03  d E =-.590455E-36  mag=     6.0000
  in kB    -289.52513    -7.43438    -8.78272     0.00000     0.00000   -22.52026
  largest force 65.9 meV/Å
point 3
DAV:   5    -0.795437248410E+03   -0.81258E-07   -0.16467E-06  8685   0.109E-02
   1 F= -.79543725E+03 E0= -.79543725E+03  d E =-.681797E-46  mag=     6.0000
  in kB    -289.48178    -7.38101    -8.73509     0.00000     0.00000   -22.52405
  largest force 66.9 meV/Å
point 4
DAV:   5    -0.795437655378E+03   -0.94944E-07   -0.13415E-06  6630   0.845E-03
   1 F= -.79543766E+03 E0= -.79543766E+03  d E =-.142446E-56  mag=     6.0000
  in kB    -288.84290    -7.21397    -8.97381     0.00000     0.00000   -22.35605
  largest force 92.8 meV/Å
point 5
DAV:   5    -0.795438538757E+03   -0.21871E-06   -0.21570E-06  6540   0.939E-03
   1 F= -.79543854E+03 E0= -.79543854E+03  d E =-.260135E-53  mag=     6.0000
  in kB    -288.64074    -7.18687    -8.97649     0.00000     0.00000   -22.29604
  largest force 12.5 meV/Å
point 6
DAV:   5    -0.795438640398E+03   -0.18271E-06   -0.20321E-06  5970   0.109E-02
   1 F= -.79543864E+03 E0= -.79543864E+03  d E =-.725078E-53  mag=     6.0000
  in kB    -288.74889    -7.12853    -8.94036     0.00000     0.00000   -22.25118
  largest force 5.1 meV/Å
```

The last point's cell, positions and forces are:

```
  volume of cell :      610.01
      direct lattice vectors                 reciprocal lattice vectors
     0.450885283  0.000000000 -5.054227342     0.000955458  0.000000000 -0.197768943
     0.000000000 -5.353589144  0.000000000     0.000000000 -0.186790576  0.000000000
   -22.534491282 -0.000000000 -0.108868243    -0.044357300 -0.000000000 -0.003957094

 POSITION                                       TOTAL-FORCE (eV/Angst)
 -----------------------------------------------------------------------------------
     -6.91884     -0.35151     -2.64834         0.000485     -0.000236      0.000155
     -9.37591     -5.00222     -2.60945         0.002258      0.000788     -0.000608
    -14.93932     -0.35151     -5.04186        -0.000485     -0.000236     -0.000155
    -12.48225     -5.00222     -5.08076        -0.002258      0.000788      0.000608
     -9.37827     -3.13286     -4.60638         0.000815     -0.000499      0.001581
     -6.91473     -2.22014     -0.65163         0.000772      0.000338     -0.000471
    -12.47990     -3.13286     -3.08383        -0.000815     -0.000499     -0.001581
    -15.39432     -2.22014     -1.98435        -0.000772      0.000338      0.000471
     -9.60133     -0.35158     -0.08234         0.002245     -0.000861     -0.000636
     -7.14430     -5.00210     -0.12124         0.000363      0.000433      0.000324
    -12.70772     -0.35158     -2.55364        -0.002245     -0.000861      0.000636
    -15.16475     -5.00210     -2.51474        -0.000363      0.000433     -0.000324
    -12.70539     -2.22093     -0.55672        -0.000860      0.000604     -0.001490
    -15.16871     -3.13337     -4.51143        -0.000935     -0.000762      0.000355
     -9.60366     -2.22093     -2.07926         0.000860      0.000604      0.001490
     -6.68946     -3.13337     -3.17878         0.000935     -0.000762     -0.000355
    -18.46089     -0.33098     -2.39682         0.000386      0.000115      0.000100
    -20.77072     -4.68767     -2.06900         0.000879     -0.000229     -0.000046
     -3.84816     -0.33098     -0.23916        -0.000386      0.000115     -0.000100
     -1.53833     -4.68767     -0.56698        -0.000879     -0.000229      0.000046
    -20.98596     -3.30603     -4.63944        -0.000503      0.000051     -0.000649
    -18.50512     -2.22653     -0.48947         0.001085      0.000213     -0.000165
     -0.87220     -3.30603     -3.05077         0.000503      0.000051      0.000649
     -3.80393     -2.22653     -2.14651        -0.001085      0.000213      0.000165
    -20.54533     -0.66580     -4.59621         0.000851      0.000256      0.000594
    -18.23538     -5.02251     -4.92389         0.000513     -0.000619     -0.000278
     -1.31283     -0.66580     -3.09399        -0.000851      0.000256     -0.000594
     -3.62279     -5.02251     -2.76632        -0.000513     -0.000619      0.000278
     -1.09760     -2.04743     -0.52365         0.000388     -0.000095      0.000386
     -3.57848     -3.12704     -4.67363        -0.001294      0.000430      0.000134
    -21.21145     -2.04743     -2.11233        -0.000388     -0.000095     -0.000386
    -18.27968     -3.12704     -3.01658         0.001294      0.000430     -0.000134
      0.33816     -1.86001     -3.79067        -0.000000     -0.000323     -0.000000
      0.11272     -3.49354     -1.26356        -0.000000      0.000491     -0.000000
    -14.04927     -1.09487     -1.27085         0.003338     -0.001531     -0.000366
    -13.82383     -4.25885     -3.79798         0.003380      0.001367     -0.000306
     -8.25978     -1.09487     -1.36513        -0.003338     -0.001531      0.000366
     -8.03433     -4.25885     -3.89223        -0.003380      0.001367      0.000306
     -2.46870     -1.05149     -1.54875         0.000024      0.000177      0.000669
     -2.24329     -4.30207     -4.07586         0.000017      0.000008      0.000035
    -19.84035     -1.05149     -1.08723        -0.000024      0.000177     -0.000669
    -19.61488     -4.30207     -3.61435        -0.000017      0.000008     -0.000035
    -10.92908     -1.37400     -3.84510        -0.000000      0.003543     -0.000000
    -16.94442     -3.98423     -1.22138        -0.003768     -0.001965      0.001354
    -11.15452     -3.97971     -1.31799        -0.000000     -0.003513     -0.000000
    -16.71910     -1.36923     -3.74854        -0.003350      0.001917      0.003360
     -5.36463     -3.98423     -1.41460         0.003768     -0.001965     -0.001354
     -5.13906     -1.36923     -3.94167         0.003350      0.001917     -0.003360
 -----------------------------------------------------------------------------------
    total drift:                                0.000000      0.001957      0.000000
```

The levels, in eV, are:

```
on the mesh  k = 0.2500 0.0000 0.0000  spin 1  highest filled 4.8726  lowest empty 6.8850
on the mesh  k = 0.5000 0.0000 0.0000  spin 2  highest filled 4.5962  lowest empty 6.8709
```

The gap is 6.8709 − 4.8726 = 1.9983 eV.

Step 4:

```
point 1
DAV:   5    -0.790008802126E+03    0.12462E-06   -0.26602E-06  8720   0.186E-02
   1 F= -.79000880E+03 E0= -.79000880E+03  d E =-.445220E-75  mag=     6.0000
  in kB    -429.09738   -46.74611   -49.58055     0.00000     0.00000   -37.39162
  largest force 734.0 meV/Å
point 2
DAV:   5    -0.790514527271E+03   -0.23570E-06   -0.17781E-06  6336   0.127E-02
   1 F= -.79051453E+03 E0= -.79051453E+03  d E =-.166636E-41  mag=     6.0000
  in kB    -372.26396    -6.67093   -11.52564     0.00000     0.00000   -28.41785
  largest force 152.1 meV/Å
point 3
DAV:   5    -0.790514527205E+03   -0.77773E-07   -0.18020E-06  7815   0.976E-03
   1 F= -.79051453E+03 E0= -.79051453E+03  d E =-.519120E-16  mag=     6.0000
  in kB    -372.24849    -6.65518   -11.50188     0.00000     0.00000   -28.41565
  largest force 152.3 meV/Å
point 4
DAV:   5    -0.790589244502E+03   -0.19438E-06   -0.24359E-06  6660   0.967E-03
   1 F= -.79058924E+03 E0= -.79058924E+03  d E =-.658043E-75  mag=     6.0000
  in kB    -349.24349    -8.32094    -7.01694    -0.00000     0.00000   -28.22530
  largest force 161.2 meV/Å
point 5
DAV:   5    -0.790663430777E+03   -0.58179E-07   -0.14024E-06  6330   0.101E-02
   1 F= -.79066343E+03 E0= -.79066343E+03  d E =-.482948E-15  mag=     6.0000
  in kB    -322.53379    -6.34979    -2.11052    -0.00000     0.00000   -26.83880
  largest force 270.5 meV/Å
point 6
DAV:   5    -0.790751682483E+03    0.48015E-06   -0.19181E-06  6720   0.102E-02
   1 F= -.79075168E+03 E0= -.79075168E+03  d E =-.407083E-46  mag=     6.0000
  in kB    -292.88943    -2.09605     1.87031    -0.00000     0.00000   -24.15372
  largest force 356.7 meV/Å
point 7
DAV:   5    -0.790849175161E+03   -0.16354E-06   -0.21741E-06  6705   0.109E-02
   1 F= -.79084918E+03 E0= -.79084918E+03  d E =-.470925E-17  mag=     6.0000
  in kB    -271.49552    -3.49147     1.37807    -0.00000    -0.00000   -21.42730
  largest force 306.4 meV/Å
point 8
DAV:   5    -0.790908572907E+03    0.14063E-06   -0.14226E-06  6330   0.871E-03
   1 F= -.79090857E+03 E0= -.79090857E+03  d E =-.868300E-29  mag=     6.0000
  in kB    -266.37652   -12.56732   -17.92225    -0.00000     0.00000   -14.83730
  largest force 699.8 meV/Å
point 9
DAV:   5    -0.791023779513E+03    0.47362E-06   -0.20513E-06  6690   0.108E-02
   1 F= -.79102378E+03 E0= -.79102378E+03  d E =-.125323E-23  mag=     6.0000
  in kB    -244.34990   -11.33780    -7.29357    -0.00000    -0.00000   -15.47314
  largest force 355.2 meV/Å
point 10
DAV:   5    -0.791105007993E+03    0.58273E-07   -0.15986E-06  6360   0.132E-02
   1 F= -.79110501E+03 E0= -.79110501E+03  d E =-.175015E-17  mag=     6.0000
  in kB    -223.40154   -10.32986    -7.08741    -0.00000     0.00000   -12.42001
  largest force 351.9 meV/Å
point 11
DAV:   5    -0.791117297871E+03    0.41268E-06   -0.19481E-06  6735   0.146E-02
   1 F= -.79111730E+03 E0= -.79111730E+03  d E =-.181875E-40  mag=     6.0000
  in kB    -216.41917     0.98942     4.66328    -0.00000    -0.00000   -14.17833
  largest force 727.9 meV/Å
point 12
DAV:   5    -0.791117297737E+03   -0.10138E-06   -0.16119E-06  8730   0.105E-02
   1 F= -.79111730E+03 E0= -.79111730E+03  d E =-.170835E-45  mag=     6.0000
  in kB    -216.42827     0.97448     4.65030     0.00000     0.00000   -14.17563
  largest force 725.9 meV/Å
point 13
DAV:   5    -0.791214538847E+03    0.22061E-06   -0.18529E-06  6840   0.101E-02
   1 F= -.79121454E+03 E0= -.79121454E+03  d E =-.139962E-24  mag=     6.0000
  in kB    -222.03702    -6.52061    -6.55325     0.00000     0.00000   -18.31225
  largest force 410.2 meV/Å
point 14
DAV:   5    -0.791213882197E+03   -0.65037E-06   -0.19482E-06  6900   0.103E-02
   1 F= -.79121388E+03 E0= -.79121388E+03  d E =-.825938E-72  mag=     6.0000
  in kB    -223.25863    -7.84893   -10.73046     0.00000     0.00000   -17.22144
  largest force 238.1 meV/Å
point 15
DAV:   5    -0.791233282180E+03   -0.13458E-06   -0.11381E-06  7035   0.873E-03
   1 F= -.79123328E+03 E0= -.79123328E+03  d E =-.567746E-21  mag=     6.0000
  in kB    -221.82877    -6.13133    -8.92795     0.00000     0.00000   -17.88701
  largest force 219.5 meV/Å
point 16
DAV:   5    -0.791241262142E+03   -0.21989E-06   -0.18291E-06  6735   0.102E-02
   1 F= -.79124126E+03 E0= -.79124126E+03  d E =-.162978E-34  mag=     6.0000
  in kB    -222.34472    -6.29502    -7.94405     0.00000     0.00000   -17.63523
  largest force 103.7 meV/Å
point 17
DAV:   5    -0.791241263845E+03    0.21451E-06   -0.14307E-06  7785   0.109E-02
   1 F= -.79124126E+03 E0= -.79124126E+03  d E =-.526125E-46  mag=     6.0000
  in kB    -222.34987    -6.28368    -7.94263     0.00000     0.00000   -17.62797
  largest force 105.4 meV/Å
point 18
DAV:   5    -0.791233488881E+03   -0.19670E-06   -0.17334E-06  6900   0.100E-02
   1 F= -.79123349E+03 E0= -.79123349E+03  d E =-.604389E-15  mag=     6.0000
  in kB    -222.57101    -8.07805    -8.80528     0.00000     0.00000   -17.54524
  largest force 224.7 meV/Å
point 19
DAV:   5    -0.791244837018E+03   -0.62064E-08   -0.16606E-06  6825   0.998E-03
   1 F= -.79124484E+03 E0= -.79124484E+03  d E =-.650610E-35  mag=     6.0000
  in kB    -221.58407    -6.68932    -7.79098     0.00000     0.00000   -17.04579
  largest force 44.2 meV/Å
point 20
DAV:   5    -0.791245235664E+03   -0.16227E-06   -0.19566E-06  6750   0.102E-02
   1 F= -.79124524E+03 E0= -.79124524E+03  d E =-.982167E-24  mag=     6.0000
  in kB    -221.39099    -6.83796    -7.95509     0.00000     0.00000   -16.76271
  largest force 48.0 meV/Å
point 21
DAV:   5    -0.791245335102E+03   -0.29545E-06   -0.21278E-06  6750   0.114E-02
   1 F= -.79124534E+03 E0= -.79124534E+03  d E =-.157089E-29  mag=     6.0000
  in kB    -221.76491    -6.72295    -8.05317     0.00000     0.00000   -16.88293
  largest force 4.0 meV/Å
```

The last point's cell, positions and forces are:

```
  volume of cell :      646.85
      direct lattice vectors                 reciprocal lattice vectors
     0.773751901  0.000000000 -5.250644814    -0.010596911 -0.000000000 -0.192014394
     0.000000000 -5.251630322  0.000000000     0.000000000 -0.190417059  0.000000000
   -23.650648259 -0.000000000  1.305234531    -0.042628826 -0.000000000 -0.006281921

 POSITION                                       TOTAL-FORCE (eV/Angst)
 -----------------------------------------------------------------------------------
     -7.38112     -0.29877     -1.91567         0.000340     -0.000188     -0.000330
     -9.82777     -4.95464     -2.05898         0.000364     -0.000035      0.000217
    -15.88265     -0.29877      0.59558        -0.000340     -0.000188      0.000330
    -13.43601     -4.95464      0.73889        -0.000364     -0.000035     -0.000217
     -9.68647     -3.02950     -4.00825         0.000358      0.000490      0.000146
     -7.50079     -2.21639      0.03541         0.001062      0.000252     -0.000225
    -12.80355     -3.02950     -2.56248        -0.000358      0.000490     -0.000146
    -15.76298     -2.21639     -1.35549        -0.001062      0.000252      0.000225
     -9.44091     -0.29690     -4.68431         0.000439      0.000045      0.000244
     -6.99425     -4.95288     -4.54098         0.000308      0.000124     -0.000336
    -13.04911     -0.29690     -1.88642        -0.000439      0.000045     -0.000244
    -15.49577     -4.95288     -2.02975        -0.000308      0.000124      0.000336
    -13.19040     -2.22203      0.06285        -0.000384     -0.000499     -0.000205
    -15.37615     -3.03527     -3.98081        -0.001019     -0.000193      0.000247
    -10.07338     -2.22203     -1.38294         0.000384     -0.000499      0.000205
     -7.11387     -3.03527     -2.58992         0.001019     -0.000193     -0.000247
    -18.65299     -0.28622     -1.81757        -0.000802     -0.000124     -0.000310
    -20.93787     -4.73936     -1.51594        -0.001364     -0.000005      0.001054
     -3.83703     -0.28622     -4.75316         0.000802     -0.000124      0.000310
     -1.55215     -4.73936     -5.05479         0.001364     -0.000005     -0.001054
    -21.67372     -3.19332     -3.58804        -0.000268      0.000369     -0.000349
    -18.95399     -2.24387      0.07186        -0.000164     -0.000724     -0.000335
     -0.81630     -3.19332     -2.98269         0.000268      0.000369      0.000349
     -4.30978     -2.24387     -1.39194         0.000164     -0.000724      0.000335
    -21.32482     -0.51231      1.10932        -0.001419     -0.000205      0.001110
    -19.03992     -4.96544      0.80778        -0.000734      0.000152     -0.000489
     -1.93895     -0.51231     -2.42940         0.001419     -0.000205     -0.001110
     -4.22385     -4.96544     -2.12787         0.000734      0.000152      0.000489
     -1.20323     -2.05841     -0.35734         0.000265     -0.000309      0.000282
     -3.92274     -3.00769     -4.01725         0.000230      0.000744      0.000345
    -22.06055     -2.05841     -0.96274        -0.000265     -0.000309     -0.000282
    -18.56728     -3.00769     -2.55348        -0.000230      0.000744     -0.000345
      0.58031     -2.32444     -3.93798        -0.000000      0.001843     -0.000000
      0.19344     -2.92720     -1.31266        -0.000000     -0.002373     -0.000000
    -14.47080     -1.03709     -0.64676         0.000035     -0.000203     -0.000491
    -14.08391     -4.21449     -3.27207         0.000054      0.000267     -0.000515
     -8.79297     -1.03709     -0.67333        -0.000035     -0.000203      0.000491
     -8.40611     -4.21449     -3.29866        -0.000054      0.000267      0.000515
     -3.05784     -0.92210     -0.95373         0.001599     -0.000451     -0.000240
     -2.67099     -4.32963     -3.57905         0.001388      0.000517     -0.000477
    -20.20593     -0.92210     -0.36636        -0.001599     -0.000451      0.000240
    -19.81903     -4.32963     -2.99169        -0.001388      0.000517      0.000477
    -11.24501     -1.34851     -3.28537        -0.000000     -0.001540     -0.000000
    -17.31160     -3.89919     -0.62889         0.003042      0.002571     -0.000592
    -11.63189     -3.90300     -0.66004        -0.000000      0.001333     -0.000000
    -16.92456     -1.35248     -3.25419         0.002330     -0.002227     -0.000030
     -5.95217     -3.89919     -0.69120        -0.003042      0.002571      0.000592
     -5.56546     -1.35248     -3.31655        -0.002330     -0.002227      0.000030
 -----------------------------------------------------------------------------------
    total drift:                               -0.000000      0.000048      0.000000
```

The levels, in eV, are:

```
on the mesh  k = 0.2500 0.0000 0.0000  spin 1  highest filled 4.8116  lowest empty 6.3790
on the mesh  k = 0.5000 0.5000 0.0000  spin 1  highest filled 4.6904  lowest empty 6.3523
```

The gap is 6.3523 − 4.8116 = 1.5407 eV.

The table follows the longest of each kind of bond that the unstrained crystal has, which are the contacts within 1.2 times an atom's nearest distance and under 1 Å longer than the sum of the covalent radii, or else under 1.1 times that sum, counting only a cation's distances to anions. Together, the steps are:

| strain (%) | stress (GPa) | energy (meV/atom) | volume (Å³/atom) | space group | gap on the mesh (eV) | cell's moment (μB) | largest atom's moment (μB) | longest Cr–O (Å) | longest Eu–O (Å) | longest Nb–O (Å) |
| --- | --- | --- | --- | --- | --- | --- | --- | --- | --- | --- |
| 0.00 | -0.014 | 0.00 | 12.118 | P2/c | 2.511 | 6.00 | 5.93 | 2.017 | 2.499 | 2.263 |
| 4.00 | 8.859 | 12.98 | 12.277 | P2/c | 2.472 | 6.00 | 5.94 | 2.028 | 2.518 | 2.249 |
| 8.16 | 18.539 | 54.34 | 12.469 | P2/c | 2.296 | 6.00 | 5.95 | 2.064 | 2.560 | 2.232 |
| 12.49 | 28.334 | 126.80 | 12.708 | P2/c | 1.998 | 6.00 | 5.95 | 2.153 | 2.630 | 2.210 |
| 17.05 | 21.633 | 214.16 | 13.476 | P2/c | 1.541 | 6.00 | 5.96 | 3.451 | 2.524 | 2.255 |

In the relaxed steps the other five stresses stay within 0.017 GPa of the unstrained cell's. The first step's rise in stress over its strain is 221.8 GPa, where the elastic tensor, calculated separately, gives 213.8 for a very small one. The work of a step is the mean of stress times volume at its two ends, times its logarithmic strain, summed over the components. Up to step 3 that comes to 127.3 meV per atom, against a rise in energy of 126.8.

The highest stress is 28.33 GPa, at step 3, so the peak lies at a strain between 8.2 and 17.0%. The curve doesn't bend steadily downwards before it, so the steps set no upper limit, and the strength is at least that. At step 4 the bond that has stretched most in proportion, which need not be the longest, is Cr–O, from 1.98 Å at rest to 3.45.

### The shear on (1 0 0) along [0 0 −1]

In Cartesian axes the plane's normal is (1.00, 0.00, 0.08), and the side that it faces slides along (0.08, 0.00, -1.00). Each step adds a strain of 5.3% to the last cell.

Step 1:

```
point 1
DAV:   5    -0.801096517007E+03   -0.16298E-06   -0.26006E-06  7184   0.138E-02
   1 F= -.80109652E+03 E0= -.80109652E+03  d E =-.289409E-17  mag=     6.0000
  in kB     -15.50356   -11.22433     2.90201     0.00000     0.00000    37.94202
  largest force 163.5 meV/Å
point 2
DAV:   5    -0.801110001946E+03   -0.36887E-06   -0.34072E-06  6568   0.171E-02
   1 F= -.80111000E+03 E0= -.80111000E+03  d E =-.322821E-17  mag=     6.0000
  in kB     -13.76036    -7.28783    -0.71280     0.00000     0.00000    42.72389
  largest force 25.5 meV/Å
point 3
DAV:   5    -0.801110883087E+03   -0.22686E-06   -0.22757E-06  6344   0.125E-02
   1 F= -.80111088E+03 E0= -.80111088E+03  d E =-.185735E-14  mag=     6.0000
  in kB     -13.92390    -7.25886    -0.76632     0.00000     0.00000    42.17504
  largest force 22.3 meV/Å
point 4
DAV:   5    -0.801110962578E+03   -0.15945E-06   -0.19011E-06  6256   0.124E-02
   1 F= -.80111096E+03 E0= -.80111096E+03  d E =-.543914E-15  mag=     6.0000
  in kB     -14.12012    -7.47455    -0.77466     0.00000     0.00000    41.95576
  largest force 8.2 meV/Å
```

The last point's cell, positions and forces are:

```
  volume of cell :      582.91
      direct lattice vectors                 reciprocal lattice vectors
     0.419404066 -0.000000000 -5.258946129    -0.009609331  0.000000000 -0.190918516
    -0.000000000 -5.512792987 -0.000000000     0.000000000 -0.181396255  0.000000000
   -20.187205121  0.000000000  1.016064571    -0.049735968  0.000000000 -0.003966473

 POSITION                                       TOTAL-FORCE (eV/Angst)
 -----------------------------------------------------------------------------------
     -6.07596     -0.33613     -2.36266         0.003223      0.001936     -0.000113
     -8.45885     -5.17675     -2.29413         0.002596     -0.001124      0.000197
    -13.48214     -0.33613     -4.50969        -0.003223      0.001936      0.000113
    -11.09925     -5.17675     -4.57822        -0.002596     -0.001124     -0.000197
     -8.38945     -3.21818     -4.28498         0.003519     -0.001901      0.000501
     -6.14346     -2.29580     -0.36993         0.003983      0.000502      0.002707
    -11.16865     -3.21818     -2.58737        -0.003519     -0.001901     -0.000501
    -13.83405     -2.29580     -1.24348        -0.003983      0.000502     -0.002707
     -8.66858     -0.33606      0.33532         0.002858      0.001145      0.000262
     -6.28567     -5.17673      0.26684         0.003320     -0.001940     -0.000174
    -11.30892     -0.33606     -1.94873        -0.002858      0.001145     -0.000262
    -13.69184     -5.17673     -1.88025        -0.003320     -0.001940      0.000174
    -11.37836     -2.29463      0.04210        -0.003696      0.001571     -0.000533
    -13.62435     -3.21700     -3.87291        -0.004125     -0.000866     -0.002838
     -8.59915     -2.29463     -1.65550         0.003696      0.001571      0.000533
     -5.93375     -3.21700     -2.99944         0.004125     -0.000866      0.002838
    -16.51562     -0.34724     -1.50323        -0.001014     -0.000796      0.000516
    -18.72071     -4.80778     -1.08801        -0.000610     -0.000626     -0.000250
     -3.46188     -0.34724     -0.11018         0.001014     -0.000796     -0.000516
     -1.25679     -4.80778     -0.52540         0.000610     -0.000626      0.000250
    -18.77956     -3.41757     -3.77220         0.000617      0.000119     -0.000636
    -16.61048     -2.27741      0.41501        -0.000549     -0.000632     -0.000135
     -0.77854     -3.41757     -3.10016        -0.000617      0.000119      0.000636
     -3.36703     -2.27741     -2.02842         0.000549     -0.000632      0.000135
    -18.51100     -0.70500     -3.71743        -0.000667      0.000389     -0.000373
    -16.30593     -5.16546     -4.13273        -0.001107      0.000724      0.000649
     -1.04710     -0.70500     -3.15492         0.000667      0.000389      0.000373
     -3.25217     -5.16546     -2.73963         0.001107      0.000724     -0.000649
     -0.98821     -2.09521     -0.47075        -0.000529     -0.000137      0.000854
     -3.15727     -3.23533     -4.65795         0.000533      0.000362      0.000243
    -18.98930     -2.09521     -1.14266         0.000529     -0.000137     -0.000854
    -16.40083     -3.23533     -2.21440        -0.000533      0.000362     -0.000243
      0.31455     -1.94749     -3.94421        -0.000000      0.000724      0.000000
      0.10485     -3.56528     -1.31474        -0.000000     -0.000289      0.000000
    -12.60643     -1.05659     -0.59986         0.007596     -0.002664      0.001696
    -12.39674     -4.45620     -3.22935         0.007593      0.002407      0.001824
     -7.37108     -1.05659     -1.01355        -0.007596     -0.002664     -0.001696
     -7.16136     -4.45620     -3.64301        -0.007593      0.002407     -0.001824
     -2.14503     -0.99583     -1.51230        -0.000496     -0.000495     -0.000144
     -1.93529     -4.51693     -4.14178        -0.000392      0.000180     -0.000129
    -17.83247     -0.99583     -0.10111         0.000496     -0.000495      0.000144
    -17.62281     -4.51693     -2.73058         0.000392      0.000180      0.000129
     -9.77905     -1.42712     -3.43618        -0.000000     -0.000234      0.000000
    -15.22361     -4.08162     -0.39272         0.004608      0.001299     -0.002164
     -9.98875     -4.08577     -0.80670        -0.000000      0.001791      0.000000
    -15.01403     -1.43122     -3.02203         0.004494     -0.000450     -0.002529
     -4.75389     -4.08162     -1.22068        -0.004608      0.001299      0.002164
     -4.54407     -1.43122     -3.85032        -0.004494     -0.000450      0.002529
 -----------------------------------------------------------------------------------
    total drift:                                0.000000      0.001788     -0.000000
```

The levels, in eV, are:

```
on the mesh  k = 0.0000 0.5000 0.0000  spin 1  highest filled 5.3163  lowest empty 7.9234
on the mesh  k = 0.5000 0.5000 0.0000  spin 2  highest filled 4.6679  lowest empty 7.8867
```

The gap is 7.8867 − 5.3163 = 2.5704 eV.

Step 2:

```
point 1
DAV:   5    -0.799870632333E+03   -0.42091E-06   -0.23179E-06  7480   0.213E-02
   1 F= -.79987063E+03 E0= -.79987063E+03  d E =-.147166E-13  mag=     6.0000
  in kB     -22.61539   -12.28818     9.87816     0.00000     0.00000    77.22607
  largest force 172.7 meV/Å
point 2
DAV:   5    -0.799889438321E+03   -0.17273E-06   -0.17132E-06  6600   0.125E-02
   1 F= -.79988944E+03 E0= -.79988944E+03  d E =-.764585E-11  mag=     6.0000
  in kB     -19.73038    -6.87721     5.35580     0.00000     0.00000    82.17033
  largest force 48.7 meV/Å
point 3
DAV:   5    -0.799892249109E+03   -0.18965E-06   -0.18649E-06  6344   0.122E-02
   1 F= -.79989225E+03 E0= -.79989225E+03  d E =-.104356E-10  mag=     6.0000
  in kB     -20.10197    -7.22068     5.49158     0.00000     0.00000    81.07767
  largest force 23.5 meV/Å
point 4
DAV:   5    -0.799892282960E+03   -0.21840E-06   -0.20460E-06  5664   0.129E-02
   1 F= -.79989228E+03 E0= -.79989228E+03  d E =-.131903E-10  mag=     6.0000
  in kB     -20.35289    -7.45172     5.54718     0.00000     0.00000    80.96511
  largest force 4.7 meV/Å
```

The last point's cell, positions and forces are:

```
  volume of cell :      585.22
      direct lattice vectors                 reciprocal lattice vectors
     0.421492980  0.000000000 -5.285139017    -0.019507931 -0.000000000 -0.190765551
     0.000000000 -5.467079844  0.000000000     0.000000000 -0.182913004  0.000000000
   -20.420400291 -0.000000000  2.088216460    -0.049373295 -0.000000000 -0.003937550

 POSITION                                       TOTAL-FORCE (eV/Angst)
 -----------------------------------------------------------------------------------
     -6.15816     -0.33133     -2.06661        -0.000543      0.001514     -0.001690
     -8.54191     -5.13600     -1.86283         0.001118     -0.000984      0.000430
    -13.63000     -0.33133     -3.77288         0.000543      0.001514      0.001690
    -11.24625     -5.13600     -3.97667        -0.001118     -0.000984     -0.000430
     -8.50710     -3.18580     -3.79855        -0.001619     -0.001507      0.000756
     -6.18625     -2.28130     -0.13135         0.000531      0.000752     -0.001189
    -11.28106     -3.18580     -2.04094         0.001619     -0.001507     -0.000756
    -14.02340     -2.28130     -0.42301        -0.000531      0.000752      0.001189
     -8.75263     -0.33140      0.77979         0.001073      0.001383     -0.000266
     -6.36894     -5.13567      0.57593        -0.000869     -0.001427     -0.000937
    -11.45703     -0.33140     -1.33414        -0.001073      0.001383      0.000266
    -13.84071     -5.13567     -1.13029         0.000869     -0.001427      0.000937
    -11.49211     -2.28166      0.60170         0.003154      0.002741     -0.001383
    -13.81234     -3.18560     -3.06557        -0.001809     -0.001390      0.001116
     -8.71754     -2.28166     -1.15606        -0.003154      0.002741      0.001383
     -5.97582     -3.18560     -2.77392         0.001809     -0.001390     -0.001116
    -16.71226     -0.34957     -0.57662        -0.000548      0.000620      0.000920
    -18.92202     -4.75563     -0.09608         0.000086     -0.001131      0.001327
     -3.49739     -0.34957      0.02226         0.000548      0.000620     -0.000920
     -1.28764     -4.75563     -0.45828        -0.000086     -0.001131     -0.001327
    -19.02239     -3.38911     -2.74112         0.000473     -0.000442     -0.000693
    -16.81500     -2.27258      1.31839        -0.001087     -0.001281      0.001256
     -0.76577     -3.38911     -3.09837        -0.000473     -0.000442      0.000693
     -3.39465     -2.27258     -1.87274         0.001087     -0.001281     -0.001256
    -18.71128     -0.71131     -2.73867         0.000244      0.000852      0.001309
    -16.50151     -5.11742     -3.21918        -0.000199     -0.000608      0.000562
     -1.07688     -0.71131     -3.10083        -0.000244      0.000852     -0.001309
     -3.28666     -5.11742     -2.62032         0.000199     -0.000608     -0.000562
     -0.97647     -2.07785     -0.45584        -0.000766      0.000372      0.000577
     -3.18395     -3.19445     -4.51531         0.001490      0.001024     -0.001229
    -19.23319     -2.07785     -0.09851         0.000766      0.000372     -0.000577
    -16.60421     -3.19445     -1.32418        -0.001490      0.001024      0.001229
      0.31612     -1.92955     -3.96385        -0.000000     -0.001069      0.000000
      0.10537     -3.53741     -1.32128        -0.000000      0.000610      0.000000
    -12.75615     -1.01277      0.08941        -0.000772     -0.004641      0.000266
    -12.54543     -4.45443     -2.55315        -0.000140      0.004298      0.000255
     -7.45350     -1.01277     -0.64376         0.000772     -0.004641     -0.000266
     -7.24273     -4.45443     -3.28634         0.000140      0.004298     -0.000255
     -2.17109     -0.96147     -1.42794        -0.000281     -0.000370      0.001441
     -1.96032     -4.50549     -4.07058        -0.000582      0.000297      0.001140
    -18.03857     -0.96147      0.87359         0.000281     -0.000370     -0.001441
    -17.82784     -4.50549     -1.76892         0.000582      0.000297     -0.001140
     -9.89408     -1.42116     -2.91975        -0.000000     -0.003025      0.000000
    -15.40771     -4.04199      0.45741         0.000922      0.001462     -0.001483
    -10.10483     -4.04612     -0.27718        -0.000000      0.003523      0.000000
    -15.19689     -1.42499     -2.18537        -0.000192     -0.001555      0.002138
     -4.80195     -4.04199     -1.01177        -0.000922      0.001462      0.001483
     -4.59127     -1.42499     -3.65412         0.000192     -0.001555     -0.002138
 -----------------------------------------------------------------------------------
    total drift:                               -0.000000      0.001809     -0.000000
```

The levels, in eV, are:

```
on the mesh  k = 0.2500 0.0000 0.0000  spin 1  highest filled 5.1848  lowest empty 7.8233
on the mesh  k = 0.5000 0.5000 0.0000  spin 2  highest filled 4.6310  lowest empty 7.8015
```

The gap is 7.8015 − 5.1848 = 2.6167 eV.

Step 3:

```
point 1
DAV:   5    -0.797955477822E+03   -0.22243E-06   -0.20819E-06  8192   0.144E-02
   1 F= -.79795548E+03 E0= -.79795548E+03  d E =-.181288E-22  mag=     6.0000
  in kB     -26.52627   -10.64954    14.19461     0.00000     0.00000   106.98027
  largest force 155.5 meV/Å
point 2
DAV:   5    -0.797973563322E+03   -0.25825E-06   -0.25400E-06  6720   0.145E-02
   1 F= -.79797356E+03 E0= -.79797356E+03  d E =-.221588E-12  mag=     6.0000
  in kB     -24.75976    -6.66175    10.58705     0.00000     0.00000   111.95395
  largest force 91.3 meV/Å
point 3
DAV:   5    -0.797976855197E+03   -0.16580E-06   -0.17052E-06  6392   0.111E-02
   1 F= -.79797686E+03 E0= -.79797686E+03  d E =-.959526E-19  mag=     6.0000
  in kB     -24.83270    -7.34764    10.18881     0.00000     0.00000   110.76074
  largest force 49.6 meV/Å
point 4
DAV:   5    -0.797977080721E+03   -0.25990E-06   -0.23663E-06  6352   0.141E-02
   1 F= -.79797708E+03 E0= -.79797708E+03  d E =-.229503E-14  mag=     6.0000
  in kB     -25.07330    -7.48600    10.38686     0.00000     0.00000   110.46215
  largest force 25.7 meV/Å
point 5
DAV:   5    -0.797977228737E+03   -0.18001E-06   -0.17832E-06  6144   0.122E-02
   1 F= -.79797723E+03 E0= -.79797723E+03  d E =-.504795E-15  mag=     6.0000
  in kB     -25.05242    -7.36477    10.35311     0.00000     0.00000   110.64914
  largest force 4.8 meV/Å
```

The last point's cell, positions and forces are:

```
  volume of cell :      589.54
      direct lattice vectors                 reciprocal lattice vectors
     0.424449598  0.000000000 -5.322211754    -0.029173263 -0.000000000 -0.190218395
     0.000000000 -5.411805145  0.000000000     0.000000000 -0.184781228  0.000000000
   -20.721755543 -0.000000000  3.178037653    -0.048856024 -0.000000000 -0.003896297

 POSITION                                       TOTAL-FORCE (eV/Angst)
 -----------------------------------------------------------------------------------
     -6.25978     -0.30702     -1.75162        -0.000810      0.000690      0.000861
     -8.64782     -5.10429     -1.45766         0.000016     -0.000271      0.000341
    -13.82530     -0.30702     -3.05366         0.000810      0.000690     -0.000861
    -11.43727     -5.10429     -3.34762        -0.000016     -0.000271     -0.000341
     -8.64671     -3.14208     -3.31033         0.000661      0.000067     -0.000162
     -6.25140     -2.26900      0.09798        -0.001875     -0.000232      0.001023
    -11.43837     -3.14208     -1.49495        -0.000661      0.000067      0.000162
    -14.25813     -2.26900      0.41896         0.001875     -0.000232     -0.001023
     -8.86000     -0.30758      1.20346         0.000005      0.000182      0.000073
     -6.47201     -5.10472      0.90946        -0.000792     -0.000581      0.001100
    -11.64953     -0.30758     -0.68653        -0.000005      0.000182     -0.000073
    -14.03752     -5.10472     -0.39252         0.000792     -0.000581     -0.001100
    -11.65067     -2.26983      1.16617        -0.000402      0.000137      0.000195
    -14.04588     -3.14273     -2.24212         0.001613      0.000377     -0.001018
     -8.85887     -2.26983     -0.64924         0.000402      0.000137     -0.000195
     -6.03920     -3.14273     -2.56316        -0.001613      0.000377      0.001018
    -16.97224     -0.34328      0.37446         0.000346      0.001084     -0.001030
    -19.18787     -4.70093      0.90343        -0.000055     -0.000630     -0.000124
     -3.53729     -0.34328      0.14247        -0.000346      0.001084      0.001030
     -1.32166     -4.70093     -0.38650         0.000055     -0.000630      0.000124
    -19.33221     -3.35303     -1.69722         0.000418      0.000194     -0.000360
    -17.07949     -2.26395      2.23652         0.000572      0.000022      0.000083
     -0.75287     -3.35303     -3.10806        -0.000418      0.000194      0.000360
     -3.43004     -2.26395     -1.71959        -0.000572      0.000022     -0.000083
    -18.97565     -0.71096     -1.75768        -0.000039      0.000688     -0.000190
    -16.76007     -5.06848     -2.28664         0.000309     -0.000878     -0.000922
     -1.10944     -0.71096     -3.04760         0.000039      0.000688      0.000190
     -3.32501     -5.06848     -2.51864        -0.000309     -0.000878      0.000922
     -0.96511     -2.05882     -0.44700        -0.000386     -0.000121      0.000362
     -3.21766     -3.14779     -4.38067        -0.000583     -0.000079     -0.000162
    -19.54442     -2.05882      0.96393         0.000386     -0.000121     -0.000362
    -16.86742     -3.14779     -0.42461         0.000583     -0.000079      0.000162
      0.31834     -1.91103     -3.99166        -0.000000     -0.000330     -0.000000
      0.10611     -3.50084     -1.33055        -0.000000      0.000559     -0.000000
    -12.95193     -0.97575      0.79191        -0.001084     -0.000173      0.001737
    -12.73979     -4.43603     -1.86921        -0.000795      0.000190      0.001762
     -7.55760     -0.97575     -0.27498         0.001084     -0.000173     -0.001737
     -7.34530     -4.43603     -2.93607         0.000795      0.000190     -0.001762
     -2.20191     -0.92599     -1.34529         0.000750     -0.000708     -0.000859
     -1.98963     -4.48588     -4.00642         0.000851      0.000761     -0.000798
    -18.30762     -0.92599      1.86222        -0.000750     -0.000708      0.000859
    -18.09545     -4.48588     -0.79886        -0.000851      0.000761      0.000798
    -10.04254     -1.42888     -2.40264        -0.000000     -0.000183     -0.000000
    -15.65157     -3.98213      1.33089        -0.002139     -0.001891      0.003814
    -10.25477     -3.98299      0.25847        -0.000000      0.000470     -0.000000
    -15.43937     -1.42953     -1.33004        -0.003101      0.000913      0.001816
     -4.85796     -3.98213     -0.81396         0.002139     -0.001891     -0.003814
     -4.64571     -1.42953     -3.47524         0.003101      0.000913     -0.001816
 -----------------------------------------------------------------------------------
    total drift:                                0.000000     -0.000109     -0.000000
```

The levels, in eV, are:

```
on the mesh  k = 0.2500 0.0000 0.0000  spin 1  highest filled 5.0620  lowest empty 7.7085
on the mesh  k = 0.5000 0.5000 0.0000  spin 2  highest filled 4.6750  lowest empty 7.6805
```

The gap is 7.6805 − 5.0620 = 2.6185 eV.

Step 4:

```
point 1
DAV:   5    -0.795559266311E+03   -0.25517E-06   -0.25556E-06  8712   0.141E-02
   1 F= -.79555927E+03 E0= -.79555927E+03  d E =-.103028E-69  mag=     6.0000
  in kB     -24.94155    -6.57828    13.72825     0.00000     0.00000   111.02482
  largest force 295.6 meV/Å
point 2
DAV:   5    -0.795575524857E+03   -0.34675E-06   -0.22882E-06  6736   0.128E-02
   1 F= -.79557552E+03 E0= -.79557552E+03  d E =-.156366E-63  mag=     6.0000
  in kB     -28.01375    -7.87992    12.49159     0.00000     0.00000   124.40295
  largest force 406.6 meV/Å
point 3
DAV:   5    -0.795575543306E+03   -0.23359E-06   -0.20280E-06  8640   0.879E-03
   1 F= -.79557554E+03 E0= -.79557554E+03  d E =-.500690E-35  mag=     6.0000
  in kB     -27.98176    -7.84636    12.52452     0.00000     0.00000   124.40583
  largest force 406.2 meV/Å
point 4
DAV:   5    -0.795590925295E+03   -0.23856E-06   -0.15775E-06  7590   0.891E-03
   1 F= -.79559093E+03 E0= -.79559093E+03  d E =-.245911E-63  mag=     6.0000
  in kB     -26.66457    -7.10487    11.79314     0.00000     0.00000   118.88197
  largest force 425.3 meV/Å
point 5
DAV:   5    -0.795616225373E+03   -0.18417E-06   -0.11338E-06  6990   0.865E-03
   1 F= -.79561623E+03 E0= -.79561623E+03  d E =-.178121E-60  mag=     6.0000
  in kB     -26.53208    -7.53365    11.62255     0.00000     0.00000   120.82456
  largest force 51.9 meV/Å
point 6
DAV:   5    -0.795617251580E+03   -0.24909E-06   -0.12964E-06  6750   0.991E-03
   1 F= -.79561725E+03 E0= -.79561725E+03  d E =-.403211E-60  mag=     6.0000
  in kB     -26.61506    -7.20890    12.24932     0.00000     0.00000   121.31026
  largest force 21.2 meV/Å
point 7
DAV:   5    -0.795617303209E+03   -0.25754E-06   -0.21123E-06  6075   0.115E-02
   1 F= -.79561730E+03 E0= -.79561730E+03  d E =-.818664E-61  mag=     6.0000
  in kB     -26.68211    -7.29785    12.23037     0.00000     0.00000   121.48906
  largest force 5.2 meV/Å
```

The last point's cell, positions and forces are:

```
  volume of cell :      597.57
      direct lattice vectors                 reciprocal lattice vectors
     0.429011298  0.000000000 -5.379411784    -0.038554892 -0.000000000 -0.188968706
     0.000000000 -5.353391278  0.000000000     0.000000000 -0.186797480  0.000000000
   -21.093569350 -0.000000000  4.303677104    -0.048191962 -0.000000000 -0.003843338

 POSITION                                       TOTAL-FORCE (eV/Angst)
 -----------------------------------------------------------------------------------
     -6.36805     -0.24281     -1.43328         0.002300      0.000646      0.001567
     -8.76424     -5.11024     -1.11638         0.000894     -0.000083     -0.000683
    -14.08200     -0.24281     -2.33216        -0.002300      0.000646     -0.001567
    -11.68581     -5.11024     -2.64906        -0.000894     -0.000083      0.000683
     -8.79370     -3.08644     -2.83192         0.001964     -0.001275      0.001892
     -6.32491     -2.26382      0.27635        -0.000832      0.001174     -0.000315
    -11.65635     -3.08644     -0.93352        -0.001964     -0.001275     -0.001892
    -14.55415     -2.26382      1.33762         0.000832      0.001174      0.000315
     -8.97874     -0.24309      1.57331         0.000818      0.000085     -0.000590
     -6.58253     -5.11062      1.25645         0.002188     -0.000812      0.001525
    -11.90032     -0.24309      0.04066        -0.000818      0.000085      0.000590
    -14.29653     -5.11062      0.35752        -0.002188     -0.000812     -0.001525
    -11.87085     -2.26689      1.75619        -0.002073      0.001258     -0.001851
    -14.33965     -3.08959     -1.35205         0.000711     -0.001032      0.000282
     -9.00821     -2.26689     -0.14222         0.002073      0.001258      0.001851
     -6.11040     -3.08959     -2.41339        -0.000711     -0.001032     -0.000282
    -17.31442     -0.33063      1.39533        -0.000447      0.001344     -0.000850
    -19.53216     -4.64669      1.94586         0.000884     -0.000923      0.000002
     -3.56465     -0.33063      0.21864         0.000447      0.001344      0.000850
     -1.34690     -4.64669     -0.33189        -0.000884     -0.000923     -0.000002
    -19.70897     -3.31843     -0.63063         0.000326     -0.000374     -0.000434
    -17.42500     -2.25168      3.22986        -0.000089      0.000533      0.000287
     -0.74108     -3.31843     -3.13481        -0.000326     -0.000374      0.000434
     -3.45407     -2.25168     -1.61589         0.000089      0.000533     -0.000287
    -19.31765     -0.70676     -0.74385         0.000797      0.000783     -0.000280
    -17.09993     -5.02275     -1.29439        -0.000554     -0.001210     -0.000546
     -1.13240     -0.70676     -3.02159        -0.000797      0.000783      0.000280
     -3.35012     -5.02275     -2.47105         0.000554     -0.001210      0.000546
     -0.95559     -2.03500     -0.44514        -0.000114      0.000340      0.000428
     -3.23943     -3.10166     -4.30563         0.000028     -0.000871     -0.000212
    -19.92347     -2.03500      2.05911         0.000114      0.000340     -0.000428
    -17.21062     -3.10166      0.54019        -0.000028     -0.000871      0.000212
      0.32176     -1.89728     -4.03456         0.000000     -0.000792     -0.000000
      0.10725     -3.45615     -1.34485         0.000000      0.001410     -0.000000
    -13.20848     -0.94645      1.54520         0.002649     -0.003469      0.002560
    -12.99394     -4.40692     -1.14452         0.002593      0.003454      0.002864
     -7.67058     -0.94645      0.06877        -0.002649     -0.003469     -0.002560
     -7.45611     -4.40692     -2.62092        -0.002593      0.003454     -0.002864
     -2.22410     -0.89130     -1.29233         0.000304      0.000221      0.000082
     -2.00958     -4.46215     -3.98206         0.000384     -0.000080      0.000011
    -18.65496     -0.89130      2.90630        -0.000304      0.000221     -0.000082
    -18.44047     -4.46215      0.21662        -0.000384     -0.000080     -0.000011
    -10.22503     -1.46856     -1.88272         0.000000      0.000829     -0.000000
    -15.98497     -3.89919      2.29667         0.002756     -0.001091     -0.000341
    -10.43953     -3.88475      0.80699         0.000000     -0.000226     -0.000000
    -15.77042     -1.45421     -0.39305         0.003400      0.000772     -0.001104
     -4.89410     -3.89919     -0.68269        -0.002756     -0.001091      0.000341
     -4.67964     -1.45421     -3.37239        -0.003400      0.000772      0.001104
 -----------------------------------------------------------------------------------
    total drift:                                0.000000      0.001091     -0.000000
```

The levels, in eV, are:

```
on the mesh  k = 0.2500 0.0000 0.0000  spin 1  highest filled 4.8470  lowest empty 7.5392
on the mesh  k = 0.5000 0.5000 0.0000  spin 2  highest filled 4.6858  lowest empty 7.5176
```

The gap is 7.5176 − 4.8470 = 2.6706 eV.

Step 5:

```
point 1
DAV:   5    -0.792595675439E+03   -0.20782E-06   -0.28431E-06  8600   0.154E-02
   1 F= -.79259568E+03 E0= -.79259568E+03  d E =-.973126E-37  mag=     6.0000
  in kB      12.40503     0.84136    39.17698     0.00000     0.00000   180.96341
  largest force 844.2 meV/Å
point 2
DAV:   5    -0.793113780526E+03   -0.36672E-06   -0.21174E-06  8745   0.814E-03
   1 F= -.79311378E+03 E0= -.79311378E+03  d E =-.202827E-38  mag=     6.0000
  in kB     -17.96444    -9.58359    20.83934     0.00000     0.00000   132.25915
  largest force 176.4 meV/Å
point 3
DAV:   5    -0.793254263201E+03   -0.11113E-06   -0.14381E-06  7740   0.916E-03
   1 F= -.79325426E+03 E0= -.79325426E+03  d E =-.505798E-18  mag=     6.0000
  in kB     -25.59857    -3.30228     8.15573     0.00000     0.00000   109.79739
  largest force 134.7 meV/Å
point 4
DAV:   5    -0.793314848700E+03   -0.14697E-07   -0.12636E-06  6780   0.100E-02
   1 F= -.79331485E+03 E0= -.79331485E+03  d E =-.273503E-45  mag=     6.0000
  in kB     -30.98145    -6.72004     1.69459     0.00000     0.00000    99.49720
  largest force 292.6 meV/Å
point 5
DAV:   5    -0.793349339019E+03   -0.21014E-06   -0.14847E-06  6765   0.957E-03
   1 F= -.79334934E+03 E0= -.79334934E+03  d E =-.253983E-55  mag=     6.0000
  in kB     -28.04044    -9.29128     6.99368     0.00000     0.00000    97.56338
  largest force 233.8 meV/Å
point 6
DAV:   5    -0.793377106699E+03   -0.52918E-07   -0.13047E-06  7260   0.993E-03
   1 F= -.79337711E+03 E0= -.79337711E+03  d E =-.993137E-39  mag=     6.0000
  in kB     -25.69082    -9.71612     8.98324     0.00000     0.00000    94.69960
  largest force 210.3 meV/Å
point 7
DAV:   5    -0.793408554212E+03   -0.14952E-06   -0.17318E-06  6720   0.102E-02
   1 F= -.79340855E+03 E0= -.79340855E+03  d E =-.126563E-31  mag=     6.0000
  in kB     -21.91102    -8.17837     6.42506     0.00000     0.00000    93.45974
  largest force 193.4 meV/Å
point 8
DAV:   5    -0.793471711844E+03   -0.47505E-07   -0.18515E-06  6660   0.100E-02
   1 F= -.79347171E+03 E0= -.79347171E+03  d E =-.191410E-23  mag=     6.0000
  in kB     -24.25262    -7.80614    -1.15553     0.00000     0.00000    86.87104
  largest force 441.8 meV/Å
point 9
DAV:   5    -0.793555883763E+03   -0.61053E-07   -0.77693E-07  6555   0.754E-03
   1 F= -.79355588E+03 E0= -.79355588E+03  d E =-.198966E-46  mag=     6.0000
  in kB     -22.77920    -3.82809    -4.63831     0.00000     0.00000    80.23780
  largest force 350.2 meV/Å
point 10
DAV:   5    -0.793623938390E+03   -0.83579E-07   -0.16706E-06  7350   0.980E-03
   1 F= -.79362394E+03 E0= -.79362394E+03  d E =-.807238E-28  mag=     6.0000
  in kB     -31.73801    -7.78191   -11.93425     0.00000     0.00000    74.66656
  largest force 506.9 meV/Å
point 11
DAV:   5    -0.793547655116E+03   -0.92208E-07   -0.16447E-06  6810   0.136E-02
   1 F= -.79354766E+03 E0= -.79354766E+03  d E =-.104313E-21  mag=     6.0000
  in kB     -27.41898   -14.24984     8.01343     0.00000     0.00000    74.68731
  largest force 812.0 meV/Å
point 12
DAV:   5    -0.793682479225E+03   -0.26928E-06   -0.18600E-06  6945   0.136E-02
   1 F= -.79368248E+03 E0= -.79368248E+03  d E =-.276632E-47  mag=     6.0000
  in kB     -22.75032    -5.83909    -2.03808     0.00000     0.00000    76.89296
  largest force 98.5 meV/Å
point 13
DAV:   5    -0.793682478306E+03   -0.10539E-06   -0.20149E-06  8340   0.168E-02
   1 F= -.79368248E+03 E0= -.79368248E+03  d E =-.787924E-48  mag=     6.0000
  in kB     -22.70609    -5.79022    -1.97942     0.00000     0.00000    76.89045
  largest force 97.0 meV/Å
point 14
DAV:   5    -0.793723355386E+03   -0.15149E-06   -0.15546E-06  7305   0.991E-03
   1 F= -.79372336E+03 E0= -.79372336E+03  d E =-.436861E-56  mag=     6.0000
  in kB     -22.31412    -7.78230     1.25089     0.00000     0.00000    76.57510
  largest force 122.3 meV/Å
point 15
DAV:   5    -0.793766143795E+03   -0.80370E-07   -0.13916E-06  6825   0.103E-02
   1 F= -.79376614E+03 E0= -.79376614E+03  d E =-.916290E-35  mag=     6.0000
  in kB     -18.44095   -10.79935    11.77698     0.00000     0.00000    75.25671
  largest force 223.9 meV/Å
point 16
DAV:   5    -0.793813335196E+03   -0.15699E-06   -0.16114E-06  6960   0.981E-03
   1 F= -.79381334E+03 E0= -.79381334E+03  d E =-.566355E-28  mag=     6.0000
  in kB     -18.75906   -10.29794     9.57682     0.00000     0.00000    72.18333
  largest force 191.8 meV/Å
point 17
DAV:   5    -0.793805912890E+03   -0.13012E-06   -0.14168E-06  6630   0.104E-02
   1 F= -.79380591E+03 E0= -.79380591E+03  d E =-.212436E-19  mag=     6.0000
  in kB     -16.38142    -4.56264     2.01911     0.00000     0.00000    68.29294
  largest force 214.9 meV/Å
point 18
DAV:   5    -0.793825430478E+03   -0.91546E-07   -0.18822E-06  6855   0.137E-02
   1 F= -.79382543E+03 E0= -.79382543E+03  d E =-.846874E-24  mag=     6.0000
  in kB     -17.74369    -8.63368     5.41067     0.00000     0.00000    71.64790
  largest force 43.2 meV/Å
point 19
DAV:   5    -0.793831473179E+03   -0.20857E-06   -0.15529E-06  6150   0.104E-02
   1 F= -.79383147E+03 E0= -.79383147E+03  d E =-.194596E-23  mag=     6.0000
  in kB     -18.68858    -7.11748     4.01051     0.00000     0.00000    69.87450
  largest force 78.9 meV/Å
point 20
DAV:   5    -0.793842911324E+03   -0.15627E-06   -0.15121E-06  6165   0.836E-03
   1 F= -.79384291E+03 E0= -.79384291E+03  d E =-.219817E-19  mag=     6.0000
  in kB     -18.14415    -6.45266     3.43858     0.00000     0.00000    69.01351
  largest force 96.0 meV/Å
```

The last point's cell, positions and forces are:

```
  volume of cell :      612.12
      direct lattice vectors                 reciprocal lattice vectors
     0.420498181 -0.000000000 -5.272664308    -0.047383133 -0.000000000 -0.193436271
     0.000000000 -5.530490432  0.000000000     0.000000000 -0.180815791  0.000000000
   -21.409699973  0.000000000  5.244407688    -0.047638431 -0.000000000 -0.003799194

 POSITION                                       TOTAL-FORCE (eV/Angst)
 -----------------------------------------------------------------------------------
     -6.60001     -5.02434     -0.31389        -0.011571     -0.021035      0.003536
     -9.03867     -5.29926     -0.37207        -0.000864      0.013605     -0.021757
    -14.59944     -5.02434      2.92197         0.011571     -0.021035     -0.003536
    -11.74028     -5.29926     -2.29252         0.000864      0.013605      0.021757
     -8.98656     -3.17962     -2.11049        -0.016089      0.020824     -0.006711
     -6.52310     -2.07009      0.15323        -0.057136      0.038347     -0.010336
    -11.79240     -3.17962     -0.55410         0.016089      0.020824      0.006711
    -14.67635     -2.07009      2.45485         0.057136      0.038347      0.010336
     -8.82051     -0.14351     -3.00570        -0.001538      0.000511     -0.023434
     -6.37521     -0.45083     -2.95043        -0.012681     -0.000604     -0.011309
    -11.95845     -0.14351      0.34111         0.001538      0.000511      0.023434
    -14.40374     -0.45083      0.28584         0.012681     -0.000604      0.011309
    -11.97998     -2.26100      2.07997        -0.005941      0.013224      0.009413
    -14.51006     -3.40803     -0.18785        -0.016997      0.035533      0.001051
     -9.21947     -2.26100      0.52810         0.005941      0.013224     -0.009413
     -6.26890     -3.40803     -2.47674         0.016997      0.035533     -0.001051
    -17.72863     -0.39260      2.61823         0.015347     -0.006638     -0.010036
    -19.92448     -4.83315      3.08805         0.003307     -0.007429      0.000974
     -3.47082     -0.39260     -0.01015        -0.015347     -0.006638      0.010036
     -1.27497     -4.83315     -0.47997        -0.003307     -0.007429     -0.000974
    -20.00821     -3.45362      0.43474         0.003440     -0.011353     -0.000755
    -17.40366     -2.29671     -0.75706         0.001903     -0.013820     -0.013223
     -0.77074     -3.45362     -3.09933        -0.003440     -0.011353      0.000755
     -3.37529     -2.29671     -1.90753        -0.001903     -0.013820      0.013223
    -19.72269     -0.74139      0.44913         0.003321     -0.002463      0.007402
    -17.51561     -5.21030     -0.01441        -0.004525     -0.024753      0.003706
     -1.05626     -0.74139     -3.11372        -0.003321     -0.002463     -0.007402
     -3.26335     -5.21030     -2.65018         0.004525     -0.024753     -0.003706
     -0.97517     -2.12711     -0.46100        -0.002580     -0.003106     -0.001184
     -3.60603     -3.30375      0.72918        -0.004627     -0.012771     -0.014792
    -20.22428     -2.12711      3.06908         0.002580     -0.003106      0.001184
    -17.59342     -3.30375      1.87890         0.004627     -0.012771      0.014792
      0.31537     -1.98341     -3.95450         0.000000     -0.007688      0.000000
      0.10512     -3.59651     -1.31817         0.000000      0.001947      0.000000
    -13.28607     -0.93592      1.84172        -0.023461      0.017373      0.028504
    -13.07992     -4.51283     -0.79414        -0.080278      0.046766     -0.024364
     -7.91338     -0.93592      0.76635         0.023461      0.017373     -0.028504
     -7.69903     -4.51283     -1.87045         0.080278      0.046766      0.024364
     -2.15180     -0.99494     -1.44052         0.004192     -0.028630      0.000019
     -1.94434     -4.59232     -4.07793         0.014797     -0.020457      0.003647
    -19.04765     -0.99494      4.04859        -0.004192     -0.028630     -0.000019
    -18.83461     -4.59232      1.41334        -0.014797     -0.020457     -0.003647
    -10.38948     -1.45756     -1.33229         0.000000      0.002431      0.000000
    -16.48136     -4.10183      3.72686         0.037419     -0.036612      0.036654
    -10.59973     -3.99024      1.30404         0.000000      0.032780      0.000000
    -16.22655     -1.51886      1.05932        -0.063690     -0.011246     -0.035080
     -4.71809     -4.10183     -1.11878        -0.037419     -0.036612     -0.036654
     -4.55240     -1.51886     -3.72391         0.063690     -0.011246      0.035080
 -----------------------------------------------------------------------------------
    total drift:                                0.000031      0.017682     -0.000004
```

The levels, in eV, are:

```
on the mesh  k = 0.0000 0.0000 0.0000  spin 2  highest filled 5.1964  lowest empty 7.1780
on the mesh  k = 0.0000 0.0000 0.0000  spin 1  highest filled 5.1858  lowest empty 6.9043
```

The gap is 6.9043 − 5.1964 = 1.7079 eV.

The table follows the longest of each kind of bond that the unstrained crystal has, which are the contacts within 1.2 times an atom's nearest distance and under 1 Å longer than the sum of the covalent radii, or else under 1.1 times that sum, counting only a cation's distances to anions. Together, the steps are:

| strain (%) | stress (GPa) | energy (meV/atom) | volume (Å³/atom) | space group | gap on the mesh (eV) | cell's moment (μB) | largest atom's moment (μB) | longest Cr–O (Å) | longest Eu–O (Å) | longest Nb–O (Å) |
| --- | --- | --- | --- | --- | --- | --- | --- | --- | --- | --- |
| 0.00 | 0.011 | 0.00 | 12.118 | P2/c | 2.511 | 6.00 | 5.93 | 2.017 | 2.499 | 2.263 |
| 5.35 | 4.248 | 8.63 | 12.144 | P2/c | 2.570 | 6.00 | 5.92 | 2.017 | 2.485 | 2.182 |
| 10.76 | 8.199 | 34.02 | 12.192 | P2/c | 2.617 | 6.00 | 5.92 | 2.042 | 2.484 | 2.126 |
| 16.27 | 11.206 | 73.92 | 12.282 | P2/c | 2.619 | 6.00 | 5.91 | 2.090 | 2.615 | 2.091 |
| 21.95 | 12.304 | 123.08 | 12.449 | P2/c | 2.671 | 6.00 | 5.91 | 2.135 | 2.842 | 2.114 |
| 26.93 | 6.985 | 160.05 | 12.752 | P2 | 1.708 | 6.00 | 5.88 | 2.034 | 4.463 | 2.253 |

At step 5 the atoms were still moving when the relaxation stopped, with a force of 96 meV/Å, so that row is no relaxed state. In the relaxed steps the other five stresses stay within 0.006 GPa of the unstrained cell's. The first step's rise in stress over its strain is 79.2 GPa, where the elastic tensor, calculated separately, gives 78.3 for a very small one. The work of a step is the mean of stress times volume at its two ends, times its logarithmic strain, summed over the components. Up to step 4 that comes to 121.6 meV per atom, against a rise in energy of 123.1.

The stress was at its highest in the last relaxed step, and the next step did not settle, so that stress, 12.30 GPa at a strain of 22.0%, is only a lower bound on this path's strength.

### All the loads

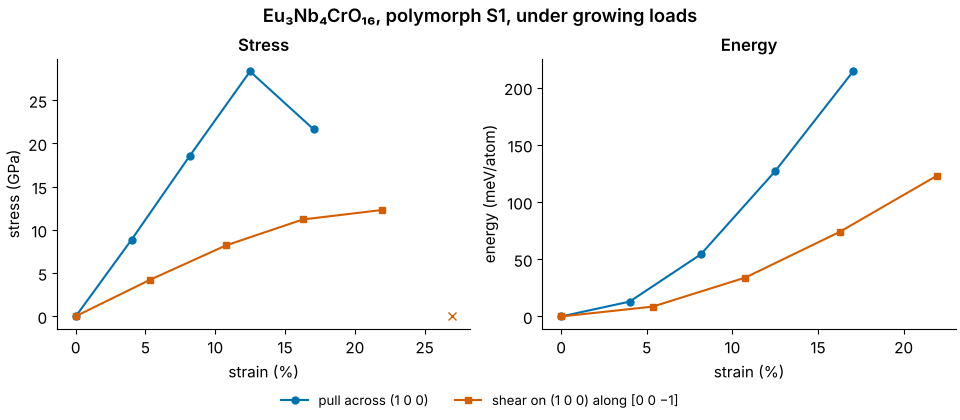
The stress (left) and the energy (right) of polymorph S1 along each load, with the other strains and the atoms relaxed at every step. A curve's peak, which lies near its highest point, is its ideal strength. A curve that ends without a peak gives only a lower bound on its strength. A cross at zero stress marks the strain of a further step, which isn't drawn since its atoms didn't settle.

In the shear on (1 0 0) along [0 0 −1], the atoms were still moving when the last step stopped, with a force of 96 meV/Å. These strengths are for a perfect crystal at 0 K, with its symmetry kept, and along these loads alone. The weakest direction may be another, and vibrations and flaws would lower them all. Their ranges come from the steps' size alone, and leave out the k-mesh and the functional's error.

## Vibrations at the zone centre, in DFT: polymorph S1 of Eu3Nb4CrO16

### The relaxed cell

A calculation with spin can converge on a state that isn't the lowest. With a U, here 3.61 eV on Cr and 3.21 eV on Eu, several fillings of a partly filled shell can each be self-consistent too. So a single point in r²SCAN+rVV10+U came before the relaxation, on a coarse k-mesh and with scf.lower_state_search set to standard. At that setting our DFT code can try other magnetic orders of the same cell and keep a lower one. It doesn't always try any, and no setting proves that a state is the lowest.

That run ended at an energy of -114171.2736 eV, with a net moment of 30.00 μB in its cell. It left the order that it started from, going from parallel moments on 2 Cr and 6 Eu to opposed moments (2 Cr and 5 Eu up, 1 Eu down). The relaxed cell has a net moment of 30.00 μB, with opposed moments (2 Cr and 5 Eu up, 1 Eu down). The table has each atom that was given a starting moment or ended either run with at least 0.3 μB. These moments needn't add up to the cell's.

| Atom | Start (μB) | After the single point (μB) | Relaxed (μB) |
|---|---:|---:|---:|
| Cr1 | 2.61 | 2.46 | 2.48 |
| Cr2 | 2.61 | 2.46 | 2.48 |
| Eu1 | 5.72 | -5.90 | -5.91 |
| Eu2 | 5.72 | 5.90 | 5.91 |
| Eu3 | 5.72 | 5.90 | 5.91 |
| Eu4 | 5.72 | 5.90 | 5.91 |
| Eu5 | 5.72 | 5.90 | 5.91 |
| Eu6 | 5.72 | 5.90 | 5.91 |

Frequencies are curvatures of the energy at its minimum, and a low one moves a lot with a small error in the structure. So the cell and the atoms were relaxed again with the settings that give the forces: r²SCAN+rVV10 with a Hubbard U of 3.61 eV on Cr and 3.21 eV on Eu in our DFT code, with projector-augmented waves up to 500 eV and a mesh of 6×5×2 k-points through Γ. All the runs here are without spin–orbit coupling. Our DFT code's steps follow, between which the energy can also shift slightly as the basis follows the cell. The aim was forces under 0.004 eV/Å and stresses under 0.01 GPa.

| Step | Energy above the lowest (meV/atom) | Largest force component (eV/Å) | Pressure (GPa) |
| --- | --- | --- | --- |
| 1 | 1.132 | 0.1739 | 1.753 |
| 2 | 0.518 | 0.1079 | -0.303 |
| 3 | 0.205 | 0.0571 | -0.201 |
| 4 | 0.130 | 0.0396 | -0.039 |
| 5 | 0.067 | 0.0580 | 0.001 |
| 6 | 0.050 | 0.0260 | -0.009 |
| 7 | 0.048 | 0.0176 | 0.016 |
| 8 | 0.048 | 0.0151 | -0.011 |
| 9 | 0.048 | 0.0103 | -0.002 |
| 10 | 0.047 | 0.0010 | 0.001 |
| 11 | 0.000 | 0.0010 | -0.001 |

The volume went from 12.025 to 12.092 Å³ per atom. The total energy at rest is -2378.5694 eV per atom, which compares only with runs of the same build and settings and the same U. The space group is P2/c and the point group 2/m. The gap on this mesh is 1.66 eV. The primitive cell that it returned, averaged over that symmetry, has these vectors, as rows in Å. They fix the Cartesian axes x, y and z of every tensor below:

```
  0.4167    0.0000   -5.2348
  0.0000   -5.5365    0.0000
-20.0219    0.0000   -0.0529
```

The conventional cell, to whose axes a, b and c the modes' labels refer, is:

```
20.0219   0.0000   0.0529
 0.0000   5.5365   0.0000
-0.4167   0.0000   5.2348
```

| Atom | Fractional coordinates in the primitive cell | Moment (μB) |
| --- | --- | --- |
| O1 | -0.00062 0.05887 0.31091 | -0.02 |
| O2 | 0.02043 0.94105 0.43055 | 0.00 |
| O3 | 0.50062 0.05887 0.68909 | -0.02 |
| O4 | 0.47957 0.94105 0.56945 | 0.00 |
| O5 | 0.40656 0.58305 0.43338 | 0.00 |
| O6 | 0.61237 0.41749 0.30833 | -0.02 |
| O7 | 0.09344 0.58305 0.56662 | 0.00 |
| O8 | 0.88763 0.41749 0.69167 | -0.02 |
| O9 | 0.52043 0.05895 0.43055 | 0.00 |
| O10 | 0.49938 0.94113 0.31091 | -0.02 |
| O11 | 0.97957 0.05895 0.56945 | 0.00 |
| O12 | 1.00062 0.94113 0.68909 | -0.02 |
| O13 | 0.59344 0.41695 0.56662 | 0.00 |
| O14 | 0.38763 0.58251 0.69167 | -0.02 |
| O15 | 0.90656 0.41695 0.43338 | 0.00 |
| O16 | 0.11237 0.58251 0.30833 | -0.02 |
| O17 | 0.95531 0.06111 0.82738 | -0.02 |
| O18 | 0.89005 0.87559 0.93617 | -0.01 |
| O19 | 0.54469 0.06111 0.17262 | -0.02 |
| O20 | 0.60995 0.87559 0.06383 | -0.01 |
| O21 | 0.40705 0.61903 0.94802 | -0.02 |
| O22 | 0.58532 0.41151 0.82400 | -0.02 |
| O23 | 0.09295 0.61903 0.05198 | -0.02 |
| O24 | 0.91468 0.41151 0.17600 | -0.02 |
| O25 | 0.39005 0.12441 0.93617 | -0.01 |
| O26 | 0.45531 0.93889 0.82738 | -0.02 |
| O27 | 0.10995 0.12441 0.06383 | -0.01 |
| O28 | 0.04469 0.93889 0.17262 | -0.02 |
| O29 | 0.59295 0.38097 0.05198 | -0.02 |
| O30 | 0.41468 0.58849 0.17600 | -0.02 |
| O31 | 0.90705 0.38097 0.94802 | -0.02 |
| O32 | 0.08532 0.58849 0.82400 | -0.02 |
| Cr1 | 0.25000 0.35341 0.00000 | 2.48 |
| Cr2 | 0.75000 0.64659 0.00000 | 2.48 |
| Nb1 | 0.74008 0.20076 0.62926 | 0.00 |
| Nb2 | 0.24008 0.79924 0.62926 | 0.00 |
| Nb3 | 0.75992 0.20076 0.37074 | 0.00 |
| Nb4 | 0.25992 0.79924 0.37074 | 0.00 |
| Nb5 | 0.80324 0.18586 0.11264 | 0.01 |
| Nb6 | 0.30324 0.81414 0.11264 | 0.01 |
| Nb7 | 0.69676 0.18586 0.88736 | 0.01 |
| Nb8 | 0.19676 0.81414 0.88736 | 0.01 |
| Eu1 | 0.25000 0.25877 0.50000 | -5.91 |
| Eu2 | 0.72996 0.74053 0.75847 | 5.91 |
| Eu3 | 0.75000 0.74123 0.50000 | 5.91 |
| Eu4 | 0.22996 0.25947 0.75847 | 5.91 |
| Eu5 | 0.77004 0.74053 0.24153 | 5.91 |
| Eu6 | 0.27004 0.25947 0.24153 | 5.91 |

The spins are collinear and not all parallel, with 30.0 μB in the cell: opposed moments (2 Cr and 5 Eu up, 1 Eu down), reached from a parallel start; the lowest order of the magnetic calculations needs a larger cell.

The U is the same as in the magnetic calculations, where it is calculated by linear response. A U belongs to its program's projectors, so this one is our DFT code's alone.

The tensors are averaged over the crystal's symmetry without its spins, which this order may break slightly.

### Displaced cells and force constants

Each atom that symmetry doesn't relate to an earlier one was moved by 0.015 Å, in as many directions as its site's symmetry needs, and in both senses unless symmetry turns one into the other. That takes 144 cells, where there would be 288 without symmetry. Runs that left the spin state of the relaxed cell were repeated with whole bands and the net moment held, and only runs in that state are used. Our DFT code returned these energies in eV (at zero smearing) and forces along x, y and z in eV/Å, with the shifts in Å:

```
at rest; energy -114171.328867
O1 0.00002 -0.00017 -0.00005
O2 0.00014 0.00035 -0.00004
O3 -0.00002 -0.00017 0.00005
O4 -0.00014 0.00035 0.00004
O5 0.00067 0.00000 0.00032
O6 0.00018 0.00001 0.00045
O7 -0.00067 0.00000 -0.00032
O8 -0.00018 0.00001 -0.00045
O9 0.00013 -0.00035 -0.00005
O10 0.00002 0.00002 0.00005
O11 -0.00013 -0.00035 0.00005
O12 -0.00002 0.00002 -0.00005
O13 -0.00068 -0.00008 -0.00048
O14 -0.00014 0.00003 -0.00024
O15 0.00068 -0.00008 0.00048
O16 0.00014 0.00003 0.00024
O17 0.00078 -0.00031 -0.00038
O18 -0.00049 0.00070 0.00039
O19 -0.00078 -0.00031 0.00038
O20 0.00049 0.00070 -0.00039
O21 0.00039 -0.00030 0.00026
O22 0.00090 -0.00051 0.00039
O23 -0.00039 -0.00030 -0.00026
O24 -0.00090 -0.00051 -0.00039
O25 -0.00049 -0.00069 0.00040
O26 0.00083 0.00025 -0.00039
O27 0.00049 -0.00069 -0.00040
O28 -0.00083 0.00025 0.00039
O29 -0.00039 0.00030 -0.00027
O30 -0.00091 0.00057 -0.00033
O31 0.00039 0.00030 0.00027
O32 0.00091 0.00057 0.00033
Cr1 0.00000 0.00058 0.00000
Cr2 0.00000 -0.00057 0.00000
Nb1 0.00047 0.00019 0.00067
Nb2 0.00047 -0.00011 0.00042
Nb3 -0.00047 0.00019 -0.00067
Nb4 -0.00047 -0.00011 -0.00042
Nb5 0.00092 -0.00037 0.00072
Nb6 0.00092 0.00037 0.00067
Nb7 -0.00092 -0.00037 -0.00072
Nb8 -0.00092 0.00037 -0.00067
Eu1 0.00000 0.00093 0.00000
Eu2 -0.00055 0.00038 0.00030
Eu3 0.00000 -0.00097 0.00000
Eu4 -0.00067 -0.00025 0.00006
Eu5 0.00055 0.00038 -0.00030
Eu6 0.00067 -0.00025 -0.00006

O1 moved by 0.00119 0.00000 -0.01495; energy -114171.327291
O1 -0.10599 -0.04489 0.20206
O2 -0.00104 -0.00156 0.01721
O3 0.00168 -0.00025 -0.00028
O4 0.00177 -0.00017 -0.00022
O5 -0.02118 0.01504 -0.00777
O6 -0.01602 0.02241 -0.02641
O7 0.00126 0.00126 0.00052
O8 0.00169 0.00079 0.00033
O9 0.00877 -0.01503 -0.01761
O10 0.00401 0.00280 -0.07564
O11 0.00162 -0.00045 -0.00028
O12 0.00169 0.00018 -0.00040
O13 0.00084 -0.00012 0.00001
O14 0.00174 -0.00078 0.00050
O15 0.01676 0.01470 0.02009
O16 -0.00553 0.00401 0.00233
O17 0.00246 -0.00032 -0.00060
O18 0.00095 0.00025 -0.00009
O19 0.00089 0.00314 -0.00539
O20 0.00214 0.00092 -0.00083
O21 0.00205 -0.00122 0.00107
O22 0.00275 -0.00133 0.00107
O23 0.00123 0.00080 0.00055
O24 -0.00158 -0.00326 0.00390
O25 0.00096 -0.00023 -0.00009
O26 0.00251 0.00023 -0.00060
O27 0.00195 -0.00155 -0.00093
O28 0.00503 0.00340 0.00406
O29 0.00122 -0.00060 0.00056
O30 0.00110 -0.00655 -0.00552
O31 0.00202 0.00120 0.00110
O32 0.00276 0.00141 0.00096
Cr1 -0.00257 0.00056 0.00010
Cr2 -0.00248 -0.00064 0.00001
Nb1 -0.00361 0.00008 0.00039
Nb2 -0.00331 0.00000 -0.00012
Nb3 0.05114 0.03610 -0.08336
Nb4 0.04260 -0.01639 -0.00145
Nb5 -0.00163 0.00166 -0.00024
Nb6 -0.00327 -0.00024 0.00147
Nb7 -0.00466 -0.00035 -0.00125
Nb8 -0.00467 0.00035 -0.00122
Eu1 -0.00233 -0.00054 -0.00409
Eu2 -0.00374 0.00036 -0.00012
Eu3 -0.00347 -0.00185 0.00286
Eu4 -0.00394 -0.00024 -0.00041
Eu5 0.00661 -0.00841 -0.01634
Eu6 0.01882 -0.00471 -0.00988

O1 moved by -0.00119 0.00000 0.01495; energy -114171.327275
O1 0.10994 0.04726 -0.20457
O2 0.00216 0.00209 -0.01732
O3 -0.00175 -0.00008 0.00041
O4 -0.00208 0.00089 0.00028
O5 0.02236 -0.01497 0.00826
O6 0.01659 -0.02302 0.02755
O7 -0.00261 -0.00128 -0.00121
O8 -0.00202 -0.00083 -0.00120
O9 -0.00856 0.01438 0.01765
O10 -0.00395 -0.00217 0.07550
O11 -0.00190 -0.00023 0.00035
O12 -0.00176 -0.00011 0.00037
O13 -0.00220 -0.00003 -0.00100
O14 -0.00202 0.00084 -0.00101
O15 -0.01572 -0.01521 -0.01965
O16 0.00584 -0.00397 -0.00143
O17 -0.00091 -0.00031 -0.00009
O18 -0.00194 0.00116 0.00088
O19 -0.00242 -0.00376 0.00601
O20 -0.00117 0.00049 0.00004
O21 -0.00127 0.00064 -0.00056
O22 -0.00096 0.00036 -0.00020
O23 -0.00202 -0.00138 -0.00107
O24 -0.00026 0.00230 -0.00474
O25 -0.00196 -0.00115 0.00090
O26 -0.00086 0.00023 -0.00009
O27 -0.00098 0.00018 0.00014
O28 -0.00687 -0.00296 -0.00325
O29 -0.00202 0.00118 -0.00109
O30 -0.00283 0.00754 0.00479
O31 -0.00124 -0.00062 -0.00058
O32 -0.00096 -0.00028 -0.00031
Cr1 0.00258 0.00060 -0.00010
Cr2 0.00249 -0.00051 -0.00001
Nb1 0.00458 0.00025 0.00097
Nb2 0.00428 -0.00017 0.00095
Nb3 -0.05747 -0.03870 0.08666
Nb4 -0.04442 0.01728 -0.00080
Nb5 0.00353 -0.00239 0.00171
Nb6 0.00511 0.00099 -0.00022
Nb7 0.00284 -0.00037 -0.00017
Nb8 0.00286 0.00036 -0.00010
Eu1 0.00237 0.00225 0.00408
Eu2 0.00270 0.00036 0.00059
Eu3 0.00350 0.00006 -0.00280
Eu4 0.00250 -0.00024 0.00029
Eu5 -0.00511 0.00988 0.01642
Eu6 -0.01596 0.00320 0.00873

O1 moved by 0.00000 -0.01500 0.00000; energy -114171.327728
O1 0.01546 0.15178 -0.04510
O2 0.02663 0.01033 0.00023
O3 -0.00044 -0.00022 0.00012
O4 -0.00118 0.00066 0.00037
O5 0.01901 -0.01524 0.00670
O6 0.00436 -0.01916 0.01802
O7 -0.00111 -0.00052 -0.00083
O8 -0.00057 -0.00022 -0.00060
O9 -0.01244 0.01850 0.01382
O10 0.00420 0.00773 -0.00224
O11 0.00020 0.00001 -0.00027
O12 -0.00037 -0.00005 0.00011
O13 -0.00108 -0.00014 -0.00027
O14 -0.00058 0.00023 -0.00040
O15 -0.01083 -0.00988 -0.00378
O16 -0.00394 -0.06186 0.00848
O17 0.00041 -0.00031 -0.00028
O18 -0.00082 0.00080 0.00050
O19 0.00101 0.00455 -0.00290
O20 0.00047 0.00106 0.00005
O21 0.00000 -0.00005 0.00009
O22 0.00048 -0.00028 0.00030
O23 -0.00090 -0.00070 -0.00051
O24 0.00070 -0.00511 0.00296
O25 -0.00084 -0.00081 0.00054
O26 0.00046 0.00022 -0.00028
O27 -0.00033 -0.00011 -0.00043
O28 -0.00807 0.00291 0.00311
O29 -0.00070 0.00044 -0.00041
O30 -0.00182 -0.00445 -0.00545
O31 0.00002 0.00009 0.00004
O32 0.00048 0.00037 0.00020
Cr1 0.00058 0.00061 -0.00012
Cr2 0.00059 -0.00051 0.00010
Nb1 0.00155 0.00006 0.00102
Nb2 0.00124 -0.00011 0.00030
Nb3 -0.02405 -0.06509 0.02949
Nb4 -0.03345 0.00486 -0.01285
Nb5 -0.00015 -0.00192 0.00250
Nb6 0.00335 0.00042 -0.00180
Nb7 -0.00005 -0.00036 -0.00059
Nb8 -0.00004 0.00035 -0.00052
Eu1 0.00384 0.00164 0.00097
Eu2 0.00019 0.00036 0.00028
Eu3 0.00054 0.00006 0.00061
Eu4 -0.00002 -0.00025 -0.00004
Eu5 0.00493 0.00016 0.00795
Eu6 0.01304 -0.02085 -0.01920

O1 moved by 0.00000 0.01500 0.00000; energy -114171.327714
O1 -0.01484 -0.15398 0.04489
O2 -0.02604 -0.01008 -0.00031
O3 0.00041 -0.00013 0.00002
O4 0.00089 0.00005 -0.00031
O5 -0.01791 0.01552 -0.00607
O6 -0.00415 0.01907 -0.01693
O7 -0.00021 0.00052 0.00018
O8 0.00026 0.00018 -0.00023
O9 0.01253 -0.01906 -0.01376
O10 -0.00410 -0.00800 0.00209
O11 -0.00046 -0.00069 0.00038
O12 0.00035 0.00013 -0.00013
O13 -0.00027 -0.00002 -0.00070
O14 0.00034 -0.00016 -0.00008
O15 0.01212 0.00974 0.00490
O16 0.00440 0.06281 -0.00851
O17 0.00117 -0.00032 -0.00042
O18 -0.00015 0.00061 0.00030
O19 -0.00255 -0.00516 0.00356
O20 0.00052 0.00034 -0.00084
O21 0.00080 -0.00054 0.00044
O22 0.00136 -0.00071 0.00058
O23 0.00011 0.00012 -0.00001
O24 -0.00247 0.00419 -0.00383
O25 -0.00013 -0.00057 0.00027
O26 0.00123 0.00024 -0.00042
O27 0.00132 -0.00126 -0.00038
O28 0.00635 -0.00252 -0.00239
O29 -0.00009 0.00015 -0.00012
O30 0.00005 0.00563 0.00489
O31 0.00078 0.00049 0.00049
O32 0.00136 0.00079 0.00047
Cr1 -0.00059 0.00055 0.00012
Cr2 -0.00060 -0.00064 -0.00010
Nb1 -0.00064 0.00027 0.00033
Nb2 -0.00032 -0.00006 0.00054
Nb3 0.02166 0.06500 -0.02945
Nb4 0.03196 -0.00394 0.01093
Nb5 0.00200 0.00120 -0.00107
Nb6 -0.00154 0.00031 0.00310
Nb7 -0.00183 -0.00035 -0.00084
Nb8 -0.00184 0.00036 -0.00081
Eu1 -0.00384 0.00017 -0.00102
Eu2 -0.00130 0.00038 0.00015
Eu3 -0.00057 -0.00195 -0.00054
Eu4 -0.00150 -0.00026 -0.00013
Eu5 -0.00318 0.00164 -0.00785
Eu6 -0.01083 0.01997 0.01862

O1 moved by -0.01500 0.00000 -0.00004; energy -114171.327105
O1 0.23593 0.01585 -0.09073
O2 -0.06367 0.02717 -0.00667
O3 -0.00626 0.00027 0.00128
O4 -0.00636 0.00051 0.00123
O5 0.00134 0.00204 0.00096
O6 0.04259 -0.01963 0.01915
O7 -0.00744 -0.00256 -0.00305
O8 -0.00688 -0.00290 -0.00315
O9 -0.00489 0.01208 0.00829
O10 0.02896 -0.00419 0.00610
O11 -0.00710 -0.00129 0.00153
O12 -0.00624 -0.00034 0.00121
O13 -0.00691 0.00284 -0.00287
O14 -0.00685 0.00294 -0.00302
O15 -0.00702 -0.00863 -0.00447
O16 0.02926 0.00582 0.01164
O17 -0.00529 -0.00030 0.00059
O18 -0.00571 0.00234 0.00216
O19 -0.00494 -0.00274 0.00173
O20 -0.00487 -0.00040 0.00155
O21 -0.00558 0.00304 -0.00270
O22 -0.00581 0.00257 -0.00185
O23 -0.00634 -0.00369 -0.00298
O24 -0.00588 -0.00025 -0.00199
O25 -0.00574 -0.00236 0.00218
O26 -0.00524 0.00022 0.00060
O27 -0.00509 0.00156 0.00154
O28 -0.02334 -0.00554 0.00352
O29 -0.00625 0.00375 -0.00354
O30 -0.00401 0.00517 -0.00119
O31 -0.00552 -0.00300 -0.00275
O32 -0.00581 -0.00249 -0.00196
Cr1 0.00916 0.00057 -0.00019
Cr2 0.00916 -0.00048 -0.00010
Nb1 0.01459 0.00056 0.00201
Nb2 0.01488 -0.00030 0.00233
Nb3 -0.11993 -0.03626 0.05413
Nb4 -0.06522 -0.00414 -0.00757
Nb5 0.01564 -0.00337 0.00540
Nb6 0.01354 0.00302 -0.00250
Nb7 0.01264 -0.00039 0.00125
Nb8 0.01266 0.00038 0.00134
Eu1 0.00973 0.00494 0.00415
Eu2 0.01109 0.00032 0.00154
Eu3 0.00981 -0.00282 -0.00435
Eu4 0.01090 -0.00021 0.00123
Eu5 -0.02505 0.01103 0.00722
Eu6 -0.03661 -0.00072 0.00175

O1 moved by 0.01500 0.00000 0.00004; energy -114171.327127
O1 -0.23156 -0.01427 0.08753
O2 0.06185 -0.02555 0.00641
O3 0.00625 -0.00063 -0.00113
O4 0.00607 0.00019 -0.00116
O5 0.00026 -0.00224 -0.00016
O6 -0.04210 0.01940 -0.01828
O7 0.00612 0.00257 0.00239
O8 0.00655 0.00284 0.00234
O9 0.00510 -0.01271 -0.00829
O10 -0.02901 0.00413 -0.00613
O11 0.00683 0.00056 -0.00144
O12 0.00624 0.00044 -0.00122
O13 0.00558 -0.00301 0.00189
O14 0.00658 -0.00285 0.00255
O15 0.00830 0.00839 0.00543
O16 -0.02917 -0.00599 -0.01097
O17 0.00688 -0.00033 -0.00133
O18 0.00474 -0.00094 -0.00138
O19 0.00336 0.00213 -0.00100
O20 0.00589 0.00180 -0.00235
O21 0.00640 -0.00365 0.00323
O22 0.00766 -0.00355 0.00273
O23 0.00558 0.00312 0.00248
O24 0.00410 -0.00082 0.00115
O25 0.00477 0.00099 -0.00139
O26 0.00695 0.00024 -0.00133
O27 0.00611 -0.00295 -0.00236
O28 0.02223 0.00616 -0.00287
O29 0.00549 -0.00319 0.00304
O30 0.00215 -0.00407 0.00048
O31 0.00634 0.00360 0.00329
O32 0.00766 0.00364 0.00263
Cr1 -0.00920 0.00058 0.00019
Cr2 -0.00919 -0.00066 0.00010
Nb1 -0.01369 -0.00022 -0.00066
Nb2 -0.01397 0.00012 -0.00148
Nb3 0.11531 0.03341 -0.05040
Nb4 0.06311 0.00532 0.00539
Nb5 -0.01383 0.00269 -0.00402
Nb6 -0.01172 -0.00234 0.00389
Nb7 -0.01455 -0.00031 -0.00268
Nb8 -0.01456 0.00032 -0.00267
Eu1 -0.00988 -0.00302 -0.00407
Eu2 -0.01220 0.00045 -0.00111
Eu3 -0.00990 0.00086 0.00423
Eu4 -0.01241 -0.00033 -0.00140
Eu5 0.02698 -0.00958 -0.00717
Eu6 0.03948 -0.00075 -0.00293

O2 moved by 0.00119 0.00000 -0.01495; energy -114171.327273
O1 -0.00197 -0.00190 0.01724
O2 -0.11011 -0.04702 0.20505
O3 0.00167 -0.00060 -0.00022
O4 0.00179 0.00367 -0.00554
O5 -0.01564 0.02316 -0.02686
O6 -0.02143 0.01501 -0.00761
O7 -0.00087 -0.00241 0.00414
O8 0.00160 0.00090 0.00030
O9 0.00415 0.00193 -0.07548
O10 0.00876 -0.01473 -0.01766
O11 0.00553 0.00314 0.00329
O12 0.00200 -0.00031 -0.00032
O13 0.00116 -0.00674 -0.00582
O14 0.00171 -0.00079 0.00054
O15 -0.00500 0.00399 0.00211
O16 0.01640 0.01510 0.02036
O17 0.00248 -0.00032 -0.00063
O18 0.00098 0.00024 -0.00010
O19 0.00115 -0.00070 0.00018
O20 0.00196 0.00117 -0.00090
O21 0.00206 -0.00122 0.00110
O22 0.00277 -0.00134 0.00106
O23 0.00127 0.00064 0.00058
O24 0.00099 0.00083 0.00034
O25 0.00098 -0.00022 -0.00010
O26 0.00254 0.00024 -0.00063
O27 0.00198 -0.00113 -0.00093
O28 0.00090 -0.00001 0.00012
O29 0.00128 -0.00064 0.00058
O30 0.00072 0.00042 0.00004
O31 0.00206 0.00122 0.00111
O32 0.00278 0.00142 0.00096
Cr1 -0.00256 0.00057 0.00003
Cr2 -0.00258 -0.00058 0.00004
Nb1 -0.00408 -0.00067 0.00147
Nb2 -0.00229 0.00154 -0.00027
Nb3 0.04335 -0.01731 -0.00015
Nb4 0.05658 0.03915 -0.08789
Nb5 -0.00268 -0.00029 0.00010
Nb6 -0.00310 0.00033 0.00029
Nb7 -0.00472 -0.00036 -0.00127
Nb8 -0.00472 0.00036 -0.00122
Eu1 0.00578 -0.00888 -0.01637
Eu2 -0.00372 0.00040 -0.00005
Eu3 0.01670 -0.00481 -0.00905
Eu4 -0.00397 -0.00030 -0.00041
Eu5 -0.00185 -0.00097 -0.00440
Eu6 -0.00276 -0.00118 0.00283

O2 moved by -0.00119 0.00000 0.01495; energy -114171.327284
O1 0.00121 0.00173 -0.01735
O2 0.10652 0.04501 -0.20273
O3 -0.00170 0.00025 0.00035
O4 -0.00211 -0.00296 0.00566
O5 0.01675 -0.02257 0.02727
O6 0.02193 -0.01515 0.00864
O7 -0.00045 0.00241 -0.00486
O8 -0.00195 -0.00095 -0.00116
O9 -0.00387 -0.00319 0.07558
O10 -0.00865 0.01475 0.01756
O11 -0.00566 -0.00380 -0.00332
O12 -0.00203 0.00038 0.00029
O13 -0.00257 0.00672 0.00491
O14 -0.00199 0.00086 -0.00102
O15 0.00629 -0.00411 -0.00153
O16 -0.01577 -0.01467 -0.01931
O17 -0.00093 -0.00031 -0.00009
O18 -0.00196 0.00117 0.00090
O19 -0.00269 0.00005 0.00056
O20 -0.00096 0.00024 0.00010
O21 -0.00127 0.00063 -0.00058
O22 -0.00094 0.00037 -0.00019
O23 -0.00205 -0.00122 -0.00109
O24 -0.00279 -0.00179 -0.00118
O25 -0.00196 -0.00115 0.00090
O26 -0.00086 0.00023 -0.00010
O27 -0.00098 -0.00025 0.00012
O28 -0.00254 0.00047 0.00062
O29 -0.00206 0.00121 -0.00110
O30 -0.00252 0.00072 -0.00067
O31 -0.00127 -0.00064 -0.00058
O32 -0.00095 -0.00027 -0.00032
Cr1 0.00254 0.00058 -0.00003
Cr2 0.00256 -0.00057 -0.00004
Nb1 0.00502 0.00098 -0.00005
Nb2 0.00320 -0.00173 0.00107
Nb3 -0.04342 0.01661 0.00019
Nb4 -0.05215 -0.03640 0.08239
Nb5 0.00452 -0.00042 0.00133
Nb6 0.00491 0.00040 0.00102
Nb7 0.00284 -0.00035 -0.00016
Nb8 0.00285 0.00035 -0.00011
Eu1 -0.00622 0.00991 0.01583
Eu2 0.00267 0.00035 0.00054
Eu3 -0.01811 0.00394 0.01033
Eu4 0.00251 -0.00024 0.00030
Eu5 0.00282 0.00186 0.00390
Eu6 0.00415 0.00055 -0.00279

O2 moved by 0.00000 -0.01500 0.00000; energy -114171.327706
O1 0.02623 0.01026 0.00020
O2 0.01521 0.15484 -0.04494
O3 -0.00019 0.00013 0.00060
O4 0.00179 0.00514 -0.00310
O5 0.00491 -0.01924 0.01789
O6 0.01872 -0.01565 0.00696
O7 0.00077 -0.00453 0.00300
O8 -0.00079 -0.00045 -0.00082
O9 0.00423 0.00774 -0.00221
O10 -0.01234 0.01875 0.01369
O11 -0.00719 0.00216 0.00297
O12 -0.00097 0.00039 -0.00019
O13 -0.00180 -0.00531 -0.00606
O14 -0.00038 0.00011 -0.00019
O15 -0.00366 -0.06253 0.00942
O16 -0.01133 -0.00980 -0.00417
O17 0.00035 -0.00032 -0.00029
O18 -0.00085 0.00082 0.00052
O19 -0.00181 -0.00009 0.00068
O20 0.00013 0.00054 -0.00029
O21 0.00000 -0.00007 0.00005
O22 0.00046 -0.00029 0.00028
O23 -0.00078 -0.00052 -0.00048
O24 -0.00131 -0.00101 -0.00092
O25 -0.00084 -0.00080 0.00052
O26 0.00042 0.00023 -0.00030
O27 0.00016 -0.00063 -0.00026
O28 -0.00049 0.00056 0.00004
O29 -0.00080 0.00050 -0.00044
O30 -0.00140 0.00056 -0.00004
O31 -0.00001 0.00007 0.00007
O32 0.00046 0.00037 0.00017
Cr1 0.00061 0.00058 0.00000
Cr2 0.00062 -0.00057 -0.00001
Nb1 0.00302 0.00059 -0.00145
Nb2 -0.00068 -0.00124 0.00161
Nb3 -0.03284 0.00408 -0.01225
Nb4 -0.02257 -0.06511 0.02859
Nb5 0.00160 -0.00035 0.00057
Nb6 0.00208 0.00028 0.00105
Nb7 -0.00001 -0.00036 -0.00059
Nb8 -0.00001 0.00036 -0.00052
Eu1 0.00371 -0.00089 0.00779
Eu2 0.00025 0.00041 0.00020
Eu3 0.01162 -0.02130 -0.01882
Eu4 0.00008 -0.00020 0.00013
Eu5 0.00436 0.00110 0.00083
Eu6 0.00128 0.00069 0.00056

O2 moved by 0.00000 0.01500 0.00000; energy -114171.327726
O1 -0.02647 -0.01014 -0.00033
O2 -0.01546 -0.15229 0.04489
O3 0.00012 -0.00047 -0.00046
O4 -0.00210 -0.00448 0.00325
O5 -0.00343 0.01927 -0.01750
O6 -0.01813 0.01532 -0.00608
O7 -0.00218 0.00442 -0.00363
O8 0.00041 0.00041 -0.00005
O9 -0.00403 -0.00809 0.00226
O10 0.01255 -0.01881 -0.01382
O11 0.00699 -0.00277 -0.00287
O12 0.00091 -0.00033 0.00017
O13 0.00035 0.00513 0.00496
O14 0.00006 -0.00004 -0.00033
O15 0.00487 0.06151 -0.00794
O16 0.01167 0.00985 0.00452
O17 0.00117 -0.00032 -0.00044
O18 -0.00015 0.00059 0.00028
O19 0.00027 -0.00056 0.00006
O20 0.00085 0.00086 -0.00051
O21 0.00077 -0.00050 0.00046
O22 0.00134 -0.00070 0.00056
O23 -0.00002 -0.00007 -0.00004
O24 -0.00053 0.00001 0.00007
O25 -0.00016 -0.00058 0.00029
O26 0.00121 0.00024 -0.00043
O27 0.00081 -0.00074 -0.00055
O28 -0.00118 -0.00010 0.00069
O29 0.00001 0.00008 -0.00009
O30 -0.00044 0.00061 -0.00059
O31 0.00078 0.00051 0.00045
O32 0.00135 0.00079 0.00046
Cr1 -0.00059 0.00057 0.00000
Cr2 -0.00060 -0.00057 0.00001
Nb1 -0.00202 -0.00026 0.00284
Nb2 0.00166 0.00108 -0.00075
Nb3 0.03241 -0.00480 0.01195
Nb4 0.02306 0.06533 -0.03084
Nb5 0.00028 -0.00037 0.00087
Nb6 -0.00020 0.00044 0.00028
Nb7 -0.00180 -0.00036 -0.00084
Nb8 -0.00180 0.00036 -0.00080
Eu1 -0.00439 0.00176 -0.00831
Eu2 -0.00124 0.00036 0.00032
Eu3 -0.01240 0.01972 0.01956
Eu4 -0.00146 -0.00034 -0.00019
Eu5 -0.00331 -0.00029 -0.00130
Eu6 0.00019 -0.00124 -0.00055

O2 moved by -0.01500 0.00000 -0.00004; energy -114171.327123
O1 -0.06169 0.02573 -0.00654
O2 0.23191 0.01459 -0.08802
O3 -0.00625 0.00087 0.00152
O4 -0.00450 -0.00160 0.00164
O5 0.04316 -0.01943 0.01878
O6 0.00061 0.00224 0.00086
O7 -0.00555 0.00025 -0.00227
O8 -0.00691 -0.00307 -0.00308
O9 0.02921 -0.00439 0.00609
O10 -0.00496 0.01246 0.00821
O11 -0.02278 -0.00751 0.00393
O12 -0.00699 0.00036 0.00120
O13 -0.00418 0.00425 -0.00149
O14 -0.00672 0.00310 -0.00310
O15 0.03005 0.00594 0.01169
O16 -0.00746 -0.00844 -0.00468
O17 -0.00537 -0.00031 0.00061
O18 -0.00577 0.00238 0.00219
O19 -0.00690 -0.00062 0.00131
O20 -0.00482 -0.00096 0.00139
O21 -0.00560 0.00304 -0.00276
O22 -0.00585 0.00260 -0.00186
O23 -0.00638 -0.00361 -0.00324
O24 -0.00771 -0.00323 -0.00274
O25 -0.00578 -0.00236 0.00219
O26 -0.00531 0.00021 0.00061
O27 -0.00479 0.00101 0.00139
O28 -0.00772 -0.00022 0.00154
O29 -0.00637 0.00364 -0.00332
O30 -0.00718 0.00370 -0.00230
O31 -0.00560 -0.00304 -0.00276
O32 -0.00585 -0.00251 -0.00198
Cr1 0.00925 0.00057 -0.00013
Cr2 0.00926 -0.00057 -0.00013
Nb1 0.01439 0.00343 -0.00263
Nb2 0.01523 -0.00273 0.00406
Nb3 -0.06429 -0.00527 -0.00633
Nb4 -0.11638 -0.03338 0.04924
Nb5 0.01484 -0.00051 0.00293
Nb6 0.01446 0.00065 0.00226
Nb7 0.01276 -0.00037 0.00128
Nb8 0.01276 0.00037 0.00134
Eu1 -0.02652 0.01049 0.00729
Eu2 0.01115 0.00030 0.00143
Eu3 -0.03892 -0.00015 0.00339
Eu4 0.01105 -0.00015 0.00128
Eu5 0.01041 0.00439 0.00394
Eu6 0.01061 -0.00215 -0.00417

O2 moved by 0.01500 0.00000 0.00004; energy -114171.327106
O1 0.06386 -0.02697 0.00659
O2 -0.23593 -0.01584 0.09097
O3 0.00618 -0.00119 -0.00137
O4 0.00419 0.00228 -0.00156
O5 -0.04197 0.01957 -0.01817
O6 -0.00049 -0.00211 -0.00015
O7 0.00417 -0.00018 0.00159
O8 0.00655 0.00301 0.00222
O9 -0.02889 0.00383 -0.00613
O10 0.00507 -0.01243 -0.00829
O11 0.02198 0.00663 -0.00377
O12 0.00691 -0.00028 -0.00122
O13 0.00282 -0.00437 0.00056
O14 0.00642 -0.00301 0.00259
O15 -0.02847 -0.00583 -0.01087
O16 0.00784 0.00862 0.00520
O17 0.00689 -0.00033 -0.00132
O18 0.00476 -0.00097 -0.00138
O19 0.00532 -0.00001 -0.00061
O20 0.00579 0.00237 -0.00219
O21 0.00637 -0.00361 0.00326
O22 0.00763 -0.00355 0.00272
O23 0.00558 0.00302 0.00272
O24 0.00587 0.00223 0.00186
O25 0.00476 0.00098 -0.00137
O26 0.00694 0.00025 -0.00131
O27 0.00576 -0.00238 -0.00220
O28 0.00604 0.00070 -0.00084
O29 0.00557 -0.00305 0.00279
O30 0.00531 -0.00254 0.00164
O31 0.00637 0.00361 0.00327
O32 0.00764 0.00363 0.00262
Cr1 -0.00922 0.00058 0.00013
Cr2 -0.00924 -0.00058 0.00013
Nb1 -0.01342 -0.00306 0.00392
Nb2 -0.01424 0.00253 -0.00318
Nb3 0.06448 0.00424 0.00629
Nb4 0.11909 0.03640 -0.05517
Nb5 -0.01295 -0.00020 -0.00150
Nb6 -0.01256 0.00005 -0.00092
Nb7 -0.01454 -0.00034 -0.00269
Nb8 -0.01454 0.00034 -0.00265
Eu1 0.02565 -0.00930 -0.00779
Eu2 -0.01214 0.00045 -0.00096
Eu3 0.03750 -0.00079 -0.00206
Eu4 -0.01245 -0.00037 -0.00141
Eu5 -0.00920 -0.00373 -0.00439
Eu6 -0.00908 0.00168 0.00444

O5 moved by 0.00119 0.00000 -0.01495; energy -114171.327719
O1 0.00051 0.00487 -0.00646
O2 0.01539 0.01755 -0.02462
O3 -0.00221 0.00030 0.00059
O4 -0.00173 -0.00284 0.00445
O5 0.08341 -0.04110 0.16030
O6 0.00965 0.00414 -0.00161
O7 -0.00066 0.00373 -0.00809
O8 -0.00268 -0.00119 -0.00156
O9 0.00908 -0.00927 0.00306
O10 -0.00430 0.00347 0.01816
O11 -0.00091 -0.00583 -0.00559
O12 -0.00193 0.00029 0.00022
O13 -0.00784 0.00641 0.00070
O14 -0.00260 0.00088 -0.00114
O15 0.01174 0.00599 -0.04217
O16 -0.01670 -0.00577 -0.00860
O17 -0.00137 -0.00030 -0.00001
O18 -0.00236 0.00129 0.00102
O19 -0.00286 -0.00012 0.00069
O20 -0.00136 0.00014 0.00025
O21 -0.00173 0.00088 -0.00081
O22 -0.00149 0.00061 -0.00037
O23 -0.00252 -0.00149 -0.00134
O24 -0.00316 -0.00196 -0.00141
O25 -0.00236 -0.00128 0.00103
O26 -0.00132 0.00022 -0.00001
O27 -0.00140 -0.00007 0.00022
O28 -0.00311 0.00046 0.00071
O29 -0.00252 0.00146 -0.00132
O30 -0.00340 0.00132 -0.00104
O31 -0.00172 -0.00088 -0.00080
O32 -0.00149 -0.00053 -0.00048
Cr1 0.00328 0.00058 -0.00005
Cr2 0.00328 -0.00057 -0.00004
Nb1 0.00626 -0.00180 0.00254
Nb2 0.00426 -0.00022 0.00066
Nb3 -0.01986 -0.01626 0.01236
Nb4 -0.06873 0.05985 -0.07198
Nb5 0.00555 -0.00044 0.00157
Nb6 0.00598 0.00027 0.00121
Nb7 0.00392 -0.00036 0.00000
Nb8 0.00392 0.00036 0.00005
Eu1 0.00130 -0.01419 -0.01637
Eu2 0.00361 0.00039 0.00069
Eu3 -0.01868 -0.01148 -0.01545
Eu4 0.00345 -0.00025 0.00042
Eu5 0.00391 0.00216 0.00320
Eu6 0.00450 0.00058 -0.00279

O5 moved by -0.00119 0.00000 0.01495; energy -114171.327738
O1 -0.00052 -0.00493 0.00599
O2 -0.01482 -0.01707 0.02450
O3 0.00213 -0.00064 -0.00046
O4 0.00138 0.00353 -0.00432
O5 -0.08187 0.04294 -0.15746
O6 -0.00919 -0.00424 0.00253
O7 -0.00078 -0.00370 0.00728
O8 0.00230 0.00113 0.00070
O9 -0.00877 0.00867 -0.00291
O10 0.00448 -0.00338 -0.01832
O11 0.00059 0.00499 0.00558
O12 0.00185 -0.00023 -0.00023
O13 0.00650 -0.00652 -0.00159
O14 0.00227 -0.00079 0.00061
O15 -0.01016 -0.00542 0.04303
O16 0.01698 0.00579 0.00900
O17 0.00290 -0.00033 -0.00070
O18 0.00134 0.00012 -0.00022
O19 0.00127 -0.00050 0.00003
O20 0.00231 0.00126 -0.00103
O21 0.00248 -0.00145 0.00131
O22 0.00328 -0.00157 0.00123
O23 0.00169 0.00088 0.00080
O24 0.00131 0.00097 0.00052
O25 0.00134 -0.00010 -0.00022
O26 0.00296 0.00024 -0.00070
O27 0.00235 -0.00130 -0.00101
O28 0.00140 0.00000 0.00001
O29 0.00169 -0.00085 0.00077
O30 0.00154 -0.00016 0.00037
O31 0.00248 0.00145 0.00131
O32 0.00328 0.00166 0.00113
Cr1 -0.00323 0.00057 0.00005
Cr2 -0.00323 -0.00058 0.00004
Nb1 -0.00524 0.00216 -0.00120
Nb2 -0.00320 0.00005 0.00021
Nb3 0.01847 0.01641 -0.01377
Nb4 0.06935 -0.06194 0.07111
Nb5 -0.00362 -0.00027 -0.00013
Nb6 -0.00406 0.00044 0.00012
Nb7 -0.00569 -0.00034 -0.00141
Nb8 -0.00569 0.00035 -0.00136
Eu1 -0.00185 0.01653 0.01650
Eu2 -0.00460 0.00035 -0.00021
Eu3 0.01721 0.00856 0.01379
Eu4 -0.00484 -0.00026 -0.00053
Eu5 -0.00283 -0.00142 -0.00362
Eu6 -0.00297 -0.00106 0.00286

O5 moved by 0.00000 -0.01500 0.00000; energy -114171.327075
O1 0.00212 -0.01556 0.01517
O2 -0.01942 -0.01885 0.02144
O3 0.00254 -0.00068 -0.00102
O4 -0.00037 -0.00406 0.00240
O5 -0.13183 0.23973 -0.05458
O6 -0.01205 -0.00151 0.00363
O7 0.00051 0.00499 -0.00395
O8 0.00339 0.00155 0.00129
O9 -0.00568 -0.06249 -0.00481
O10 0.00857 -0.00978 -0.01431
O11 0.00414 -0.00549 -0.00629
O12 0.00289 -0.00002 0.00015
O13 0.00925 -0.00142 0.00676
O14 0.00255 -0.00093 0.00061
O15 -0.01530 -0.01500 -0.00650
O16 0.00859 0.02017 0.00675
O17 0.00362 -0.00033 -0.00081
O18 0.00195 -0.00008 -0.00043
O19 0.00220 -0.00050 -0.00020
O20 0.00293 0.00146 -0.00123
O21 0.00317 -0.00184 0.00166
O22 0.00403 -0.00190 0.00149
O23 0.00239 0.00127 0.00115
O24 0.00200 0.00114 0.00079
O25 0.00195 0.00009 -0.00043
O26 0.00366 0.00024 -0.00081
O27 0.00296 -0.00148 -0.00122
O28 0.00215 0.00009 -0.00009
O29 0.00239 -0.00124 0.00112
O30 0.00221 -0.00050 0.00055
O31 0.00317 0.00184 0.00166
O32 0.00404 0.00201 0.00139
Cr1 -0.00429 0.00057 0.00006
Cr2 -0.00429 -0.00058 0.00005
Nb1 -0.00768 0.00268 -0.00171
Nb2 -0.00383 0.00001 -0.00046
Nb3 0.03061 0.03579 -0.00947
Nb4 0.12792 -0.13997 0.07092
Nb5 -0.00527 -0.00018 -0.00025
Nb6 -0.00564 0.00032 -0.00014
Nb7 -0.00726 -0.00035 -0.00163
Nb8 -0.00725 0.00036 -0.00160
Eu1 0.00672 0.00394 0.00255
Eu2 -0.00599 0.00031 -0.00020
Eu3 -0.00438 -0.03144 -0.02938
Eu4 -0.00613 -0.00031 -0.00076
Eu5 -0.00478 -0.00311 -0.00238
Eu6 -0.00320 0.00108 0.00307

O5 moved by 0.00000 0.01500 0.00000; energy -114171.327098
O1 -0.00206 0.01522 -0.01530
O2 0.01967 0.01964 -0.02133
O3 -0.00260 0.00035 0.00116
O4 0.00009 0.00489 -0.00239
O5 0.12691 -0.23508 0.05041
O6 0.01246 0.00130 -0.00274
O7 -0.00181 -0.00506 0.00331
O8 -0.00375 -0.00161 -0.00216
O9 0.00606 0.06155 0.00426
O10 -0.00849 0.00984 0.01430
O11 -0.00451 0.00495 0.00654
O12 -0.00295 0.00009 -0.00019
O13 -0.01065 0.00116 -0.00782
O14 -0.00285 0.00100 -0.00111
O15 0.01666 0.01455 0.00751
O16 -0.00832 -0.01972 -0.00624
O17 -0.00207 -0.00031 0.00009
O18 -0.00294 0.00148 0.00123
O19 -0.00376 -0.00013 0.00092
O20 -0.00194 -0.00006 0.00044
O21 -0.00238 0.00125 -0.00114
O22 -0.00222 0.00092 -0.00064
O23 -0.00317 -0.00186 -0.00167
O24 -0.00383 -0.00213 -0.00164
O25 -0.00294 -0.00146 0.00123
O26 -0.00201 0.00023 0.00008
O27 -0.00197 0.00010 0.00042
O28 -0.00382 0.00038 0.00082
O29 -0.00318 0.00182 -0.00165
O30 -0.00404 0.00165 -0.00119
O31 -0.00238 -0.00125 -0.00114
O32 -0.00222 -0.00087 -0.00075
Cr1 0.00429 0.00058 -0.00006
Cr2 0.00429 -0.00057 -0.00005
Nb1 0.00867 -0.00231 0.00306
Nb2 0.00476 -0.00024 0.00131
Nb3 -0.03186 -0.03551 0.00844
Nb4 -0.12062 0.13431 -0.06647
Nb5 0.00713 -0.00054 0.00167
Nb6 0.00748 0.00040 0.00147
Nb7 0.00542 -0.00037 0.00020
Nb8 0.00541 0.00037 0.00027
Eu1 -0.00767 -0.00094 -0.00202
Eu2 0.00496 0.00044 0.00070
Eu3 0.00357 0.02947 0.02833
Eu4 0.00470 -0.00020 0.00067
Eu5 0.00586 0.00388 0.00187
Eu6 0.00464 -0.00161 -0.00298

O5 moved by -0.01500 0.00000 -0.00004; energy -114171.327242
O1 0.00067 0.01821 -0.02171
O2 0.04273 0.00464 -0.01300
O3 -0.00682 0.00029 0.00145
O4 -0.00503 -0.00115 -0.00055
O5 0.21511 -0.12603 0.09872
O6 0.00033 -0.01229 0.00990
O7 -0.01141 -0.00117 -0.00108
O8 -0.00772 -0.00300 -0.00338
O9 0.02941 0.00406 -0.00332
O10 -0.00763 0.01143 0.01570
O11 -0.00362 -0.00143 0.00163
O12 -0.00630 -0.00037 0.00099
O13 -0.01670 0.00997 -0.00905
O14 -0.00738 0.00311 -0.00330
O15 0.03153 0.01578 0.01379
O16 -0.02631 -0.00850 -0.01866
O17 -0.00586 -0.00028 0.00070
O18 -0.00623 0.00252 0.00233
O19 -0.00740 -0.00018 0.00130
O20 -0.00522 -0.00112 0.00153
O21 -0.00612 0.00333 -0.00302
O22 -0.00647 0.00288 -0.00206
O23 -0.00691 -0.00392 -0.00354
O24 -0.00839 -0.00423 -0.00308
O25 -0.00623 -0.00251 0.00234
O26 -0.00581 0.00020 0.00071
O27 -0.00524 0.00111 0.00154
O28 -0.00730 0.00045 0.00141
O29 -0.00691 0.00391 -0.00355
O30 -0.00816 0.00350 -0.00286
O31 -0.00612 -0.00333 -0.00302
O32 -0.00647 -0.00280 -0.00217
Cr1 0.01006 0.00058 -0.00013
Cr2 0.01007 -0.00058 -0.00013
Nb1 0.01433 -0.00274 0.00563
Nb2 0.01676 0.00260 0.00197
Nb3 -0.05692 -0.00861 -0.00585
Nb4 -0.15197 0.09623 -0.05997
Nb5 0.01573 -0.00024 0.00299
Nb6 0.01589 0.00031 0.00278
Nb7 0.01394 -0.00039 0.00146
Nb8 0.01394 0.00039 0.00151
Eu1 -0.03075 -0.00395 -0.00721
Eu2 0.01224 0.00032 0.00165
Eu3 -0.03679 0.00019 -0.00573
Eu4 0.01202 -0.00022 0.00135
Eu5 0.01243 0.00127 0.00414
Eu6 0.01296 0.00171 -0.00119

O5 moved by 0.01500 0.00000 0.00004; energy -114171.327242
O1 -0.00055 -0.01877 0.02191
O2 -0.04255 -0.00377 0.01285
O3 0.00673 -0.00062 -0.00136
O4 0.00469 0.00182 0.00061
O5 -0.21774 0.13298 -0.10245
O6 0.00003 0.01238 -0.00915
O7 0.00993 0.00115 0.00052
O8 0.00734 0.00297 0.00249
O9 -0.02917 -0.00443 0.00333
O10 0.00778 -0.01152 -0.01573
O11 0.00338 0.00075 -0.00154
O12 0.00623 0.00043 -0.00107
O13 0.01501 -0.00993 0.00789
O14 0.00707 -0.00305 0.00276
O15 -0.03011 -0.01617 -0.01289
O16 0.02708 0.00871 0.01959
O17 0.00740 -0.00035 -0.00142
O18 0.00522 -0.00111 -0.00153
O19 0.00581 -0.00046 -0.00058
O20 0.00617 0.00252 -0.00231
O21 0.00688 -0.00390 0.00353
O22 0.00823 -0.00383 0.00291
O23 0.00610 0.00331 0.00300
O24 0.00657 0.00326 0.00220
O25 0.00522 0.00113 -0.00153
O26 0.00746 0.00026 -0.00142
O27 0.00620 -0.00248 -0.00233
O28 0.00559 0.00001 -0.00070
O29 0.00609 -0.00331 0.00300
O30 0.00633 -0.00235 0.00220
O31 0.00688 0.00390 0.00353
O32 0.00823 0.00392 0.00280
Cr1 -0.01003 0.00057 0.00013
Cr2 -0.01003 -0.00057 0.00013
Nb1 -0.01335 0.00305 -0.00423
Nb2 -0.01576 -0.00277 -0.00115
Nb3 0.05656 0.00924 0.00436
Nb4 0.15582 -0.10439 0.06404
Nb5 -0.01382 -0.00049 -0.00156
Nb6 -0.01399 0.00042 -0.00145
Nb7 -0.01573 -0.00035 -0.00288
Nb8 -0.01572 0.00035 -0.00283
Eu1 0.02986 0.00669 0.00753
Eu2 -0.01322 0.00037 -0.00107
Eu3 0.03603 -0.00254 0.00465
Eu4 -0.01340 -0.00024 -0.00136
Eu5 -0.01133 -0.00059 -0.00473
Eu6 -0.01143 -0.00219 0.00128

O6 moved by 0.00119 0.00000 -0.01495; energy -114171.327722
O1 0.01522 0.01702 -0.02449
O2 0.00066 0.00526 -0.00624
O3 -0.00219 -0.00001 0.00049
O4 -0.00225 0.00070 0.00046
O5 0.01010 0.00417 -0.00177
O6 0.08248 -0.04317 0.15900
O7 -0.00300 -0.00145 -0.00144
O8 -0.00255 -0.00105 -0.00142
O9 -0.00431 0.00306 0.01825
O10 0.00893 -0.00881 0.00297
O11 -0.00244 -0.00026 0.00051
O12 -0.00223 -0.00010 0.00039
O13 -0.00313 0.00057 -0.00137
O14 -0.00252 0.00104 -0.00121
O15 -0.01624 -0.00585 -0.00826
O16 0.01104 0.00543 -0.04270
O17 -0.00135 -0.00031 -0.00003
O18 -0.00233 0.00129 0.00101
O19 -0.00213 -0.00357 0.00489
O20 -0.00146 0.00039 0.00032
O21 -0.00169 0.00084 -0.00080
O22 -0.00146 0.00058 -0.00037
O23 -0.00262 -0.00164 -0.00155
O24 -0.00017 0.00298 -0.00788
O25 -0.00233 -0.00127 0.00101
O26 -0.00129 0.00023 -0.00002
O27 -0.00083 0.00017 -0.00027
O28 -0.00174 -0.00494 -0.00540
O29 -0.00251 0.00131 -0.00119
O30 -0.00841 0.00730 0.00068
O31 -0.00168 -0.00087 -0.00077
O32 -0.00145 -0.00050 -0.00048
Cr1 0.00328 0.00068 -0.00005
Cr2 0.00327 -0.00052 0.00004
Nb1 0.00570 0.00014 0.00116
Nb2 0.00531 -0.00016 0.00116
Nb3 -0.07023 0.06225 -0.07218
Nb4 -0.01969 -0.01653 0.01273
Nb5 0.00409 -0.00084 0.00119
Nb6 0.00655 -0.00177 0.00252
Nb7 0.00386 -0.00038 -0.00002
Nb8 0.00387 0.00037 0.00003
Eu1 0.00340 0.00275 0.00339
Eu2 0.00357 0.00035 0.00071
Eu3 0.00376 -0.00013 -0.00278
Eu4 0.00337 -0.00022 0.00043
Eu5 0.00272 -0.01514 -0.01683
Eu6 -0.01686 -0.00935 -0.01381

O6 moved by -0.00119 0.00000 0.01495; energy -114171.327724
O1 -0.01546 -0.01713 0.02444
O2 -0.00031 -0.00484 0.00649
O3 0.00218 -0.00032 -0.00040
O4 0.00198 0.00000 -0.00038
O5 -0.00887 -0.00414 0.00234
O6 -0.08237 0.04128 -0.16026
O7 0.00167 0.00143 0.00081
O8 0.00226 0.00104 0.00057
O9 0.00442 -0.00377 -0.01816
O10 -0.00894 0.00878 -0.00313
O11 0.00221 -0.00043 -0.00040
O12 0.00222 0.00017 -0.00047
O13 0.00177 -0.00072 0.00040
O14 0.00228 -0.00099 0.00071
O15 0.01761 0.00575 0.00933
O16 -0.01099 -0.00610 0.04335
O17 0.00297 -0.00032 -0.00069
O18 0.00140 0.00010 -0.00024
O19 0.00059 0.00297 -0.00425
O20 0.00248 0.00103 -0.00112
O21 0.00254 -0.00147 0.00136
O22 0.00330 -0.00157 0.00126
O23 0.00188 0.00109 0.00105
O24 -0.00154 -0.00398 0.00714
O25 0.00140 -0.00009 -0.00023
O26 0.00303 0.00023 -0.00069
O27 0.00185 -0.00155 -0.00055
O28 0.00010 0.00554 0.00620
O29 0.00178 -0.00076 0.00070
O30 0.00660 -0.00622 -0.00144
O31 0.00253 0.00148 0.00134
O32 0.00331 0.00166 0.00115
Cr1 -0.00333 0.00047 0.00005
Cr2 -0.00332 -0.00062 -0.00003
Nb1 -0.00483 0.00020 0.00018
Nb2 -0.00444 -0.00002 -0.00033
Nb3 0.06769 -0.05996 0.07084
Nb4 0.01917 0.01655 -0.01352
Nb5 -0.00234 0.00011 0.00020
Nb6 -0.00477 0.00247 -0.00120
Nb7 -0.00580 -0.00035 -0.00142
Nb8 -0.00580 0.00036 -0.00137
Eu1 -0.00340 -0.00085 -0.00344
Eu2 -0.00469 0.00035 -0.00020
Eu3 -0.00381 -0.00183 0.00283
Eu4 -0.00490 -0.00024 -0.00051
Eu5 -0.00109 0.01532 0.01617
Eu6 0.01981 0.00989 0.01553

O6 moved by 0.00000 -0.01500 0.00000; energy -114171.327100
O1 -0.01953 -0.01932 0.02107
O2 0.00230 -0.01511 0.01526
O3 0.00286 -0.00037 -0.00051
O4 0.00289 -0.00006 -0.00066
O5 -0.01171 -0.00133 0.00354
O6 -0.12507 0.23483 -0.04975
O7 0.00231 0.00158 0.00107
O8 0.00297 0.00135 0.00087
O9 0.00869 -0.01018 -0.01427
O10 -0.00593 -0.06219 -0.00423
O11 0.00291 -0.00028 -0.00055
O12 0.00288 0.00023 -0.00059
O13 0.00240 -0.00103 0.00060
O14 0.00301 -0.00130 0.00102
O15 0.00927 0.01969 0.00697
O16 -0.01574 -0.01444 -0.00681
O17 0.00361 -0.00033 -0.00081
O18 0.00196 -0.00006 -0.00042
O19 -0.00102 -0.00491 0.00295
O20 0.00260 0.00093 -0.00172
O21 0.00317 -0.00184 0.00163
O22 0.00405 -0.00192 0.00150
O23 0.00261 0.00141 0.00147
O24 0.00039 0.00458 -0.00428
O25 0.00196 0.00008 -0.00045
O26 0.00368 0.00024 -0.00081
O27 0.00329 -0.00205 -0.00054
O28 0.00320 -0.00512 -0.00619
O29 0.00207 -0.00095 0.00070
O30 0.00889 -0.00069 0.00676
O31 0.00318 0.00181 0.00166
O32 0.00405 0.00201 0.00138
Cr1 -0.00435 0.00051 0.00026
Cr2 -0.00428 -0.00062 -0.00013
Nb1 -0.00636 0.00009 -0.00003
Nb2 -0.00605 0.00007 -0.00041
Nb3 0.11884 -0.13421 0.06566
Nb4 0.03105 0.03584 -0.00972
Nb5 -0.00317 0.00019 -0.00032
Nb6 -0.00705 0.00317 -0.00123
Nb7 -0.00727 -0.00034 -0.00164
Nb8 -0.00728 0.00036 -0.00159
Eu1 -0.00535 -0.00259 -0.00210
Eu2 -0.00596 0.00039 -0.00034
Eu3 -0.00392 0.00034 0.00300
Eu4 -0.00616 -0.00027 -0.00065
Eu5 0.00846 0.00244 0.00182
Eu6 -0.00334 -0.03064 -0.02845

O6 moved by 0.00000 0.01500 0.00000; energy -114171.327076
O1 0.01964 0.01890 -0.02138
O2 -0.00200 0.01584 -0.01532
O3 -0.00292 0.00002 0.00065
O4 -0.00319 0.00076 0.00072
O5 0.01299 0.00148 -0.00289
O6 0.13166 -0.23958 0.05549
O7 -0.00365 -0.00159 -0.00174
O8 -0.00331 -0.00140 -0.00172
O9 -0.00845 0.00950 0.01422
O10 0.00589 0.06249 0.00471
O11 -0.00320 -0.00040 0.00064
O12 -0.00294 -0.00015 0.00056
O13 -0.00375 0.00088 -0.00157
O14 -0.00329 0.00137 -0.00152
O15 -0.00791 -0.02021 -0.00599
O16 0.01601 0.01483 0.00728
O17 -0.00207 -0.00032 0.00009
O18 -0.00294 0.00148 0.00121
O19 -0.00054 0.00414 -0.00217
O20 -0.00162 0.00046 0.00092
O21 -0.00238 0.00126 -0.00113
O22 -0.00224 0.00094 -0.00064
O23 -0.00340 -0.00199 -0.00197
O24 -0.00225 -0.00550 0.00341
O25 -0.00294 -0.00147 0.00126
O26 -0.00201 0.00023 0.00009
O27 -0.00228 0.00066 -0.00026
O28 -0.00478 0.00545 0.00675
O29 -0.00286 0.00153 -0.00122
O30 -0.01066 0.00195 -0.00731
O31 -0.00239 -0.00124 -0.00114
O32 -0.00223 -0.00085 -0.00075
Cr1 0.00436 0.00063 -0.00026
Cr2 0.00428 -0.00052 0.00012
Nb1 0.00730 0.00026 0.00137
Nb2 0.00700 -0.00026 0.00126
Nb3 -0.12804 0.14006 -0.07235
Nb4 -0.03170 -0.03596 0.00855
Nb5 0.00505 -0.00086 0.00174
Nb6 0.00885 -0.00245 0.00257
Nb7 0.00542 -0.00037 0.00021
Nb8 0.00544 0.00036 0.00027
Eu1 0.00534 0.00440 0.00211
Eu2 0.00491 0.00036 0.00083
Eu3 0.00395 -0.00224 -0.00301
Eu4 0.00471 -0.00024 0.00054
Eu5 -0.00645 -0.00285 -0.00283
Eu6 0.00560 0.03018 0.02961

O6 moved by -0.01500 0.00000 -0.00004; energy -114171.327237
O1 0.04251 0.00407 -0.01306
O2 0.00070 0.01890 -0.02190
O3 -0.00675 0.00026 0.00136
O4 -0.00688 0.00096 0.00130
O5 0.00080 -0.01231 0.00983
O6 0.21752 -0.13194 0.10288
O7 -0.00821 -0.00359 -0.00342
O8 -0.00752 -0.00315 -0.00343
O9 -0.00766 0.01125 0.01559
O10 0.02928 0.00401 -0.00338
O11 -0.00670 -0.00056 0.00140
O12 -0.00674 -0.00044 0.00130
O13 -0.00792 0.00262 -0.00352
O14 -0.00750 0.00317 -0.00325
O15 -0.02626 -0.00863 -0.01876
O16 0.03091 0.01603 0.01368
O17 -0.00585 -0.00030 0.00067
O18 -0.00621 0.00252 0.00232
O19 -0.00545 -0.00181 -0.00049
O20 -0.00524 -0.00129 0.00159
O21 -0.00608 0.00329 -0.00302
O22 -0.00641 0.00283 -0.00207
O23 -0.00698 -0.00368 -0.00351
O24 -0.01243 -0.00215 -0.00051
O25 -0.00620 -0.00250 0.00232
O26 -0.00579 0.00022 0.00066
O27 -0.00491 0.00110 0.00124
O28 -0.00407 -0.00062 0.00189
O29 -0.00671 0.00380 -0.00344
O30 -0.01584 0.01023 -0.00818
O31 -0.00610 -0.00331 -0.00299
O32 -0.00641 -0.00275 -0.00217
Cr1 0.01010 0.00056 -0.00014
Cr2 0.01005 -0.00062 -0.00012
Nb1 0.01607 0.00017 0.00254
Nb2 0.01595 -0.00002 0.00244
Nb3 -0.15514 0.10353 -0.06483
Nb4 -0.05734 -0.00912 -0.00558
Nb5 0.01682 0.00268 0.00213
Nb6 0.01379 -0.00236 0.00571
Nb7 0.01387 -0.00038 0.00145
Nb8 0.01388 0.00039 0.00149
Eu1 0.01192 0.00190 0.00438
Eu2 0.01215 0.00034 0.00170
Eu3 0.01222 0.00105 -0.00122
Eu4 0.01195 -0.00022 0.00140
Eu5 -0.02959 -0.00529 -0.00759
Eu6 -0.03560 0.00116 -0.00469

O6 moved by 0.01500 0.00000 0.00004; energy -114171.327262
O1 -0.04235 -0.00455 0.01301
O2 -0.00048 -0.01798 0.02152
O3 0.00672 -0.00060 -0.00125
O4 0.00660 -0.00026 -0.00119
O5 0.00050 0.01216 -0.00910
O6 -0.21333 0.12503 -0.09768
O7 0.00688 0.00356 0.00279
O8 0.00722 0.00314 0.00258
O9 0.00778 -0.01179 -0.01560
O10 -0.02922 -0.00426 0.00333
O11 0.00648 -0.00014 -0.00130
O12 0.00673 0.00051 -0.00136
O13 0.00655 -0.00278 0.00254
O14 0.00725 -0.00312 0.00275
O15 0.02715 0.00833 0.01933
O16 -0.03068 -0.01573 -0.01309
O17 0.00743 -0.00033 -0.00138
O18 0.00525 -0.00111 -0.00153
O19 0.00394 0.00121 0.00123
O20 0.00626 0.00271 -0.00240
O21 0.00688 -0.00388 0.00355
O22 0.00825 -0.00382 0.00294
O23 0.00621 0.00311 0.00300
O24 0.01076 0.00119 -0.00046
O25 0.00524 0.00112 -0.00152
O26 0.00749 0.00024 -0.00138
O27 0.00592 -0.00248 -0.00205
O28 0.00237 0.00108 -0.00117
O29 0.00594 -0.00324 0.00292
O30 0.01432 -0.00926 0.00772
O31 0.00690 0.00391 0.00353
O32 0.00825 0.00390 0.00283
Cr1 -0.01013 0.00058 0.00014
Cr2 -0.01007 -0.00053 0.00012
Nb1 -0.01518 0.00017 -0.00119
Nb2 -0.01505 -0.00016 -0.00160
Nb3 0.14953 -0.09533 0.05861
Nb4 0.05582 0.00866 0.00487
Nb5 -0.01503 -0.00342 -0.00069
Nb6 -0.01197 0.00311 -0.00444
Nb7 -0.01577 -0.00034 -0.00288
Nb8 -0.01577 0.00033 -0.00281
Eu1 -0.01196 0.00004 -0.00435
Eu2 -0.01326 0.00038 -0.00119
Eu3 -0.01226 -0.00296 0.00119
Eu4 -0.01347 -0.00026 -0.00149
Eu5 0.03152 0.00512 0.00676
Eu6 0.03783 -0.00124 0.00588

O9 moved by 0.00119 0.00000 -0.01495; energy -114171.327273
O1 0.00877 0.01459 -0.01774
O2 0.00415 -0.00191 -0.07546
O3 0.00201 0.00018 -0.00024
O4 0.00554 -0.00313 0.00328
O5 -0.00499 -0.00406 0.00196
O6 0.01644 -0.01508 0.02054
O7 0.00116 0.00667 -0.00567
O8 0.00170 0.00081 0.00036
O9 -0.11012 0.04704 0.20503
O10 -0.00197 0.00176 0.01733
O11 0.00180 -0.00366 -0.00552
O12 0.00168 0.00046 -0.00031
O13 -0.00086 0.00235 0.00400
O14 0.00165 -0.00090 0.00048
O15 -0.01564 -0.02323 -0.02670
O16 -0.02145 -0.01500 -0.00778
O17 0.00248 -0.00033 -0.00063
O18 0.00097 0.00024 -0.00010
O19 0.00096 -0.00008 0.00013
O20 0.00198 0.00115 -0.00092
O21 0.00206 -0.00122 0.00109
O22 0.00278 -0.00134 0.00106
O23 0.00127 0.00063 0.00059
O24 0.00072 -0.00034 -0.00007
O25 0.00097 -0.00022 -0.00010
O26 0.00254 0.00023 -0.00063
O27 0.00196 -0.00115 -0.00090
O28 0.00110 0.00061 0.00018
O29 0.00126 -0.00064 0.00058
O30 0.00099 -0.00073 0.00046
O31 0.00206 0.00121 0.00110
O32 0.00278 0.00143 0.00096
Cr1 -0.00258 0.00058 0.00004
Cr2 -0.00257 -0.00057 0.00003
Nb1 -0.00230 -0.00146 -0.00001
Nb2 -0.00410 0.00075 0.00121
Nb3 0.05659 -0.03907 -0.08815
Nb4 0.04335 0.01739 0.00011
Nb5 -0.00310 -0.00033 0.00034
Nb6 -0.00269 0.00030 0.00005
Nb7 -0.00472 -0.00036 -0.00127
Nb8 -0.00471 0.00036 -0.00121
Eu1 0.01670 0.00475 -0.00906
Eu2 -0.00380 0.00041 -0.00011
Eu3 0.00578 0.00881 -0.01637
Eu4 -0.00395 -0.00028 -0.00034
Eu5 -0.00298 0.00129 0.00251
Eu6 -0.00165 0.00108 -0.00411

O9 moved by -0.00119 0.00000 0.01495; energy -114171.327284
O1 -0.00863 -0.01489 0.01749
O2 -0.00387 0.00321 0.07560
O3 -0.00202 -0.00050 0.00036
O4 -0.00566 0.00381 -0.00335
O5 0.00628 0.00405 -0.00168
O6 -0.01581 0.01470 -0.01913
O7 -0.00258 -0.00680 0.00507
O8 -0.00206 -0.00084 -0.00122
O9 0.10652 -0.04499 -0.20275
O10 0.00118 -0.00191 -0.01722
O11 -0.00212 0.00297 0.00567
O12 -0.00172 -0.00037 0.00029
O13 -0.00046 -0.00250 -0.00503
O14 -0.00191 0.00097 -0.00096
O15 0.01672 0.02249 0.02741
O16 0.02188 0.01513 0.00849
O17 -0.00094 -0.00031 -0.00011
O18 -0.00195 0.00116 0.00089
O19 -0.00253 -0.00054 0.00060
O20 -0.00099 0.00026 0.00013
O21 -0.00125 0.00062 -0.00057
O22 -0.00092 0.00034 -0.00020
O23 -0.00205 -0.00121 -0.00110
O24 -0.00252 -0.00065 -0.00077
O25 -0.00195 -0.00115 0.00089
O26 -0.00085 0.00025 -0.00013
O27 -0.00096 -0.00023 0.00010
O28 -0.00275 -0.00013 0.00054
O29 -0.00204 0.00121 -0.00110
O30 -0.00282 0.00186 -0.00110
O31 -0.00125 -0.00062 -0.00057
O32 -0.00094 -0.00025 -0.00033
Cr1 0.00257 0.00057 -0.00004
Cr2 0.00255 -0.00058 -0.00003
Nb1 0.00322 0.00182 0.00132
Nb2 0.00504 -0.00092 -0.00031
Nb3 -0.05213 0.03648 0.08215
Nb4 -0.04341 -0.01653 0.00046
Nb5 0.00492 -0.00040 0.00107
Nb6 0.00452 0.00044 0.00127
Nb7 0.00285 -0.00036 -0.00017
Nb8 0.00284 0.00036 -0.00012
Eu1 -0.01809 -0.00401 0.01036
Eu2 0.00272 0.00033 0.00063
Eu3 -0.00621 -0.00996 0.01583
Eu4 0.00247 -0.00029 0.00027
Eu5 0.00404 -0.00043 -0.00310
Eu6 0.00306 -0.00166 0.00418

O9 moved by 0.00000 -0.01500 0.00000; energy -114171.327725
O1 0.01257 0.01867 -0.01389
O2 -0.00399 0.00810 0.00229
O3 0.00090 0.00020 0.00023
O4 0.00697 0.00278 -0.00290
O5 0.00487 -0.06158 -0.00806
O6 0.01172 -0.00984 0.00472
O7 0.00038 -0.00520 0.00512
O8 0.00003 0.00005 -0.00051
O9 -0.01544 0.15229 0.04490
O10 -0.02646 0.01000 -0.00022
O11 -0.00209 0.00447 0.00323
O12 0.00012 0.00033 -0.00056
O13 -0.00217 -0.00453 -0.00381
O14 0.00044 -0.00039 0.00012
O15 -0.00340 -0.01934 -0.01732
O16 -0.01815 -0.01529 -0.00626
O17 0.00115 -0.00033 -0.00043
O18 -0.00017 0.00060 0.00029
O19 -0.00113 0.00002 0.00069
O20 0.00081 0.00075 -0.00053
O21 0.00076 -0.00050 0.00044
O22 0.00131 -0.00068 0.00056
O23 0.00000 -0.00009 -0.00009
O24 -0.00042 -0.00053 -0.00068
O25 -0.00017 -0.00059 0.00029
O26 0.00122 0.00024 -0.00044
O27 0.00084 -0.00084 -0.00050
O28 0.00020 0.00049 0.00007
O29 -0.00002 0.00008 -0.00005
O30 -0.00052 0.00005 0.00017
O31 0.00076 0.00049 0.00045
O32 0.00131 0.00076 0.00045
Cr1 -0.00060 0.00057 0.00001
Cr2 -0.00059 -0.00057 0.00000
Nb1 0.00166 -0.00098 -0.00051
Nb2 -0.00202 0.00033 0.00258
Nb3 0.02305 -0.06525 -0.03108
Nb4 0.03239 0.00487 0.01221
Nb5 -0.00020 -0.00045 0.00033
Nb6 0.00028 0.00038 0.00082
Nb7 -0.00179 -0.00037 -0.00084
Nb8 -0.00179 0.00037 -0.00078
Eu1 -0.01243 -0.01979 0.01956
Eu2 -0.00124 0.00044 0.00013
Eu3 -0.00444 -0.00174 -0.00834
Eu4 -0.00141 -0.00023 0.00006
Eu5 -0.00001 0.00135 -0.00086
Eu6 -0.00315 0.00042 -0.00106

O9 moved by 0.00000 0.01500 0.00000; energy -114171.327706
O1 -0.01234 -0.01889 0.01361
O2 0.00424 -0.00774 -0.00220
O3 -0.00097 -0.00052 -0.00011
O4 -0.00720 -0.00216 0.00296
O5 -0.00369 0.06245 0.00924
O6 -0.01131 0.00982 -0.00400
O7 -0.00178 0.00523 -0.00589
O8 -0.00040 -0.00009 -0.00036
O9 0.01517 -0.15485 -0.04494
O10 0.02621 -0.01039 0.00028
O11 0.00181 -0.00514 -0.00310
O12 -0.00017 -0.00027 0.00051
O13 0.00077 0.00444 0.00284
O14 -0.00075 0.00046 -0.00064
O15 0.00492 0.01916 0.01805
O16 0.01868 0.01566 0.00679
O17 0.00037 -0.00032 -0.00030
O18 -0.00084 0.00081 0.00052
O19 -0.00043 -0.00065 0.00004
O20 0.00016 0.00065 -0.00026
O21 -0.00001 -0.00007 0.00006
O22 0.00046 -0.00028 0.00027
O23 -0.00081 -0.00050 -0.00043
O24 -0.00140 -0.00048 -0.00015
O25 -0.00085 -0.00080 0.00052
O26 0.00041 0.00024 -0.00029
O27 0.00013 -0.00053 -0.00030
O28 -0.00187 0.00000 0.00067
O29 -0.00078 0.00052 -0.00049
O30 -0.00131 0.00109 -0.00082
O31 0.00000 0.00007 0.00006
O32 0.00047 0.00037 0.00017
Cr1 0.00062 0.00057 -0.00001
Cr2 0.00061 -0.00058 0.00000
Nb1 -0.00069 0.00132 0.00187
Nb2 0.00302 -0.00050 -0.00171
Nb3 -0.02255 0.06520 0.02833
Nb4 -0.03282 -0.00399 -0.01199
Nb5 0.00208 -0.00028 0.00110
Nb6 0.00160 0.00035 0.00052
Nb7 -0.00002 -0.00036 -0.00057
Nb8 -0.00001 0.00036 -0.00053
Eu1 0.01163 0.02128 -0.01882
Eu2 0.00026 0.00031 0.00043
Eu3 0.00373 0.00086 0.00779
Eu4 0.00003 -0.00029 -0.00010
Eu5 0.00107 -0.00057 0.00026
Eu6 0.00456 -0.00098 0.00112

O9 moved by -0.01500 0.00000 -0.00004; energy -114171.327124
O1 -0.00497 -0.01259 0.00813
O2 0.02922 0.00440 0.00610
O3 -0.00701 -0.00052 0.00132
O4 -0.02281 0.00752 0.00391
O5 0.03003 -0.00604 0.01151
O6 -0.00745 0.00846 -0.00452
O7 -0.00417 -0.00435 -0.00133
O8 -0.00677 -0.00312 -0.00325
O9 0.23190 -0.01458 -0.08805
O10 -0.06170 -0.02585 -0.00645
O11 -0.00449 0.00161 0.00165
O12 -0.00624 -0.00101 0.00146
O13 -0.00558 -0.00034 -0.00244
O14 -0.00693 0.00310 -0.00291
O15 0.04316 0.01934 0.01894
O16 0.00056 -0.00224 0.00069
O17 -0.00536 -0.00030 0.00058
O18 -0.00577 0.00237 0.00218
O19 -0.00766 0.00014 0.00153
O20 -0.00478 -0.00099 0.00140
O21 -0.00559 0.00303 -0.00275
O22 -0.00585 0.00256 -0.00189
O23 -0.00637 -0.00364 -0.00331
O24 -0.00717 -0.00360 -0.00242
O25 -0.00577 -0.00236 0.00219
O26 -0.00533 0.00023 0.00059
O27 -0.00481 0.00097 0.00139
O28 -0.00696 0.00053 0.00130
O29 -0.00637 0.00361 -0.00324
O30 -0.00770 0.00330 -0.00263
O31 -0.00559 -0.00303 -0.00275
O32 -0.00582 -0.00251 -0.00196
Cr1 0.00927 0.00057 -0.00013
Cr2 0.00926 -0.00058 -0.00012
Nb1 0.01525 0.00282 0.00432
Nb2 0.01442 -0.00335 -0.00287
Nb3 -0.11637 0.03345 0.04899
Nb4 -0.06428 0.00536 -0.00608
Nb5 0.01446 -0.00065 0.00231
Nb6 0.01484 0.00051 0.00287
Nb7 0.01274 -0.00036 0.00127
Nb8 0.01275 0.00037 0.00132
Eu1 -0.03888 0.00013 0.00341
Eu2 0.01126 0.00034 0.00157
Eu3 -0.02649 -0.01051 0.00731
Eu4 0.01096 -0.00019 0.00112
Eu5 0.01043 0.00225 -0.00447
Eu6 0.01059 -0.00426 0.00419

O9 moved by 0.01500 0.00000 0.00004; energy -114171.327106
O1 0.00508 0.01229 -0.00837
O2 -0.02886 -0.00384 -0.00616
O3 0.00690 0.00015 -0.00113
O4 0.02195 -0.00664 -0.00375
O5 -0.02849 0.00574 -0.01106
O6 0.00788 -0.00860 0.00538
O7 0.00284 0.00427 0.00075
O8 0.00639 0.00303 0.00240
O9 -0.23598 0.01584 0.09095
O10 0.06385 0.02683 0.00667
O11 0.00424 -0.00227 -0.00155
O12 0.00618 0.00106 -0.00146
O13 0.00413 0.00012 0.00141
O14 0.00658 -0.00301 0.00239
O15 -0.04194 -0.01963 -0.01802
O16 -0.00052 0.00212 -0.00033
O17 0.00688 -0.00034 -0.00132
O18 0.00477 -0.00096 -0.00138
O19 0.00610 -0.00079 -0.00082
O20 0.00576 0.00239 -0.00219
O21 0.00635 -0.00361 0.00326
O22 0.00764 -0.00356 0.00272
O23 0.00556 0.00304 0.00278
O24 0.00530 0.00261 0.00153
O25 0.00476 0.00097 -0.00137
O26 0.00694 0.00025 -0.00132
O27 0.00579 -0.00234 -0.00219
O28 0.00527 -0.00007 -0.00059
O29 0.00556 -0.00302 0.00271
O30 0.00586 -0.00213 0.00198
O31 0.00636 0.00361 0.00327
O32 0.00764 0.00365 0.00260
Cr1 -0.00922 0.00059 0.00013
Cr2 -0.00921 -0.00058 0.00012
Nb1 -0.01423 -0.00246 -0.00292
Nb2 -0.01341 0.00314 0.00366
Nb3 0.11909 -0.03631 -0.05545
Nb4 0.06448 -0.00416 0.00655
Nb5 -0.01256 -0.00005 -0.00087
Nb6 -0.01295 0.00020 -0.00155
Nb7 -0.01454 -0.00034 -0.00270
Nb8 -0.01453 0.00034 -0.00265
Eu1 0.03752 0.00081 -0.00203
Eu2 -0.01223 0.00049 -0.00109
Eu3 0.02565 0.00924 -0.00779
Eu4 -0.01233 -0.00034 -0.00124
Eu5 -0.00928 -0.00154 0.00412
Eu6 -0.00900 0.00383 -0.00411

O10 moved by 0.00119 0.00000 -0.01495; energy -114171.327290
O1 0.00401 -0.00294 -0.07574
O2 0.00878 0.01504 -0.01759
O3 0.00169 -0.00031 -0.00031
O4 0.00161 0.00047 -0.00029
O5 0.01674 -0.01476 0.01994
O6 -0.00549 -0.00400 0.00251
O7 0.00084 0.00006 0.00015
O8 0.00170 0.00078 0.00032
O9 -0.00104 0.00158 0.01721
O10 -0.10600 0.04476 0.20214
O11 0.00178 0.00018 -0.00022
O12 0.00169 0.00012 -0.00036
O13 0.00126 -0.00134 0.00036
O14 0.00171 -0.00077 0.00051
O15 -0.02118 -0.01512 -0.00760
O16 -0.01604 -0.02238 -0.02660
O17 0.00246 -0.00032 -0.00062
O18 0.00096 0.00024 -0.00010
O19 0.00509 -0.00349 0.00407
O20 0.00195 0.00156 -0.00092
O21 0.00202 -0.00120 0.00109
O22 0.00276 -0.00133 0.00107
O23 0.00121 0.00059 0.00057
O24 0.00109 0.00663 -0.00563
O25 0.00095 -0.00024 -0.00009
O26 0.00251 0.00024 -0.00061
O27 0.00214 -0.00090 -0.00083
O28 0.00084 -0.00322 -0.00538
O29 0.00122 -0.00080 0.00055
O30 -0.00159 0.00335 0.00402
O31 0.00206 0.00122 0.00108
O32 0.00277 0.00142 0.00096
Cr1 -0.00248 0.00064 0.00001
Cr2 -0.00257 -0.00055 0.00010
Nb1 -0.00331 0.00009 0.00014
Nb2 -0.00360 -0.00001 0.00013
Nb3 0.04260 0.01647 -0.00171
Nb4 0.05115 -0.03604 -0.08310
Nb5 -0.00326 0.00024 0.00152
Nb6 -0.00163 -0.00166 -0.00028
Nb7 -0.00468 -0.00035 -0.00127
Nb8 -0.00466 0.00035 -0.00120
Eu1 -0.00347 0.00178 0.00285
Eu2 -0.00375 0.00038 -0.00012
Eu3 -0.00232 0.00050 -0.00408
Eu4 -0.00395 -0.00026 -0.00042
Eu5 0.01863 0.00484 -0.01019
Eu6 0.00682 0.00851 -0.01604

O10 moved by -0.00119 0.00000 0.01495; energy -114171.327276
O1 -0.00396 0.00204 0.07542
O2 -0.00856 -0.01437 0.01767
O3 -0.00176 -0.00002 0.00044
O4 -0.00190 0.00025 0.00034
O5 -0.01571 0.01513 -0.01981
O6 0.00587 0.00399 -0.00125
O7 -0.00222 -0.00005 -0.00085
O8 -0.00205 -0.00083 -0.00119
O9 0.00216 -0.00208 -0.01734
O10 0.10994 -0.04740 -0.20448
O11 -0.00209 -0.00088 0.00031
O12 -0.00175 -0.00005 0.00032
O13 -0.00262 0.00121 -0.00136
O14 -0.00200 0.00084 -0.00102
O15 0.02236 0.01489 0.00840
O16 0.01655 0.02303 0.02737
O17 -0.00092 -0.00032 -0.00010
O18 -0.00196 0.00117 0.00090
O19 -0.00681 0.00287 -0.00324
O20 -0.00097 -0.00017 0.00014
O21 -0.00124 0.00062 -0.00058
O22 -0.00096 0.00037 -0.00020
O23 -0.00201 -0.00118 -0.00109
O24 -0.00282 -0.00746 0.00469
O25 -0.00194 -0.00114 0.00089
O26 -0.00086 0.00023 -0.00010
O27 -0.00115 -0.00047 0.00003
O28 -0.00248 0.00368 0.00602
O29 -0.00202 0.00138 -0.00107
O30 -0.00026 -0.00222 -0.00463
O31 -0.00127 -0.00064 -0.00055
O32 -0.00096 -0.00027 -0.00032
Cr1 0.00250 0.00052 -0.00001
Cr2 0.00259 -0.00060 -0.00010
Nb1 0.00428 0.00025 0.00121
Nb2 0.00459 -0.00018 0.00072
Nb3 -0.04442 -0.01719 -0.00105
Nb4 -0.05748 0.03879 0.08692
Nb5 0.00510 -0.00100 -0.00017
Nb6 0.00352 0.00239 0.00166
Nb7 0.00286 -0.00037 -0.00015
Nb8 0.00285 0.00038 -0.00012
Eu1 0.00350 -0.00010 -0.00279
Eu2 0.00272 0.00036 0.00061
Eu3 0.00238 -0.00231 0.00408
Eu4 0.00251 -0.00025 0.00032
Eu5 -0.01618 -0.00308 0.00841
Eu6 -0.00491 -0.00976 0.01669

O10 moved by 0.00000 -0.01500 0.00000; energy -114171.327716
O1 -0.00411 0.00787 0.00203
O2 0.01255 0.01906 -0.01377
O3 0.00036 -0.00026 -0.00008
O4 -0.00047 0.00070 0.00037
O5 0.01213 -0.00983 0.00475
O6 0.00442 -0.06280 -0.00832
O7 -0.00027 -0.00007 -0.00054
O8 0.00031 0.00018 -0.00026
O9 -0.02605 0.01008 -0.00033
O10 -0.01486 0.15383 0.04501
O11 0.00091 -0.00005 -0.00029
O12 0.00042 -0.00001 -0.00009
O13 -0.00024 -0.00059 0.00003
O14 0.00029 -0.00017 -0.00007
O15 -0.01789 -0.01561 -0.00591
O16 -0.00418 -0.01905 -0.01708
O17 0.00120 -0.00031 -0.00042
O18 -0.00013 0.00058 0.00026
O19 0.00637 0.00245 -0.00239
O20 0.00131 0.00128 -0.00037
O21 0.00079 -0.00050 0.00049
O22 0.00134 -0.00068 0.00059
O23 -0.00009 -0.00015 -0.00012
O24 0.00006 -0.00553 0.00478
O25 -0.00015 -0.00059 0.00029
O26 0.00125 0.00023 -0.00042
O27 0.00051 -0.00033 -0.00084
O28 -0.00263 0.00507 0.00356
O29 0.00011 -0.00012 -0.00002
O30 -0.00247 -0.00412 -0.00373
O31 0.00081 0.00054 0.00044
O32 0.00135 0.00077 0.00048
Cr1 -0.00061 0.00064 -0.00010
Cr2 -0.00060 -0.00054 0.00012
Nb1 -0.00033 0.00014 0.00079
Nb2 -0.00064 -0.00018 0.00008
Nb3 0.03196 0.00403 0.01067
Nb4 0.02164 -0.06492 -0.02920
Nb5 -0.00154 -0.00032 0.00314
Nb6 0.00200 -0.00118 -0.00113
Nb7 -0.00184 -0.00037 -0.00085
Nb8 -0.00182 0.00036 -0.00078
Eu1 -0.00058 0.00195 -0.00054
Eu2 -0.00130 0.00034 0.00020
Eu3 -0.00385 -0.00022 -0.00100
Eu4 -0.00150 -0.00023 -0.00012
Eu5 -0.01102 -0.01989 0.01829
Eu6 -0.00297 -0.00149 -0.00758

O10 moved by 0.00000 0.01500 0.00000; energy -114171.327726
O1 0.00421 -0.00786 -0.00232
O2 -0.01241 -0.01849 0.01383
O3 -0.00040 -0.00008 0.00019
O4 0.00018 -0.00001 -0.00028
O5 -0.01081 0.00979 -0.00394
O6 -0.00392 0.06187 0.00865
O7 -0.00107 0.00005 -0.00010
O8 -0.00061 -0.00021 -0.00059
O9 0.02662 -0.01032 0.00022
O10 0.01546 -0.15192 -0.04501
O11 -0.00117 -0.00065 0.00039
O12 -0.00045 0.00007 0.00004
O13 -0.00112 0.00044 -0.00100
O14 -0.00054 0.00022 -0.00044
O15 0.01903 0.01517 0.00687
O16 0.00431 0.01916 0.01785
O17 0.00038 -0.00031 -0.00027
O18 -0.00085 0.00082 0.00053
O19 -0.00800 -0.00300 0.00310
O20 -0.00032 0.00012 -0.00042
O21 0.00002 -0.00009 0.00003
O22 0.00047 -0.00028 0.00030
O23 -0.00069 -0.00043 -0.00039
O24 -0.00181 0.00453 -0.00555
O25 -0.00083 -0.00078 0.00050
O26 0.00044 0.00022 -0.00027
O27 0.00048 -0.00105 0.00004
O28 0.00097 -0.00464 -0.00291
O29 -0.00089 0.00069 -0.00050
O30 0.00069 0.00519 0.00307
O31 0.00000 0.00004 0.00009
O32 0.00047 0.00036 0.00019
Cr1 0.00059 0.00051 0.00010
Cr2 0.00058 -0.00060 -0.00012
Nb1 0.00124 0.00019 0.00055
Nb2 0.00156 0.00002 0.00076
Nb3 -0.03345 -0.00478 -0.01310
Nb4 -0.02405 0.06518 0.02976
Nb5 0.00335 -0.00041 -0.00175
Nb6 -0.00016 0.00192 0.00244
Nb7 -0.00004 -0.00035 -0.00057
Nb8 -0.00004 0.00036 -0.00054
Eu1 0.00054 -0.00008 0.00061
Eu2 0.00021 0.00035 0.00027
Eu3 0.00383 -0.00168 0.00096
Eu4 0.00001 -0.00023 -0.00001
Eu5 0.01284 0.02097 -0.01949
Eu6 0.00514 -0.00003 0.00825

O10 moved by -0.01500 0.00000 -0.00004; energy -114171.327105
O1 0.02897 0.00405 0.00599
O2 -0.00490 -0.01208 0.00829
O3 -0.00624 0.00021 0.00131
O4 -0.00709 0.00130 0.00152
O5 -0.00703 0.00853 -0.00465
O6 0.02930 -0.00581 0.01182
O7 -0.00691 -0.00293 -0.00270
O8 -0.00689 -0.00293 -0.00319
O9 -0.06370 -0.02715 -0.00669
O10 0.23593 -0.01598 -0.09067
O11 -0.00634 -0.00049 0.00126
O12 -0.00625 -0.00040 0.00122
O13 -0.00745 0.00249 -0.00321
O14 -0.00686 0.00292 -0.00297
O15 0.00135 -0.00211 0.00111
O16 0.04257 0.01965 0.01897
O17 -0.00531 -0.00030 0.00060
O18 -0.00574 0.00238 0.00218
O19 -0.02327 0.00545 0.00353
O20 -0.00509 -0.00154 0.00154
O21 -0.00553 0.00301 -0.00276
O22 -0.00580 0.00257 -0.00185
O23 -0.00626 -0.00375 -0.00354
O24 -0.00401 -0.00509 -0.00129
O25 -0.00572 -0.00233 0.00217
O26 -0.00525 0.00022 0.00060
O27 -0.00488 0.00042 0.00154
O28 -0.00497 0.00265 0.00172
O29 -0.00635 0.00369 -0.00299
O30 -0.00589 0.00034 -0.00187
O31 -0.00559 -0.00305 -0.00270
O32 -0.00580 -0.00248 -0.00196
Cr1 0.00916 0.00049 -0.00010
Cr2 0.00916 -0.00057 -0.00019
Nb1 0.01488 0.00037 0.00259
Nb2 0.01459 -0.00047 0.00177
Nb3 -0.06522 0.00421 -0.00784
Nb4 -0.11993 0.03635 0.05437
Nb5 0.01355 -0.00301 -0.00244
Nb6 0.01564 0.00336 0.00536
Nb7 0.01265 -0.00037 0.00129
Nb8 0.01264 0.00038 0.00130
Eu1 0.00982 0.00280 -0.00435
Eu2 0.01110 0.00034 0.00150
Eu3 0.00973 -0.00500 0.00416
Eu4 0.01089 -0.00022 0.00121
Eu5 -0.03682 0.00086 0.00149
Eu6 -0.02486 -0.01093 0.00754

O10 moved by 0.01500 0.00000 0.00004; energy -114171.327127
O1 -0.02898 -0.00425 -0.00619
O2 0.00514 0.01273 -0.00828
O3 0.00621 -0.00055 -0.00117
O4 0.00680 -0.00060 -0.00143
O5 0.00827 -0.00846 0.00527
O6 -0.02916 0.00602 -0.01078
O7 0.00561 0.00291 0.00209
O8 0.00659 0.00289 0.00235
O9 0.06183 0.02555 0.00640
O10 -0.23156 0.01411 0.08765
O11 0.00612 -0.00020 -0.00116
O12 0.00623 0.00047 -0.00125
O13 0.00608 -0.00265 0.00223
O14 0.00662 -0.00286 0.00248
O15 0.00026 0.00215 0.00001
O16 -0.04214 -0.01941 -0.01842
O17 0.00690 -0.00032 -0.00129
O18 0.00478 -0.00098 -0.00139
O19 0.02228 -0.00625 -0.00289
O20 0.00611 0.00296 -0.00236
O21 0.00633 -0.00360 0.00329
O22 0.00764 -0.00354 0.00274
O23 0.00549 0.00319 0.00304
O24 0.00217 0.00416 0.00038
O25 0.00475 0.00096 -0.00137
O26 0.00694 0.00024 -0.00129
O27 0.00590 -0.00178 -0.00236
O28 0.00331 -0.00222 -0.00102
O29 0.00559 -0.00313 0.00247
O30 0.00411 0.00089 0.00125
O31 0.00639 0.00364 0.00324
O32 0.00764 0.00362 0.00263
Cr1 -0.00919 0.00067 0.00010
Cr2 -0.00920 -0.00058 0.00019
Nb1 -0.01398 -0.00004 -0.00123
Nb2 -0.01369 0.00030 -0.00093
Nb3 0.06311 -0.00524 0.00516
Nb4 0.11530 -0.03332 -0.05014
Nb5 -0.01172 0.00233 0.00394
Nb6 -0.01385 -0.00268 -0.00408
Nb7 -0.01456 -0.00034 -0.00272
Nb8 -0.01454 0.00033 -0.00263
Eu1 -0.00990 -0.00086 0.00423
Eu2 -0.01222 0.00039 -0.00108
Eu3 -0.00987 0.00301 -0.00412
Eu4 -0.01242 -0.00027 -0.00139
Eu5 0.03927 0.00084 -0.00326
Eu6 0.02719 0.00975 -0.00690

O13 moved by 0.00119 0.00000 -0.01495; energy -114171.327741
O1 -0.00185 0.00009 0.00015
O2 -0.00058 -0.00497 -0.00554
O3 -0.00448 0.00324 0.01839
O4 0.00876 -0.00865 0.00287
O5 -0.00652 0.00648 0.00146
O6 -0.00226 0.00080 -0.00044
O7 0.01020 0.00536 -0.04287
O8 -0.01699 -0.00577 -0.00917
O9 -0.00138 -0.00353 0.00433
O10 -0.00214 0.00051 0.00055
O11 0.01482 0.01707 -0.02452
O12 0.00053 0.00480 -0.00608
O13 0.08190 -0.04305 0.15729
O14 0.00924 0.00424 -0.00235
O15 0.00075 0.00361 -0.00713
O16 -0.00235 -0.00112 -0.00088
O17 -0.00145 -0.00007 0.00001
O18 -0.00235 0.00131 0.00101
O19 -0.00292 -0.00032 0.00068
O20 -0.00135 0.00012 0.00022
O21 -0.00170 0.00085 -0.00078
O22 -0.00156 0.00026 -0.00026
O23 -0.00247 -0.00145 -0.00131
O24 -0.00327 -0.00155 -0.00124
O25 -0.00231 -0.00124 0.00104
O26 -0.00120 0.00042 -0.00002
O27 -0.00135 -0.00011 0.00021
O28 -0.00296 0.00024 0.00068
O29 -0.00248 0.00145 -0.00132
O30 -0.00327 0.00164 -0.00113
O31 -0.00170 -0.00089 -0.00079
O32 -0.00132 -0.00090 -0.00062
Cr1 0.00322 0.00059 -0.00004
Cr2 0.00322 -0.00057 -0.00005
Nb1 -0.06937 0.06202 -0.07087
Nb2 -0.01849 -0.01633 0.01350
Nb3 0.00323 0.00003 -0.00045
Nb4 0.00526 -0.00208 0.00147
Nb5 0.00569 -0.00035 0.00140
Nb6 0.00568 0.00035 0.00136
Nb7 0.00406 -0.00044 -0.00017
Nb8 0.00363 0.00027 0.00019
Eu1 -0.01720 -0.00868 -0.01378
Eu2 0.00316 0.00116 -0.00258
Eu3 0.00183 -0.01653 -0.01651
Eu4 0.00262 0.00156 0.00330
Eu5 0.00465 0.00035 0.00025
Eu6 0.00482 -0.00021 0.00053

O13 moved by -0.00119 0.00000 0.01495; energy -114171.327717
O1 0.00193 -0.00042 -0.00029
O2 0.00091 0.00583 0.00558
O3 0.00429 -0.00359 -0.01808
O4 -0.00909 0.00927 -0.00305
O5 0.00784 -0.00651 -0.00088
O6 0.00263 -0.00087 0.00132
O7 -0.01176 -0.00609 0.04234
O8 0.01667 0.00578 0.00841
O9 0.00171 0.00286 -0.00449
O10 0.00221 -0.00044 -0.00050
O11 -0.01538 -0.01753 0.02466
O12 -0.00052 -0.00501 0.00637
O13 -0.08345 0.04105 -0.16046
O14 -0.00962 -0.00413 0.00177
O15 0.00068 -0.00380 0.00824
O16 0.00265 0.00120 0.00139
O17 0.00305 -0.00054 -0.00070
O18 0.00140 0.00008 -0.00022
O19 0.00138 -0.00030 0.00000
O20 0.00237 0.00130 -0.00103
O21 0.00251 -0.00146 0.00131
O22 0.00339 -0.00122 0.00115
O23 0.00174 0.00089 0.00082
O24 0.00152 0.00063 0.00038
O25 0.00136 -0.00012 -0.00024
O26 0.00292 0.00004 -0.00068
O27 0.00237 -0.00129 -0.00104
O28 0.00132 0.00021 0.00000
O29 0.00174 -0.00090 0.00081
O30 0.00152 -0.00054 0.00049
O31 0.00252 0.00148 0.00134
O32 0.00315 0.00203 0.00129
Cr1 -0.00328 0.00057 0.00004
Cr2 -0.00328 -0.00058 0.00005
Nb1 0.06875 -0.05978 0.07225
Nb2 0.01987 0.01634 -0.01261
Nb3 -0.00427 0.00029 -0.00093
Nb4 -0.00627 0.00188 -0.00229
Nb5 -0.00393 -0.00037 0.00000
Nb6 -0.00393 0.00037 -0.00005
Nb7 -0.00598 -0.00028 -0.00126
Nb8 -0.00554 0.00045 -0.00152
Eu1 0.01870 0.01149 0.01545
Eu2 -0.00428 -0.00048 0.00310
Eu3 -0.00127 0.01411 0.01638
Eu4 -0.00410 -0.00203 -0.00348
Eu5 -0.00368 0.00035 -0.00073
Eu6 -0.00344 -0.00026 -0.00041

O13 moved by 0.00000 -0.01500 0.00000; energy -114171.327100
O1 0.00295 -0.00022 0.00012
O2 0.00452 -0.00493 -0.00650
O3 0.00848 -0.00997 -0.01423
O4 -0.00606 -0.06153 -0.00430
O5 0.01061 -0.00121 0.00767
O6 0.00286 -0.00098 0.00129
O7 -0.01663 -0.01461 -0.00737
O8 0.00830 0.01975 0.00606
O9 -0.00009 -0.00489 0.00240
O10 0.00259 -0.00048 -0.00106
O11 -0.01967 -0.01964 0.02132
O12 0.00207 -0.01535 0.01521
O13 -0.12688 0.23499 -0.05057
O14 -0.01242 -0.00130 0.00292
O15 0.00178 0.00497 -0.00314
O16 0.00371 0.00161 0.00198
O17 0.00376 -0.00046 -0.00081
O18 0.00197 -0.00008 -0.00042
O19 0.00205 -0.00031 -0.00009
O20 0.00294 0.00148 -0.00123
O21 0.00317 -0.00182 0.00164
O22 0.00403 -0.00156 0.00130
O23 0.00239 0.00125 0.00114
O24 0.00224 0.00096 0.00064
O25 0.00194 0.00007 -0.00043
O26 0.00382 0.00004 -0.00091
O27 0.00294 -0.00147 -0.00123
O28 0.00201 0.00022 -0.00010
O29 0.00239 -0.00126 0.00114
O30 0.00223 -0.00085 0.00074
O31 0.00317 0.00186 0.00167
O32 0.00382 0.00220 0.00153
Cr1 -0.00429 0.00057 0.00005
Cr2 -0.00429 -0.00058 0.00006
Nb1 0.12058 -0.13423 0.06670
Nb2 0.03184 0.03559 -0.00871
Nb3 -0.00473 0.00032 -0.00154
Nb4 -0.00865 0.00239 -0.00278
Nb5 -0.00541 -0.00037 -0.00022
Nb6 -0.00542 0.00037 -0.00026
Nb7 -0.00748 -0.00040 -0.00152
Nb8 -0.00711 0.00054 -0.00162
Eu1 -0.00356 -0.02958 -0.02834
Eu2 -0.00443 0.00170 0.00328
Eu3 0.00767 0.00095 0.00202
Eu4 -0.00605 -0.00373 -0.00215
Eu5 -0.00489 0.00030 -0.00097
Eu6 -0.00475 -0.00030 -0.00040

O13 moved by 0.00000 0.01500 0.00000; energy -114171.327074
O1 -0.00288 -0.00012 -0.00023
O2 -0.00413 0.00551 0.00630
O3 -0.00858 0.00964 0.01438
O4 0.00567 0.06250 0.00479
O5 -0.00925 0.00135 -0.00690
O6 -0.00251 0.00094 -0.00043
O7 0.01528 0.01492 0.00665
O8 -0.00862 -0.02015 -0.00691
O9 0.00037 0.00407 -0.00241
O10 -0.00254 0.00056 0.00110
O11 0.01942 0.01887 -0.02143
O12 -0.00211 0.01544 -0.01525
O13 0.13182 -0.23980 0.05443
O14 0.01208 0.00152 -0.00345
O15 -0.00050 -0.00507 0.00411
O16 -0.00341 -0.00154 -0.00146
O17 -0.00220 -0.00017 0.00009
O18 -0.00296 0.00149 0.00122
O19 -0.00361 -0.00032 0.00080
O20 -0.00195 -0.00007 0.00043
O21 -0.00238 0.00124 -0.00112
O22 -0.00224 0.00059 -0.00044
O23 -0.00317 -0.00184 -0.00166
O24 -0.00402 -0.00193 -0.00150
O25 -0.00293 -0.00145 0.00124
O26 -0.00215 0.00042 0.00020
O27 -0.00195 0.00009 0.00042
O28 -0.00368 0.00024 0.00081
O29 -0.00318 0.00184 -0.00166
O30 -0.00402 0.00198 -0.00139
O31 -0.00238 -0.00127 -0.00115
O32 -0.00202 -0.00106 -0.00088
Cr1 0.00429 0.00059 -0.00005
Cr2 0.00429 -0.00057 -0.00006
Nb1 -0.12791 0.14004 -0.07065
Nb2 -0.03060 -0.03570 0.00921
Nb3 0.00382 0.00007 0.00020
Nb4 0.00766 -0.00258 0.00197
Nb5 0.00725 -0.00035 0.00165
Nb6 0.00725 0.00035 0.00158
Nb7 0.00563 -0.00031 0.00009
Nb8 0.00527 0.00018 0.00029
Eu1 0.00438 0.03139 0.02937
Eu2 0.00342 -0.00097 -0.00278
Eu3 -0.00671 -0.00401 -0.00255
Eu4 0.00459 0.00323 0.00208
Eu5 0.00591 0.00042 0.00046
Eu6 0.00618 -0.00019 0.00049

O13 moved by -0.01500 0.00000 -0.00004; energy -114171.327243
O1 -0.00624 -0.00058 0.00096
O2 -0.00339 -0.00075 0.00156
O3 -0.00776 0.01138 0.01583
O4 0.02917 0.00443 -0.00333
O5 -0.01502 0.00987 -0.00803
O6 -0.00706 0.00305 -0.00261
O7 0.03013 0.01610 0.01305
O8 -0.02709 -0.00871 -0.01975
O9 -0.00471 -0.00182 -0.00060
O10 -0.00675 0.00049 0.00142
O11 0.04256 0.00378 -0.01283
O12 0.00057 0.01865 -0.02198
O13 0.21775 -0.13305 0.10230
O14 0.00002 -0.01235 0.00936
O15 -0.00994 -0.00122 -0.00038
O16 -0.00739 -0.00294 -0.00269
O17 -0.00562 -0.00008 0.00071
O18 -0.00620 0.00250 0.00233
O19 -0.00743 -0.00033 0.00139
O20 -0.00523 -0.00111 0.00154
O21 -0.00611 0.00332 -0.00301
O22 -0.00631 0.00244 -0.00207
O23 -0.00689 -0.00390 -0.00353
O24 -0.00825 -0.00383 -0.00294
O25 -0.00618 -0.00251 0.00231
O26 -0.00572 0.00035 0.00060
O27 -0.00523 0.00112 0.00153
O28 -0.00747 0.00025 0.00139
O29 -0.00689 0.00390 -0.00354
O30 -0.00825 0.00391 -0.00283
O31 -0.00611 -0.00332 -0.00301
O32 -0.00655 -0.00318 -0.00229
Cr1 0.01003 0.00057 -0.00013
Cr2 0.01003 -0.00057 -0.00014
Nb1 -0.15583 0.10445 -0.06378
Nb2 -0.05657 -0.00915 -0.00462
Nb3 0.01578 0.00282 0.00089
Nb4 0.01337 -0.00294 0.00448
Nb5 0.01574 -0.00033 0.00287
Nb6 0.01574 0.00033 0.00282
Nb7 0.01398 -0.00040 0.00141
Nb8 0.01382 0.00048 0.00162
Eu1 -0.03603 0.00249 -0.00467
Eu2 0.01159 0.00230 -0.00106
Eu3 -0.02988 -0.00675 -0.00756
Eu4 0.01108 0.00071 0.00435
Eu5 0.01324 0.00037 0.00118
Eu6 0.01347 -0.00025 0.00148

O13 moved by 0.01500 0.00000 0.00004; energy -114171.327242
O1 0.00629 0.00024 -0.00107
O2 0.00365 0.00144 -0.00162
O3 0.00765 -0.01158 -0.01562
O4 -0.02942 -0.00405 0.00330
O5 0.01669 -0.01006 0.00888
O6 0.00740 -0.00309 0.00347
O7 -0.03149 -0.01585 -0.01361
O8 0.02629 0.00854 0.01850
O9 0.00502 0.00117 0.00054
O10 0.00681 -0.00042 -0.00137
O11 -0.04270 -0.00463 0.01299
O12 -0.00064 -0.01834 0.02162
O13 -0.21510 0.12593 -0.09889
O14 -0.00028 0.01229 -0.00971
O15 0.01143 0.00109 0.00125
O16 0.00768 0.00300 0.00320
O17 0.00723 -0.00054 -0.00144
O18 0.00523 -0.00110 -0.00154
O19 0.00586 -0.00030 -0.00067
O20 0.00622 0.00252 -0.00233
O21 0.00691 -0.00391 0.00354
O22 0.00817 -0.00343 0.00296
O23 0.00611 0.00331 0.00301
O24 0.00644 0.00285 0.00207
O25 0.00521 0.00113 -0.00152
O26 0.00745 0.00010 -0.00132
O27 0.00622 -0.00250 -0.00233
O28 0.00580 0.00021 -0.00067
O29 0.00611 -0.00332 0.00301
O30 0.00644 -0.00276 0.00218
O31 0.00691 0.00391 0.00354
O32 0.00841 0.00433 0.00296
Cr1 -0.01007 0.00058 0.00013
Cr2 -0.01007 -0.00058 0.00013
Nb1 0.15195 -0.09614 0.06023
Nb2 0.05691 0.00867 0.00559
Nb3 -0.01677 -0.00249 -0.00223
Nb4 -0.01433 0.00279 -0.00537
Nb5 -0.01393 -0.00039 -0.00145
Nb6 -0.01393 0.00039 -0.00150
Nb7 -0.01590 -0.00031 -0.00284
Nb8 -0.01573 0.00023 -0.00294
Eu1 0.03677 -0.00023 0.00575
Eu2 -0.01281 -0.00157 0.00150
Eu3 0.03072 0.00393 0.00721
Eu4 -0.01268 -0.00119 -0.00442
Eu5 -0.01217 0.00036 -0.00169
Eu6 -0.01200 -0.00023 -0.00140

O14 moved by 0.00119 0.00000 -0.01495; energy -114171.327721
O1 -0.00222 -0.00031 0.00036
O2 -0.00221 0.00043 0.00041
O3 0.00893 -0.00893 0.00325
O4 -0.00448 0.00379 0.01815
O5 -0.00176 0.00064 -0.00056
O6 -0.00224 0.00099 -0.00055
O7 -0.01758 -0.00585 -0.00916
O8 0.01092 0.00609 -0.04352
O9 -0.00201 0.00003 0.00036
O10 -0.00219 0.00020 0.00046
O11 0.00032 0.00481 -0.00650
O12 0.01546 0.01701 -0.02449
O13 0.00884 0.00402 -0.00257
O14 0.08237 -0.04126 0.16043
O15 -0.00166 -0.00148 -0.00068
O16 -0.00227 -0.00101 -0.00075
O17 -0.00017 -0.00563 -0.00623
O18 -0.00185 0.00157 0.00056
O19 -0.00296 -0.00032 0.00071
O20 -0.00139 0.00011 0.00023
O21 -0.00178 0.00076 -0.00070
O22 -0.00658 0.00629 0.00153
O23 -0.00252 -0.00148 -0.00133
O24 -0.00333 -0.00159 -0.00125
O25 -0.00248 -0.00102 0.00113
O26 -0.00055 -0.00305 0.00423
O27 -0.00139 -0.00009 0.00023
O28 -0.00302 0.00024 0.00071
O29 -0.00253 0.00146 -0.00136
O30 -0.00333 0.00167 -0.00114
O31 -0.00189 -0.00109 -0.00105
O32 0.00157 0.00409 -0.00726
Cr1 0.00332 0.00063 0.00003
Cr2 0.00334 -0.00047 -0.00005
Nb1 -0.01916 -0.01648 0.01378
Nb2 -0.06767 0.06004 -0.07108
Nb3 0.00445 0.00014 0.00007
Nb4 0.00483 -0.00013 0.00006
Nb5 0.00581 -0.00035 0.00142
Nb6 0.00580 0.00035 0.00137
Nb7 0.00478 -0.00246 0.00114
Nb8 0.00234 -0.00012 -0.00015
Eu1 0.00385 0.00180 -0.00272
Eu2 -0.01959 -0.00972 -0.01524
Eu3 0.00340 0.00084 0.00344
Eu4 0.00090 -0.01525 -0.01647
Eu5 0.00470 0.00040 0.00023
Eu6 0.00490 -0.00028 0.00052

O14 moved by -0.00119 0.00000 0.01495; energy -114171.327725
O1 0.00223 -0.00003 -0.00047
O2 0.00243 0.00026 -0.00049
O3 -0.00894 0.00869 -0.00288
O4 0.00429 -0.00306 -0.01827
O5 0.00309 -0.00063 0.00120
O6 0.00254 -0.00101 0.00138
O7 0.01624 0.00576 0.00841
O8 -0.01108 -0.00542 0.04253
O9 0.00222 -0.00069 -0.00047
O10 0.00218 -0.00013 -0.00040
O11 -0.00066 -0.00525 0.00625
O12 -0.01523 -0.01716 0.02440
O13 -0.01011 -0.00424 0.00161
O14 -0.08247 0.04319 -0.15882
O15 0.00296 0.00135 0.00158
O16 0.00252 0.00106 0.00124
O17 0.00169 0.00485 0.00539
O18 0.00084 -0.00016 0.00026
O19 0.00137 -0.00031 0.00003
O20 0.00234 0.00129 -0.00102
O21 0.00253 -0.00132 0.00120
O22 0.00841 -0.00722 -0.00057
O23 0.00170 0.00088 0.00079
O24 0.00147 0.00059 0.00038
O25 0.00147 -0.00037 -0.00032
O26 0.00218 0.00348 -0.00489
O27 0.00234 -0.00128 -0.00103
O28 0.00131 0.00023 0.00003
O29 0.00171 -0.00086 0.00081
O30 0.00147 -0.00051 0.00049
O31 0.00264 0.00165 0.00157
O32 0.00017 -0.00289 0.00776
Cr1 -0.00326 0.00053 -0.00004
Cr2 -0.00328 -0.00068 0.00005
Nb1 0.01969 0.01662 -0.01248
Nb2 0.07024 -0.06217 0.07193
Nb3 -0.00529 0.00024 -0.00141
Nb4 -0.00569 -0.00007 -0.00091
Nb5 -0.00387 -0.00037 0.00001
Nb6 -0.00387 0.00038 -0.00004
Nb7 -0.00656 0.00177 -0.00257
Nb8 -0.00409 0.00085 -0.00115
Eu1 -0.00370 0.00008 0.00279
Eu2 0.01708 0.00946 0.01413
Eu3 -0.00336 -0.00277 -0.00338
Eu4 -0.00292 0.01525 0.01653
Eu5 -0.00358 0.00034 -0.00074
Eu6 -0.00338 -0.00023 -0.00043

O14 moved by 0.00000 -0.01500 0.00000; energy -114171.327076
O1 0.00294 0.00003 -0.00062
O2 0.00321 0.00043 -0.00061
O3 -0.00588 -0.06263 -0.00466
O4 0.00846 -0.00948 -0.01426
O5 0.00377 -0.00097 0.00144
O6 0.00332 -0.00135 0.00171
O7 0.00792 0.02014 0.00614
O8 -0.01603 -0.01480 -0.00747
O9 0.00320 -0.00075 -0.00074
O10 0.00292 -0.00017 -0.00054
O11 0.00201 -0.01582 0.01533
O12 -0.01962 -0.01904 0.02127
O13 -0.01297 -0.00158 0.00274
O14 -0.13163 0.23958 -0.05533
O15 0.00366 0.00151 0.00191
O16 0.00328 0.00140 0.00156
O17 0.00473 -0.00552 -0.00675
O18 0.00227 -0.00065 0.00025
O19 0.00205 -0.00031 -0.00009
O20 0.00294 0.00148 -0.00124
O21 0.00285 -0.00152 0.00121
O22 0.01063 -0.00185 0.00741
O23 0.00238 0.00123 0.00114
O24 0.00223 0.00094 0.00063
O25 0.00160 -0.00045 -0.00092
O26 0.00060 -0.00424 0.00218
O27 0.00294 -0.00146 -0.00120
O28 0.00199 0.00022 -0.00009
O29 0.00237 -0.00125 0.00112
O30 0.00223 -0.00086 0.00074
O31 0.00340 0.00198 0.00197
O32 0.00224 0.00556 -0.00351
Cr1 -0.00428 0.00052 -0.00013
Cr2 -0.00436 -0.00063 0.00026
Nb1 0.03169 0.03605 -0.00830
Nb2 0.12803 -0.13998 0.07210
Nb3 -0.00700 0.00035 -0.00150
Nb4 -0.00731 -0.00018 -0.00112
Nb5 -0.00543 -0.00037 -0.00021
Nb6 -0.00541 0.00038 -0.00026
Nb7 -0.00884 0.00244 -0.00261
Nb8 -0.00504 0.00087 -0.00168
Eu1 -0.00399 0.00218 0.00301
Eu2 -0.00539 -0.03008 -0.02928
Eu3 -0.00537 -0.00444 -0.00212
Eu4 0.00626 0.00300 0.00257
Eu5 -0.00490 0.00033 -0.00086
Eu6 -0.00469 -0.00021 -0.00056

O14 moved by 0.00000 0.01500 0.00000; energy -114171.327101
O1 -0.00288 -0.00036 0.00050
O2 -0.00291 0.00030 0.00056
O3 0.00592 0.06205 0.00434
O4 -0.00870 0.01020 0.01426
O5 -0.00240 0.00097 -0.00074
O6 -0.00299 0.00131 -0.00085
O7 -0.00927 -0.01976 -0.00682
O8 0.01572 0.01446 0.00663
O9 -0.00290 0.00007 0.00064
O10 -0.00287 0.00023 0.00058
O11 -0.00229 0.01512 -0.01524
O12 0.01953 0.01918 -0.02114
O13 0.01171 0.00126 -0.00370
O14 0.12511 -0.23481 0.04995
O15 -0.00231 -0.00164 -0.00092
O16 -0.00301 -0.00134 -0.00105
O17 -0.00325 0.00504 0.00621
O18 -0.00328 0.00207 0.00054
O19 -0.00362 -0.00032 0.00079
O20 -0.00196 -0.00008 0.00045
O21 -0.00208 0.00095 -0.00070
O22 -0.00888 0.00077 -0.00664
O23 -0.00318 -0.00182 -0.00167
O24 -0.00405 -0.00191 -0.00151
O25 -0.00259 -0.00092 0.00173
O26 0.00108 0.00482 -0.00293
O27 -0.00195 0.00009 0.00041
O28 -0.00367 0.00024 0.00079
O29 -0.00317 0.00184 -0.00165
O30 -0.00405 0.00200 -0.00140
O31 -0.00262 -0.00142 -0.00146
O32 -0.00038 -0.00450 0.00419
Cr1 0.00429 0.00063 0.00013
Cr2 0.00436 -0.00052 -0.00026
Nb1 -0.03105 -0.03578 0.00997
Nb2 -0.11883 0.13429 -0.06592
Nb3 0.00605 -0.00001 0.00015
Nb4 0.00636 0.00000 0.00028
Nb5 0.00729 -0.00035 0.00164
Nb6 0.00726 0.00034 0.00159
Nb7 0.00704 -0.00316 0.00118
Nb8 0.00317 -0.00020 0.00037
Eu1 0.00393 -0.00040 -0.00300
Eu2 0.00351 0.03076 0.02869
Eu3 0.00534 0.00252 0.00209
Eu4 -0.00867 -0.00231 -0.00216
Eu5 0.00597 0.00039 0.00039
Eu6 0.00618 -0.00027 0.00069

O14 moved by -0.01500 0.00000 -0.00004; energy -114171.327261
O1 -0.00670 -0.00064 0.00129
O2 -0.00642 0.00012 0.00129
O3 0.02920 0.00414 -0.00325
O4 -0.00783 0.01179 0.01560
O5 -0.00656 0.00269 -0.00271
O6 -0.00719 0.00314 -0.00255
O7 -0.02712 -0.00841 -0.01916
O8 0.03062 0.01574 0.01290
O9 -0.00662 0.00024 0.00121
O10 -0.00671 0.00046 0.00136
O11 0.00051 0.01798 -0.02152
O12 0.04234 0.00441 -0.01310
O13 -0.00054 -0.01225 0.00890
O14 0.21333 -0.12500 0.09784
O15 -0.00683 -0.00364 -0.00261
O16 -0.00722 -0.00312 -0.00273
O17 -0.00243 -0.00116 0.00117
O18 -0.00591 0.00250 0.00204
O19 -0.00743 -0.00033 0.00139
O20 -0.00522 -0.00111 0.00153
O21 -0.00594 0.00323 -0.00293
O22 -0.01434 0.00935 -0.00763
O23 -0.00690 -0.00390 -0.00352
O24 -0.00822 -0.00381 -0.00292
O25 -0.00626 -0.00270 0.00240
O26 -0.00390 -0.00129 -0.00124
O27 -0.00523 0.00113 0.00152
O28 -0.00748 0.00025 0.00139
O29 -0.00687 0.00387 -0.00354
O30 -0.00823 0.00390 -0.00282
O31 -0.00621 -0.00311 -0.00300
O32 -0.01078 -0.00112 0.00033
Cr1 0.01008 0.00053 -0.00012
Cr2 0.01014 -0.00058 -0.00014
Nb1 -0.05581 -0.00857 -0.00462
Nb2 -0.14951 0.09540 -0.05886
Nb3 0.01503 0.00025 0.00134
Nb4 0.01515 -0.00011 0.00145
Nb5 0.01576 -0.00034 0.00286
Nb6 0.01576 0.00035 0.00283
Nb7 0.01197 -0.00313 0.00439
Nb8 0.01503 0.00344 0.00074
Eu1 0.01226 0.00295 -0.00118
Eu2 -0.03757 0.00136 -0.00553
Eu3 0.01193 -0.00002 0.00434
Eu4 -0.03166 -0.00500 -0.00700
Eu5 0.01320 0.00037 0.00112
Eu6 0.01341 -0.00026 0.00142

O14 moved by 0.01500 0.00000 0.00004; energy -114171.327238
O1 0.00676 0.00030 -0.00141
O2 0.00671 0.00057 -0.00138
O3 -0.02931 -0.00415 0.00349
O4 0.00762 -0.01123 -0.01561
O5 0.00789 -0.00270 0.00335
O6 0.00751 -0.00317 0.00341
O7 0.02627 0.00854 0.01892
O8 -0.03092 -0.01603 -0.01385
O9 0.00687 -0.00094 -0.00130
O10 0.00675 -0.00039 -0.00131
O11 -0.00071 -0.01890 0.02191
O12 -0.04251 -0.00418 0.01300
O13 -0.00082 0.01223 -0.01002
O14 -0.21748 0.13197 -0.10271
O15 0.00820 0.00349 0.00359
O16 0.00748 0.00318 0.00324
O17 0.00402 0.00053 -0.00188
O18 0.00491 -0.00109 -0.00124
O19 0.00585 -0.00030 -0.00069
O20 0.00620 0.00251 -0.00232
O21 0.00671 -0.00381 0.00343
O22 0.01584 -0.01015 0.00829
O23 0.00609 0.00331 0.00300
O24 0.00640 0.00283 0.00205
O25 0.00524 0.00131 -0.00158
O26 0.00551 0.00172 0.00052
O27 0.00621 -0.00250 -0.00233
O28 0.00579 0.00021 -0.00069
O29 0.00607 -0.00329 0.00301
O30 0.00640 -0.00275 0.00216
O31 0.00697 0.00368 0.00351
O32 0.01244 0.00224 0.00042
Cr1 -0.01004 0.00062 0.00012
Cr2 -0.01009 -0.00057 0.00014
Nb1 0.05734 0.00919 0.00583
Nb2 0.15515 -0.10343 0.06458
Nb3 -0.01594 0.00008 -0.00269
Nb4 -0.01606 -0.00007 -0.00228
Nb5 -0.01387 -0.00037 -0.00144
Nb6 -0.01388 0.00037 -0.00151
Nb7 -0.01379 0.00237 -0.00575
Nb8 -0.01681 -0.00269 -0.00209
Eu1 -0.01218 -0.00109 0.00122
Eu2 0.03577 -0.00105 0.00491
Eu3 -0.01188 -0.00191 -0.00438
Eu4 0.02935 0.00540 0.00724
Eu5 -0.01213 0.00034 -0.00160
Eu6 -0.01193 -0.00022 -0.00131

O17 moved by 0.00119 0.00000 -0.01495; energy -114171.327336
O1 0.00146 -0.00008 -0.00037
O2 0.00159 0.00047 -0.00030
O3 0.00169 0.00318 -0.00564
O4 0.00128 -0.00003 -0.00020
O5 0.00223 -0.00067 0.00098
O6 0.00173 -0.00070 0.00106
O7 0.00080 0.00080 0.00027
O8 -0.00068 -0.00258 0.00421
O9 0.00160 -0.00044 -0.00033
O10 0.00146 -0.00006 -0.00028
O11 0.00156 -0.00069 -0.00020
O12 0.00486 0.00332 0.00362
O13 0.00091 -0.00076 0.00017
O14 0.00170 -0.00679 -0.00587
O15 0.00223 0.00059 0.00113
O16 0.00169 0.00071 0.00088
O17 -0.09145 -0.03969 0.19760
O18 0.01296 -0.01209 0.01172
O19 0.00068 -0.00036 0.00012
O20 0.00161 0.00127 -0.00134
O21 -0.01753 0.01118 -0.01948
O22 -0.01248 0.02356 -0.02663
O23 0.00111 0.00075 -0.00023
O24 0.00064 0.00024 0.00007
O25 0.00170 -0.01731 -0.03810
O26 0.00522 -0.00060 -0.08081
O27 0.00190 -0.00085 -0.00053
O28 0.00055 0.00022 0.00008
O29 0.00067 0.00001 -0.00016
O30 0.00065 -0.00014 0.00022
O31 0.01194 0.01187 0.01107
O32 -0.00337 0.00834 0.00167
Cr1 -0.00210 -0.00330 -0.00476
Cr2 -0.00201 -0.00218 0.00947
Nb1 -0.00154 0.00175 0.00020
Nb2 -0.00346 -0.00077 0.00103
Nb3 -0.00378 0.00018 -0.00108
Nb4 -0.00377 -0.00010 -0.00082
Nb5 -0.00256 -0.00025 0.00042
Nb6 -0.00204 0.00069 0.00009
Nb7 0.03361 0.03712 -0.03349
Nb8 0.03301 -0.00154 0.00322
Eu1 -0.00270 0.00089 -0.00026
Eu2 0.00525 -0.00840 -0.01531
Eu3 -0.00274 -0.00098 -0.00031
Eu4 0.01805 -0.00594 -0.01213
Eu5 -0.00213 0.00036 -0.00049
Eu6 -0.00197 -0.00025 -0.00020

O17 moved by -0.00119 0.00000 0.01495; energy -114171.327312
O1 -0.00141 -0.00026 0.00022
O2 -0.00130 0.00026 0.00025
O3 -0.00172 -0.00352 0.00573
O4 -0.00160 0.00076 0.00026
O5 -0.00092 0.00067 -0.00031
O6 -0.00142 0.00066 -0.00021
O7 -0.00214 -0.00080 -0.00095
O8 0.00034 0.00256 -0.00504
O9 -0.00133 -0.00027 0.00026
O10 -0.00142 0.00013 0.00031
O11 -0.00186 0.00000 0.00028
O12 -0.00511 -0.00331 -0.00355
O13 -0.00227 0.00062 -0.00116
O14 -0.00188 0.00674 0.00532
O15 -0.00088 -0.00075 -0.00012
O16 -0.00145 -0.00065 -0.00039
O17 0.09687 0.04109 -0.20030
O18 -0.01352 0.01329 -0.01129
O19 -0.00224 -0.00028 0.00058
O20 -0.00063 0.00013 0.00054
O21 0.01837 -0.01183 0.01979
O22 0.01464 -0.02532 0.02792
O23 -0.00192 -0.00136 -0.00029
O24 -0.00247 -0.00122 -0.00095
O25 -0.00281 0.01589 0.03907
O26 -0.00351 0.00151 0.07976
O27 -0.00092 -0.00052 -0.00028
O28 -0.00223 0.00024 0.00062
O29 -0.00146 0.00054 -0.00040
O30 -0.00248 0.00129 -0.00088
O31 -0.01134 -0.01150 -0.01095
O32 0.00530 -0.00720 -0.00064
Cr1 0.00220 0.00448 0.00483
Cr2 0.00203 0.00117 -0.00945
Nb1 0.00252 -0.00145 0.00119
Nb2 0.00442 0.00064 -0.00028
Nb3 0.00285 0.00015 -0.00027
Nb4 0.00285 -0.00008 0.00000
Nb5 0.00442 -0.00046 0.00100
Nb6 0.00390 0.00002 0.00124
Nb7 -0.04036 -0.04014 0.03641
Nb8 -0.03633 0.00369 -0.00573
Eu1 0.00271 0.00090 0.00025
Eu2 -0.00591 0.00993 0.01634
Eu3 0.00276 -0.00091 0.00031
Eu4 -0.01806 0.00433 0.01057
Eu5 0.00323 0.00037 0.00006
Eu6 0.00346 -0.00024 0.00035

O17 moved by 0.00000 -0.01500 0.00000; energy -114171.327589
O1 0.00005 -0.00016 -0.00006
O2 0.00017 0.00036 -0.00002
O3 0.00243 0.00469 -0.00323
O4 0.00017 0.00060 0.00042
O5 0.00071 -0.00001 0.00036
O6 0.00020 -0.00003 0.00045
O7 -0.00080 -0.00017 -0.00053
O8 0.00135 -0.00452 0.00297
O9 0.00018 -0.00035 -0.00005
O10 0.00005 0.00003 0.00003
O11 -0.00060 -0.00001 -0.00024
O12 -0.00591 0.00272 0.00269
O13 -0.00043 -0.00023 -0.00023
O14 -0.00096 -0.00524 -0.00554
O15 0.00070 -0.00007 0.00050
O16 0.00017 0.00004 0.00027
O17 -0.01515 0.17022 -0.04172
O18 0.03373 -0.00294 -0.00881
O19 -0.00076 -0.00025 0.00041
O20 0.00060 0.00066 -0.00055
O21 0.01758 -0.01585 0.01407
O22 0.00056 -0.02043 0.02075
O23 -0.00017 -0.00182 0.00098
O24 -0.00090 -0.00051 -0.00045
O25 -0.01259 0.01012 0.02097
O26 0.00299 0.00934 0.00072
O27 0.00013 -0.00047 -0.00024
O28 -0.00085 0.00028 0.00035
O29 -0.00006 -0.00178 -0.00099
O30 -0.00082 0.00051 -0.00026
O31 -0.01322 -0.01125 -0.00200
O32 -0.00358 -0.05484 0.00992
Cr1 0.00438 0.00779 0.00483
Cr2 -0.00073 0.00719 -0.00211
Nb1 -0.00164 -0.00064 0.00172
Nb2 0.00198 0.00007 -0.00159
Nb3 -0.00053 0.00018 -0.00067
Nb4 -0.00053 -0.00010 -0.00042
Nb5 0.00126 -0.00056 0.00049
Nb6 0.00060 -0.00008 0.00062
Nb7 -0.00752 -0.05135 0.00626
Nb8 -0.01689 -0.02142 -0.01073
Eu1 -0.00007 0.00092 -0.00013
Eu2 0.00309 -0.00285 0.00891
Eu3 -0.00006 -0.00089 0.00010
Eu4 0.01055 -0.01705 -0.01796
Eu5 0.00046 0.00036 -0.00031
Eu6 0.00067 -0.00023 0.00002

O17 moved by 0.00000 0.01500 0.00000; energy -114171.327566
O1 0.00001 -0.00017 -0.00008
O2 0.00014 0.00036 -0.00003
O3 -0.00246 -0.00500 0.00332
O4 -0.00044 0.00013 -0.00038
O5 0.00065 0.00001 0.00034
O6 0.00015 -0.00002 0.00041
O7 -0.00053 0.00019 -0.00014
O8 -0.00163 0.00452 -0.00381
O9 0.00013 -0.00035 -0.00003
O10 0.00001 0.00004 0.00000
O11 0.00032 -0.00067 0.00031
O12 0.00581 -0.00271 -0.00273
O13 -0.00088 0.00006 -0.00075
O14 0.00073 0.00533 0.00512
O15 0.00065 -0.00007 0.00049
O16 0.00011 0.00003 0.00024
O17 0.01777 -0.17372 0.04193
O18 -0.03498 0.00397 0.00972
O19 -0.00078 -0.00038 0.00030
O20 0.00040 0.00075 -0.00024
O21 -0.01703 0.01561 -0.01363
O22 0.00110 0.01934 -0.01951
O23 -0.00061 0.00124 -0.00149
O24 -0.00089 -0.00045 -0.00041
O25 0.01153 -0.01164 -0.01999
O26 -0.00130 -0.00913 -0.00172
O27 0.00086 -0.00090 -0.00057
O28 -0.00080 0.00018 0.00035
O29 -0.00071 0.00235 0.00046
O30 -0.00098 0.00062 -0.00038
O31 0.01390 0.01180 0.00258
O32 0.00552 0.05692 -0.00981
Cr1 -0.00440 -0.00668 -0.00483
Cr2 0.00066 -0.00833 0.00212
Nb1 0.00256 0.00097 -0.00038
Nb2 -0.00106 -0.00024 0.00239
Nb3 -0.00044 0.00017 -0.00068
Nb4 -0.00044 -0.00009 -0.00041
Nb5 0.00056 -0.00016 0.00092
Nb6 0.00121 0.00080 0.00070
Nb7 0.00490 0.05090 -0.00670
Nb8 0.01400 0.02354 0.00773
Eu1 0.00006 0.00085 0.00012
Eu2 -0.00340 0.00466 -0.00787
Eu3 0.00001 -0.00100 -0.00010
Eu4 -0.01132 0.01627 0.01718
Eu5 0.00057 0.00037 -0.00018
Eu6 0.00077 -0.00027 0.00009

O17 moved by -0.01500 0.00000 -0.00004; energy -114171.327141
O1 -0.00605 -0.00056 0.00116
O2 -0.00597 -0.00006 0.00117
O3 -0.00418 -0.00193 0.00136
O4 -0.00627 0.00138 0.00149
O5 -0.00594 0.00283 -0.00235
O6 -0.00645 0.00283 -0.00226
O7 -0.00728 -0.00300 -0.00291
O8 -0.00486 0.00017 -0.00215
O9 -0.00599 0.00005 0.00116
O10 -0.00606 0.00044 0.00124
O11 -0.00701 0.00000 0.00124
O12 -0.02254 -0.00706 0.00410
O13 -0.00713 0.00291 -0.00325
O14 -0.00338 0.00399 -0.00149
O15 -0.00593 -0.00290 -0.00220
O16 -0.00648 -0.00281 -0.00243
O17 0.23021 -0.01671 -0.07737
O18 -0.05394 0.04018 0.01080
O19 -0.00687 -0.00033 0.00133
O20 -0.00508 -0.00124 0.00192
O21 -0.00269 0.00300 -0.00296
O22 0.04139 -0.01788 0.01494
O23 -0.00578 -0.00280 -0.00389
O24 -0.00749 -0.00351 -0.00268
O25 -0.00888 0.01082 0.01113
O26 0.03009 -0.00197 0.00608
O27 -0.00398 0.00028 0.00101
O28 -0.00671 0.00021 0.00127
O29 -0.00711 0.00526 -0.00176
O30 -0.00749 0.00357 -0.00256
O31 -0.00687 -0.00785 0.00072
O32 0.03249 0.01029 0.01138
Cr1 0.00619 0.00281 0.00037
Cr2 0.00877 -0.00379 -0.00604
Nb1 0.01496 -0.00244 0.00427
Nb2 0.01405 0.00320 -0.00299
Nb3 0.01351 0.00014 0.00104
Nb4 0.01350 -0.00006 0.00129
Nb5 0.01442 -0.00044 0.00338
Nb6 0.01410 0.00024 0.00211
Nb7 -0.10705 -0.03132 0.02647
Nb8 -0.07457 0.00477 -0.00841
Eu1 0.01144 0.00089 0.00115
Eu2 -0.02665 0.01017 0.00741
Eu3 0.01154 -0.00089 0.00130
Eu4 -0.03805 -0.00096 0.00319
Eu5 0.01195 0.00038 0.00100
Eu6 0.01214 -0.00026 0.00124

O17 moved by 0.01500 0.00000 0.00004; energy -114171.327182
O1 0.00612 0.00024 -0.00126
O2 0.00626 0.00076 -0.00126
O3 0.00412 0.00163 -0.00128
O4 0.00599 -0.00070 -0.00140
O5 0.00730 -0.00285 0.00299
O6 0.00681 -0.00286 0.00314
O7 0.00593 0.00299 0.00228
O8 0.00456 -0.00029 0.00130
O9 0.00625 -0.00074 -0.00127
O10 0.00613 -0.00037 -0.00118
O11 0.00677 -0.00069 -0.00114
O12 0.02304 0.00731 -0.00425
O13 0.00576 -0.00307 0.00229
O14 0.00308 -0.00396 0.00090
O15 0.00732 0.00276 0.00316
O16 0.00677 0.00288 0.00296
O17 -0.22513 0.01641 0.07423
O18 0.05130 -0.03744 -0.00961
O19 0.00531 -0.00030 -0.00062
O20 0.00607 0.00264 -0.00270
O21 0.00364 -0.00372 0.00372
O22 -0.03947 0.01684 -0.01409
O23 0.00502 0.00224 0.00337
O24 0.00571 0.00255 0.00183
O25 0.00769 -0.01206 -0.01018
O26 -0.02841 0.00233 -0.00688
O27 0.00500 -0.00167 -0.00183
O28 0.00505 0.00025 -0.00057
O29 0.00631 -0.00463 0.00127
O30 0.00571 -0.00244 0.00191
O31 0.00753 0.00832 -0.00020
O32 -0.03082 -0.00944 -0.01055
Cr1 -0.00630 -0.00164 -0.00032
Cr2 -0.00876 0.00254 0.00588
Nb1 -0.01403 0.00281 -0.00295
Nb2 -0.01310 -0.00341 0.00390
Nb3 -0.01449 0.00020 -0.00240
Nb4 -0.01449 -0.00012 -0.00214
Nb5 -0.01260 -0.00029 -0.00194
Nb6 -0.01229 0.00049 -0.00080
Nb7 0.10222 0.02795 -0.02342
Nb8 0.07146 -0.00227 0.00519
Eu1 -0.01145 0.00100 -0.00115
Eu2 0.02644 -0.00881 -0.00636
Eu3 -0.01155 -0.00106 -0.00130
Eu4 0.03791 -0.00040 -0.00454
Eu5 -0.01095 0.00033 -0.00155
Eu6 -0.01074 -0.00021 -0.00120

O18 moved by 0.00119 0.00000 -0.01495; energy -114171.327317
O1 0.00224 -0.00004 -0.00050
O2 0.00236 0.00049 -0.00050
O3 0.00236 -0.00062 -0.00032
O4 0.00208 0.00021 -0.00039
O5 0.00308 -0.00105 0.00129
O6 0.00258 -0.00102 0.00142
O7 0.00171 0.00102 0.00066
O8 0.00228 0.00150 0.00064
O9 0.00234 -0.00049 -0.00050
O10 0.00225 -0.00014 -0.00042
O11 0.00211 -0.00018 -0.00041
O12 0.00239 0.00006 -0.00049
O13 0.00171 -0.00109 0.00049
O14 0.00194 -0.00034 0.00017
O15 0.00311 0.00096 0.00147
O16 0.00255 0.00108 0.00123
O17 0.01487 -0.01218 0.01147
O18 -0.11879 -0.00768 0.19886
O19 0.00201 -0.00015 -0.00044
O20 0.00780 0.00079 -0.00642
O21 -0.01710 0.01534 -0.03762
O22 -0.02531 0.01389 -0.00998
O23 -0.00709 0.00221 0.00285
O24 0.00155 0.00088 0.00076
O25 -0.00324 -0.00709 -0.03002
O26 0.01248 -0.02138 -0.03854
O27 -0.00307 -0.00046 0.00203
O28 0.00098 0.00043 0.00027
O29 0.00866 -0.01250 -0.00272
O30 0.00103 -0.00029 0.00001
O31 -0.00674 0.00423 0.00696
O32 0.02109 0.01952 0.01355
Cr1 0.00870 -0.00264 -0.00253
Cr2 0.01615 -0.00336 -0.02269
Nb1 -0.00443 0.00028 -0.00007
Nb2 -0.00479 -0.00018 0.00007
Nb3 -0.00557 0.00018 -0.00130
Nb4 -0.00555 -0.00009 -0.00105
Nb5 -0.00636 0.00055 -0.00608
Nb6 -0.00053 0.00169 0.00632
Nb7 0.05084 -0.01593 0.00034
Nb8 0.04739 0.02779 -0.08502
Eu1 -0.00417 0.00097 -0.00047
Eu2 -0.00204 -0.00272 -0.00529
Eu3 -0.00416 -0.00098 -0.00044
Eu4 -0.00461 -0.00158 0.00449
Eu5 -0.00375 0.00044 -0.00079
Eu6 -0.00335 -0.00035 -0.00032

O18 moved by -0.00119 0.00000 0.01495; energy -114171.327369
O1 -0.00214 -0.00030 0.00038
O2 -0.00203 0.00021 0.00040
O3 -0.00237 0.00027 0.00042
O4 -0.00232 0.00049 0.00046
O5 -0.00167 0.00101 -0.00061
O6 -0.00217 0.00097 -0.00053
O7 -0.00302 -0.00103 -0.00129
O8 -0.00260 -0.00149 -0.00149
O9 -0.00202 -0.00021 0.00038
O10 -0.00216 0.00020 0.00047
O11 -0.00234 -0.00050 0.00052
O12 -0.00239 -0.00001 0.00043
O13 -0.00303 0.00093 -0.00143
O14 -0.00219 0.00040 -0.00067
O15 -0.00169 -0.00108 -0.00048
O16 -0.00220 -0.00100 -0.00069
O17 -0.01373 0.01173 -0.01172
O18 0.11156 0.00670 -0.19073
O19 -0.00350 -0.00049 0.00119
O20 -0.00684 0.00067 0.00558
O21 0.01727 -0.01519 0.03755
O22 0.02684 -0.01478 0.01096
O23 0.00636 -0.00292 -0.00326
O24 -0.00331 -0.00185 -0.00158
O25 0.00212 0.00525 0.03096
O26 -0.01027 0.02138 0.03719
O27 0.00410 -0.00084 -0.00276
O28 -0.00259 0.00005 0.00046
O29 -0.00940 0.01299 0.00206
O30 -0.00278 0.00142 -0.00062
O31 0.00736 -0.00385 -0.00663
O32 -0.01889 -0.01790 -0.01230
Cr1 -0.00837 0.00367 0.00229
Cr2 -0.01742 0.00352 0.02375
Nb1 0.00529 0.00009 0.00141
Nb2 0.00564 -0.00002 0.00077
Nb3 0.00451 0.00019 -0.00006
Nb4 0.00448 -0.00010 0.00018
Nb5 0.00809 -0.00128 0.00749
Nb6 0.00227 -0.00095 -0.00505
Nb7 -0.05142 0.01438 -0.00112
Nb8 -0.04263 -0.02528 0.07496
Eu1 0.00409 0.00091 0.00045
Eu2 0.00099 0.00346 0.00585
Eu3 0.00407 -0.00096 0.00043
Eu4 0.00313 0.00103 -0.00449
Eu5 0.00469 0.00031 0.00021
Eu6 0.00467 -0.00017 0.00033

O18 moved by 0.00000 -0.01500 0.00000; energy -114171.327493
O1 0.00168 -0.00007 -0.00040
O2 0.00183 0.00046 -0.00038
O3 0.00106 0.00019 -0.00005
O4 0.00150 0.00019 -0.00028
O5 0.00248 -0.00078 0.00105
O6 0.00199 -0.00080 0.00117
O7 0.00115 0.00075 0.00039
O8 0.00183 0.00022 0.00005
O9 0.00179 -0.00045 -0.00038
O10 0.00171 -0.00009 -0.00032
O11 0.00157 -0.00029 -0.00026
O12 0.00223 0.00062 -0.00071
O13 0.00110 -0.00085 0.00027
O14 0.00165 -0.00132 0.00076
O15 0.00251 0.00071 0.00123
O16 0.00196 0.00082 0.00100
O17 0.03984 -0.00358 -0.01010
O18 -0.06971 0.18277 -0.01440
O19 0.00117 -0.00036 -0.00005
O20 0.00053 0.00497 -0.00046
O21 -0.00540 -0.00191 -0.00541
O22 0.02881 -0.02236 0.00616
O23 0.00508 -0.00312 0.00586
O24 0.00082 0.00007 0.00027
O25 -0.00318 -0.00178 0.00656
O26 -0.01075 0.01134 0.01539
O27 -0.00490 -0.00153 -0.00066
O28 0.00015 0.00045 0.00028
O29 0.00925 -0.01068 -0.00597
O30 0.00098 -0.00008 0.00041
O31 -0.01124 -0.06445 -0.01004
O32 -0.01345 -0.00761 0.00459
Cr1 0.00903 0.01091 0.00512
Cr2 0.03475 -0.04975 -0.01456
Nb1 -0.00364 0.00006 -0.00001
Nb2 -0.00305 -0.00022 0.00012
Nb3 -0.00431 0.00018 -0.00117
Nb4 -0.00431 -0.00010 -0.00088
Nb5 -0.00105 0.00279 -0.00544
Nb6 -0.00239 -0.00254 0.00043
Nb7 -0.01708 -0.00157 0.00632
Nb8 0.00927 -0.04409 0.01418
Eu1 -0.00314 0.00094 -0.00033
Eu2 0.00108 0.00135 0.00186
Eu3 -0.00315 -0.00098 -0.00035
Eu4 -0.00312 0.00139 0.00005
Eu5 -0.00262 0.00040 -0.00077
Eu6 -0.00233 -0.00021 -0.00013

O18 moved by 0.00000 0.01500 0.00000; energy -114171.327520
O1 -0.00163 -0.00027 0.00025
O2 -0.00152 0.00024 0.00028
O3 -0.00113 -0.00053 0.00021
O4 -0.00180 0.00051 0.00038
O5 -0.00113 0.00076 -0.00041
O6 -0.00164 0.00075 -0.00032
O7 -0.00250 -0.00077 -0.00103
O8 -0.00217 -0.00026 -0.00091
O9 -0.00154 -0.00024 0.00028
O10 -0.00166 0.00016 0.00034
O11 -0.00182 -0.00040 0.00036
O12 -0.00227 -0.00054 0.00068
O13 -0.00249 0.00072 -0.00125
O14 -0.00194 0.00139 -0.00125
O15 -0.00112 -0.00084 -0.00025
O16 -0.00167 -0.00074 -0.00049
O17 -0.03781 0.00333 0.00918
O18 0.07016 -0.18011 0.01111
O19 -0.00272 -0.00028 0.00078
O20 0.00048 -0.00361 -0.00034
O21 0.00633 0.00118 0.00606
O22 -0.02630 0.02070 -0.00522
O23 -0.00588 0.00247 -0.00641
O24 -0.00263 -0.00105 -0.00112
O25 0.00211 0.00058 -0.00541
O26 0.01221 -0.01042 -0.01608
O27 0.00591 0.00018 -0.00018
O28 -0.00180 0.00002 0.00045
O29 -0.01015 0.01136 0.00549
O30 -0.00280 0.00123 -0.00105
O31 0.01165 0.06466 0.01047
O32 0.01522 0.00859 -0.00413
Cr1 -0.00896 -0.00972 -0.00498
Cr2 -0.03788 0.05088 0.01631
Nb1 0.00459 0.00028 0.00137
Nb2 0.00401 0.00003 0.00073
Nb3 0.00335 0.00016 -0.00020
Nb4 0.00334 -0.00009 0.00003
Nb5 0.00291 -0.00356 0.00691
Nb6 0.00419 0.00326 0.00088
Nb7 0.01600 -0.00129 -0.00596
Nb8 -0.01087 0.04370 -0.01523
Eu1 0.00313 0.00094 0.00034
Eu2 -0.00203 -0.00050 -0.00131
Eu3 0.00314 -0.00098 0.00034
Eu4 0.00171 -0.00194 -0.00018
Eu5 0.00366 0.00037 0.00027
Eu6 0.00378 -0.00031 0.00023

O18 moved by -0.01500 0.00000 -0.00004; energy -114171.327182
O1 -0.00522 -0.00050 0.00098
O2 -0.00513 0.00001 0.00103
O3 -0.00543 -0.00014 0.00128
O4 -0.00547 0.00073 0.00106
O5 -0.00506 0.00246 -0.00198
O6 -0.00557 0.00244 -0.00190
O7 -0.00638 -0.00243 -0.00264
O8 -0.00592 -0.00213 -0.00287
O9 -0.00513 0.00000 0.00101
O10 -0.00525 0.00039 0.00107
O11 -0.00544 -0.00067 0.00110
O12 -0.00564 -0.00079 0.00100
O13 -0.00640 0.00239 -0.00283
O14 -0.00557 0.00281 -0.00205
O15 -0.00506 -0.00253 -0.00183
O16 -0.00559 -0.00243 -0.00208
O17 -0.05101 0.03346 0.00861
O18 0.22533 -0.07054 -0.09549
O19 -0.00638 -0.00042 0.00103
O20 -0.00787 0.00068 0.00635
O21 0.03056 -0.01562 0.02347
O22 -0.00011 -0.00106 0.00260
O23 -0.00690 0.00818 -0.00862
O24 -0.00658 -0.00311 -0.00215
O25 0.01823 0.00201 -0.00082
O26 -0.00741 0.01225 0.00122
O27 -0.00315 -0.00614 -0.00433
O28 -0.00534 -0.00014 0.00141
O29 -0.00627 0.01466 0.00779
O30 -0.00686 0.00331 -0.00246
O31 0.02572 0.01111 0.00832
O32 -0.00821 -0.00810 0.00381
Cr1 -0.02035 0.00199 0.00312
Cr2 -0.05942 0.01901 0.00677
Nb1 0.01271 0.00007 0.00222
Nb2 0.01246 0.00012 0.00168
Nb3 0.01162 0.00015 0.00082
Nb4 0.01162 -0.00008 0.00106
Nb5 0.01319 0.00026 0.00462
Nb6 0.01220 0.00018 0.00062
Nb7 -0.05685 0.00707 -0.01373
Nb8 -0.09030 -0.01127 0.04682
Eu1 0.00992 0.00088 0.00108
Eu2 0.00966 0.00377 0.00425
Eu3 0.00993 -0.00095 0.00107
Eu4 0.00693 -0.00138 -0.00345
Eu5 0.01047 0.00040 0.00102
Eu6 0.01070 -0.00036 0.00099

O18 moved by 0.01500 0.00000 0.00004; energy -114171.327166
O1 0.00524 0.00017 -0.00108
O2 0.00539 0.00070 -0.00106
O3 0.00534 -0.00018 -0.00117
O4 0.00512 0.00000 -0.00100
O5 0.00635 -0.00242 0.00264
O6 0.00585 -0.00245 0.00275
O7 0.00499 0.00241 0.00194
O8 0.00555 0.00206 0.00200
O9 0.00538 -0.00069 -0.00107
O10 0.00526 -0.00033 -0.00101
O11 0.00510 -0.00002 -0.00101
O12 0.00556 0.00086 -0.00104
O13 0.00501 -0.00252 0.00183
O14 0.00524 -0.00273 0.00151
O15 0.00636 0.00235 0.00279
O16 0.00581 0.00246 0.00258
O17 0.05425 -0.03522 -0.00966
O18 -0.22660 0.06937 0.09847
O19 0.00477 -0.00022 -0.00032
O20 0.00869 0.00073 -0.00700
O21 -0.02972 0.01506 -0.02297
O22 0.00174 0.00033 -0.00185
O23 0.00597 -0.00854 0.00793
O24 0.00474 0.00213 0.00128
O25 -0.01918 -0.00323 0.00173
O26 0.00914 -0.01176 -0.00179
O27 0.00410 0.00466 0.00342
O28 0.00365 0.00058 -0.00070
O29 0.00544 -0.01384 -0.00814
O30 0.00501 -0.00215 0.00179
O31 -0.02458 -0.01032 -0.00783
O32 0.01019 0.00938 -0.00330
Cr1 0.02001 -0.00096 -0.00325
Cr2 0.05650 -0.01700 -0.00493
Nb1 -0.01169 0.00028 -0.00087
Nb2 -0.01143 -0.00032 -0.00083
Nb3 -0.01249 0.00020 -0.00216
Nb4 -0.01248 -0.00011 -0.00188
Nb5 -0.01132 -0.00097 -0.00314
Nb6 -0.01032 0.00056 0.00066
Nb7 0.05531 -0.00922 0.01308
Nb8 0.08996 0.01294 -0.05242
Eu1 -0.00982 0.00092 -0.00107
Eu2 -0.01061 -0.00309 -0.00380
Eu3 -0.00984 -0.00094 -0.00106
Eu4 -0.00834 0.00091 0.00345
Eu5 -0.00933 0.00031 -0.00151
Eu6 -0.00916 -0.00011 -0.00090

O21 moved by 0.00119 0.00000 -0.01495; energy -114171.327279
O1 -0.00246 -0.00030 0.00043
O2 -0.00239 0.00020 0.00048
O3 -0.00228 0.00004 0.00055
O4 -0.00265 0.00055 0.00054
O5 -0.00207 0.00117 -0.00079
O6 -0.00256 0.00114 -0.00070
O7 -0.00342 -0.00119 -0.00146
O8 -0.00291 -0.00149 -0.00178
O9 -0.00240 -0.00017 0.00046
O10 -0.00252 0.00023 0.00053
O11 -0.00270 -0.00050 0.00055
O12 -0.00284 -0.00008 0.00045
O13 -0.00343 0.00109 -0.00159
O14 -0.00282 0.00080 -0.00125
O15 -0.00206 -0.00126 -0.00061
O16 -0.00257 -0.00115 -0.00084
O17 -0.00231 0.01223 -0.01884
O18 0.02035 -0.00469 -0.03411
O19 -0.00396 -0.00154 0.00001
O20 -0.00723 -0.00498 0.00268
O21 0.08612 -0.03907 0.21990
O22 0.01190 0.00410 -0.00116
O23 0.00137 -0.00067 -0.02774
O24 -0.00330 -0.00170 -0.00162
O25 0.00547 0.00859 0.00829
O26 0.00188 0.00140 0.00970
O27 0.00894 -0.00718 -0.00288
O28 -0.00180 -0.00053 0.00033
O29 -0.01198 0.01129 -0.00156
O30 -0.00393 0.00182 -0.00131
O31 0.01049 0.00609 -0.02264
O32 -0.01596 -0.00756 -0.00914
Cr1 0.01122 -0.02637 -0.03423
Cr2 -0.02258 0.00272 -0.03547
Nb1 0.00616 0.00016 0.00164
Nb2 0.00644 -0.00009 0.00086
Nb3 0.00532 0.00016 0.00006
Nb4 0.00531 -0.00009 0.00027
Nb5 0.00396 -0.00145 0.00983
Nb6 0.00677 0.00450 -0.00351
Nb7 -0.02466 -0.01892 0.00834
Nb8 -0.07884 0.05934 -0.06500
Eu1 0.00473 0.00092 0.00050
Eu2 0.00245 0.00246 0.00515
Eu3 0.00478 -0.00096 0.00052
Eu4 0.00430 0.00106 -0.00458
Eu5 0.00536 0.00030 0.00064
Eu6 0.00531 -0.00040 0.00014

O21 moved by -0.00119 0.00000 0.01495; energy -114171.327308
O1 0.00251 -0.00003 -0.00055
O2 0.00268 0.00054 -0.00052
O3 0.00222 -0.00038 -0.00044
O4 0.00235 0.00018 -0.00048
O5 0.00341 -0.00116 0.00145
O6 0.00292 -0.00118 0.00156
O7 0.00207 0.00120 0.00077
O8 0.00255 0.00145 0.00091
O9 0.00268 -0.00051 -0.00053
O10 0.00257 -0.00016 -0.00048
O11 0.00242 -0.00021 -0.00047
O12 0.00279 0.00015 -0.00050
O13 0.00208 -0.00124 0.00060
O14 0.00253 -0.00073 0.00073
O15 0.00341 0.00110 0.00161
O16 0.00287 0.00122 0.00136
O17 0.00376 -0.01264 0.01804
O18 -0.02135 0.00581 0.03499
O19 0.00241 0.00089 0.00070
O20 0.00825 0.00637 -0.00327
O21 -0.08435 0.04131 -0.21471
O22 -0.01005 -0.00508 0.00206
O23 -0.00248 0.00018 0.02687
O24 0.00155 0.00076 0.00077
O25 -0.00661 -0.01003 -0.00739
O26 -0.00011 -0.00101 -0.01063
O27 -0.00789 0.00579 0.00201
O28 0.00015 0.00097 0.00041
O29 0.01125 -0.01073 0.00127
O30 0.00214 -0.00068 0.00068
O31 -0.00973 -0.00507 0.02301
O32 0.01789 0.00880 0.00972
Cr1 -0.01250 0.02892 0.03465
Cr2 0.01949 -0.00463 0.02940
Nb1 -0.00520 0.00020 -0.00028
Nb2 -0.00548 -0.00011 -0.00003
Nb3 -0.00627 0.00019 -0.00141
Nb4 -0.00626 -0.00011 -0.00110
Nb5 -0.00214 0.00073 -0.00837
Nb6 -0.00498 -0.00375 0.00483
Nb7 0.02264 0.01815 -0.00992
Nb8 0.08076 -0.06241 0.06506
Eu1 -0.00475 0.00087 -0.00051
Eu2 -0.00348 -0.00174 -0.00460
Eu3 -0.00475 -0.00095 -0.00052
Eu4 -0.00567 -0.00154 0.00450
Eu5 -0.00437 0.00042 -0.00118
Eu6 -0.00391 -0.00009 -0.00008

O21 moved by 0.00000 -0.01500 0.00000; energy -114171.327354
O1 0.00339 0.00008 -0.00073
O2 0.00350 0.00057 -0.00069
O3 0.00339 -0.00057 -0.00077
O4 0.00316 0.00013 -0.00063
O5 0.00427 -0.00155 0.00179
O6 0.00375 -0.00157 0.00189
O7 0.00297 0.00157 0.00115
O8 0.00324 0.00169 0.00121
O9 0.00346 -0.00058 -0.00069
O10 0.00334 -0.00017 -0.00063
O11 0.00322 -0.00014 -0.00063
O12 0.00345 0.00018 -0.00064
O13 0.00294 -0.00162 0.00094
O14 0.00340 -0.00121 0.00107
O15 0.00429 0.00146 0.00197
O16 0.00374 0.00156 0.00173
O17 0.00410 -0.01602 0.01143
O18 -0.01596 -0.00082 0.01455
O19 0.00175 -0.00183 -0.00050
O20 -0.00787 -0.00206 -0.00367
O21 -0.11205 0.20184 -0.05209
O22 -0.00968 -0.00336 0.00198
O23 -0.00066 0.00818 0.00014
O24 0.00274 0.00165 0.00113
O25 -0.01117 -0.06516 -0.00447
O26 0.00902 -0.01131 -0.01146
O27 0.01462 -0.01164 -0.01196
O28 0.00411 -0.00183 0.00046
O29 0.01511 -0.00677 0.01197
O30 0.00202 -0.00064 0.00062
O31 -0.01147 -0.00991 -0.00634
O32 0.00955 0.01710 0.00445
Cr1 0.02137 -0.02952 -0.00107
Cr2 0.00595 -0.03383 -0.01617
Nb1 -0.00703 0.00032 -0.00029
Nb2 -0.00735 -0.00015 -0.00041
Nb3 -0.00809 0.00017 -0.00158
Nb4 -0.00811 -0.00009 -0.00136
Nb5 -0.00726 0.00237 0.00515
Nb6 -0.00066 0.00334 -0.00523
Nb7 0.02784 0.03321 -0.00394
Nb8 0.07011 -0.07068 0.06469
Eu1 -0.00626 0.00091 -0.00068
Eu2 -0.00658 -0.00273 -0.00189
Eu3 -0.00626 -0.00092 -0.00068
Eu4 -0.00628 0.00046 0.00229
Eu5 -0.00546 0.00035 -0.00047
Eu6 -0.00558 -0.00047 -0.00093

O21 moved by 0.00000 0.01500 0.00000; energy -114171.327337
O1 -0.00331 -0.00041 0.00059
O2 -0.00316 0.00014 0.00061
O3 -0.00345 0.00024 0.00090
O4 -0.00347 0.00057 0.00071
O5 -0.00291 0.00152 -0.00113
O6 -0.00340 0.00151 -0.00102
O7 -0.00430 -0.00159 -0.00181
O8 -0.00359 -0.00174 -0.00208
O9 -0.00318 -0.00013 0.00060
O10 -0.00327 0.00024 0.00066
O11 -0.00348 -0.00056 0.00072
O12 -0.00351 -0.00011 0.00062
O13 -0.00431 0.00147 -0.00194
O14 -0.00368 0.00129 -0.00158
O15 -0.00289 -0.00160 -0.00096
O16 -0.00345 -0.00149 -0.00121
O17 -0.00258 0.01542 -0.01220
O18 0.01482 0.00227 -0.01363
O19 -0.00328 0.00121 0.00123
O20 0.00885 0.00353 0.00281
O21 0.11205 -0.20408 0.04638
O22 0.01160 0.00229 -0.00114
O23 0.00015 -0.00887 -0.00063
O24 -0.00455 -0.00262 -0.00201
O25 0.01025 0.06395 0.00535
O26 -0.00723 0.01175 0.01067
O27 -0.01392 0.01039 0.01132
O28 -0.00577 0.00231 0.00022
O29 -0.01607 0.00725 -0.01260
O30 -0.00381 0.00177 -0.00124
O31 0.01224 0.01036 0.00675
O32 -0.00759 -0.01559 -0.00386
Cr1 -0.02406 0.03439 0.00303
Cr2 -0.00591 0.03283 0.01636
Nb1 0.00797 0.00003 0.00164
Nb2 0.00828 -0.00003 0.00125
Nb3 0.00710 0.00018 0.00023
Nb4 0.00711 -0.00009 0.00052
Nb5 0.00915 -0.00309 -0.00382
Nb6 0.00235 -0.00274 0.00656
Nb7 -0.02993 -0.03410 0.00284
Nb8 -0.06815 0.06907 -0.06201
Eu1 0.00622 0.00095 0.00067
Eu2 0.00558 0.00348 0.00235
Eu3 0.00621 -0.00097 0.00068
Eu4 0.00484 -0.00099 -0.00242
Eu5 0.00650 0.00039 -0.00001
Eu6 0.00705 -0.00002 0.00105

O21 moved by -0.01500 0.00000 -0.00004; energy -114171.327124
O1 -0.00597 -0.00057 0.00113
O2 -0.00583 -0.00004 0.00114
O3 -0.00601 0.00033 0.00123
O4 -0.00613 0.00073 0.00123
O5 -0.00582 0.00276 -0.00231
O6 -0.00631 0.00276 -0.00221
O7 -0.00717 -0.00280 -0.00295
O8 -0.00676 -0.00303 -0.00322
O9 -0.00586 0.00005 0.00113
O10 -0.00591 0.00042 0.00118
O11 -0.00610 -0.00076 0.00124
O12 -0.00591 -0.00027 0.00114
O13 -0.00721 0.00271 -0.00313
O14 -0.00646 0.00250 -0.00292
O15 -0.00579 -0.00285 -0.00213
O16 -0.00637 -0.00275 -0.00239
O17 -0.00230 0.01691 -0.01854
O18 0.02962 -0.00512 -0.01442
O19 -0.00620 -0.00054 0.00145
O20 -0.00603 -0.00489 -0.00774
O21 0.23167 -0.11155 0.10285
O22 0.00068 -0.00968 0.00569
O23 -0.01404 0.00012 0.00069
O24 -0.00759 -0.00316 -0.00263
O25 0.02460 0.01076 -0.00461
O26 -0.00629 0.01365 0.01069
O27 -0.00535 0.00904 0.00821
O28 -0.00755 0.00056 0.00087
O29 -0.01690 0.01617 -0.01338
O30 -0.00705 0.00356 -0.00256
O31 0.02581 0.01209 0.01232
O32 -0.01894 -0.00612 -0.01406
Cr1 -0.05405 0.00479 -0.00200
Cr2 -0.05743 0.00413 -0.00476
Nb1 0.01419 0.00021 0.00244
Nb2 0.01428 -0.00008 0.00204
Nb3 0.01322 0.00015 0.00098
Nb4 0.01324 -0.00006 0.00128
Nb5 0.01016 0.00063 0.00021
Nb6 0.01445 0.00323 0.00574
Nb7 -0.04665 -0.00925 -0.00722
Nb8 -0.10199 0.05237 -0.05889
Eu1 0.01125 0.00095 0.00122
Eu2 0.00996 0.00175 0.00351
Eu3 0.01126 -0.00097 0.00122
Eu4 0.01000 0.00104 -0.00095
Eu5 0.01176 0.00034 0.00076
Eu6 0.01184 -0.00022 0.00144

O21 moved by 0.01500 0.00000 0.00004; energy -114171.327135
O1 0.00605 0.00024 -0.00124
O2 0.00614 0.00074 -0.00123
O3 0.00594 -0.00067 -0.00110
O4 0.00583 -0.00004 -0.00113
O5 0.00718 -0.00279 0.00296
O6 0.00666 -0.00280 0.00309
O7 0.00583 0.00276 0.00231
O8 0.00641 0.00300 0.00235
O9 0.00612 -0.00074 -0.00124
O10 0.00598 -0.00036 -0.00113
O11 0.00584 0.00006 -0.00114
O12 0.00585 0.00033 -0.00119
O13 0.00581 -0.00285 0.00213
O14 0.00618 -0.00243 0.00239
O15 0.00719 0.00271 0.00311
O16 0.00666 0.00282 0.00291
O17 0.00396 -0.01777 0.01806
O18 -0.03089 0.00663 0.01542
O19 0.00466 -0.00009 -0.00073
O20 0.00686 0.00612 0.00675
O21 -0.23109 0.11277 -0.10612
O22 0.00114 0.00883 -0.00491
O23 0.01299 -0.00065 -0.00085
O24 0.00581 0.00221 0.00178
O25 -0.02580 -0.01216 0.00547
O26 0.00817 -0.01347 -0.01158
O27 0.00638 -0.01035 -0.00898
O28 0.00590 -0.00009 -0.00019
O29 0.01573 -0.01513 0.01255
O30 0.00530 -0.00245 0.00193
O31 -0.02503 -0.01164 -0.01190
O32 0.02116 0.00734 0.01505
Cr1 0.05261 -0.00154 0.00293
Cr2 0.05678 -0.00530 0.00316
Nb1 -0.01324 0.00012 -0.00109
Nb2 -0.01333 -0.00009 -0.00120
Nb3 -0.01420 0.00019 -0.00234
Nb4 -0.01422 -0.00011 -0.00213
Nb5 -0.00837 -0.00134 0.00122
Nb6 -0.01270 -0.00249 -0.00442
Nb7 0.04532 0.00873 0.00568
Nb8 0.10258 -0.05575 0.06181
Eu1 -0.01125 0.00094 -0.00121
Eu2 -0.01097 -0.00107 -0.00302
Eu3 -0.01124 -0.00095 -0.00122
Eu4 -0.01138 -0.00153 0.00089
Eu5 -0.01078 0.00037 -0.00129
Eu6 -0.01045 -0.00025 -0.00137

O22 moved by 0.00119 0.00000 -0.01495; energy -114171.327889
O1 -0.00170 -0.00029 0.00026
O2 -0.00159 0.00025 0.00030
O3 -0.00117 -0.00344 0.00434
O4 -0.00187 0.00081 0.00052
O5 -0.00119 0.00079 -0.00043
O6 -0.00170 0.00077 -0.00034
O7 -0.00270 -0.00098 -0.00127
O8 0.00078 0.00388 -0.00785
O9 -0.00160 -0.00023 0.00028
O10 -0.00171 0.00015 0.00035
O11 -0.00158 -0.00003 0.00015
O12 -0.00058 -0.00496 -0.00532
O13 -0.00260 0.00054 -0.00112
O14 -0.00690 0.00627 0.00083
O15 -0.00119 -0.00088 -0.00028
O16 -0.00173 -0.00075 -0.00052
O17 0.01196 0.01996 -0.02565
O18 0.00185 0.00397 -0.00762
O19 -0.00248 -0.00030 0.00061
O20 -0.00075 0.00016 0.00046
O21 0.00566 0.00212 -0.00183
O22 0.05746 -0.03177 0.13460
O23 -0.00202 -0.00157 -0.00139
O24 -0.00277 -0.00135 -0.00106
O25 0.00371 -0.00620 0.01207
O26 0.00919 -0.00999 0.00170
O27 -0.00114 -0.00012 -0.00038
O28 -0.00251 0.00029 0.00066
O29 -0.00210 0.00099 -0.00116
O30 -0.00280 0.00140 -0.00097
O31 -0.01254 -0.00312 -0.00881
O32 0.01033 0.00657 -0.03389
Cr1 0.00088 0.00220 0.00511
Cr2 0.00313 0.00187 -0.00350
Nb1 0.00307 -0.00012 0.00073
Nb2 0.00526 -0.00205 0.00213
Nb3 0.00349 0.00017 -0.00020
Nb4 0.00348 -0.00008 0.00005
Nb5 0.00499 -0.00061 0.00113
Nb6 0.00437 0.00024 0.00139
Nb7 -0.05899 0.04791 -0.04969
Nb8 -0.01128 -0.00762 0.01185
Eu1 0.00324 0.00099 0.00034
Eu2 0.00139 -0.01554 -0.01540
Eu3 0.00329 -0.00098 0.00039
Eu4 -0.01606 -0.00943 -0.01206
Eu5 0.00375 0.00040 0.00013
Eu6 0.00398 -0.00028 0.00042

O22 moved by -0.00119 0.00000 0.01495; energy -114171.327887
O1 0.00179 -0.00005 -0.00042
O2 0.00191 0.00046 -0.00040
O3 0.00118 0.00311 -0.00424
O4 0.00163 -0.00011 -0.00043
O5 0.00260 -0.00083 0.00110
O6 0.00209 -0.00085 0.00121
O7 0.00138 0.00097 0.00062
O8 -0.00101 -0.00399 0.00714
O9 0.00190 -0.00046 -0.00041
O10 0.00178 -0.00008 -0.00034
O11 0.00137 -0.00066 -0.00006
O12 0.00058 0.00518 0.00540
O13 0.00128 -0.00071 0.00019
O14 0.00658 -0.00621 -0.00142
O15 0.00262 0.00075 0.00127
O16 0.00206 0.00086 0.00103
O17 -0.01071 -0.02024 0.02494
O18 -0.00279 -0.00300 0.00878
O19 0.00098 -0.00034 0.00011
O20 0.00178 0.00127 -0.00128
O21 -0.00495 -0.00265 0.00226
O22 -0.05708 0.03030 -0.13641
O23 0.00129 0.00100 0.00090
O24 0.00100 0.00040 0.00022
O25 -0.00479 0.00477 -0.01127
O26 -0.00766 0.01041 -0.00263
O27 0.00217 -0.00127 -0.00045
O28 0.00091 0.00018 0.00006
O29 0.00137 -0.00044 0.00064
O30 0.00102 -0.00028 0.00035
O31 0.01326 0.00378 0.00940
O32 -0.00879 -0.00614 0.03462
Cr1 -0.00090 -0.00104 -0.00514
Cr2 -0.00324 -0.00302 0.00358
Nb1 -0.00225 0.00045 0.00061
Nb2 -0.00437 0.00186 -0.00125
Nb3 -0.00453 0.00018 -0.00118
Nb4 -0.00454 -0.00009 -0.00093
Nb5 -0.00324 -0.00011 0.00028
Nb6 -0.00263 0.00047 -0.00008
Nb7 0.05712 -0.04814 0.04906
Nb8 0.00990 0.00849 -0.01316
Eu1 -0.00332 0.00090 -0.00035
Eu2 -0.00197 0.01595 0.01579
Eu3 -0.00337 -0.00096 -0.00039
Eu4 0.01600 0.00982 0.01358
Eu5 -0.00279 0.00037 -0.00060
Eu6 -0.00262 -0.00026 -0.00030

O22 moved by 0.00000 -0.01500 0.00000; energy -114171.326902
O1 0.00309 0.00003 -0.00066
O2 0.00322 0.00056 -0.00063
O3 -0.00033 -0.00489 0.00286
O4 0.00258 -0.00016 -0.00107
O5 0.00400 -0.00139 0.00170
O6 0.00350 -0.00145 0.00179
O7 0.00308 0.00165 0.00142
O8 0.00148 0.00505 -0.00382
O9 0.00321 -0.00055 -0.00064
O10 0.00309 -0.00017 -0.00058
O11 0.00296 -0.00037 0.00014
O12 0.00466 -0.00507 -0.00681
O13 0.00227 -0.00115 0.00049
O14 0.00959 -0.00122 0.00734
O15 0.00399 0.00136 0.00183
O16 0.00347 0.00146 0.00161
O17 -0.01661 -0.02023 0.02264
O18 -0.00120 -0.02082 0.01474
O19 0.00227 -0.00035 -0.00013
O20 0.00313 0.00127 -0.00157
O21 -0.00889 -0.00307 0.00411
O22 -0.15033 0.26149 -0.04090
O23 0.00229 0.00185 0.00120
O24 0.00244 0.00108 0.00072
O25 0.00827 -0.00883 -0.01760
O26 -0.00904 -0.05548 -0.00870
O27 0.00324 -0.00135 -0.00105
O28 0.00219 0.00018 -0.00012
O29 0.00260 -0.00092 0.00124
O30 0.00242 -0.00093 0.00079
O31 0.00711 0.01645 0.00896
O32 -0.01770 -0.01670 -0.00757
Cr1 -0.00430 -0.00477 -0.00333
Cr2 -0.00293 -0.00186 0.00569
Nb1 -0.00444 0.00012 -0.00040
Nb2 -0.00792 0.00228 -0.00190
Nb3 -0.00751 0.00019 -0.00154
Nb4 -0.00752 -0.00011 -0.00127
Nb5 -0.00619 -0.00024 -0.00028
Nb6 -0.00544 0.00073 -0.00019
Nb7 0.14585 -0.14688 0.05279
Nb8 0.02522 0.03248 -0.00369
Eu1 -0.00582 0.00080 -0.00049
Eu2 0.01131 0.00087 0.00077
Eu3 -0.00576 -0.00100 -0.00076
Eu4 -0.00026 -0.03008 -0.02564
Eu5 -0.00525 0.00034 -0.00090
Eu6 -0.00506 -0.00023 -0.00060

O22 moved by 0.00000 0.01500 0.00000; energy -114171.326858
O1 -0.00304 -0.00036 0.00056
O2 -0.00294 0.00014 0.00057
O3 0.00028 0.00442 -0.00269
O4 -0.00288 0.00086 0.00113
O5 -0.00267 0.00141 -0.00104
O6 -0.00316 0.00142 -0.00092
O7 -0.00443 -0.00164 -0.00209
O8 -0.00186 -0.00500 0.00292
O9 -0.00295 -0.00014 0.00055
O10 -0.00304 0.00023 0.00065
O11 -0.00324 -0.00032 -0.00005
O12 -0.00459 0.00498 0.00657
O13 -0.00364 0.00101 -0.00147
O14 -0.00982 0.00141 -0.00774
O15 -0.00266 -0.00151 -0.00087
O16 -0.00319 -0.00140 -0.00110
O17 0.01823 0.01954 -0.02361
O18 0.00028 0.02222 -0.01391
O19 -0.00381 -0.00029 0.00085
O20 -0.00214 0.00014 0.00078
O21 0.00962 0.00260 -0.00363
O22 0.16029 -0.26836 0.04617
O23 -0.00307 -0.00244 -0.00172
O24 -0.00422 -0.00203 -0.00157
O25 -0.00929 0.00738 0.01854
O26 0.01065 0.05628 0.00846
O27 -0.00225 -0.00003 0.00025
O28 -0.00384 0.00028 0.00083
O29 -0.00339 0.00150 -0.00177
O30 -0.00420 0.00205 -0.00143
O31 -0.00633 -0.01626 -0.00852
O32 0.01948 0.01808 0.00816
Cr1 0.00427 0.00593 0.00335
Cr2 0.00294 0.00072 -0.00571
Nb1 0.00541 0.00027 0.00175
Nb2 0.00882 -0.00247 0.00274
Nb3 0.00656 0.00016 0.00019
Nb4 0.00657 -0.00008 0.00044
Nb5 0.00801 -0.00049 0.00170
Nb6 0.00725 0.00000 0.00151
Nb7 -0.15781 0.15313 -0.05904
Nb8 -0.02687 -0.03174 0.00216
Eu1 0.00586 0.00103 0.00051
Eu2 -0.01131 -0.00144 -0.00079
Eu3 0.00580 -0.00093 0.00076
Eu4 -0.00046 0.02964 0.02658
Eu5 0.00625 0.00038 0.00035
Eu6 0.00647 -0.00025 0.00065

O22 moved by -0.01500 0.00000 -0.00004; energy -114171.327109
O1 -0.00672 -0.00064 0.00123
O2 -0.00659 -0.00009 0.00129
O3 -0.00498 -0.00176 -0.00094
O4 -0.00693 0.00074 0.00139
O5 -0.00665 0.00312 -0.00265
O6 -0.00713 0.00309 -0.00258
O7 -0.00814 -0.00291 -0.00316
O8 -0.01171 -0.00135 -0.00070
O9 -0.00663 0.00011 0.00129
O10 -0.00673 0.00050 0.00132
O11 -0.00636 -0.00083 0.00116
O12 -0.00311 -0.00089 0.00172
O13 -0.00794 0.00304 -0.00356
O14 -0.01508 0.00976 -0.00884
O15 -0.00663 -0.00320 -0.00248
O16 -0.00716 -0.00307 -0.00276
O17 0.04132 -0.00067 -0.01073
O18 -0.00143 0.02852 -0.02606
O19 -0.00739 -0.00029 0.00141
O20 -0.00516 -0.00101 0.00160
O21 0.00015 -0.01099 0.01131
O22 0.23421 -0.16019 0.07854
O23 -0.00706 -0.00393 -0.00323
O24 -0.00823 -0.00381 -0.00291
O25 -0.00980 0.01371 0.01987
O26 0.03257 0.00453 -0.00224
O27 -0.00544 0.00119 0.00104
O28 -0.00744 0.00029 0.00141
O29 -0.00654 0.00319 -0.00381
O30 -0.00825 0.00388 -0.00283
O31 -0.01983 -0.00837 -0.01851
O32 0.03237 0.01928 0.01237
Cr1 0.00976 0.00396 0.00619
Cr2 0.01113 0.00291 -0.00585
Nb1 0.01707 0.00317 0.00230
Nb2 0.01388 -0.00287 0.00531
Nb3 0.01498 0.00014 0.00120
Nb4 0.01497 -0.00007 0.00147
Nb5 0.01602 -0.00054 0.00271
Nb6 0.01557 0.00013 0.00291
Nb7 -0.17813 0.11867 -0.05148
Nb8 -0.05755 -0.01486 -0.00149
Eu1 0.01271 0.00097 0.00141
Eu2 -0.03084 -0.00477 -0.00627
Eu3 0.01269 -0.00101 0.00136
Eu4 -0.03441 0.00311 -0.00144
Eu5 0.01316 0.00045 0.00120
Eu6 0.01339 -0.00033 0.00150

O22 moved by 0.01500 0.00000 0.00004; energy -114171.327162
O1 0.00679 0.00028 -0.00140
O2 0.00692 0.00079 -0.00139
O3 0.00498 0.00145 0.00113
O4 0.00665 -0.00004 -0.00131
O5 0.00802 -0.00316 0.00329
O6 0.00750 -0.00317 0.00342
O7 0.00684 0.00290 0.00254
O8 0.01151 0.00131 -0.00025
O9 0.00689 -0.00079 -0.00139
O10 0.00678 -0.00041 -0.00132
O11 0.00614 0.00014 -0.00106
O12 0.00304 0.00098 -0.00172
O13 0.00656 -0.00320 0.00257
O14 0.01510 -0.00985 0.00856
O15 0.00805 0.00307 0.00348
O16 0.00747 0.00318 0.00325
O17 -0.03969 -0.00026 0.01020
O18 0.00026 -0.02664 0.02647
O19 0.00585 -0.00033 -0.00070
O20 0.00617 0.00243 -0.00239
O21 0.00065 0.01028 -0.01069
O22 -0.22725 0.15063 -0.07389
O23 0.00630 0.00336 0.00273
O24 0.00644 0.00285 0.00204
O25 0.00866 -0.01492 -0.01882
O26 -0.03082 -0.00446 0.00143
O27 0.00644 -0.00259 -0.00186
O28 0.00579 0.00016 -0.00071
O29 0.00578 -0.00263 0.00329
O30 0.00645 -0.00275 0.00217
O31 0.02026 0.00881 0.01868
O32 -0.03057 -0.01793 -0.01166
Cr1 -0.00981 -0.00275 -0.00609
Cr2 -0.01118 -0.00403 0.00574
Nb1 -0.01617 -0.00289 -0.00091
Nb2 -0.01294 0.00277 -0.00452
Nb3 -0.01599 0.00017 -0.00258
Nb4 -0.01599 -0.00009 -0.00232
Nb5 -0.01422 -0.00015 -0.00130
Nb6 -0.01379 0.00056 -0.00160
Nb7 0.17036 -0.10982 0.04568
Nb8 0.05514 0.01530 0.00034
Eu1 -0.01276 0.00092 -0.00140
Eu2 0.03059 0.00465 0.00637
Eu3 -0.01274 -0.00091 -0.00137
Eu4 0.03367 -0.00335 0.00220
Eu5 -0.01216 0.00031 -0.00161
Eu6 -0.01198 -0.00019 -0.00132

O25 moved by 0.00119 0.00000 -0.01495; energy -114171.327316
O1 0.00224 0.00000 -0.00049
O2 0.00236 0.00050 -0.00047
O3 0.00240 -0.00020 -0.00042
O4 0.00210 0.00019 -0.00044
O5 0.00308 -0.00103 0.00131
O6 0.00257 -0.00107 0.00140
O7 0.00173 0.00103 0.00063
O8 0.00192 0.00035 -0.00001
O9 0.00236 -0.00049 -0.00048
O10 0.00222 -0.00009 -0.00040
O11 0.00209 -0.00021 -0.00041
O12 0.00238 0.00049 -0.00042
O13 0.00171 -0.00112 0.00051
O14 0.00233 -0.00148 0.00083
O15 0.00308 0.00095 0.00145
O16 0.00254 0.00103 0.00124
O17 0.01246 0.02130 -0.03854
O18 -0.00323 0.00711 -0.03003
O19 0.00101 -0.00051 0.00029
O20 -0.00308 0.00047 0.00203
O21 -0.00674 -0.00424 0.00696
O22 0.02110 -0.01945 0.01365
O23 0.00867 0.01250 -0.00272
O24 0.00103 0.00037 -0.00009
O25 -0.11878 0.00770 0.19886
O26 0.01495 0.01210 0.01146
O27 0.00780 -0.00077 -0.00642
O28 0.00193 0.00007 -0.00043
O29 -0.00708 -0.00222 0.00284
O30 0.00154 -0.00080 0.00086
O31 -0.01709 -0.01534 -0.03761
O32 -0.02529 -0.01381 -0.01006
Cr1 0.01615 0.00336 -0.02269
Cr2 0.00870 0.00264 -0.00253
Nb1 -0.00481 0.00027 0.00032
Nb2 -0.00444 -0.00021 -0.00033
Nb3 -0.00554 0.00019 -0.00129
Nb4 -0.00556 -0.00011 -0.00104
Nb5 -0.00053 -0.00170 0.00636
Nb6 -0.00636 -0.00054 -0.00613
Nb7 0.04737 -0.02780 -0.08507
Nb8 0.05083 0.01594 0.00039
Eu1 -0.00417 0.00091 -0.00045
Eu2 -0.00446 0.00168 0.00479
Eu3 -0.00416 -0.00096 -0.00046
Eu4 -0.00227 0.00285 -0.00555
Eu5 -0.00352 0.00045 -0.00064
Eu6 -0.00353 -0.00031 -0.00053

O25 moved by -0.00119 0.00000 0.01495; energy -114171.327369
O1 -0.00215 -0.00033 0.00038
O2 -0.00203 0.00021 0.00040
O3 -0.00240 -0.00012 0.00050
O4 -0.00233 0.00052 0.00049
O5 -0.00168 0.00101 -0.00061
O6 -0.00217 0.00102 -0.00051
O7 -0.00303 -0.00101 -0.00127
O8 -0.00223 -0.00037 -0.00085
O9 -0.00203 -0.00021 0.00039
O10 -0.00214 0.00016 0.00046
O11 -0.00232 -0.00047 0.00049
O12 -0.00238 -0.00041 0.00034
O13 -0.00301 0.00094 -0.00145
O14 -0.00257 0.00150 -0.00132
O15 -0.00168 -0.00108 -0.00047
O16 -0.00220 -0.00096 -0.00070
O17 -0.01033 -0.02146 0.03718
O18 0.00212 -0.00524 0.03096
O19 -0.00254 -0.00013 0.00047
O20 0.00409 0.00085 -0.00275
O21 0.00735 0.00385 -0.00664
O22 -0.01890 0.01798 -0.01220
O23 -0.00942 -0.01300 0.00206
O24 -0.00279 -0.00135 -0.00073
O25 0.11155 -0.00668 -0.19072
O26 -0.01368 -0.01181 -0.01173
O27 -0.00685 -0.00065 0.00558
O28 -0.00356 0.00041 0.00119
O29 0.00635 0.00292 -0.00328
O30 -0.00332 0.00195 -0.00148
O31 0.01726 0.01519 0.03755
O32 0.02684 0.01487 0.01085
Cr1 -0.01742 -0.00352 0.02375
Cr2 -0.00837 -0.00367 0.00229
Nb1 0.00564 0.00011 0.00102
Nb2 0.00530 -0.00001 0.00116
Nb3 0.00449 0.00018 -0.00007
Nb4 0.00450 -0.00010 0.00019
Nb5 0.00228 0.00096 -0.00499
Nb6 0.00810 0.00128 0.00744
Nb7 -0.04263 0.02528 0.07491
Nb8 -0.05142 -0.01438 -0.00107
Eu1 0.00409 0.00091 0.00043
Eu2 0.00334 -0.00091 -0.00417
Eu3 0.00406 -0.00096 0.00044
Eu4 0.00079 -0.00334 0.00559
Eu5 0.00448 0.00029 0.00003
Eu6 0.00489 -0.00020 0.00050

O25 moved by 0.00000 -0.01500 0.00000; energy -114171.327520
O1 -0.00165 -0.00030 0.00026
O2 -0.00152 0.00025 0.00030
O3 -0.00228 0.00041 0.00076
O4 -0.00184 0.00042 0.00033
O5 -0.00115 0.00078 -0.00040
O6 -0.00164 0.00075 -0.00032
O7 -0.00247 -0.00079 -0.00110
O8 -0.00196 -0.00138 -0.00142
O9 -0.00153 -0.00024 0.00030
O10 -0.00162 0.00014 0.00033
O11 -0.00180 -0.00050 0.00037
O12 -0.00113 0.00040 0.00012
O13 -0.00250 0.00068 -0.00120
O14 -0.00214 0.00028 -0.00073
O15 -0.00113 -0.00086 -0.00023
O16 -0.00167 -0.00073 -0.00050
O17 0.01217 0.01033 -0.01608
O18 0.00211 -0.00057 -0.00540
O19 -0.00175 -0.00011 0.00045
O20 0.00590 -0.00017 -0.00019
O21 0.01165 -0.06467 0.01048
O22 0.01521 -0.00850 -0.00402
O23 -0.01014 -0.01137 0.00548
O24 -0.00279 -0.00114 -0.00116
O25 0.07017 0.18012 0.01112
O26 -0.03775 -0.00341 0.00919
O27 0.00048 0.00363 -0.00036
O28 -0.00278 0.00019 0.00078
O29 -0.00588 -0.00246 -0.00643
O30 -0.00262 0.00113 -0.00101
O31 0.00633 -0.00117 0.00608
O32 -0.02631 -0.02062 -0.00533
Cr1 -0.03789 -0.05087 0.01631
Cr2 -0.00896 0.00972 -0.00498
Nb1 0.00400 0.00005 0.00098
Nb2 0.00459 -0.00020 0.00110
Nb3 0.00335 0.00016 -0.00022
Nb4 0.00335 -0.00008 0.00006
Nb5 0.00418 -0.00326 0.00093
Nb6 0.00290 0.00356 0.00686
Nb7 -0.01087 -0.04370 -0.01528
Nb8 0.01601 0.00128 -0.00591
Eu1 0.00314 0.00090 0.00034
Eu2 0.00191 0.00205 0.00011
Eu3 0.00314 -0.00094 0.00033
Eu4 -0.00224 0.00063 -0.00161
Eu5 0.00357 0.00042 -0.00007
Eu6 0.00386 -0.00024 0.00057

O25 moved by 0.00000 0.01500 0.00000; energy -114171.327493
O1 0.00170 -0.00004 -0.00038
O2 0.00182 0.00046 -0.00036
O3 0.00224 -0.00075 -0.00065
O4 0.00155 0.00031 -0.00029
O5 0.00248 -0.00076 0.00107
O6 0.00198 -0.00079 0.00117
O7 0.00114 0.00080 0.00044
O8 0.00163 0.00135 0.00058
O9 0.00181 -0.00046 -0.00037
O10 0.00167 -0.00007 -0.00029
O11 0.00153 -0.00019 -0.00030
O12 0.00108 -0.00033 -0.00016
O13 0.00115 -0.00085 0.00021
O14 0.00187 -0.00022 0.00022
O15 0.00248 0.00069 0.00122
O16 0.00195 0.00079 0.00100
O17 -0.01080 -0.01143 0.01537
O18 -0.00318 0.00179 0.00656
O19 0.00020 -0.00054 0.00029
O20 -0.00490 0.00154 -0.00065
O21 -0.01124 0.06445 -0.01004
O22 -0.01346 0.00770 0.00470
O23 0.00925 0.01068 -0.00597
O24 0.00099 0.00016 0.00031
O25 -0.06971 -0.18275 -0.01439
O26 0.03990 0.00349 -0.01010
O27 0.00053 -0.00495 -0.00046
O28 0.00111 0.00027 -0.00004
O29 0.00508 0.00312 0.00585
O30 0.00082 0.00002 0.00038
O31 -0.00540 0.00191 -0.00541
O32 0.02881 0.02244 0.00605
Cr1 0.03475 0.04975 -0.01456
Cr2 0.00903 -0.01091 0.00512
Nb1 -0.00307 0.00032 0.00037
Nb2 -0.00366 0.00000 -0.00028
Nb3 -0.00429 0.00020 -0.00113
Nb4 -0.00430 -0.00012 -0.00089
Nb5 -0.00239 0.00254 0.00048
Nb6 -0.00106 -0.00278 -0.00548
Nb7 0.00927 0.04408 0.01413
Nb8 -0.01707 0.00158 0.00636
Eu1 -0.00314 0.00090 -0.00034
Eu2 -0.00292 -0.00129 0.00039
Eu3 -0.00315 -0.00094 -0.00034
Eu4 0.00087 -0.00122 0.00160
Eu5 -0.00254 0.00032 -0.00047
Eu6 -0.00241 -0.00027 -0.00052

O25 moved by -0.01500 0.00000 -0.00004; energy -114171.327183
O1 -0.00524 -0.00053 0.00097
O2 -0.00513 0.00000 0.00100
O3 -0.00564 0.00065 0.00111
O4 -0.00544 0.00068 0.00111
O5 -0.00505 0.00243 -0.00200
O6 -0.00553 0.00243 -0.00190
O7 -0.00641 -0.00249 -0.00266
O8 -0.00560 -0.00281 -0.00222
O9 -0.00515 0.00000 0.00099
O10 -0.00522 0.00037 0.00104
O11 -0.00545 -0.00071 0.00110
O12 -0.00542 0.00001 0.00122
O13 -0.00640 0.00237 -0.00279
O14 -0.00590 0.00215 -0.00269
O15 -0.00503 -0.00252 -0.00183
O16 -0.00558 -0.00241 -0.00208
O17 -0.00746 -0.01234 0.00121
O18 0.01823 -0.00199 -0.00082
O19 -0.00528 0.00005 0.00143
O20 -0.00315 0.00615 -0.00432
O21 0.02572 -0.01111 0.00832
O22 -0.00819 0.00817 0.00392
O23 -0.00627 -0.01466 0.00779
O24 -0.00688 -0.00324 -0.00257
O25 0.22533 0.07055 -0.09549
O26 -0.05096 -0.03354 0.00860
O27 -0.00787 -0.00066 0.00634
O28 -0.00643 0.00034 0.00104
O29 -0.00691 -0.00818 -0.00863
O30 -0.00660 0.00321 -0.00204
O31 0.03056 0.01562 0.02347
O32 -0.00009 0.00116 0.00249
Cr1 -0.05942 -0.01900 0.00677
Cr2 -0.02036 -0.00199 0.00311
Nb1 0.01247 -0.00004 0.00195
Nb2 0.01272 0.00001 0.00198
Nb3 0.01160 0.00016 0.00079
Nb4 0.01160 -0.00007 0.00106
Nb5 0.01221 -0.00018 0.00067
Nb6 0.01319 -0.00026 0.00457
Nb7 -0.09031 0.01128 0.04677
Nb8 -0.05686 -0.00708 -0.01368
Eu1 0.00992 0.00095 0.00106
Eu2 0.00712 0.00153 -0.00318
Eu3 0.00990 -0.00096 0.00107
Eu4 0.00944 -0.00368 0.00392
Eu5 0.01050 0.00050 0.00071
Eu6 0.01067 -0.00032 0.00133

O25 moved by 0.01500 0.00000 0.00004; energy -114171.327166
O1 0.00526 0.00018 -0.00110
O2 0.00542 0.00069 -0.00107
O3 0.00557 -0.00100 -0.00095
O4 0.00511 0.00002 -0.00104
O5 0.00638 -0.00245 0.00265
O6 0.00585 -0.00247 0.00274
O7 0.00504 0.00245 0.00200
O8 0.00522 0.00275 0.00134
O9 0.00540 -0.00070 -0.00109
O10 0.00523 -0.00029 -0.00101
O11 0.00515 0.00001 -0.00100
O12 0.00536 0.00005 -0.00125
O13 0.00501 -0.00251 0.00179
O14 0.00559 -0.00205 0.00218
O15 0.00638 0.00236 0.00280
O16 0.00584 0.00249 0.00257
O17 0.00906 0.01167 -0.00179
O18 -0.01921 0.00326 0.00173
O19 0.00368 -0.00066 -0.00070
O20 0.00409 -0.00465 0.00344
O21 -0.02460 0.01033 -0.00785
O22 0.01016 -0.00927 -0.00320
O23 0.00543 0.01382 -0.00815
O24 0.00500 0.00224 0.00168
O25 -0.22662 -0.06937 0.09849
O26 0.05427 0.03513 -0.00965
O27 0.00868 -0.00071 -0.00700
O28 0.00470 0.00013 -0.00032
O29 0.00595 0.00855 0.00791
O30 0.00472 -0.00205 0.00138
O31 -0.02975 -0.01508 -0.02299
O32 0.00171 -0.00027 -0.00197
Cr1 0.05650 0.01700 -0.00494
Cr2 0.02002 0.00097 -0.00325
Nb1 -0.01145 0.00040 -0.00059
Nb2 -0.01170 -0.00019 -0.00112
Nb3 -0.01249 0.00020 -0.00213
Nb4 -0.01251 -0.00011 -0.00192
Nb5 -0.01030 -0.00056 0.00071
Nb6 -0.01131 0.00097 -0.00319
Nb7 0.08998 -0.01294 -0.05246
Nb8 0.05534 0.00923 0.01314
Eu1 -0.00989 0.00092 -0.00105
Eu2 -0.00811 -0.00079 0.00374
Eu3 -0.00989 -0.00094 -0.00107
Eu4 -0.01079 0.00320 -0.00410
Eu5 -0.00936 0.00025 -0.00117
Eu6 -0.00912 -0.00019 -0.00119

O26 moved by 0.00119 0.00000 -0.01495; energy -114171.327336
O1 0.00146 -0.00007 -0.00034
O2 0.00161 0.00043 -0.00036
O3 0.00487 -0.00347 0.00369
O4 0.00156 0.00068 -0.00017
O5 0.00223 -0.00069 0.00093
O6 0.00173 -0.00069 0.00107
O7 0.00089 0.00066 0.00036
O8 0.00165 0.00681 -0.00606
O9 0.00155 -0.00046 -0.00034
O10 0.00145 -0.00006 -0.00026
O11 0.00133 0.00005 -0.00016
O12 0.00170 -0.00332 -0.00574
O13 0.00074 -0.00086 0.00012
O14 -0.00066 0.00259 0.00439
O15 0.00228 0.00060 0.00113
O16 0.00170 0.00070 0.00089
O17 0.00516 0.00052 -0.08082
O18 0.00170 0.01732 -0.03811
O19 0.00060 -0.00031 0.00009
O20 0.00190 0.00086 -0.00052
O21 0.01194 -0.01188 0.01107
O22 -0.00338 -0.00826 0.00177
O23 0.00067 -0.00002 -0.00015
O24 0.00067 0.00023 0.00012
O25 0.01296 0.01210 0.01172
O26 -0.09139 0.03962 0.19758
O27 0.00161 -0.00126 -0.00134
O28 0.00061 0.00027 0.00013
O29 0.00111 -0.00075 -0.00024
O30 0.00065 -0.00016 0.00018
O31 -0.01753 -0.01118 -0.01947
O32 -0.01249 -0.02347 -0.02674
Cr1 -0.00201 0.00218 0.00947
Cr2 -0.00210 0.00330 -0.00476
Nb1 -0.00346 0.00085 0.00130
Nb2 -0.00154 -0.00167 -0.00004
Nb3 -0.00378 0.00016 -0.00109
Nb4 -0.00379 -0.00009 -0.00084
Nb5 -0.00204 -0.00070 0.00014
Nb6 -0.00256 0.00026 0.00037
Nb7 0.03301 0.00154 0.00317
Nb8 0.03361 -0.03711 -0.03344
Eu1 -0.00273 0.00104 -0.00031
Eu2 0.01825 0.00605 -0.01178
Eu3 -0.00269 -0.00099 -0.00026
Eu4 0.00508 0.00851 -0.01556
Eu5 -0.00219 0.00035 -0.00055
Eu6 -0.00195 -0.00023 -0.00026

O26 moved by -0.00119 0.00000 0.01495; energy -114171.327312
O1 -0.00144 -0.00026 0.00023
O2 -0.00130 0.00027 0.00025
O3 -0.00509 0.00317 -0.00347
O4 -0.00188 0.00001 0.00028
O5 -0.00090 0.00067 -0.00031
O6 -0.00142 0.00066 -0.00022
O7 -0.00224 -0.00069 -0.00099
O8 -0.00190 -0.00672 0.00514
O9 -0.00133 -0.00025 0.00025
O10 -0.00144 0.00013 0.00031
O11 -0.00156 -0.00075 0.00026
O12 -0.00170 0.00339 0.00564
O13 -0.00217 0.00072 -0.00111
O14 0.00038 -0.00255 -0.00486
O15 -0.00088 -0.00075 -0.00014
O16 -0.00145 -0.00065 -0.00040
O17 -0.00355 -0.00159 0.07976
O18 -0.00281 -0.01587 0.03907
O19 -0.00219 -0.00032 0.00063
O20 -0.00093 0.00053 -0.00027
O21 -0.01134 0.01149 -0.01095
O22 0.00533 0.00727 -0.00051
O23 -0.00146 -0.00054 -0.00040
O24 -0.00251 -0.00121 -0.00100
O25 -0.01352 -0.01328 -0.01129
O26 0.09695 -0.04118 -0.20031
O27 -0.00063 -0.00011 0.00054
O28 -0.00232 0.00019 0.00058
O29 -0.00193 0.00136 -0.00030
O30 -0.00250 0.00132 -0.00085
O31 0.01837 0.01182 0.01979
O32 0.01466 0.02542 0.02781
Cr1 0.00203 -0.00117 -0.00945
Cr2 0.00220 -0.00448 0.00483
Nb1 0.00441 -0.00057 -0.00001
Nb2 0.00252 0.00152 0.00093
Nb3 0.00285 0.00016 -0.00028
Nb4 0.00286 -0.00008 -0.00001
Nb5 0.00392 -0.00002 0.00129
Nb6 0.00444 0.00046 0.00095
Nb7 -0.03635 -0.00368 -0.00578
Nb8 -0.04037 0.04015 0.03646
Eu1 0.00275 0.00088 0.00031
Eu2 -0.01792 -0.00421 0.01087
Eu3 0.00270 -0.00094 0.00026
Eu4 -0.00616 -0.00982 0.01604
Eu5 0.00331 0.00037 0.00006
Eu6 0.00349 -0.00026 0.00037

O26 moved by 0.00000 -0.01500 0.00000; energy -114171.327567
O1 0.00001 -0.00017 -0.00005
O2 0.00014 0.00036 -0.00003
O3 0.00582 0.00258 -0.00268
O4 0.00033 0.00069 0.00030
O5 0.00067 0.00000 0.00033
O6 0.00016 -0.00001 0.00043
O7 -0.00088 -0.00013 -0.00058
O8 0.00069 -0.00530 0.00494
O9 0.00014 -0.00035 -0.00005
O10 0.00001 0.00003 0.00004
O11 -0.00043 -0.00011 -0.00036
O12 -0.00244 0.00486 0.00321
O13 -0.00053 -0.00027 -0.00028
O14 -0.00160 -0.00453 -0.00365
O15 0.00067 -0.00008 0.00049
O16 0.00013 0.00002 0.00025
O17 -0.00137 0.00904 -0.00175
O18 0.01152 0.01166 -0.01999
O19 -0.00075 -0.00027 0.00038
O20 0.00086 0.00091 -0.00056
O21 0.01388 -0.01180 0.00257
O22 0.00549 -0.05684 -0.00972
O23 -0.00071 -0.00236 0.00046
O24 -0.00096 -0.00054 -0.00048
O25 -0.03499 -0.00396 0.00973
O26 0.01781 0.17363 0.04191
O27 0.00040 -0.00073 -0.00024
O28 -0.00084 0.00030 0.00032
O29 -0.00061 -0.00123 -0.00150
O30 -0.00088 0.00054 -0.00029
O31 -0.01704 -0.01562 -0.01364
O32 0.00109 -0.01925 -0.01964
Cr1 0.00066 0.00834 0.00212
Cr2 -0.00440 0.00668 -0.00484
Nb1 -0.00106 0.00034 0.00265
Nb2 0.00255 -0.00091 -0.00064
Nb3 -0.00045 0.00018 -0.00067
Nb4 -0.00045 -0.00010 -0.00042
Nb5 0.00121 -0.00081 0.00076
Nb6 0.00055 0.00017 0.00087
Nb7 0.01400 -0.02356 0.00768
Nb8 0.00492 -0.05088 -0.00665
Eu1 0.00000 0.00096 -0.00011
Eu2 -0.01109 -0.01615 0.01757
Eu3 0.00002 -0.00093 0.00011
Eu4 -0.00360 -0.00454 -0.00808
Eu5 0.00054 0.00038 -0.00030
Eu6 0.00076 -0.00024 0.00003

O26 moved by 0.00000 0.01500 0.00000; energy -114171.327588
O1 0.00005 -0.00017 -0.00006
O2 0.00019 0.00035 -0.00005
O3 -0.00591 -0.00286 0.00278
O4 -0.00060 0.00001 -0.00024
O5 0.00069 -0.00001 0.00034
O6 0.00021 -0.00003 0.00043
O7 -0.00045 0.00013 -0.00006
O8 -0.00100 0.00524 -0.00571
O9 0.00015 -0.00036 -0.00005
O10 0.00005 0.00004 0.00002
O11 0.00018 -0.00058 0.00044
O12 0.00243 -0.00482 -0.00331
O13 -0.00081 0.00011 -0.00068
O14 0.00138 0.00454 0.00316
O15 0.00071 -0.00007 0.00051
O16 0.00017 0.00005 0.00026
O17 0.00294 -0.00943 0.00072
O18 -0.01258 -0.01011 0.02097
O19 -0.00080 -0.00037 0.00035
O20 0.00013 0.00049 -0.00023
O21 -0.01322 0.01124 -0.00200
O22 -0.00358 0.05492 0.01004
O23 -0.00006 0.00178 -0.00098
O24 -0.00081 -0.00043 -0.00037
O25 0.03373 0.00295 -0.00881
O26 -0.01509 -0.17031 -0.04172
O27 0.00060 -0.00065 -0.00056
O28 -0.00082 0.00017 0.00041
O29 -0.00016 0.00181 0.00098
O30 -0.00090 0.00060 -0.00034
O31 0.01758 0.01585 0.01407
O32 0.00056 0.02052 0.02064
Cr1 -0.00073 -0.00719 -0.00211
Cr2 0.00438 -0.00779 0.00483
Nb1 0.00198 0.00001 -0.00133
Nb2 -0.00163 0.00074 0.00147
Nb3 -0.00053 0.00017 -0.00068
Nb4 -0.00053 -0.00009 -0.00042
Nb5 0.00061 0.00009 0.00066
Nb6 0.00126 0.00056 0.00044
Nb7 -0.01690 0.02142 -0.01077
Nb8 -0.00752 0.05135 0.00631
Eu1 -0.00004 0.00088 0.00009
Eu2 0.01076 0.01717 -0.01768
Eu3 -0.00007 -0.00098 -0.00012
Eu4 0.00290 0.00296 0.00859
Eu5 0.00046 0.00035 -0.00026
Eu6 0.00065 -0.00026 0.00001

O26 moved by -0.01500 0.00000 -0.00004; energy -114171.327140
O1 -0.00606 -0.00057 0.00115
O2 -0.00598 -0.00003 0.00120
O3 -0.02254 0.00692 0.00420
O4 -0.00702 0.00003 0.00121
O5 -0.00596 0.00284 -0.00234
O6 -0.00645 0.00282 -0.00226
O7 -0.00711 -0.00298 -0.00311
O8 -0.00341 -0.00398 -0.00166
O9 -0.00597 0.00006 0.00118
O10 -0.00606 0.00043 0.00123
O11 -0.00627 -0.00138 0.00148
O12 -0.00418 0.00180 0.00129
O13 -0.00726 0.00291 -0.00308
O14 -0.00483 -0.00015 -0.00197
O15 -0.00596 -0.00292 -0.00219
O16 -0.00648 -0.00281 -0.00244
O17 0.03002 0.00188 0.00608
O18 -0.00888 -0.01081 0.01113
O19 -0.00664 -0.00029 0.00128
O20 -0.00397 -0.00026 0.00101
O21 -0.00686 0.00785 0.00072
O22 0.03250 -0.01020 0.01148
O23 -0.00710 -0.00525 -0.00175
O24 -0.00748 -0.00348 -0.00266
O25 -0.05394 -0.04016 0.01081
O26 0.23025 0.01663 -0.07738
O27 -0.00507 0.00126 0.00191
O28 -0.00691 0.00024 0.00133
O29 -0.00577 0.00279 -0.00389
O30 -0.00748 0.00359 -0.00257
O31 -0.00269 -0.00301 -0.00296
O32 0.04139 0.01797 0.01482
Cr1 0.00877 0.00379 -0.00604
Cr2 0.00619 -0.00281 0.00037
Nb1 0.01404 -0.00311 -0.00273
Nb2 0.01496 0.00251 0.00401
Nb3 0.01351 0.00015 0.00104
Nb4 0.01351 -0.00007 0.00131
Nb5 0.01409 -0.00024 0.00215
Nb6 0.01440 0.00044 0.00333
Nb7 -0.07458 -0.00477 -0.00846
Nb8 -0.10704 0.03132 0.02652
Eu1 0.01155 0.00079 0.00130
Eu2 -0.03786 0.00109 0.00347
Eu3 0.01145 -0.00089 0.00115
Eu4 -0.02686 -0.01008 0.00709
Eu5 0.01193 0.00039 0.00096
Eu6 0.01215 -0.00027 0.00131

O26 moved by 0.01500 0.00000 0.00004; energy -114171.327182
O1 0.00614 0.00024 -0.00127
O2 0.00628 0.00076 -0.00124
O3 0.02303 -0.00745 -0.00414
O4 0.00675 0.00071 -0.00117
O5 0.00732 -0.00283 0.00303
O6 0.00681 -0.00287 0.00314
O7 0.00577 0.00300 0.00243
O8 0.00303 0.00395 0.00073
O9 0.00629 -0.00076 -0.00126
O10 0.00613 -0.00037 -0.00118
O11 0.00597 0.00070 -0.00141
O12 0.00411 -0.00176 -0.00134
O13 0.00594 -0.00307 0.00210
O14 0.00458 0.00032 0.00148
O15 0.00730 0.00277 0.00317
O16 0.00678 0.00288 0.00297
O17 -0.02848 -0.00242 -0.00689
O18 0.00768 0.01208 -0.01019
O19 0.00511 -0.00034 -0.00058
O20 0.00500 0.00168 -0.00183
O21 0.00753 -0.00832 -0.00020
O22 -0.03082 0.00953 -0.01045
O23 0.00632 0.00463 0.00128
O24 0.00572 0.00254 0.00181
O25 0.05129 0.03746 -0.00960
O26 -0.22509 -0.01649 0.07423
O27 0.00608 -0.00263 -0.00271
O28 0.00527 0.00022 -0.00063
O29 0.00503 -0.00224 0.00337
O30 0.00572 -0.00248 0.00194
O31 0.00365 0.00372 0.00373
O32 -0.03947 -0.01675 -0.01421
Cr1 -0.00877 -0.00254 0.00588
Cr2 -0.00630 0.00164 -0.00032
Nb1 -0.01310 0.00351 0.00416
Nb2 -0.01402 -0.00274 -0.00320
Nb3 -0.01450 0.00020 -0.00239
Nb4 -0.01450 -0.00012 -0.00214
Nb5 -0.01230 -0.00048 -0.00075
Nb6 -0.01262 0.00029 -0.00200
Nb7 0.07146 0.00227 0.00514
Nb8 0.10222 -0.02795 -0.02337
Eu1 -0.01157 0.00097 -0.00131
Eu2 0.03813 0.00054 -0.00426
Eu3 -0.01146 -0.00101 -0.00115
Eu4 0.02625 0.00891 -0.00669
Eu5 -0.01096 0.00031 -0.00148
Eu6 -0.01077 -0.00020 -0.00124

O29 moved by 0.00119 0.00000 -0.01495; energy -114171.327308
O1 -0.00279 -0.00029 0.00041
O2 -0.00241 0.00021 0.00045
O3 -0.00257 0.00002 0.00057
O4 -0.00267 0.00051 0.00055
O5 -0.00207 0.00114 -0.00078
O6 -0.00251 0.00074 -0.00056
O7 -0.00342 -0.00119 -0.00143
O8 -0.00288 -0.00121 -0.00153
O9 -0.00236 -0.00015 0.00045
O10 -0.00223 0.00025 0.00051
O11 -0.00265 -0.00051 0.00056
O12 -0.00251 -0.00010 0.00047
O13 -0.00343 0.00110 -0.00159
O14 -0.00288 0.00120 -0.00138
O15 -0.00205 -0.00125 -0.00063
O16 -0.00259 -0.00143 -0.00110
O17 -0.00020 -0.00105 -0.00039
O18 0.00789 -0.00577 -0.00201
O19 0.00015 0.00093 0.01061
O20 0.00661 0.01005 0.00739
O21 -0.01126 0.01073 -0.00127
O22 -0.00214 0.00078 -0.00055
O23 0.00974 0.00507 -0.02301
O24 -0.01789 -0.00871 -0.00985
O25 -0.00826 -0.00636 0.00328
O26 -0.00234 -0.00098 -0.00068
O27 0.02135 -0.00579 -0.03500
O28 -0.00383 0.01254 -0.01807
O29 0.08436 -0.04132 0.21471
O30 0.01005 0.00516 -0.00196
O31 0.00248 -0.00018 -0.02687
O32 -0.00155 -0.00068 -0.00087
Cr1 -0.01949 0.00464 -0.02940
Cr2 0.01250 -0.02893 -0.03465
Nb1 0.00625 0.00016 0.00137
Nb2 0.00627 -0.00009 0.00116
Nb3 0.00548 0.00016 -0.00024
Nb4 0.00520 -0.00009 0.00053
Nb5 -0.08075 0.06242 -0.06501
Nb6 -0.02264 -0.01815 0.00987
Nb7 0.00497 0.00376 -0.00488
Nb8 0.00214 -0.00074 0.00843
Eu1 0.00474 0.00095 0.00052
Eu2 0.00410 0.00020 0.00033
Eu3 0.00474 -0.00097 0.00051
Eu4 0.00416 -0.00029 0.00083
Eu5 0.00548 0.00165 -0.00475
Eu6 0.00370 0.00187 0.00495

O29 moved by -0.00119 0.00000 0.01495; energy -114171.327279
O1 0.00285 -0.00005 -0.00054
O2 0.00272 0.00050 -0.00052
O3 0.00252 -0.00037 -0.00044
O4 0.00238 0.00020 -0.00048
O5 0.00342 -0.00116 0.00145
O6 0.00283 -0.00078 0.00142
O7 0.00208 0.00118 0.00077
O8 0.00257 0.00116 0.00069
O9 0.00264 -0.00054 -0.00053
O10 0.00228 -0.00017 -0.00048
O11 0.00238 -0.00018 -0.00047
O12 0.00246 0.00018 -0.00051
O13 0.00208 -0.00125 0.00062
O14 0.00261 -0.00113 0.00088
O15 0.00341 0.00111 0.00161
O16 0.00287 0.00150 0.00160
O17 0.00176 0.00044 -0.00032
O18 -0.00892 0.00719 0.00287
O19 -0.00184 -0.00149 -0.00970
O20 -0.00548 -0.00858 -0.00829
O21 0.01198 -0.01131 0.00157
O22 0.00396 -0.00175 0.00144
O23 -0.01050 -0.00610 0.02263
O24 0.01594 0.00763 0.00903
O25 0.00724 0.00500 -0.00267
O26 0.00404 0.00145 0.00000
O27 -0.02036 0.00471 0.03411
O28 0.00225 -0.01231 0.01883
O29 -0.08613 0.03908 -0.21991
O30 -0.01193 -0.00401 0.00125
O31 -0.00136 0.00067 0.02776
O32 0.00334 0.00180 0.00152
Cr1 0.02257 -0.00272 0.03547
Cr2 -0.01122 0.02637 0.03423
Nb1 -0.00532 0.00017 -0.00002
Nb2 -0.00533 -0.00008 -0.00032
Nb3 -0.00643 0.00016 -0.00111
Nb4 -0.00616 -0.00008 -0.00138
Nb5 0.07885 -0.05933 0.06505
Nb6 0.02467 0.01891 -0.00839
Nb7 -0.00679 -0.00449 0.00346
Nb8 -0.00397 0.00144 -0.00979
Eu1 -0.00476 0.00088 -0.00052
Eu2 -0.00516 0.00052 0.00012
Eu3 -0.00476 -0.00094 -0.00051
Eu4 -0.00562 -0.00019 -0.00099
Eu5 -0.00446 -0.00094 0.00433
Eu6 -0.00222 -0.00234 -0.00482

O29 moved by 0.00000 -0.01500 0.00000; energy -114171.327337
O1 0.00348 -0.00002 -0.00069
O2 0.00348 0.00056 -0.00070
O3 0.00328 -0.00037 -0.00058
O4 0.00317 0.00012 -0.00061
O5 0.00428 -0.00154 0.00176
O6 0.00368 -0.00126 0.00174
O7 0.00292 0.00152 0.00113
O8 0.00343 0.00151 0.00104
O9 0.00343 -0.00056 -0.00071
O10 0.00341 -0.00037 -0.00081
O11 0.00319 -0.00013 -0.00061
O12 0.00333 0.00028 -0.00067
O13 0.00290 -0.00161 0.00097
O14 0.00343 -0.00151 0.00120
O15 0.00429 0.00149 0.00196
O16 0.00352 0.00173 0.00188
O17 0.00572 -0.00240 -0.00022
O18 0.01393 -0.01038 -0.01134
O19 0.00729 -0.01183 -0.01067
O20 -0.01024 -0.06393 -0.00536
O21 0.01609 -0.00727 0.01261
O22 0.00381 -0.00168 0.00136
O23 -0.01222 -0.01035 -0.00673
O24 0.00759 0.01568 0.00375
O25 -0.00884 -0.00351 -0.00282
O26 0.00335 -0.00130 -0.00122
O27 -0.01480 -0.00226 0.01362
O28 0.00253 -0.01551 0.01220
O29 -0.11203 0.20406 -0.04637
O30 -0.01160 -0.00221 0.00124
O31 -0.00013 0.00888 0.00065
O32 0.00456 0.00272 0.00190
Cr1 0.00591 -0.03283 -0.01636
Cr2 0.02406 -0.03439 -0.00303
Nb1 -0.00713 0.00017 -0.00027
Nb2 -0.00711 -0.00009 -0.00048
Nb3 -0.00826 0.00011 -0.00150
Nb4 -0.00795 0.00006 -0.00138
Nb5 0.06814 -0.06907 0.06206
Nb6 0.02992 0.03410 -0.00289
Nb7 -0.00237 0.00274 -0.00662
Nb8 -0.00915 0.00309 0.00387
Eu1 -0.00622 0.00094 -0.00067
Eu2 -0.00683 0.00014 -0.00075
Eu3 -0.00625 -0.00095 -0.00069
Eu4 -0.00671 -0.00027 -0.00029
Eu5 -0.00498 0.00111 0.00213
Eu6 -0.00531 -0.00336 -0.00205

O29 moved by 0.00000 0.01500 0.00000; energy -114171.327354
O1 -0.00346 -0.00031 0.00053
O2 -0.00320 0.00015 0.00064
O3 -0.00333 0.00003 0.00073
O4 -0.00348 0.00058 0.00068
O5 -0.00296 0.00155 -0.00111
O6 -0.00337 0.00121 -0.00091
O7 -0.00430 -0.00154 -0.00181
O8 -0.00378 -0.00157 -0.00190
O9 -0.00317 -0.00013 0.00063
O10 -0.00340 0.00046 0.00082
O11 -0.00348 -0.00054 0.00070
O12 -0.00338 -0.00021 0.00066
O13 -0.00428 0.00149 -0.00194
O14 -0.00373 0.00160 -0.00170
O15 -0.00296 -0.00165 -0.00098
O16 -0.00327 -0.00166 -0.00140
O17 -0.00416 0.00174 -0.00048
O18 -0.01462 0.01165 0.01196
O19 -0.00896 0.01122 0.01147
O20 0.01117 0.06517 0.00447
O21 -0.01511 0.00677 -0.01197
O22 -0.00201 0.00072 -0.00051
O23 0.01147 0.00990 0.00635
O24 -0.00957 -0.01702 -0.00455
O25 0.00787 0.00208 0.00367
O26 -0.00170 0.00174 0.00050
O27 0.01596 0.00083 -0.01456
O28 -0.00415 0.01594 -0.01142
O29 0.11205 -0.20184 0.05209
O30 0.00966 0.00345 -0.00187
O31 0.00066 -0.00818 -0.00013
O32 -0.00273 -0.00156 -0.00124
Cr1 -0.00595 0.03384 0.01617
Cr2 -0.02136 0.02952 0.00107
Nb1 0.00811 0.00019 0.00163
Nb2 0.00810 -0.00009 0.00133
Nb3 0.00734 0.00022 0.00014
Nb4 0.00703 -0.00025 0.00054
Nb5 -0.07010 0.07068 -0.06464
Nb6 -0.02784 -0.03322 0.00389
Nb7 0.00066 -0.00333 0.00517
Nb8 0.00726 -0.00237 -0.00510
Eu1 0.00627 0.00087 0.00064
Eu2 0.00578 0.00062 0.00120
Eu3 0.00628 -0.00096 0.00068
Eu4 0.00526 -0.00026 0.00015
Eu5 0.00608 -0.00031 -0.00256
Eu6 0.00681 0.00280 0.00223

O29 moved by -0.01500 0.00000 -0.00004; energy -114171.327135
O1 -0.00585 -0.00045 0.00107
O2 -0.00584 -0.00006 0.00116
O3 -0.00597 0.00021 0.00124
O4 -0.00616 0.00075 0.00123
O5 -0.00586 0.00278 -0.00231
O6 -0.00618 0.00245 -0.00223
O7 -0.00717 -0.00280 -0.00296
O8 -0.00669 -0.00282 -0.00307
O9 -0.00587 0.00003 0.00114
O10 -0.00596 0.00053 0.00115
O11 -0.00613 -0.00074 0.00124
O12 -0.00603 -0.00037 0.00118
O13 -0.00719 0.00270 -0.00314
O14 -0.00663 0.00283 -0.00289
O15 -0.00583 -0.00286 -0.00215
O16 -0.00648 -0.00298 -0.00255
O17 -0.00593 0.00002 0.00020
O18 -0.00635 0.01036 0.00897
O19 -0.00811 0.01337 0.01158
O20 0.02580 0.01218 -0.00548
O21 -0.01570 0.01511 -0.01254
O22 -0.00528 0.00252 -0.00179
O23 0.02504 0.01166 0.01192
O24 -0.02120 -0.00728 -0.01515
O25 -0.00683 -0.00610 -0.00675
O26 -0.00458 0.00000 0.00075
O27 0.03090 -0.00662 -0.01544
O28 -0.00399 0.01769 -0.01808
O29 0.23111 -0.11279 0.10613
O30 -0.00121 -0.00873 0.00500
O31 -0.01297 0.00066 0.00087
O32 -0.00578 -0.00212 -0.00185
Cr1 -0.05678 0.00530 -0.00316
Cr2 -0.05261 0.00155 -0.00293
Nb1 0.01421 0.00018 0.00238
Nb2 0.01420 -0.00009 0.00209
Nb3 0.01335 0.00018 0.00094
Nb4 0.01326 -0.00004 0.00134
Nb5 -0.10257 0.05576 -0.06176
Nb6 -0.04532 -0.00875 -0.00573
Nb7 0.01267 0.00251 0.00436
Nb8 0.00835 0.00132 -0.00117
Eu1 0.01129 0.00092 0.00121
Eu2 0.01060 0.00038 0.00156
Eu3 0.01127 -0.00093 0.00121
Eu4 0.01054 -0.00026 0.00091
Eu5 0.01125 0.00169 -0.00109
Eu6 0.01123 0.00115 0.00338

O29 moved by 0.01500 0.00000 0.00004; energy -114171.327124
O1 0.00592 0.00013 -0.00122
O2 0.00612 0.00076 -0.00124
O3 0.00591 -0.00055 -0.00110
O4 0.00584 -0.00005 -0.00113
O5 0.00719 -0.00280 0.00295
O6 0.00650 -0.00248 0.00309
O7 0.00582 0.00277 0.00231
O8 0.00633 0.00277 0.00221
O9 0.00609 -0.00073 -0.00123
O10 0.00599 -0.00046 -0.00114
O11 0.00587 0.00004 -0.00113
O12 0.00598 0.00044 -0.00121
O13 0.00579 -0.00285 0.00214
O14 0.00633 -0.00274 0.00239
O15 0.00720 0.00271 0.00312
O16 0.00675 0.00305 0.00305
O17 0.00749 -0.00065 -0.00090
O18 0.00534 -0.00901 -0.00822
O19 0.00634 -0.01374 -0.01066
O20 -0.02459 -0.01075 0.00462
O21 0.01689 -0.01617 0.01337
O22 0.00705 -0.00349 0.00264
O23 -0.02582 -0.01209 -0.01231
O24 0.01894 0.00619 0.01398
O25 0.00603 0.00490 0.00775
O26 0.00624 0.00046 -0.00146
O27 -0.02961 0.00514 0.01442
O28 0.00226 -0.01699 0.01856
O29 -0.23168 0.11155 -0.10285
O30 -0.00070 0.00977 -0.00558
O31 0.01403 -0.00013 -0.00069
O32 0.00759 0.00325 0.00251
Cr1 0.05743 -0.00413 0.00476
Cr2 0.05406 -0.00479 0.00200
Nb1 -0.01323 0.00015 -0.00102
Nb2 -0.01322 -0.00008 -0.00123
Nb3 -0.01428 0.00018 -0.00230
Nb4 -0.01420 -0.00015 -0.00219
Nb5 0.10200 -0.05238 0.05893
Nb6 0.04665 0.00925 0.00718
Nb7 -0.01445 -0.00323 -0.00579
Nb8 -0.01015 -0.00062 -0.00016
Eu1 -0.01125 0.00097 -0.00121
Eu2 -0.01162 0.00036 -0.00111
Eu3 -0.01126 -0.00097 -0.00122
Eu4 -0.01195 -0.00024 -0.00102
Eu5 -0.01021 -0.00090 0.00062
Eu6 -0.00978 -0.00166 -0.00326

O30 moved by 0.00119 0.00000 -0.01495; energy -114171.327886
O1 -0.00055 -0.00531 -0.00547
O2 -0.00133 0.00069 0.00009
O3 -0.00180 -0.00005 0.00041
O4 -0.00192 0.00047 0.00038
O5 -0.00127 0.00061 -0.00033
O6 -0.00653 0.00623 0.00162
O7 -0.00260 -0.00084 -0.00111
O8 -0.00210 -0.00085 -0.00122
O9 -0.00162 0.00012 0.00041
O10 -0.00116 -0.00325 0.00435
O11 -0.00190 -0.00046 0.00040
O12 -0.00179 -0.00008 0.00032
O13 -0.00261 0.00074 -0.00128
O14 -0.00207 0.00087 -0.00104
O15 -0.00135 -0.00105 -0.00043
O16 0.00100 0.00401 -0.00730
O17 -0.00095 -0.00026 -0.00006
O18 -0.00216 0.00129 0.00044
O19 0.00769 -0.01050 0.00264
O20 0.00478 -0.00476 0.01128
O21 -0.00137 0.00044 -0.00065
O22 -0.00104 0.00038 -0.00023
O23 -0.01327 -0.00379 -0.00941
O24 0.00881 0.00623 -0.03474
O25 -0.00178 -0.00126 0.00128
O26 -0.00091 0.00025 -0.00010
O27 0.00278 0.00302 -0.00877
O28 0.01063 0.02014 -0.02495
O29 0.00494 0.00266 -0.00227
O30 0.05709 -0.03021 0.13651
O31 -0.00129 -0.00101 -0.00089
O32 -0.00102 -0.00033 -0.00033
Cr1 0.00324 0.00302 -0.00359
Cr2 0.00090 0.00104 0.00514
Nb1 0.00454 0.00018 0.00117
Nb2 0.00454 -0.00010 0.00092
Nb3 0.00436 -0.00177 0.00101
Nb4 0.00223 -0.00036 -0.00035
Nb5 -0.00989 -0.00850 0.01321
Nb6 -0.05712 0.04814 -0.04911
Nb7 0.00262 -0.00048 0.00003
Nb8 0.00324 0.00011 -0.00023
Eu1 0.00333 0.00090 0.00038
Eu2 0.00283 0.00035 0.00062
Eu3 0.00330 -0.00090 0.00034
Eu4 0.00261 -0.00023 0.00032
Eu5 -0.01622 -0.00974 -0.01391
Eu6 0.00216 -0.01580 -0.01553

O30 moved by -0.00119 0.00000 0.01495; energy -114171.327891
O1 0.00057 0.00483 0.00526
O2 0.00159 0.00002 -0.00013
O3 0.00171 -0.00028 -0.00029
O4 0.00157 0.00025 -0.00030
O5 0.00257 -0.00061 0.00096
O6 0.00690 -0.00622 -0.00064
O7 0.00121 0.00081 0.00044
O8 0.00172 0.00080 0.00034
O9 0.00186 -0.00081 -0.00052
O10 0.00116 0.00329 -0.00422
O11 0.00160 -0.00024 -0.00030
O12 0.00172 0.00015 -0.00038
O13 0.00119 -0.00088 0.00027
O14 0.00175 -0.00078 0.00051
O15 0.00269 0.00088 0.00142
O16 -0.00085 -0.00390 0.00768
O17 0.00248 -0.00037 -0.00065
O18 0.00115 0.00012 0.00036
O19 -0.00914 0.00991 -0.00170
O20 -0.00371 0.00621 -0.01206
O21 0.00212 -0.00100 0.00116
O22 0.00280 -0.00133 0.00109
O23 0.01255 0.00312 0.00882
O24 -0.01034 -0.00650 0.03378
O25 0.00076 -0.00014 -0.00047
O26 0.00256 0.00021 -0.00061
O27 -0.00185 -0.00396 0.00763
O28 -0.01203 -0.02004 0.02565
O29 -0.00566 -0.00213 0.00184
O30 -0.05746 0.03186 -0.13449
O31 0.00204 0.00158 0.00140
O32 0.00278 0.00145 0.00096
Cr1 -0.00313 -0.00187 0.00350
Cr2 -0.00088 -0.00220 -0.00511
Nb1 -0.00349 0.00017 0.00019
Nb2 -0.00349 -0.00009 -0.00007
Nb3 -0.00525 0.00215 -0.00236
Nb4 -0.00306 0.00020 -0.00046
Nb5 0.01128 0.00761 -0.01179
Nb6 0.05899 -0.04790 0.04964
Nb7 -0.00438 -0.00025 -0.00144
Nb8 -0.00499 0.00061 -0.00108
Eu1 -0.00327 0.00095 -0.00038
Eu2 -0.00382 0.00036 -0.00009
Eu3 -0.00323 -0.00101 -0.00034
Eu4 -0.00400 -0.00025 -0.00039
Eu5 0.01591 0.00952 0.01172
Eu6 -0.00115 0.01568 0.01565

O30 moved by 0.00000 -0.01500 0.00000; energy -114171.326857
O1 0.00461 -0.00512 -0.00669
O2 0.00326 0.00033 0.00005
O3 0.00304 -0.00037 -0.00053
O4 0.00292 0.00014 -0.00056
O5 0.00362 -0.00109 0.00131
O6 0.00988 -0.00141 0.00793
O7 0.00266 0.00142 0.00103
O8 0.00316 0.00140 0.00093
O9 0.00286 -0.00086 -0.00114
O10 -0.00026 -0.00455 0.00274
O11 0.00295 -0.00015 -0.00055
O12 0.00304 0.00024 -0.00061
O13 0.00264 -0.00148 0.00086
O14 0.00319 -0.00139 0.00111
O15 0.00445 0.00156 0.00226
O16 0.00185 0.00504 -0.00310
O17 0.00378 -0.00037 -0.00084
O18 0.00224 0.00005 -0.00024
O19 -0.01057 -0.05636 -0.00846
O20 0.00929 -0.00737 -0.01854
O21 0.00338 -0.00149 0.00176
O22 0.00422 -0.00198 0.00153
O23 0.00632 0.01626 0.00852
O24 -0.01949 -0.01801 -0.00825
O25 0.00213 -0.00013 -0.00077
O26 0.00386 0.00020 -0.00085
O27 -0.00028 -0.02221 0.01390
O28 -0.01827 -0.01962 0.02361
O29 -0.00963 -0.00260 0.00362
O30 -0.16031 0.26845 -0.04606
O31 0.00306 0.00243 0.00171
O32 0.00424 0.00213 0.00146
Cr1 -0.00295 -0.00072 0.00571
Cr2 -0.00427 -0.00593 -0.00335
Nb1 -0.00656 0.00017 -0.00017
Nb2 -0.00655 -0.00008 -0.00044
Nb3 -0.00883 0.00257 -0.00300
Nb4 -0.00543 -0.00020 -0.00151
Nb5 0.02688 0.03175 -0.00210
Nb6 0.15781 -0.15314 0.05899
Nb7 -0.00726 0.00001 -0.00156
Nb8 -0.00801 0.00048 -0.00165
Eu1 -0.00579 0.00091 -0.00076
Eu2 -0.00629 0.00039 -0.00039
Eu3 -0.00585 -0.00104 -0.00051
Eu4 -0.00648 -0.00029 -0.00069
Eu5 0.00025 -0.02949 -0.02683
Eu6 0.01149 0.00153 0.00112

O30 moved by 0.00000 0.01500 0.00000; energy -114171.326904
O1 -0.00468 0.00494 0.00673
O2 -0.00298 0.00036 -0.00014
O3 -0.00307 0.00004 0.00066
O4 -0.00323 0.00055 0.00065
O5 -0.00230 0.00108 -0.00067
O6 -0.00958 0.00126 -0.00717
O7 -0.00401 -0.00144 -0.00168
O8 -0.00349 -0.00144 -0.00178
O9 -0.00263 0.00016 0.00106
O10 0.00029 0.00475 -0.00277
O11 -0.00320 -0.00056 0.00065
O12 -0.00307 -0.00017 0.00057
O13 -0.00403 0.00133 -0.00185
O14 -0.00346 0.00145 -0.00161
O15 -0.00309 -0.00173 -0.00129
O16 -0.00153 -0.00505 0.00363
O17 -0.00223 -0.00027 0.00009
O18 -0.00323 0.00135 0.00104
O19 0.00910 0.05539 0.00872
O20 -0.00826 0.00884 0.01760
O21 -0.00260 0.00090 -0.00124
O22 -0.00240 0.00099 -0.00068
O23 -0.00710 -0.01645 -0.00895
O24 0.01770 0.01677 0.00748
O25 -0.00312 -0.00125 0.00157
O26 -0.00220 0.00027 0.00011
O27 0.00120 0.02084 -0.01475
O28 0.01657 0.02015 -0.02263
O29 0.00889 0.00306 -0.00411
O30 0.15031 -0.26141 0.04100
O31 -0.00228 -0.00184 -0.00119
O32 -0.00241 -0.00097 -0.00082
Cr1 0.00294 0.00186 -0.00569
Cr2 0.00430 0.00477 0.00333
Nb1 0.00752 0.00019 0.00153
Nb2 0.00752 -0.00011 0.00129
Nb3 0.00794 -0.00220 0.00164
Nb4 0.00446 -0.00004 0.00066
Nb5 -0.02522 -0.03248 0.00374
Nb6 -0.14585 0.14688 -0.05284
Nb7 0.00542 -0.00073 0.00014
Nb8 0.00618 0.00024 0.00032
Eu1 0.00581 0.00099 0.00076
Eu2 0.00520 0.00037 0.00091
Eu3 0.00587 -0.00086 0.00051
Eu4 0.00499 -0.00024 0.00061
Eu5 0.00010 0.03021 0.02535
Eu6 -0.01108 -0.00077 -0.00050

O30 moved by -0.01500 0.00000 -0.00004; energy -114171.327162
O1 -0.00304 -0.00111 0.00164
O2 -0.00610 -0.00014 0.00108
O3 -0.00677 0.00027 0.00140
O4 -0.00695 0.00079 0.00139
O5 -0.00662 0.00313 -0.00276
O6 -0.01504 0.00986 -0.00839
O7 -0.00802 -0.00316 -0.00331
O8 -0.00753 -0.00318 -0.00342
O9 -0.00669 0.00003 0.00132
O10 -0.00499 -0.00158 -0.00104
O11 -0.00689 -0.00080 0.00138
O12 -0.00676 -0.00041 0.00132
O13 -0.00806 0.00306 -0.00349
O14 -0.00751 0.00319 -0.00325
O15 -0.00682 -0.00300 -0.00235
O16 -0.01152 -0.00129 0.00007
O17 -0.00585 -0.00026 0.00066
O18 -0.00645 0.00260 0.00185
O19 0.03088 0.00437 -0.00141
O20 -0.00866 0.01493 0.01883
O21 -0.00577 0.00263 -0.00330
O22 -0.00643 0.00281 -0.00208
O23 -0.02027 -0.00882 -0.01868
O24 0.03058 0.01801 0.01156
O25 -0.00617 -0.00241 0.00240
O26 -0.00580 0.00026 0.00065
O27 -0.00026 0.02665 -0.02647
O28 0.03963 0.00018 -0.01018
O29 -0.00065 -0.01028 0.01068
O30 0.22726 -0.15054 0.07402
O31 -0.00630 -0.00336 -0.00273
O32 -0.00641 -0.00275 -0.00216
Cr1 0.01118 0.00403 -0.00574
Cr2 0.00981 0.00275 0.00609
Nb1 0.01600 0.00021 0.00259
Nb2 0.01600 -0.00013 0.00233
Nb3 0.01295 -0.00267 0.00427
Nb4 0.01616 0.00294 0.00117
Nb5 -0.05513 -0.01531 -0.00028
Nb6 -0.17036 0.10983 -0.04572
Nb7 0.01377 -0.00057 0.00154
Nb8 0.01421 0.00016 0.00135
Eu1 0.01277 0.00090 0.00137
Eu2 0.01217 0.00036 0.00167
Eu3 0.01280 -0.00090 0.00140
Eu4 0.01195 -0.00023 0.00137
Eu5 -0.03391 0.00347 -0.00255
Eu6 -0.03041 -0.00456 -0.00611

O30 moved by 0.01500 0.00000 0.00004; energy -114171.327109
O1 0.00315 0.00079 -0.00178
O2 0.00638 0.00083 -0.00115
O3 0.00669 -0.00061 -0.00126
O4 0.00659 -0.00009 -0.00130
O5 0.00791 -0.00312 0.00339
O6 0.01507 -0.00972 0.00903
O7 0.00666 0.00313 0.00265
O8 0.00716 0.00312 0.00256
O9 0.00691 -0.00073 -0.00139
O10 0.00500 0.00161 0.00105
O11 0.00661 0.00009 -0.00129
O12 0.00670 0.00048 -0.00134
O13 0.00665 -0.00321 0.00248
O14 0.00719 -0.00311 0.00273
O15 0.00817 0.00283 0.00334
O16 0.01165 0.00133 0.00055
O17 0.00738 -0.00038 -0.00139
O18 0.00544 -0.00119 -0.00105
O19 -0.03251 -0.00464 0.00223
O20 0.00980 -0.01370 -0.01987
O21 0.00654 -0.00319 0.00380
O22 0.00823 -0.00380 0.00293
O23 0.01983 0.00837 0.01851
O24 -0.03235 -0.01920 -0.01246
O25 0.00516 0.00103 -0.00159
O26 0.00744 0.00021 -0.00138
O27 0.00143 -0.02850 0.02605
O28 -0.04136 0.00059 0.01071
O29 -0.00014 0.01098 -0.01131
O30 -0.23422 0.16028 -0.07842
O31 0.00706 0.00393 0.00323
O32 0.00822 0.00390 0.00280
Cr1 -0.01113 -0.00291 0.00585
Cr2 -0.00976 -0.00396 -0.00619
Nb1 -0.01498 0.00014 -0.00122
Nb2 -0.01498 -0.00006 -0.00148
Nb3 -0.01387 0.00295 -0.00556
Nb4 -0.01706 -0.00310 -0.00202
Nb5 0.05755 0.01485 0.00154
Nb6 0.17812 -0.11866 0.05143
Nb7 -0.01557 -0.00014 -0.00296
Nb8 -0.01601 0.00056 -0.00267
Eu1 -0.01269 0.00097 -0.00136
Eu2 -0.01319 0.00041 -0.00117
Eu3 -0.01272 -0.00099 -0.00140
Eu4 -0.01337 -0.00030 -0.00146
Eu5 0.03420 -0.00302 0.00110
Eu6 0.03105 0.00493 0.00652

Cr1 moved by 0.00082 -0.01088 -0.01029; energy -114171.326537
O1 -0.00061 -0.00026 0.00008
O2 -0.00045 0.00032 0.00007
O3 -0.00066 -0.00004 0.00024
O4 -0.00074 0.00039 0.00016
O5 0.00004 0.00027 0.00006
O6 -0.00047 0.00036 0.00024
O7 -0.00133 -0.00030 -0.00059
O8 -0.00083 -0.00048 -0.00078
O9 -0.00048 -0.00031 0.00007
O10 -0.00061 0.00005 0.00016
O11 -0.00071 -0.00039 0.00016
O12 -0.00053 0.00012 0.00005
O13 -0.00135 0.00020 -0.00075
O14 -0.00082 0.00014 -0.00043
O15 0.00007 -0.00035 0.00024
O16 -0.00046 -0.00016 0.00001
O17 0.00227 0.00801 -0.00629
O18 0.00379 0.01115 -0.00366
O19 -0.00248 0.00184 -0.00009
O20 0.00279 0.00525 -0.00005
O21 0.00586 -0.02867 -0.04539
O22 0.00699 -0.00645 0.00556
O23 -0.00155 -0.02094 -0.00457
O24 0.00033 -0.00234 0.00197
O25 -0.00637 -0.02482 -0.01456
O26 -0.00139 0.00733 0.00730
O27 0.01858 -0.04791 -0.01710
O28 -0.00773 0.00443 0.00522
O29 0.00269 -0.03556 -0.02019
O30 -0.00296 0.00373 -0.00130
O31 -0.00203 -0.01264 -0.02267
O32 -0.00619 -0.00442 -0.00465
Cr1 -0.03220 0.22329 0.21450
Cr2 0.00934 -0.00889 -0.04768
Nb1 0.00175 0.00015 0.00087
Nb2 0.00195 -0.00013 0.00058
Nb3 0.00086 0.00020 -0.00052
Nb4 0.00087 -0.00013 -0.00028
Nb5 0.01037 0.02462 -0.06349
Nb6 -0.00261 -0.04225 0.01025
Nb7 -0.02860 -0.01373 -0.02655
Nb8 0.02934 -0.04290 0.03357
Eu1 0.00112 0.00095 0.00012
Eu2 0.00049 0.00135 0.00134
Eu3 0.00112 -0.00097 0.00012
Eu4 0.00011 0.00055 -0.00101
Eu5 0.00051 -0.00007 -0.00057
Eu6 0.00296 0.00039 0.00023

Cr1 moved by -0.00082 0.01088 0.01029; energy -114171.326569
O1 0.00065 -0.00008 -0.00020
O2 0.00074 0.00039 -0.00013
O3 0.00061 -0.00031 -0.00012
O4 0.00044 0.00032 -0.00010
O5 0.00130 -0.00027 0.00059
O6 0.00081 -0.00040 0.00061
O7 -0.00002 0.00029 -0.00006
O8 0.00048 0.00044 -0.00008
O9 0.00075 -0.00039 -0.00016
O10 0.00064 0.00003 -0.00012
O11 0.00045 -0.00031 -0.00008
O12 0.00049 -0.00004 -0.00009
O13 -0.00003 -0.00035 -0.00025
O14 0.00054 -0.00008 -0.00007
O15 0.00130 0.00019 0.00076
O16 0.00073 0.00022 0.00048
O17 -0.00076 -0.00862 0.00551
O18 -0.00495 -0.00978 0.00448
O19 0.00093 -0.00249 0.00086
O20 -0.00166 -0.00378 -0.00075
O21 -0.00148 0.02302 0.04303
O22 -0.00522 0.00545 -0.00470
O23 0.00056 0.02012 0.00404
O24 -0.00215 0.00133 -0.00286
O25 0.00528 0.02307 0.01519
O26 0.00321 -0.00678 -0.00799
O27 -0.02204 0.05027 0.01850
O28 0.00601 -0.00403 -0.00451
O29 -0.00503 0.03576 0.01613
O30 0.00117 -0.00256 0.00066
O31 0.00390 0.01275 0.02544
O32 0.00797 0.00558 0.00529
Cr1 0.03371 -0.21922 -0.21200
Cr2 -0.00919 0.00727 0.04657
Nb1 -0.00079 0.00019 0.00049
Nb2 -0.00099 -0.00005 0.00025
Nb3 -0.00180 0.00015 -0.00083
Nb4 -0.00181 -0.00005 -0.00055
Nb5 -0.00890 -0.02525 0.06515
Nb6 0.00425 0.04321 -0.00875
Nb7 0.02691 0.01324 0.02563
Nb8 -0.03078 0.04336 -0.03503
Eu1 -0.00111 0.00089 -0.00012
Eu2 -0.00151 -0.00063 -0.00081
Eu3 -0.00111 -0.00094 -0.00012
Eu4 -0.00154 -0.00103 0.00091
Eu5 0.00053 0.00081 0.00005
Eu6 -0.00153 -0.00089 -0.00014

Cr1 moved by -0.01500 0.00000 -0.00004; energy -114171.326262
O1 0.00920 0.00041 -0.00194
O2 0.00938 0.00096 -0.00188
O3 0.00917 -0.00076 -0.00177
O4 0.00907 -0.00026 -0.00177
O5 0.01072 -0.00431 0.00437
O6 0.01029 -0.00440 0.00454
O7 0.00938 0.00428 0.00374
O8 0.00992 0.00432 0.00371
O9 0.00936 -0.00093 -0.00190
O10 0.00919 -0.00056 -0.00176
O11 0.00913 0.00024 -0.00180
O12 0.00917 0.00064 -0.00176
O13 0.00934 -0.00437 0.00355
O14 0.00990 -0.00423 0.00386
O15 0.01074 0.00423 0.00454
O16 0.01021 0.00434 0.00434
O17 0.00703 0.00407 -0.00205
O18 -0.02069 0.00970 0.00734
O19 0.00547 -0.00473 -0.00129
O20 -0.01970 -0.00833 0.00656
O21 -0.05227 0.02127 0.00722
O22 0.01073 -0.00480 0.00216
O23 -0.05444 -0.02411 0.00790
O24 0.00886 0.00379 0.00121
O25 -0.05692 -0.03525 0.01155
O26 0.00967 0.00094 -0.00166
O27 -0.05903 0.03730 0.01281
O28 0.00784 -0.00046 -0.00095
O29 -0.05772 0.00611 -0.02680
O30 0.01021 -0.00232 0.00374
O31 -0.05638 -0.00566 -0.02457
O32 0.01205 0.00353 0.00439
Cr1 0.34734 -0.00074 -0.01950
Cr2 0.07386 -0.00047 0.01919
Nb1 -0.02068 0.00006 -0.00193
Nb2 -0.02069 -0.00002 -0.00218
Nb3 -0.02164 0.00027 -0.00332
Nb4 -0.02165 -0.00015 -0.00304
Nb5 -0.02044 0.00623 0.02286
Nb6 -0.01718 -0.00262 -0.02269
Nb7 -0.02227 -0.00674 0.02128
Nb8 -0.01903 0.00329 -0.02403
Eu1 -0.01739 0.00096 -0.00182
Eu2 -0.01702 0.00094 -0.00196
Eu3 -0.01738 -0.00097 -0.00188
Eu4 -0.02007 -0.00100 -0.00221
Eu5 -0.01596 -0.00016 -0.00240
Eu6 -0.01866 0.00048 -0.00200

Cr2 moved by 0.00082 -0.01088 -0.01029; energy -114171.326569
O1 -0.00048 -0.00009 0.00000
O2 -0.00042 0.00031 0.00008
O3 -0.00067 -0.00016 0.00020
O4 -0.00075 0.00040 0.00014
O5 0.00004 0.00025 0.00009
O6 -0.00049 0.00008 0.00025
O7 -0.00129 -0.00027 -0.00059
O8 -0.00079 -0.00021 -0.00067
O9 -0.00044 -0.00032 0.00008
O10 -0.00060 0.00017 0.00020
O11 -0.00072 -0.00038 0.00015
O12 -0.00067 -0.00005 0.00012
O13 -0.00130 0.00018 -0.00075
O14 -0.00081 0.00042 -0.00045
O15 0.00006 -0.00036 0.00024
O16 -0.00050 -0.00042 -0.00009
O17 -0.00608 0.00394 0.00451
O18 0.02204 -0.05025 -0.01850
O19 -0.00315 0.00669 0.00800
O20 -0.00528 -0.02305 -0.01519
O21 0.00502 -0.03576 -0.01614
O22 -0.00119 0.00266 -0.00057
O23 -0.00390 -0.01275 -0.02544
O24 -0.00798 -0.00549 -0.00542
O25 0.00165 0.00379 0.00076
O26 -0.00090 0.00241 -0.00087
O27 0.00495 0.00979 -0.00449
O28 0.00070 0.00854 -0.00550
O29 0.00147 -0.02302 -0.04303
O30 0.00521 -0.00535 0.00482
O31 -0.00056 -0.02013 -0.00405
O32 0.00213 -0.00126 0.00273
Cr1 0.00919 -0.00727 -0.04657
Cr2 -0.03371 0.21922 0.21200
Nb1 0.00182 0.00014 0.00081
Nb2 0.00181 -0.00007 0.00058
Nb3 0.00098 0.00014 -0.00052
Nb4 0.00077 -0.00011 -0.00023
Nb5 0.03079 -0.04336 0.03509
Nb6 -0.02691 -0.01324 -0.02568
Nb7 -0.00425 -0.04322 0.00870
Nb8 0.00891 0.02526 -0.06510
Eu1 0.00107 0.00091 0.00012
Eu2 0.00179 0.00101 0.00047
Eu3 0.00108 -0.00093 0.00013
Eu4 -0.00068 -0.00069 -0.00032
Eu5 0.00132 0.00115 -0.00123
Eu6 0.00171 0.00074 0.00111

Cr2 moved by -0.00082 0.01088 0.01029; energy -114171.326537
O1 0.00054 -0.00025 -0.00013
O2 0.00075 0.00041 -0.00013
O3 0.00061 -0.00018 -0.00007
O4 0.00045 0.00031 -0.00010
O5 0.00131 -0.00026 0.00059
O6 0.00083 -0.00013 0.00060
O7 -0.00002 0.00028 -0.00009
O8 0.00044 0.00017 -0.00018
O9 0.00074 -0.00038 -0.00015
O10 0.00066 -0.00010 -0.00016
O11 0.00045 -0.00032 -0.00008
O12 0.00062 0.00013 -0.00016
O13 -0.00002 -0.00035 -0.00023
O14 0.00052 -0.00035 -0.00006
O15 0.00131 0.00020 0.00077
O16 0.00078 0.00049 0.00060
O17 0.00768 -0.00450 -0.00520
O18 -0.01857 0.04793 0.01710
O19 0.00144 -0.00741 -0.00732
O20 0.00638 0.02482 0.01456
O21 -0.00270 0.03556 0.02019
O22 0.00296 -0.00363 0.00143
O23 0.00202 0.01263 0.02268
O24 0.00620 0.00452 0.00453
O25 -0.00278 -0.00524 0.00006
O26 0.00254 -0.00194 0.00011
O27 -0.00379 -0.01113 0.00365
O28 -0.00233 -0.00811 0.00626
O29 -0.00587 0.02867 0.04539
O30 -0.00699 0.00652 -0.00547
O31 0.00155 0.02094 0.00458
O32 -0.00032 0.00240 -0.00205
Cr1 -0.00932 0.00889 0.04768
Cr2 0.03221 -0.22329 -0.21450
Nb1 -0.00089 0.00021 0.00053
Nb2 -0.00087 -0.00012 0.00025
Nb3 -0.00193 0.00021 -0.00083
Nb4 -0.00174 -0.00008 -0.00060
Nb5 -0.02934 0.04290 -0.03352
Nb6 0.02859 0.01372 0.02650
Nb7 0.00261 0.04225 -0.01030
Nb8 -0.01036 -0.02463 0.06355
Eu1 -0.00112 0.00088 -0.00012
Eu2 -0.00279 -0.00029 0.00001
Eu3 -0.00111 -0.00093 -0.00012
Eu4 -0.00075 0.00021 0.00022
Eu5 -0.00028 -0.00045 0.00076
Eu6 -0.00027 -0.00121 -0.00100

Cr2 moved by -0.01500 0.00000 -0.00004; energy -114171.326262
O1 0.00921 0.00044 -0.00183
O2 0.00940 0.00098 -0.00186
O3 0.00915 -0.00077 -0.00171
O4 0.00909 -0.00025 -0.00182
O5 0.01069 -0.00428 0.00440
O6 0.01022 -0.00430 0.00453
O7 0.00938 0.00430 0.00372
O8 0.00989 0.00426 0.00368
O9 0.00938 -0.00096 -0.00185
O10 0.00921 -0.00056 -0.00183
O11 0.00909 0.00025 -0.00180
O12 0.00917 0.00063 -0.00188
O13 0.00937 -0.00437 0.00356
O14 0.00997 -0.00433 0.00387
O15 0.01070 0.00420 0.00456
O16 0.01024 0.00439 0.00438
O17 0.00962 -0.00103 -0.00166
O18 -0.05691 0.03527 0.01154
O19 0.00789 0.00037 -0.00096
O20 -0.05903 -0.03730 0.01282
O21 -0.05638 0.00565 -0.02457
O22 0.01203 -0.00345 0.00450
O23 -0.05773 -0.00612 -0.02681
O24 0.01023 0.00240 0.00365
O25 -0.02069 -0.00968 0.00735
O26 0.00709 -0.00415 -0.00204
O27 -0.01971 0.00835 0.00656
O28 0.00542 0.00465 -0.00130
O29 -0.05445 0.02411 0.00789
O30 0.00887 -0.00370 0.00133
O31 -0.05227 -0.02127 0.00723
O32 0.01072 0.00488 0.00205
Cr1 0.07386 0.00047 0.01919
Cr2 0.34735 0.00074 -0.01950
Nb1 -0.02070 0.00011 -0.00193
Nb2 -0.02070 -0.00002 -0.00222
Nb3 -0.02164 0.00024 -0.00328
Nb4 -0.02164 -0.00018 -0.00304
Nb5 -0.01718 0.00261 -0.02264
Nb6 -0.02045 -0.00622 0.02281
Nb7 -0.01903 -0.00330 -0.02408
Nb8 -0.02226 0.00675 0.02133
Eu1 -0.01737 0.00087 -0.00188
Eu2 -0.01987 0.00108 -0.00187
Eu3 -0.01737 -0.00093 -0.00188
Eu4 -0.01724 -0.00079 -0.00222
Eu5 -0.01887 -0.00038 -0.00235
Eu6 -0.01576 0.00031 -0.00216

Nb1 moved by 0.00119 0.00000 -0.01495; energy -114171.325446
O1 0.00026 0.00009 -0.00002
O2 -0.00424 -0.00199 0.00075
O3 0.05875 -0.02978 -0.08152
O4 -0.00121 0.01001 -0.00346
O5 0.00450 -0.00175 0.00206
O6 0.00078 -0.00017 0.00055
O7 -0.00142 0.01152 0.01426
O8 -0.05053 -0.05998 -0.07110
O9 0.00256 -0.00160 -0.00030
O10 0.00079 0.00021 -0.00016
O11 0.06441 0.03273 -0.08738
O12 -0.00150 -0.00904 -0.00412
O13 -0.04895 0.05753 -0.06978
O14 -0.00079 -0.01143 0.01431
O15 0.00097 0.00045 0.00045
O16 0.00091 0.00033 0.00068
O17 0.00323 0.00091 -0.00050
O18 0.00008 0.00034 0.00009
O19 -0.00016 -0.00032 0.00026
O20 0.00102 0.00088 -0.00057
O21 0.00106 -0.00065 0.00082
O22 0.00117 -0.00118 0.00030
O23 0.00018 0.00001 0.00006
O24 -0.00024 -0.00019 -0.00020
O25 -0.00018 -0.00067 0.00049
O26 -0.00366 0.00234 0.00024
O27 0.00101 -0.00084 -0.00057
O28 -0.00023 0.00023 0.00026
O29 0.00022 -0.00005 0.00001
O30 -0.00024 0.00029 -0.00009
O31 0.00092 0.00049 0.00027
O32 0.00472 0.00220 0.00192
Cr1 -0.00094 0.00060 0.00003
Cr2 -0.00092 -0.00058 -0.00002
Nb1 -0.00015 -0.00207 0.45693
Nb2 -0.00786 0.00053 -0.12798
Nb3 -0.00120 -0.00036 0.00127
Nb4 -0.00225 0.00184 -0.00392
Nb5 -0.00043 -0.00036 0.00051
Nb6 -0.00043 0.00036 0.00048
Nb7 -0.00122 0.00033 0.00156
Nb8 -0.00292 -0.00135 -0.00425
Eu1 -0.00396 -0.00868 -0.05304
Eu2 -0.00287 -0.02212 0.03201
Eu3 -0.00237 0.02179 0.03192
Eu4 -0.00557 0.00903 -0.05304
Eu5 -0.00061 0.00038 -0.00036
Eu6 -0.00047 -0.00027 -0.00010

Nb1 moved by -0.00119 0.00000 0.01495; energy -114171.325466
O1 -0.00019 -0.00045 -0.00016
O2 0.00449 0.00271 -0.00081
O3 -0.06459 0.03267 0.08735
O4 0.00112 -0.00895 0.00397
O5 -0.00311 0.00168 -0.00139
O6 -0.00044 0.00009 0.00027
O7 -0.00017 -0.01128 -0.01482
O8 0.04793 0.05795 0.06880
O9 -0.00232 0.00095 0.00019
O10 -0.00077 -0.00015 0.00017
O11 -0.05888 -0.03019 0.08178
O12 0.00125 0.00948 0.00366
O13 0.04982 -0.05963 0.07023
O14 0.00072 0.01177 -0.01492
O15 0.00045 -0.00060 0.00053
O16 -0.00059 -0.00026 -0.00017
O17 -0.00166 -0.00152 -0.00022
O18 -0.00108 0.00107 0.00071
O19 -0.00139 -0.00033 0.00049
O20 -0.00004 0.00053 -0.00022
O21 -0.00028 0.00007 -0.00031
O22 0.00060 0.00020 0.00056
O23 -0.00097 -0.00060 -0.00058
O24 -0.00158 -0.00082 -0.00064
O25 -0.00081 -0.00071 0.00032
O26 0.00536 -0.00186 -0.00097
O27 -0.00002 -0.00054 -0.00023
O28 -0.00139 0.00024 0.00047
O29 -0.00101 0.00064 -0.00054
O30 -0.00161 0.00087 -0.00056
O31 -0.00014 0.00009 0.00025
O32 -0.00294 -0.00110 -0.00129
Cr1 0.00094 0.00055 -0.00003
Cr2 0.00092 -0.00057 0.00002
Nb1 0.00113 -0.00280 -0.45554
Nb2 0.00882 0.00057 0.12884
Nb3 0.00023 0.00068 -0.00264
Nb4 0.00131 -0.00200 0.00304
Nb5 0.00228 -0.00034 0.00093
Nb6 0.00227 0.00035 0.00085
Nb7 -0.00061 -0.00107 -0.00298
Nb8 0.00106 0.00208 0.00295
Eu1 0.00467 0.01019 0.05278
Eu2 0.00186 0.02334 -0.03170
Eu3 0.00237 -0.02326 -0.03174
Eu4 0.00341 -0.00991 0.05319
Eu5 0.00163 0.00046 -0.00012
Eu6 0.00190 -0.00025 0.00022

Nb1 moved by 0.00000 -0.01500 0.00000; energy -114171.325245
O1 0.00039 -0.00026 -0.00011
O2 0.00339 0.00081 -0.00058
O3 0.03384 -0.06474 -0.03362
O4 0.00482 0.00507 0.01753
O5 -0.00223 0.00249 -0.00188
O6 0.00015 -0.00010 0.00039
O7 0.00805 0.03579 0.01693
O8 -0.10348 -0.14062 -0.07238
O9 0.00277 -0.00148 -0.00147
O10 0.00021 0.00000 -0.00003
O11 -0.03405 -0.06511 0.03407
O12 -0.00493 0.00469 -0.01742
O13 0.10355 -0.14066 0.07130
O14 -0.00881 0.03606 -0.01772
O15 -0.00201 0.00002 0.00043
O16 0.00004 0.00020 0.00030
O17 -0.00184 -0.00111 0.00103
O18 -0.00060 0.00059 0.00048
O19 -0.00075 -0.00032 0.00036
O20 0.00052 0.00071 -0.00040
O21 0.00045 -0.00015 0.00024
O22 0.00393 -0.00059 0.00037
O23 -0.00038 -0.00030 -0.00024
O24 -0.00088 -0.00048 -0.00042
O25 -0.00071 -0.00081 0.00047
O26 -0.00248 0.00042 0.00007
O27 0.00051 -0.00069 -0.00040
O28 -0.00081 0.00023 0.00036
O29 -0.00037 0.00028 -0.00025
O30 -0.00089 0.00056 -0.00032
O31 0.00040 0.00023 0.00025
O32 0.00375 0.00294 0.00252
Cr1 -0.00008 0.00058 -0.00004
Cr2 -0.00006 -0.00063 -0.00001
Nb1 -0.00033 0.48449 0.00101
Nb2 0.00063 -0.12444 0.00044
Nb3 -0.00012 0.00302 -0.00013
Nb4 -0.00156 -0.00270 0.00143
Nb5 0.00088 -0.00036 0.00070
Nb6 0.00087 0.00036 0.00066
Nb7 -0.00140 0.00259 -0.00088
Nb8 0.00017 -0.00209 -0.00242
Eu1 0.00353 0.03406 0.03013
Eu2 0.00549 -0.05039 0.00422
Eu3 -0.00623 -0.05153 -0.00411
Eu4 -0.00453 0.03326 -0.03067
Eu5 0.00051 0.00032 -0.00026
Eu6 0.00072 -0.00021 0.00005

Nb1 moved by 0.00000 0.01500 0.00000; energy -114171.325301
O1 -0.00034 -0.00007 -0.00002
O2 -0.00308 -0.00005 0.00056
O3 -0.03601 0.06534 0.03586
O4 -0.00463 -0.00382 -0.01725
O5 0.00351 -0.00249 0.00254
O6 0.00018 0.00007 0.00047
O7 -0.00970 -0.03552 -0.01726
O8 0.09502 0.13370 0.06608
O9 -0.00249 0.00082 0.00139
O10 -0.00016 0.00006 0.00008
O11 0.03588 0.06535 -0.03612
O12 0.00440 -0.00411 0.01713
O13 -0.09671 0.13367 -0.06690
O14 0.00886 -0.03575 0.01686
O15 0.00335 -0.00023 0.00059
O16 0.00022 -0.00015 0.00020
O17 0.00341 0.00051 -0.00173
O18 -0.00039 0.00081 0.00031
O19 -0.00080 -0.00032 0.00035
O20 0.00046 0.00070 -0.00040
O21 0.00034 -0.00045 0.00028
O22 -0.00213 -0.00043 0.00046
O23 -0.00040 -0.00029 -0.00028
O24 -0.00093 -0.00050 -0.00044
O25 -0.00027 -0.00056 0.00034
O26 0.00413 0.00009 -0.00080
O27 0.00047 -0.00069 -0.00041
O28 -0.00085 0.00023 0.00035
O29 -0.00041 0.00029 -0.00027
O30 -0.00093 0.00058 -0.00033
O31 0.00039 0.00035 0.00028
O32 -0.00189 -0.00183 -0.00186
Cr1 0.00008 0.00057 0.00004
Cr2 0.00006 -0.00052 0.00001
Nb1 0.00125 -0.47405 0.00040
Nb2 0.00032 0.12389 0.00038
Nb3 -0.00084 -0.00268 -0.00122
Nb4 0.00065 0.00249 -0.00224
Nb5 0.00098 -0.00036 0.00072
Nb6 0.00097 0.00036 0.00066
Nb7 -0.00043 -0.00332 -0.00055
Nb8 -0.00205 0.00279 0.00109
Eu1 -0.00359 -0.03214 -0.03017
Eu2 -0.00723 0.05129 -0.00367
Eu3 0.00691 0.04981 0.00406
Eu4 0.00312 -0.03359 0.03062
Eu5 0.00056 0.00041 -0.00023
Eu6 0.00075 -0.00029 0.00005

Nb1 moved by -0.01500 0.00000 -0.00004; energy -114171.324330
O1 0.01418 0.00094 -0.00305
O2 0.01403 0.00286 -0.00349
O3 -0.11979 0.02421 0.04762
O4 -0.06440 0.03299 0.03845
O5 0.01450 -0.00817 0.00720
O6 0.01577 -0.00686 0.00695
O7 -0.05705 -0.03091 -0.02383
O8 -0.15514 -0.12776 -0.08455
O9 0.01486 0.00081 -0.00165
O10 0.01445 -0.00076 -0.00265
O11 -0.11572 -0.02153 0.04235
O12 -0.06458 -0.03271 0.03849
O13 -0.15180 0.12019 -0.07964
O14 -0.05698 0.03168 -0.02442
O15 0.01696 0.00422 0.00556
O16 0.01561 0.00656 0.00637
O17 0.01528 -0.00243 -0.00124
O18 0.01172 -0.00342 -0.00351
O19 0.01324 -0.00028 -0.00185
O20 0.01256 0.00454 -0.00449
O21 0.01410 -0.00778 0.00705
O22 0.01750 -0.00542 0.00439
O23 0.01330 0.00732 0.00665
O24 0.01455 0.00654 0.00482
O25 0.01147 0.00284 -0.00387
O26 0.01440 -0.00128 -0.00324
O27 0.01256 -0.00452 -0.00448
O28 0.01317 0.00019 -0.00185
O29 0.01332 -0.00733 0.00663
O30 0.01455 -0.00647 0.00493
O31 0.01419 0.00809 0.00734
O32 0.01432 0.00897 0.00622
Cr1 -0.02117 0.00052 0.00021
Cr2 -0.02117 -0.00065 0.00036
Nb1 0.60432 0.00402 0.04937
Nb2 0.25836 -0.00052 0.01225
Nb3 -0.03578 -0.00019 -0.00422
Nb4 -0.03158 -0.00119 -0.00470
Nb5 -0.03034 -0.00039 -0.00385
Nb6 -0.03033 0.00040 -0.00389
Nb7 -0.03496 0.00039 -0.00451
Nb8 -0.03030 0.00166 -0.00578
Eu1 -0.03533 0.01042 -0.01845
Eu2 -0.02949 0.00409 0.00771
Eu3 -0.02903 -0.00408 0.00719
Eu4 -0.03610 -0.01000 -0.01891
Eu5 -0.02623 0.00033 -0.00312
Eu6 -0.02604 -0.00016 -0.00291

Nb1 moved by 0.01500 0.00000 0.00004; energy -114171.324344
O1 -0.01410 -0.00127 0.00292
O2 -0.01376 -0.00218 0.00342
O3 0.11544 -0.02139 -0.04220
O4 0.06462 -0.03231 -0.03832
O5 -0.01316 0.00816 -0.00654
O6 -0.01543 0.00681 -0.00607
O7 0.05634 0.03150 0.02359
O8 0.14945 0.11948 0.07850
O9 -0.01462 -0.00153 0.00153
O10 -0.01440 0.00082 0.00269
O11 0.11973 0.02398 -0.04755
O12 0.06400 0.03276 -0.03858
O13 0.15591 -0.12868 0.08388
O14 0.05609 -0.03101 0.02349
O15 -0.01554 -0.00433 -0.00454
O16 -0.01534 -0.00649 -0.00585
O17 -0.01371 0.00176 0.00056
O18 -0.01272 0.00483 0.00431
O19 -0.01480 -0.00035 0.00255
O20 -0.01158 -0.00313 0.00369
O21 -0.01332 0.00720 -0.00654
O22 -0.01575 0.00448 -0.00358
O23 -0.01410 -0.00791 -0.00717
O24 -0.01637 -0.00751 -0.00570
O25 -0.01247 -0.00423 0.00470
O26 -0.01272 0.00173 0.00253
O27 -0.01157 0.00314 0.00367
O28 -0.01485 0.00027 0.00254
O29 -0.01411 0.00792 -0.00716
O30 -0.01637 0.00761 -0.00559
O31 -0.01341 -0.00752 -0.00682
O32 -0.01252 -0.00782 -0.00558
Cr1 0.02117 0.00063 -0.00021
Cr2 0.02118 -0.00050 -0.00036
Nb1 -0.60350 0.00560 -0.04806
Nb2 -0.25741 -0.00020 -0.01141
Nb3 0.03485 0.00051 0.00284
Nb4 0.03062 0.00103 0.00386
Nb5 0.03220 -0.00032 0.00528
Nb6 0.03218 0.00031 0.00522
Nb7 0.03310 -0.00113 0.00311
Nb8 0.02847 -0.00092 0.00445
Eu1 0.03546 -0.00875 0.01865
Eu2 0.02842 -0.00298 -0.00712
Eu3 0.02906 0.00254 -0.00731
Eu4 0.03453 0.00933 0.01861
Eu5 0.02728 0.00038 0.00264
Eu6 0.02750 -0.00032 0.00303

Nb2 moved by 0.00119 0.00000 -0.01495; energy -114171.325450
O1 0.00080 -0.00034 -0.00024
O2 0.00257 0.00160 -0.00029
O3 -0.00150 0.00892 -0.00403
O4 0.06439 -0.03274 -0.08738
O5 0.00096 -0.00054 0.00029
O6 0.00095 -0.00031 0.00086
O7 -0.04894 -0.05761 -0.06962
O8 -0.00082 0.01145 0.01413
O9 -0.00425 0.00200 0.00075
O10 0.00025 -0.00023 0.00007
O11 -0.00121 -0.01001 -0.00345
O12 0.05875 0.02964 -0.08160
O13 -0.00142 -0.01161 0.01411
O14 -0.05050 0.06000 -0.07092
O15 0.00450 0.00167 0.00221
O16 0.00076 0.00018 0.00038
O17 -0.00372 -0.00243 0.00023
O18 -0.00018 0.00068 0.00049
O19 -0.00017 -0.00031 0.00027
O20 0.00100 0.00086 -0.00057
O21 0.00091 -0.00049 0.00026
O22 0.00473 -0.00212 0.00202
O23 0.00021 0.00005 0.00002
O24 -0.00024 -0.00021 -0.00020
O25 0.00009 -0.00033 0.00009
O26 0.00329 -0.00099 -0.00050
O27 0.00102 -0.00086 -0.00058
O28 -0.00021 0.00024 0.00026
O29 0.00018 -0.00002 0.00005
O30 -0.00025 0.00027 -0.00009
O31 0.00106 0.00065 0.00083
O32 0.00117 0.00127 0.00019
Cr1 -0.00092 0.00058 -0.00002
Cr2 -0.00094 -0.00059 0.00003
Nb1 -0.00786 -0.00044 -0.12773
Nb2 -0.00015 0.00214 0.45666
Nb3 -0.00225 -0.00175 -0.00417
Nb4 -0.00121 0.00044 0.00152
Nb5 -0.00043 -0.00036 0.00053
Nb6 -0.00043 0.00036 0.00046
Nb7 -0.00293 0.00134 -0.00430
Nb8 -0.00122 -0.00033 0.00161
Eu1 -0.00237 -0.02182 0.03191
Eu2 -0.00537 -0.00892 -0.05272
Eu3 -0.00396 0.00866 -0.05305
Eu4 -0.00307 0.02222 0.03173
Eu5 -0.00067 0.00040 -0.00041
Eu6 -0.00041 -0.00027 -0.00008

Nb2 moved by -0.00119 0.00000 0.01495; energy -114171.325462
O1 -0.00074 0.00001 0.00010
O2 -0.00230 -0.00094 0.00021
O3 0.00124 -0.00962 0.00375
O4 -0.05889 0.03020 0.08178
O5 0.00043 0.00053 0.00036
O6 -0.00061 0.00028 0.00000
O7 0.04983 0.05956 0.07038
O8 0.00069 -0.01176 -0.01509
O9 0.00448 -0.00270 -0.00082
O10 -0.00021 0.00029 -0.00004
O11 0.00114 0.00895 0.00398
O12 -0.06459 -0.03281 0.08728
O13 -0.00017 0.01121 -0.01498
O14 0.04796 -0.05794 0.06897
O15 -0.00310 -0.00177 -0.00123
O16 -0.00048 -0.00012 0.00013
O17 0.00530 0.00177 -0.00098
O18 -0.00080 0.00072 0.00031
O19 -0.00136 -0.00033 0.00046
O20 -0.00002 0.00055 -0.00023
O21 -0.00013 -0.00009 0.00025
O22 -0.00292 0.00117 -0.00119
O23 -0.00100 -0.00064 -0.00054
O24 -0.00158 -0.00079 -0.00066
O25 -0.00107 -0.00105 0.00072
O26 -0.00161 0.00144 -0.00023
O27 -0.00004 -0.00051 -0.00023
O28 -0.00143 0.00023 0.00046
O29 -0.00096 0.00059 -0.00058
O30 -0.00158 0.00089 -0.00055
O31 -0.00027 -0.00007 -0.00030
O32 0.00062 -0.00010 0.00045
Cr1 0.00092 0.00057 0.00002
Cr2 0.00094 -0.00055 -0.00003
Nb1 0.00881 -0.00048 0.12910
Nb2 0.00114 0.00287 -0.45578
Nb3 0.00132 0.00208 0.00279
Nb4 0.00023 -0.00059 -0.00237
Nb5 0.00227 -0.00035 0.00090
Nb6 0.00227 0.00036 0.00087
Nb7 0.00105 -0.00208 0.00289
Nb8 -0.00062 0.00107 -0.00294
Eu1 0.00235 0.02322 -0.03176
Eu2 0.00359 0.01006 0.05349
Eu3 0.00468 -0.01023 0.05278
Eu4 0.00164 -0.02322 -0.03199
Eu5 0.00171 0.00036 -0.00009
Eu6 0.00185 -0.00025 0.00017

Nb2 moved by 0.00000 -0.01500 0.00000; energy -114171.325300
O1 -0.00017 -0.00020 -0.00002
O2 -0.00249 -0.00083 0.00138
O3 0.00440 0.00397 0.01722
O4 0.03588 -0.06534 -0.03611
O5 0.00335 0.00014 0.00041
O6 0.00027 0.00014 0.00038
O7 -0.09673 -0.13375 -0.06673
O8 0.00881 0.03575 0.01669
O9 -0.00311 0.00006 0.00053
O10 -0.00035 -0.00006 0.00005
O11 -0.00459 0.00383 -0.01722
O12 -0.03600 -0.06547 0.03580
O13 -0.00971 0.03545 -0.01740
O14 0.09503 -0.13367 0.06627
O15 0.00355 0.00243 0.00269
O16 0.00017 -0.00004 0.00029
O17 0.00407 -0.00018 -0.00082
O18 -0.00027 0.00058 0.00033
O19 -0.00080 -0.00032 0.00037
O20 0.00047 0.00070 -0.00040
O21 0.00039 -0.00035 0.00027
O22 -0.00189 0.00191 -0.00176
O23 -0.00042 -0.00030 -0.00027
O24 -0.00093 -0.00050 -0.00043
O25 -0.00039 -0.00080 0.00031
O26 0.00347 -0.00060 -0.00175
O27 0.00047 -0.00068 -0.00040
O28 -0.00086 0.00023 0.00037
O29 -0.00041 0.00029 -0.00028
O30 -0.00094 0.00059 -0.00033
O31 0.00034 0.00044 0.00028
O32 -0.00212 0.00052 0.00035
Cr1 0.00006 0.00052 0.00000
Cr2 0.00008 -0.00057 0.00004
Nb1 0.00032 -0.12380 0.00065
Nb2 0.00127 0.47412 0.00016
Nb3 0.00064 -0.00241 -0.00251
Nb4 -0.00085 0.00275 -0.00097
Nb5 0.00097 -0.00036 0.00071
Nb6 0.00097 0.00036 0.00067
Nb7 -0.00206 -0.00278 0.00104
Nb8 -0.00043 0.00332 -0.00049
Eu1 0.00690 -0.04980 0.00406
Eu2 0.00333 0.03374 0.03091
Eu3 -0.00359 0.03206 -0.03017
Eu4 -0.00743 -0.05120 -0.00397
Eu5 0.00053 0.00043 -0.00025
Eu6 0.00074 -0.00032 0.00005

Nb2 moved by 0.00000 0.01500 0.00000; energy -114171.325246
O1 0.00021 -0.00013 -0.00011
O2 0.00277 0.00150 -0.00147
O3 -0.00494 -0.00482 -0.01733
O4 -0.03405 0.06511 0.03407
O5 -0.00199 -0.00011 0.00027
O6 0.00008 -0.00018 0.00048
O7 0.10354 0.14058 0.07147
O8 -0.00885 -0.03605 -0.01791
O9 0.00338 -0.00079 -0.00061
O10 0.00039 0.00013 -0.00002
O11 0.00482 -0.00504 0.01757
O12 0.03384 0.06460 -0.03372
O13 0.00804 -0.03585 0.01678
O14 -0.10347 0.14063 -0.07221
O15 -0.00221 -0.00255 -0.00173
O16 0.00012 0.00011 0.00022
O17 -0.00254 -0.00051 0.00005
O18 -0.00071 0.00082 0.00046
O19 -0.00075 -0.00033 0.00038
O20 0.00051 0.00071 -0.00040
O21 0.00040 -0.00024 0.00025
O22 0.00374 -0.00288 0.00261
O23 -0.00037 -0.00029 -0.00025
O24 -0.00090 -0.00049 -0.00042
O25 -0.00059 -0.00058 0.00049
O26 -0.00179 0.00104 0.00102
O27 0.00052 -0.00070 -0.00040
O28 -0.00081 0.00024 0.00037
O29 -0.00038 0.00029 -0.00024
O30 -0.00089 0.00058 -0.00031
O31 0.00046 0.00015 0.00025
O32 0.00393 0.00069 0.00026
Cr1 -0.00006 0.00063 -0.00001
Cr2 -0.00008 -0.00058 -0.00003
Nb1 0.00063 0.12453 0.00071
Nb2 -0.00033 -0.48440 0.00076
Nb3 -0.00156 0.00278 0.00116
Nb4 -0.00013 -0.00294 0.00012
Nb5 0.00088 -0.00036 0.00071
Nb6 0.00087 0.00036 0.00065
Nb7 0.00017 0.00208 -0.00247
Nb8 -0.00140 -0.00259 -0.00084
Eu1 -0.00624 0.05150 -0.00411
Eu2 -0.00432 -0.03314 -0.03033
Eu3 0.00352 -0.03415 0.03012
Eu4 0.00533 0.05051 0.00397
Eu5 0.00051 0.00033 -0.00029
Eu6 0.00072 -0.00021 0.00001

Nb2 moved by -0.01500 0.00000 -0.00004; energy -114171.324330
O1 0.01444 0.00061 -0.00273
O2 0.01488 -0.00080 -0.00163
O3 -0.06455 0.03257 0.03857
O4 -0.11574 0.02154 0.04233
O5 0.01693 -0.00430 0.00538
O6 0.01564 -0.00656 0.00653
O7 -0.15178 -0.12028 -0.07945
O8 -0.05699 -0.03167 -0.02458
O9 0.01402 -0.00285 -0.00351
O10 0.01416 -0.00106 -0.00297
O11 -0.06438 -0.03298 0.03846
O12 -0.11975 -0.02433 0.04753
O13 -0.05706 0.03081 -0.02399
O14 -0.15508 0.12778 -0.08436
O15 0.01451 0.00808 0.00737
O16 0.01573 0.00687 0.00676
O17 0.01437 0.00121 -0.00323
O18 0.01146 -0.00283 -0.00388
O19 0.01321 -0.00027 -0.00186
O20 0.01255 0.00452 -0.00447
O21 0.01419 -0.00809 0.00733
O22 0.01433 -0.00887 0.00635
O23 0.01330 0.00732 0.00663
O24 0.01457 0.00657 0.00480
O25 0.01172 0.00344 -0.00350
O26 0.01536 0.00234 -0.00122
O27 0.01256 -0.00451 -0.00449
O28 0.01316 0.00018 -0.00187
O29 0.01329 -0.00731 0.00664
O30 0.01457 -0.00647 0.00492
O31 0.01410 0.00778 0.00705
O32 0.01752 0.00549 0.00431
Cr1 -0.02118 0.00066 0.00036
Cr2 -0.02117 -0.00053 0.00021
Nb1 0.25833 0.00060 0.01250
Nb2 0.60430 -0.00393 0.04911
Nb3 -0.03156 0.00126 -0.00495
Nb4 -0.03576 0.00028 -0.00396
Nb5 -0.03032 -0.00040 -0.00384
Nb6 -0.03034 0.00039 -0.00390
Nb7 -0.03031 -0.00165 -0.00583
Nb8 -0.03497 -0.00040 -0.00446
Eu1 -0.02901 0.00405 0.00720
Eu2 -0.03597 0.01010 -0.01866
Eu3 -0.03532 -0.01044 -0.01844
Eu4 -0.02976 -0.00396 0.00737
Eu5 -0.02624 0.00026 -0.00317
Eu6 -0.02601 -0.00020 -0.00278

Nb2 moved by 0.01500 0.00000 0.00004; energy -114171.324344
O1 -0.01441 -0.00096 0.00258
O2 -0.01461 0.00152 0.00152
O3 0.06401 -0.03290 -0.03848
O4 0.11972 -0.02399 -0.04754
O5 -0.01556 0.00426 -0.00470
O6 -0.01530 0.00649 -0.00569
O7 0.15591 0.12861 0.08404
O8 0.05605 0.03102 0.02332
O9 -0.01380 0.00218 0.00342
O10 -0.01413 0.00114 0.00298
O11 0.06464 0.03231 -0.03830
O12 0.11545 0.02126 -0.04227
O13 0.05631 -0.03156 0.02344
O14 0.14948 -0.11945 0.07868
O15 -0.01315 -0.00824 -0.00640
O16 -0.01544 -0.00678 -0.00626
O17 -0.01277 -0.00182 0.00250
O18 -0.01247 0.00424 0.00469
O19 -0.01478 -0.00036 0.00257
O20 -0.01157 -0.00312 0.00367
O21 -0.01341 0.00751 -0.00682
O22 -0.01249 0.00788 -0.00548
O23 -0.01410 -0.00792 -0.00716
O24 -0.01640 -0.00755 -0.00568
O25 -0.01272 -0.00481 0.00432
O26 -0.01366 -0.00184 0.00054
O27 -0.01157 0.00314 0.00368
O28 -0.01484 0.00028 0.00258
O29 -0.01409 0.00790 -0.00717
O30 -0.01640 0.00762 -0.00558
O31 -0.01331 -0.00720 -0.00653
O32 -0.01571 -0.00437 -0.00369
Cr1 0.02118 0.00050 -0.00036
Cr2 0.02117 -0.00063 -0.00021
Nb1 -0.25741 0.00030 -0.01114
Nb2 -0.60348 -0.00554 -0.04829
Nb3 0.03063 -0.00093 0.00359
Nb4 0.03485 -0.00044 0.00309
Nb5 0.03219 -0.00031 0.00528
Nb6 0.03220 0.00032 0.00524
Nb7 0.02846 0.00092 0.00439
Nb8 0.03309 0.00112 0.00315
Eu1 0.02909 -0.00255 -0.00730
Eu2 0.03472 -0.00917 0.01891
Eu3 0.03548 0.00868 0.01865
Eu4 0.02819 0.00307 -0.00742
Eu5 0.02729 0.00048 0.00272
Eu6 0.02749 -0.00031 0.00294

Nb5 moved by 0.00119 0.00000 -0.01495; energy -114171.325790
O1 0.00356 0.00171 -0.00057
O2 0.00124 0.00015 -0.00028
O3 0.00085 -0.00022 -0.00009
O4 0.00074 0.00030 -0.00013
O5 0.00176 -0.00047 0.00089
O6 0.00029 -0.00073 0.00067
O7 0.00029 0.00039 0.00007
O8 0.00080 0.00038 -0.00003
O9 0.00063 -0.00064 -0.00005
O10 -0.00416 0.00268 0.00084
O11 0.00076 -0.00028 -0.00012
O12 0.00089 0.00011 -0.00019
O13 0.00027 -0.00049 -0.00010
O14 0.00081 -0.00037 0.00014
O15 0.00161 0.00021 0.00070
O16 0.00416 0.00129 0.00197
O17 0.00234 -0.00056 -0.00024
O18 0.00240 -0.00533 -0.00560
O19 0.03018 -0.00606 -0.03217
O20 -0.00828 -0.00668 -0.00468
O21 -0.00089 0.00481 0.00902
O22 0.00170 -0.00091 0.00058
O23 -0.00324 0.00548 0.01060
O24 -0.03558 -0.04440 -0.04818
O25 -0.00144 -0.00072 0.00613
O26 0.00122 0.00026 -0.00067
O27 0.06115 0.01404 -0.08448
O28 -0.00182 -0.00762 0.00180
O29 -0.05033 0.05610 -0.06189
O30 0.00273 -0.00439 0.01328
O31 0.00438 0.00606 -0.00406
O32 0.00198 0.00091 0.00085
Cr1 0.02412 -0.02780 -0.06306
Cr2 -0.02192 0.01489 0.02860
Nb1 -0.00157 0.00017 0.00042
Nb2 -0.00156 -0.00010 0.00019
Nb3 -0.00154 0.00029 0.00153
Nb4 -0.00323 -0.00192 -0.00408
Nb5 0.02777 -0.00522 0.41399
Nb6 -0.01851 0.01972 -0.15924
Nb7 -0.00441 -0.00155 -0.00198
Nb8 -0.00041 0.00035 0.00035
Eu1 -0.00171 0.00098 -0.00021
Eu2 -0.00209 0.00034 -0.00008
Eu3 -0.00164 -0.00098 -0.00016
Eu4 -0.00242 -0.00025 -0.00006
Eu5 -0.00227 -0.02069 0.03373
Eu6 -0.00959 0.00677 -0.05396

Nb5 moved by -0.00119 0.00000 0.01495; energy -114171.325833
O1 -0.00350 -0.00202 0.00040
O2 -0.00096 0.00055 0.00019
O3 -0.00092 -0.00012 0.00025
O4 -0.00105 0.00040 0.00023
O5 -0.00043 0.00045 -0.00026
O6 0.00000 0.00067 0.00017
O7 -0.00167 -0.00043 -0.00072
O8 -0.00118 -0.00045 -0.00083
O9 -0.00039 -0.00005 -0.00005
O10 0.00421 -0.00259 -0.00084
O11 -0.00104 -0.00041 0.00024
O12 -0.00095 -0.00004 0.00018
O13 -0.00168 0.00036 -0.00089
O14 -0.00113 0.00047 -0.00065
O15 -0.00024 -0.00036 0.00026
O16 -0.00389 -0.00124 -0.00149
O17 -0.00082 -0.00008 -0.00048
O18 -0.00342 0.00666 0.00636
O19 -0.03641 0.00792 0.03836
O20 0.00952 0.00813 0.00342
O21 0.00163 -0.00543 -0.00850
O22 0.00010 -0.00006 0.00026
O23 0.00237 -0.00588 -0.01098
O24 0.03331 0.04294 0.04682
O25 0.00042 -0.00065 -0.00530
O26 0.00041 0.00022 -0.00005
O27 -0.05266 -0.01375 0.07363
O28 0.00014 0.00835 -0.00146
O29 0.05341 -0.05922 0.06376
O30 -0.00432 0.00557 -0.01398
O31 -0.00361 -0.00545 0.00458
O32 -0.00018 0.00022 -0.00022
Cr1 -0.02360 0.02881 0.06241
Cr2 0.02192 -0.01552 -0.02848
Nb1 0.00258 0.00018 0.00095
Nb2 0.00257 -0.00009 0.00068
Nb3 0.00065 0.00002 -0.00289
Nb4 0.00228 0.00175 0.00323
Nb5 -0.03192 0.00210 -0.40835
Nb6 0.02001 -0.01752 0.16027
Nb7 0.00260 0.00080 0.00056
Nb8 -0.00134 0.00037 -0.00167
Eu1 0.00175 0.00092 0.00021
Eu2 0.00110 0.00043 0.00056
Eu3 0.00168 -0.00096 0.00017
Eu4 0.00102 -0.00028 -0.00005
Eu5 0.00333 0.02201 -0.03432
Eu6 0.01032 -0.00770 0.05431

Nb5 moved by 0.00000 -0.01500 0.00000; energy -114171.325680
O1 -0.00299 -0.00171 0.00172
O2 -0.00001 0.00035 0.00002
O3 0.00001 -0.00018 0.00006
O4 -0.00013 0.00035 0.00005
O5 0.00081 0.00017 0.00024
O6 0.00322 0.00048 0.00018
O7 -0.00065 0.00000 -0.00030
O8 -0.00014 0.00000 -0.00041
O9 -0.00017 -0.00042 -0.00003
O10 -0.00264 0.00010 0.00041
O11 -0.00011 -0.00035 0.00005
O12 0.00001 0.00003 -0.00002
O13 -0.00066 -0.00008 -0.00047
O14 -0.00011 0.00003 -0.00024
O15 0.00074 -0.00012 0.00057
O16 0.00288 0.00282 0.00260
O17 0.00070 -0.00051 -0.00027
O18 0.00010 0.00389 0.00136
O19 0.02841 -0.05164 -0.03524
O20 -0.00700 0.00134 0.01466
O21 0.00137 0.00235 -0.00079
O22 0.00072 -0.00037 0.00017
O23 0.00830 0.03346 0.01930
O24 -0.12026 -0.15486 -0.06019
O25 -0.00029 -0.00357 -0.00092
O26 0.00095 -0.00021 -0.00069
O27 -0.01150 -0.04503 0.02486
O28 0.00225 -0.02189 -0.00228
O29 0.05580 -0.07163 0.06737
O30 -0.01581 0.03266 -0.00965
O31 -0.00246 0.00327 -0.00403
O32 0.00113 0.00094 0.00045
Cr1 0.00633 0.00885 0.02835
Cr2 0.00332 -0.05943 0.00008
Nb1 0.00042 0.00018 0.00068
Nb2 0.00042 -0.00009 0.00042
Nb3 -0.00123 0.00313 -0.00145
Nb4 0.00079 -0.00253 -0.00204
Nb5 0.04221 0.42717 -0.00060
Nb6 0.00310 -0.08856 -0.01782
Nb7 0.00069 0.00318 0.00060
Nb8 -0.00355 0.00033 -0.00089
Eu1 -0.00006 0.00098 -0.00002
Eu2 -0.00067 0.00034 0.00018
Eu3 -0.00008 -0.00102 -0.00003
Eu4 -0.00081 -0.00032 -0.00005
Eu5 0.01037 -0.05201 0.00456
Eu6 -0.00375 0.03012 -0.03051

Nb5 moved by 0.00000 0.01500 0.00000; energy -114171.325723
O1 0.00307 0.00142 -0.00185
O2 0.00031 0.00034 -0.00012
O3 -0.00006 -0.00016 0.00008
O4 -0.00016 0.00034 0.00006
O5 0.00055 -0.00020 0.00040
O6 -0.00289 -0.00056 0.00065
O7 -0.00071 -0.00003 -0.00033
O8 -0.00019 -0.00003 -0.00044
O9 0.00042 -0.00026 -0.00007
O10 0.00271 0.00000 -0.00040
O11 -0.00013 -0.00034 0.00006
O12 -0.00005 0.00004 -0.00001
O13 -0.00074 -0.00005 -0.00051
O14 -0.00017 0.00003 -0.00026
O15 0.00065 -0.00002 0.00040
O16 -0.00257 -0.00280 -0.00209
O17 0.00084 -0.00013 -0.00047
O18 -0.00112 -0.00246 -0.00056
O19 -0.03098 0.05056 0.03749
O20 0.00942 0.00163 -0.01442
O21 -0.00060 -0.00311 0.00123
O22 0.00111 -0.00063 0.00069
O23 -0.00959 -0.03385 -0.01930
O24 0.10795 0.14518 0.05441
O25 -0.00068 0.00224 0.00172
O26 0.00070 0.00069 -0.00004
O27 0.01284 0.04274 -0.02638
O28 -0.00479 0.02309 0.00241
O29 -0.05200 0.06815 -0.06337
O30 0.01429 -0.03155 0.00892
O31 0.00324 -0.00280 0.00470
O32 0.00070 0.00022 0.00018
Cr1 -0.00649 -0.00694 -0.02868
Cr2 -0.00259 0.05891 0.00019
Nb1 0.00052 0.00016 0.00069
Nb2 0.00053 -0.00008 0.00043
Nb3 0.00029 -0.00280 0.00008
Nb4 -0.00180 0.00235 0.00119
Nb5 -0.03383 -0.41711 0.00063
Nb6 -0.00142 0.08869 0.01918
Nb7 -0.00258 -0.00394 -0.00203
Nb8 0.00178 0.00036 -0.00045
Eu1 0.00005 0.00094 0.00002
Eu2 -0.00038 0.00042 0.00033
Eu3 0.00005 -0.00093 0.00002
Eu4 -0.00066 -0.00022 -0.00004
Eu5 -0.01008 0.05313 -0.00511
Eu6 0.00523 -0.03060 0.03080

Nb5 moved by -0.01500 0.00000 -0.00004; energy -114171.324894
O1 0.01482 -0.00125 -0.00145
O2 0.01407 0.00101 -0.00255
O3 0.01358 -0.00107 -0.00264
O4 0.01351 -0.00055 -0.00267
O5 0.01546 -0.00621 0.00611
O6 0.01607 -0.00411 0.00490
O7 0.01416 0.00634 0.00568
O8 0.01464 0.00633 0.00561
O9 0.01367 -0.00148 -0.00298
O10 0.01271 -0.00243 -0.00317
O11 0.01354 0.00055 -0.00266
O12 0.01360 0.00094 -0.00273
O13 0.01415 -0.00641 0.00551
O14 0.01467 -0.00633 0.00579
O15 0.01563 0.00649 0.00672
O16 0.01304 0.00799 0.00698
O17 0.01433 0.00003 -0.00279
O18 0.01180 -0.00135 -0.00590
O19 -0.10696 0.00681 0.03111
O20 -0.05556 0.01735 0.04651
O21 0.00968 -0.00851 0.00411
O22 0.01601 -0.00759 0.00576
O23 -0.04614 -0.02893 -0.02744
O24 -0.17822 -0.15755 -0.07513
O25 0.01079 0.00262 -0.00014
O26 0.01407 0.00053 -0.00230
O27 -0.08863 0.00977 0.03499
O28 -0.07442 -0.01510 0.02913
O29 -0.10120 0.06697 -0.08625
O30 -0.05760 0.02690 -0.01559
O31 0.01393 0.00189 0.00725
O32 0.01558 0.00693 0.00501
Cr1 -0.02140 0.02623 -0.01510
Cr2 -0.01833 0.02256 0.01807
Nb1 -0.03083 0.00013 -0.00317
Nb2 -0.03081 -0.00005 -0.00343
Nb3 -0.03454 0.00065 -0.00367
Nb4 -0.02990 0.00103 -0.00476
Nb5 0.52956 0.04362 0.07420
Nb6 0.24076 -0.00230 0.00003
Nb7 -0.03757 -0.00198 -0.00712
Nb8 -0.02854 -0.00229 -0.00243
Eu1 -0.02569 0.00091 -0.00283
Eu2 -0.02612 0.00052 -0.00250
Eu3 -0.02567 -0.00100 -0.00272
Eu4 -0.02635 -0.00031 -0.00287
Eu5 -0.02748 0.00364 0.00955
Eu6 -0.03187 -0.01193 -0.02603

Nb5 moved by 0.01500 0.00000 0.00004; energy -114171.324947
O1 -0.01470 0.00089 0.00135
O2 -0.01374 -0.00030 0.00246
O3 -0.01363 0.00072 0.00276
O4 -0.01379 0.00126 0.00274
O5 -0.01409 0.00618 -0.00545
O6 -0.01576 0.00410 -0.00409
O7 -0.01547 -0.00634 -0.00632
O8 -0.01496 -0.00636 -0.00645
O9 -0.01337 0.00080 0.00289
O10 -0.01256 0.00246 0.00318
O11 -0.01378 -0.00124 0.00276
O12 -0.01364 -0.00086 0.00269
O13 -0.01548 0.00625 -0.00649
O14 -0.01493 0.00639 -0.00628
O15 -0.01424 -0.00663 -0.00573
O16 -0.01271 -0.00790 -0.00645
O17 -0.01274 -0.00068 0.00208
O18 -0.01275 0.00265 0.00668
O19 0.10234 -0.00565 -0.02624
O20 0.05697 -0.01571 -0.04710
O21 -0.00880 0.00788 -0.00354
O22 -0.01418 0.00660 -0.00489
O23 0.04571 0.02882 0.02728
O24 0.17012 0.14640 0.06942
O25 -0.01172 -0.00397 0.00086
O26 -0.01236 -0.00007 0.00158
O27 0.09162 -0.01042 -0.04044
O28 0.07182 0.01586 -0.02882
O29 0.10323 -0.07164 0.09050
O30 0.05498 -0.02516 0.01454
O31 -0.01319 -0.00117 -0.00669
O32 -0.01374 -0.00575 -0.00433
Cr1 0.02111 -0.02516 0.01504
Cr2 0.01811 -0.02369 -0.01801
Nb1 0.03171 0.00021 0.00451
Nb2 0.03170 -0.00013 0.00426
Nb3 0.03352 -0.00034 0.00233
Nb4 0.02888 -0.00118 0.00392
Nb5 -0.52259 -0.03234 -0.07187
Nb6 -0.23812 0.00211 0.00138
Nb7 0.03584 0.00132 0.00577
Nb8 0.02660 0.00302 0.00102
Eu1 0.02565 0.00096 0.00283
Eu2 0.02504 0.00020 0.00299
Eu3 0.02563 -0.00093 0.00272
Eu4 0.02486 -0.00019 0.00277
Eu5 0.02846 -0.00243 -0.00987
Eu6 0.03316 0.01114 0.02578

Nb6 moved by 0.00119 0.00000 -0.01495; energy -114171.325791
O1 -0.00416 -0.00281 0.00078
O2 0.00065 0.00063 -0.00005
O3 0.00089 -0.00024 -0.00013
O4 0.00073 0.00028 -0.00012
O5 0.00157 -0.00028 0.00051
O6 0.00417 -0.00125 0.00215
O7 0.00029 0.00041 0.00008
O8 0.00080 0.00040 -0.00004
O9 0.00120 -0.00015 -0.00029
O10 0.00355 -0.00185 -0.00046
O11 0.00076 -0.00030 -0.00012
O12 0.00086 0.00008 -0.00019
O13 0.00025 -0.00048 -0.00010
O14 0.00086 -0.00039 0.00014
O15 0.00178 0.00037 0.00105
O16 0.00023 0.00073 0.00049
O17 0.00119 -0.00034 -0.00067
O18 -0.00143 0.00073 0.00612
O19 -0.00179 0.00753 0.00180
O20 0.06114 -0.01403 -0.08448
O21 0.00439 -0.00607 -0.00405
O22 0.00199 -0.00083 0.00097
O23 -0.05033 -0.05611 -0.06189
O24 0.00274 0.00447 0.01316
O25 0.00240 0.00535 -0.00560
O26 0.00242 0.00047 -0.00024
O27 -0.00828 0.00670 -0.00468
O28 0.03011 0.00596 -0.03219
O29 -0.00325 -0.00548 0.01059
O30 -0.03557 0.04447 -0.04808
O31 -0.00088 -0.00480 0.00903
O32 0.00172 0.00100 0.00049
Cr1 -0.02192 -0.01488 0.02860
Cr2 0.02412 0.02780 -0.06306
Nb1 -0.00157 0.00018 0.00044
Nb2 -0.00157 -0.00008 0.00016
Nb3 -0.00321 0.00200 -0.00432
Nb4 -0.00153 -0.00020 0.00180
Nb5 -0.01850 -0.01973 -0.15919
Nb6 0.02776 0.00523 0.41393
Nb7 -0.00042 -0.00035 0.00030
Nb8 -0.00442 0.00155 -0.00194
Eu1 -0.00161 0.00099 -0.00016
Eu2 -0.00227 0.00035 0.00024
Eu3 -0.00168 -0.00099 -0.00020
Eu4 -0.00235 -0.00020 -0.00037
Eu5 -0.00975 -0.00668 -0.05426
Eu6 -0.00203 0.02085 0.03400

Nb6 moved by -0.00119 0.00000 0.01495; energy -114171.325832
O1 0.00423 0.00246 -0.00092
O2 -0.00036 0.00006 -0.00003
O3 -0.00097 -0.00009 0.00026
O4 -0.00107 0.00042 0.00022
O5 -0.00027 0.00028 0.00010
O6 -0.00387 0.00127 -0.00131
O7 -0.00165 -0.00044 -0.00072
O8 -0.00114 -0.00044 -0.00083
O9 -0.00099 -0.00055 0.00020
O10 -0.00349 0.00189 0.00049
O11 -0.00103 -0.00041 0.00022
O12 -0.00092 -0.00001 0.00016
O13 -0.00169 0.00034 -0.00091
O14 -0.00112 0.00045 -0.00065
O15 -0.00042 -0.00054 -0.00008
O16 -0.00005 -0.00067 -0.00001
O17 0.00036 -0.00030 -0.00004
O18 0.00042 0.00066 -0.00531
O19 0.00019 -0.00843 -0.00147
O20 -0.05266 0.01376 0.07364
O21 -0.00361 0.00545 0.00458
O22 -0.00019 -0.00014 -0.00011
O23 0.05342 0.05922 0.06377
O24 -0.00431 -0.00548 -0.01410
O25 -0.00343 -0.00665 0.00636
O26 -0.00076 -0.00001 -0.00046
O27 0.00952 -0.00811 0.00342
O28 -0.03647 -0.00801 0.03835
O29 0.00237 0.00587 -0.01099
O30 0.03331 -0.04285 0.04692
O31 0.00163 0.00543 -0.00850
O32 0.00009 0.00015 0.00017
Cr1 0.02192 0.01552 -0.02848
Cr2 -0.02360 -0.02881 0.06241
Nb1 0.00257 0.00015 0.00092
Nb2 0.00257 -0.00008 0.00068
Nb3 0.00228 -0.00169 0.00298
Nb4 0.00066 0.00007 -0.00262
Nb5 0.02001 0.01752 0.16032
Nb6 -0.03193 -0.00210 -0.40840
Nb7 -0.00134 -0.00036 -0.00172
Nb8 0.00261 -0.00081 0.00061
Eu1 0.00168 0.00092 0.00017
Eu2 0.00121 0.00037 0.00023
Eu3 0.00175 -0.00092 0.00021
Eu4 0.00089 -0.00028 0.00025
Eu5 0.01013 0.00779 0.05403
Eu6 0.00355 -0.02187 -0.03401

Nb6 moved by 0.00000 -0.01500 0.00000; energy -114171.325723
O1 0.00270 -0.00014 -0.00049
O2 0.00045 0.00027 -0.00006
O3 -0.00003 -0.00017 0.00007
O4 -0.00015 0.00035 0.00005
O5 0.00063 -0.00006 0.00024
O6 -0.00255 0.00281 -0.00192
O7 -0.00070 -0.00002 -0.00033
O8 -0.00019 -0.00003 -0.00043
O9 0.00029 -0.00034 -0.00012
O10 0.00305 -0.00155 -0.00178
O11 -0.00013 -0.00034 0.00005
O12 -0.00004 0.00003 0.00000
O13 -0.00071 -0.00006 -0.00050
O14 -0.00016 0.00005 -0.00026
O15 0.00057 0.00012 0.00057
O16 -0.00293 0.00059 0.00047
O17 0.00065 -0.00077 -0.00003
O18 -0.00069 -0.00223 0.00171
O19 -0.00475 -0.02318 0.00240
O20 0.01284 -0.04273 -0.02637
O21 0.00324 0.00280 0.00469
O22 0.00070 -0.00012 0.00029
O23 -0.05200 -0.06815 -0.06336
O24 0.01429 0.03164 0.00880
O25 -0.00113 0.00248 -0.00056
O26 0.00089 0.00004 -0.00046
O27 0.00942 -0.00162 -0.01442
O28 -0.03105 -0.05066 0.03748
O29 -0.00959 0.03385 -0.01930
O30 0.10794 -0.14511 0.05451
O31 -0.00060 0.00310 0.00123
O32 0.00111 0.00070 0.00059
Cr1 -0.00259 -0.05891 0.00019
Cr2 -0.00649 0.00695 -0.02868
Nb1 0.00052 0.00017 0.00069
Nb2 0.00051 -0.00008 0.00043
Nb3 -0.00179 -0.00227 0.00093
Nb4 0.00028 0.00287 0.00033
Nb5 -0.00141 -0.08868 0.01923
Nb6 -0.03383 0.41711 0.00057
Nb7 0.00177 -0.00036 -0.00050
Nb8 -0.00257 0.00395 -0.00197
Eu1 0.00001 0.00090 0.00001
Eu2 -0.00046 0.00033 0.00022
Eu3 0.00002 -0.00094 0.00002
Eu4 -0.00060 -0.00031 0.00000
Eu5 0.00505 0.03072 0.03053
Eu6 -0.00984 -0.05301 -0.00478

Nb6 moved by 0.00000 0.01500 0.00000; energy -114171.325680
O1 -0.00263 -0.00024 0.00032
O2 -0.00015 0.00043 -0.00002
O3 -0.00001 -0.00017 0.00007
O4 -0.00013 0.00035 0.00004
O5 0.00073 0.00003 0.00040
O6 0.00292 -0.00281 0.00278
O7 -0.00065 -0.00001 -0.00031
O8 -0.00015 -0.00002 -0.00042
O9 -0.00003 -0.00035 0.00000
O10 -0.00299 0.00158 0.00180
O11 -0.00011 -0.00034 0.00006
O12 0.00001 0.00004 -0.00002
O13 -0.00067 -0.00008 -0.00048
O14 -0.00012 0.00002 -0.00024
O15 0.00082 -0.00025 0.00041
O16 0.00319 -0.00046 0.00000
O17 0.00090 0.00012 -0.00069
O18 -0.00030 0.00358 -0.00092
O19 0.00231 0.02180 -0.00228
O20 -0.01149 0.04505 0.02486
O21 -0.00247 -0.00327 -0.00403
O22 0.00112 -0.00086 0.00056
O23 0.05580 0.07163 0.06738
O24 -0.01580 -0.03257 -0.00975
O25 0.00009 -0.00387 0.00137
O26 0.00075 0.00042 -0.00027
O27 -0.00700 -0.00132 0.01465
O28 0.02836 0.05155 -0.03524
O29 0.00830 -0.03346 0.01930
O30 -0.12025 0.15493 -0.06009
O31 0.00136 -0.00235 -0.00079
O32 0.00072 0.00045 0.00006
Cr1 0.00332 0.05944 0.00008
Cr2 0.00633 -0.00885 0.02835
Nb1 0.00043 0.00018 0.00068
Nb2 0.00044 -0.00010 0.00042
Nb3 0.00080 0.00261 -0.00229
Nb4 -0.00123 -0.00304 -0.00120
Nb5 0.00310 0.08856 -0.01777
Nb6 0.04220 -0.42717 -0.00065
Nb7 -0.00356 -0.00033 -0.00094
Nb8 0.00070 -0.00318 0.00065
Eu1 -0.00005 0.00100 -0.00002
Eu2 -0.00059 0.00043 0.00025
Eu3 -0.00006 -0.00100 -0.00002
Eu4 -0.00085 -0.00023 -0.00012
Eu5 -0.00398 -0.03000 -0.03081
Eu6 0.01055 0.05213 0.00486

Nb6 moved by -0.01500 0.00000 -0.00004; energy -114171.324894
O1 0.01270 0.00228 -0.00327
O2 0.01367 0.00149 -0.00297
O3 0.01360 -0.00108 -0.00263
O4 0.01351 -0.00054 -0.00267
O5 0.01561 -0.00655 0.00655
O6 0.01306 -0.00800 0.00714
O7 0.01414 0.00634 0.00566
O8 0.01464 0.00633 0.00561
O9 0.01405 -0.00101 -0.00255
O10 0.01480 0.00113 -0.00138
O11 0.01351 0.00056 -0.00265
O12 0.01359 0.00094 -0.00270
O13 0.01414 -0.00641 0.00552
O14 0.01467 -0.00630 0.00578
O15 0.01546 0.00612 0.00625
O16 0.01603 0.00414 0.00472
O17 0.01401 -0.00061 -0.00229
O18 0.01079 -0.00261 -0.00014
O19 -0.07435 0.01501 0.02912
O20 -0.08861 -0.00975 0.03498
O21 0.01393 -0.00190 0.00725
O22 0.01559 -0.00684 0.00512
O23 -0.10118 -0.06696 -0.08624
O24 -0.05758 -0.02680 -0.01569
O25 0.01180 0.00137 -0.00589
O26 0.01439 -0.00012 -0.00278
O27 -0.05554 -0.01734 0.04650
O28 -0.10701 -0.00690 0.03111
O29 -0.04612 0.02891 -0.02743
O30 -0.17822 0.15761 -0.07503
O31 0.00968 0.00852 0.00412
O32 0.01603 0.00767 0.00566
Cr1 -0.01833 -0.02255 0.01807
Cr2 -0.02140 -0.02623 -0.01510
Nb1 -0.03081 0.00013 -0.00317
Nb2 -0.03082 -0.00004 -0.00342
Nb3 -0.02988 -0.00095 -0.00502
Nb4 -0.03454 -0.00056 -0.00341
Nb5 0.24075 0.00230 0.00007
Nb6 0.52955 -0.04362 0.07415
Nb7 -0.02854 0.00230 -0.00248
Nb8 -0.03757 0.00197 -0.00707
Eu1 -0.02564 0.00096 -0.00271
Eu2 -0.02616 0.00043 -0.00262
Eu3 -0.02567 -0.00094 -0.00282
Eu4 -0.02634 -0.00042 -0.00285
Eu5 -0.03206 0.01206 -0.02628
Eu6 -0.02727 -0.00353 0.00989

Nb6 moved by 0.01500 0.00000 0.00004; energy -114171.324947
O1 -0.01255 -0.00260 0.00311
O2 -0.01338 -0.00079 0.00288
O3 -0.01362 0.00073 0.00276
O4 -0.01375 0.00124 0.00276
O5 -0.01420 0.00654 -0.00589
O6 -0.01267 0.00791 -0.00626
O7 -0.01550 -0.00633 -0.00631
O8 -0.01497 -0.00638 -0.00646
O9 -0.01374 0.00033 0.00241
O10 -0.01471 -0.00103 0.00144
O11 -0.01377 -0.00122 0.00278
O12 -0.01361 -0.00086 0.00267
O13 -0.01548 0.00628 -0.00645
O14 -0.01494 0.00638 -0.00628
O15 -0.01406 -0.00622 -0.00531
O16 -0.01578 -0.00409 -0.00425
O17 -0.01242 -0.00001 0.00157
O18 -0.01173 0.00398 0.00086
O19 0.07186 -0.01594 -0.02883
O20 0.09161 0.01043 -0.04043
O21 -0.01320 0.00118 -0.00670
O22 -0.01376 0.00586 -0.00423
O23 0.10323 0.07163 0.09050
O24 0.05500 0.02526 0.01443
O25 -0.01277 -0.00264 0.00670
O26 -0.01269 0.00059 0.00208
O27 0.05696 0.01572 -0.04711
O28 0.10229 0.00556 -0.02625
O29 0.04571 -0.02881 0.02727
O30 0.17013 -0.14632 0.06952
O31 -0.00880 -0.00788 -0.00354
O32 -0.01420 -0.00653 -0.00501
Cr1 0.01810 0.02369 -0.01801
Cr2 0.02110 0.02516 0.01504
Nb1 0.03170 0.00021 0.00453
Nb2 0.03172 -0.00013 0.00427
Nb3 0.02886 0.00125 0.00365
Nb4 0.03350 0.00042 0.00258
Nb5 -0.23811 -0.00211 0.00143
Nb6 -0.52260 0.03235 -0.07192
Nb7 0.02660 -0.00303 0.00097
Nb8 0.03585 -0.00131 0.00582
Eu1 0.02560 0.00090 0.00271
Eu2 0.02508 0.00030 0.00308
Eu3 0.02562 -0.00107 0.00282
Eu4 0.02486 -0.00008 0.00271
Eu5 0.03293 -0.01103 0.02546
Eu6 0.02864 0.00257 -0.00959

Eu1 moved by 0.00082 -0.01088 -0.01029; energy -114171.327378
O1 0.00524 0.00087 -0.00340
O2 0.01433 0.00536 -0.01674
O3 -0.00062 -0.00015 -0.00168
O4 -0.00083 -0.00577 -0.00461
O5 -0.00591 0.00210 -0.02333
O6 0.00324 -0.00374 0.00419
O7 -0.00036 0.00039 -0.00044
O8 0.00149 -0.00137 0.00055
O9 0.00392 -0.00129 -0.00429
O10 -0.00210 0.00044 0.00272
O11 0.00310 -0.02831 -0.00946
O12 -0.00482 0.00106 0.00106
O13 -0.00211 -0.04240 -0.01814
O14 -0.00018 0.00326 -0.00180
O15 -0.00170 -0.00257 -0.00125
O16 -0.00280 -0.00133 -0.00275
O17 0.00090 -0.00037 -0.00037
O18 -0.00030 0.00065 0.00033
O19 -0.00056 -0.00022 0.00034
O20 0.00071 0.00077 -0.00047
O21 0.00062 -0.00041 0.00037
O22 0.00118 -0.00056 0.00054
O23 -0.00016 -0.00017 -0.00015
O24 -0.00064 -0.00051 -0.00037
O25 -0.00031 -0.00062 0.00034
O26 0.00103 0.00020 -0.00038
O27 0.00069 -0.00076 -0.00047
O28 -0.00048 0.00035 0.00030
O29 -0.00017 0.00016 -0.00014
O30 -0.00069 0.00033 -0.00022
O31 0.00062 0.00041 0.00038
O32 0.00118 0.00074 0.00044
Cr1 -0.00035 0.00058 0.00000
Cr2 -0.00036 -0.00058 0.00001
Nb1 -0.00352 0.04485 -0.04258
Nb2 0.00941 -0.03428 0.00671
Nb3 -0.01822 0.00361 -0.03130
Nb4 0.00382 -0.03947 0.03829
Nb5 0.00034 -0.00035 0.00064
Nb6 0.00046 0.00033 0.00061
Nb7 -0.00145 -0.00033 -0.00082
Nb8 -0.00142 0.00032 -0.00073
Eu1 -0.00509 0.13674 0.14355
Eu2 -0.00136 -0.00006 -0.00023
Eu3 0.00490 -0.03869 -0.03489
Eu4 -0.00102 0.00016 -0.00008
Eu5 -0.00028 0.00043 -0.00023
Eu6 0.00063 0.00021 -0.00006

Eu1 moved by -0.00082 0.01088 0.01029; energy -114171.327400
O1 -0.00519 -0.00114 0.00317
O2 -0.01328 -0.00333 0.01760
O3 0.00057 -0.00030 0.00174
O4 0.00027 0.00677 0.00458
O5 0.00847 -0.00379 0.02298
O6 -0.00281 0.00361 -0.00326
O7 -0.00129 -0.00082 -0.00008
O8 -0.00180 0.00137 -0.00138
O9 -0.00351 0.00084 0.00401
O10 0.00221 -0.00026 -0.00258
O11 -0.00540 0.02911 0.01147
O12 0.00480 -0.00110 -0.00105
O13 -0.00098 0.04095 0.01471
O14 -0.00010 -0.00316 0.00127
O15 0.00337 0.00247 0.00271
O16 0.00305 0.00136 0.00320
O17 0.00067 -0.00026 -0.00036
O18 -0.00067 0.00075 0.00046
O19 -0.00097 -0.00042 0.00039
O20 0.00030 0.00065 -0.00033
O21 0.00018 -0.00018 0.00016
O22 0.00063 -0.00042 0.00031
O23 -0.00060 -0.00040 -0.00036
O24 -0.00113 -0.00047 -0.00047
O25 -0.00067 -0.00075 0.00046
O26 0.00064 0.00026 -0.00034
O27 0.00032 -0.00063 -0.00034
O28 -0.00115 0.00012 0.00042
O29 -0.00060 0.00041 -0.00037
O30 -0.00109 0.00081 -0.00040
O31 0.00018 0.00017 0.00016
O32 0.00064 0.00041 0.00021
Cr1 0.00032 0.00057 0.00000
Cr2 0.00032 -0.00057 -0.00001
Nb1 0.00394 -0.04416 0.04408
Nb2 -0.00848 0.03435 -0.00604
Nb3 0.01713 -0.00346 0.03015
Nb4 -0.00426 0.03893 -0.03919
Nb5 0.00146 -0.00037 0.00078
Nb6 0.00133 0.00039 0.00071
Nb7 -0.00043 -0.00039 -0.00060
Nb8 -0.00045 0.00040 -0.00060
Eu1 0.00697 -0.13466 -0.14325
Eu2 0.00032 0.00080 0.00073
Eu3 -0.00478 0.03660 0.03472
Eu4 -0.00042 -0.00067 -0.00003
Eu5 0.00125 0.00034 -0.00027
Eu6 0.00075 -0.00071 0.00013

Eu1 moved by -0.01500 0.00000 -0.00004; energy -114171.326986
O1 0.00984 0.00364 -0.00167
O2 -0.02561 0.00467 0.00397
O3 0.00980 -0.00404 -0.00151
O4 -0.02650 -0.00346 0.00379
O5 -0.02923 0.00668 -0.00074
O6 0.01211 -0.00538 0.00483
O7 -0.03137 -0.00774 -0.00094
O8 0.01171 0.00533 0.00391
O9 -0.03741 -0.01178 0.01366
O10 0.00990 -0.00054 -0.00267
O11 -0.03901 0.01220 0.01513
O12 0.00982 0.00058 -0.00275
O13 -0.03741 -0.00434 -0.02207
O14 0.01203 -0.00388 0.00448
O15 -0.03532 0.00383 -0.01986
O16 0.01237 0.00399 0.00502
O17 0.01221 -0.00038 -0.00217
O18 0.00939 -0.00243 -0.00294
O19 0.01066 -0.00027 -0.00142
O20 0.01039 0.00383 -0.00373
O21 0.01162 -0.00653 0.00591
O22 0.01363 -0.00632 0.00471
O23 0.01084 0.00594 0.00539
O24 0.01181 0.00533 0.00388
O25 0.00939 0.00245 -0.00294
O26 0.01236 0.00027 -0.00221
O27 0.01040 -0.00383 -0.00374
O28 0.01070 0.00021 -0.00146
O29 0.01084 -0.00595 0.00539
O30 0.01178 -0.00519 0.00403
O31 0.01162 0.00653 0.00592
O32 0.01360 0.00635 0.00465
Cr1 -0.01738 0.00058 0.00023
Cr2 -0.01738 -0.00057 0.00023
Nb1 -0.03499 0.00384 -0.00671
Nb2 -0.02856 0.00658 -0.00419
Nb3 -0.03589 -0.00343 -0.00790
Nb4 -0.02951 -0.00658 -0.00501
Nb5 -0.02473 -0.00042 -0.00306
Nb6 -0.02472 0.00041 -0.00304
Nb7 -0.02658 -0.00032 -0.00449
Nb8 -0.02655 0.00032 -0.00437
Eu1 0.25083 0.00047 0.01181
Eu2 -0.02233 0.00038 -0.00262
Eu3 0.09885 -0.00092 0.01477
Eu4 -0.02413 -0.00015 -0.00213
Eu5 -0.02130 0.00038 -0.00321
Eu6 -0.02265 -0.00037 -0.00215

Eu2 moved by 0.00119 0.00000 -0.01495; energy -114171.327315
O1 0.00037 -0.00014 -0.00013
O2 0.00040 0.00026 -0.00006
O3 0.00950 -0.00794 -0.01577
O4 0.00323 -0.00034 -0.00362
O5 0.00106 -0.00002 0.00050
O6 0.00055 -0.00017 0.00059
O7 0.00278 0.00168 0.00306
O8 -0.00455 -0.00138 -0.01758
O9 0.00055 -0.00048 -0.00012
O10 0.00036 0.00001 -0.00003
O11 -0.00522 0.00018 0.00273
O12 0.00607 -0.02028 -0.01091
O13 -0.00286 0.00325 -0.00377
O14 -0.00176 -0.02802 -0.01264
O15 0.00105 0.00022 0.00066
O16 0.00051 0.00020 0.00041
O17 0.00957 0.00752 -0.01623
O18 0.00272 0.00219 -0.00483
O19 -0.00042 -0.00030 0.00032
O20 0.00096 0.00096 -0.00053
O21 0.00284 -0.00193 0.00509
O22 -0.00314 -0.00020 -0.01547
O23 -0.00030 -0.00054 0.00028
O24 -0.00053 -0.00033 -0.00029
O25 -0.00459 -0.00096 0.00490
O26 0.00703 0.01817 -0.01194
O27 0.00064 -0.00061 -0.00040
O28 -0.00052 0.00025 0.00032
O29 0.00008 -0.00019 -0.00047
O30 -0.00054 0.00041 -0.00020
O31 -0.00135 -0.00253 -0.00485
O32 0.00124 0.02715 -0.01220
Cr1 -0.00087 0.00145 0.00044
Cr2 -0.00055 0.00017 -0.00079
Nb1 0.00992 0.00353 0.03351
Nb2 -0.01485 0.02993 -0.05355
Nb3 -0.00122 0.00018 -0.00075
Nb4 -0.00130 -0.00009 -0.00054
Nb5 0.00020 -0.00042 0.00047
Nb6 0.00013 0.00034 0.00073
Nb7 0.01107 -0.00445 0.03440
Nb8 -0.02444 -0.03013 -0.05589
Eu1 -0.00119 0.00054 -0.00033
Eu2 -0.00871 0.00409 0.20679
Eu3 -0.00030 -0.00100 -0.00009
Eu4 0.00641 -0.00041 -0.05080
Eu5 -0.00012 0.00037 -0.00035
Eu6 0.00007 -0.00025 -0.00006

Eu2 moved by -0.00119 0.00000 0.01495; energy -114171.327324
O1 -0.00031 -0.00020 -0.00001
O2 -0.00010 0.00046 0.00002
O3 -0.00915 0.00713 0.01648
O4 -0.00352 0.00114 0.00373
O5 0.00028 0.00003 0.00019
O6 -0.00022 0.00014 0.00027
O7 -0.00413 -0.00169 -0.00375
O8 0.00475 0.00209 0.01643
O9 -0.00025 -0.00023 0.00005
O10 -0.00031 0.00005 0.00007
O11 0.00493 -0.00080 -0.00268
O12 -0.00479 0.01937 0.00967
O13 0.00154 -0.00345 0.00283
O14 0.00283 0.02917 0.01413
O15 0.00029 -0.00039 0.00033
O16 -0.00024 -0.00013 0.00010
O17 -0.00843 -0.00859 0.01487
O18 -0.00369 -0.00070 0.00553
O19 -0.00114 -0.00034 0.00040
O20 0.00002 0.00044 -0.00025
O21 -0.00203 0.00133 -0.00456
O22 0.00444 0.00003 0.01657
O23 -0.00049 -0.00005 -0.00080
O24 -0.00128 -0.00066 -0.00056
O25 0.00356 -0.00036 -0.00406
O26 -0.00676 -0.01870 0.01252
O27 0.00034 -0.00076 -0.00040
O28 -0.00114 0.00022 0.00040
O29 -0.00088 0.00077 -0.00006
O30 -0.00129 0.00075 -0.00045
O31 0.00211 0.00305 0.00534
O32 -0.00060 -0.02492 0.01077
Cr1 0.00087 -0.00028 -0.00042
Cr2 0.00056 -0.00130 0.00077
Nb1 -0.00929 -0.00330 -0.03211
Nb2 0.01667 -0.03055 0.05449
Nb3 0.00027 0.00017 -0.00059
Nb4 0.00035 -0.00010 -0.00029
Nb5 0.00165 -0.00030 0.00096
Nb6 0.00172 0.00037 0.00060
Nb7 -0.01260 0.00355 -0.03598
Nb8 0.02170 0.03029 0.05448
Eu1 0.00118 0.00126 0.00031
Eu2 0.00761 -0.00343 -0.20613
Eu3 0.00029 -0.00087 0.00010
Eu4 -0.00788 0.00018 0.05071
Eu5 0.00117 0.00037 -0.00014
Eu6 0.00138 -0.00026 0.00014

Eu2 moved by 0.00000 -0.01500 0.00000; energy -114171.327450
O1 -0.00002 -0.00017 -0.00004
O2 0.00006 0.00036 -0.00003
O3 -0.01005 -0.00148 0.00865
O4 -0.00420 0.00101 0.00107
O5 0.00067 -0.00007 0.00035
O6 0.00013 0.00000 0.00042
O7 -0.00160 -0.00348 -0.00217
O8 0.00546 0.00327 0.01487
O9 0.00000 -0.00027 -0.00002
O10 -0.00002 0.00003 0.00005
O11 -0.00201 0.00060 -0.00093
O12 0.00043 -0.02077 -0.00444
O13 0.00121 0.00128 0.00045
O14 0.00144 -0.03027 -0.00931
O15 0.00069 -0.00014 0.00049
O16 0.00011 0.00001 0.00024
O17 0.00997 -0.00464 -0.00904
O18 0.00295 0.00159 -0.00241
O19 -0.00081 -0.00031 0.00036
O20 0.00045 0.00073 -0.00046
O21 0.00177 -0.00335 0.00245
O22 -0.00430 0.00137 -0.01532
O23 -0.00035 -0.00029 -0.00020
O24 -0.00093 -0.00049 -0.00045
O25 0.00063 0.00093 0.00174
O26 0.00070 -0.01679 0.00524
O27 0.00038 -0.00064 -0.00050
O28 -0.00087 0.00024 0.00035
O29 -0.00036 0.00004 -0.00041
O30 -0.00093 0.00056 -0.00033
O31 -0.00087 0.00101 -0.00112
O32 -0.00267 -0.02922 0.00929
Cr1 0.00054 0.00092 0.00107
Cr2 0.00074 0.00042 -0.00004
Nb1 0.00445 -0.05056 -0.02179
Nb2 0.00994 0.03345 -0.00834
Nb3 -0.00043 0.00012 -0.00068
Nb4 -0.00038 -0.00004 -0.00044
Nb5 0.00108 -0.00041 0.00068
Nb6 0.00098 0.00032 0.00065
Nb7 -0.00448 -0.05275 0.02046
Nb8 -0.01228 0.03087 0.00568
Eu1 0.00001 0.00069 -0.00033
Eu2 0.00188 0.18845 0.00414
Eu3 -0.00011 -0.00038 0.00002
Eu4 -0.00037 -0.05191 0.00029
Eu5 0.00057 0.00035 -0.00026
Eu6 0.00078 -0.00023 0.00004

Eu2 moved by 0.00000 0.01500 0.00000; energy -114171.327461
O1 0.00008 -0.00016 -0.00008
O2 0.00024 0.00035 -0.00004
O3 0.01062 -0.00002 -0.00802
O4 0.00389 -0.00035 -0.00107
O5 0.00068 0.00006 0.00031
O6 0.00019 -0.00004 0.00043
O7 0.00030 0.00352 0.00157
O8 -0.00485 -0.00203 -0.01652
O9 0.00027 -0.00042 -0.00008
O10 0.00007 0.00004 0.00000
O11 0.00176 -0.00134 0.00111
O12 0.00039 0.02008 0.00353
O13 -0.00263 -0.00139 -0.00149
O14 -0.00104 0.03055 0.00976
O15 0.00067 -0.00001 0.00048
O16 0.00016 0.00005 0.00027
O17 -0.00906 0.00284 0.00784
O18 -0.00392 -0.00027 0.00327
O19 -0.00075 -0.00033 0.00034
O20 0.00054 0.00068 -0.00034
O21 -0.00102 0.00282 -0.00198
O22 0.00509 -0.00094 0.01706
O23 -0.00042 -0.00029 -0.00031
O24 -0.00086 -0.00047 -0.00042
O25 -0.00166 -0.00239 -0.00103
O26 0.00015 0.01653 -0.00509
O27 0.00061 -0.00073 -0.00031
O28 -0.00079 0.00022 0.00034
O29 -0.00042 0.00053 -0.00011
O30 -0.00087 0.00057 -0.00032
O31 0.00170 -0.00040 0.00169
O32 0.00386 0.03052 -0.00952
Cr1 -0.00055 0.00021 -0.00110
Cr2 -0.00073 -0.00159 0.00006
Nb1 -0.00270 0.05113 0.02324
Nb2 -0.00939 -0.03343 0.00914
Nb3 -0.00052 0.00021 -0.00067
Nb4 -0.00058 -0.00012 -0.00040
Nb5 0.00075 -0.00031 0.00074
Nb6 0.00085 0.00040 0.00067
Nb7 0.00172 0.05240 -0.02190
Nb8 0.01086 -0.02985 -0.00700
Eu1 -0.00001 0.00115 0.00035
Eu2 -0.00288 -0.18800 -0.00380
Eu3 0.00011 -0.00157 -0.00003
Eu4 -0.00106 0.05144 -0.00042
Eu5 0.00046 0.00036 -0.00021
Eu6 0.00067 -0.00024 0.00008

Eu2 moved by -0.01500 0.00000 -0.00004; energy -114171.327024
O1 0.01167 0.00060 -0.00238
O2 0.01178 0.00109 -0.00234
O3 -0.02573 -0.00449 0.00397
O4 0.00967 -0.00344 -0.00157
O5 0.01339 -0.00549 0.00545
O6 0.01285 -0.00547 0.00559
O7 0.01124 0.00532 0.00404
O8 -0.03033 -0.00695 -0.00122
O9 0.01187 -0.00112 -0.00239
O10 0.01168 -0.00073 -0.00230
O11 0.00974 0.00020 -0.00263
O12 -0.03743 0.01137 0.01370
O13 0.01153 -0.00401 0.00423
O14 -0.03644 -0.00432 -0.02096
O15 0.01338 0.00534 0.00566
O16 0.01282 0.00548 0.00542
O17 -0.02607 0.00265 0.00295
O18 0.00968 0.00231 -0.00026
O19 0.01069 -0.00028 -0.00143
O20 0.01042 0.00384 -0.00385
O21 0.01087 -0.00634 0.00404
O22 -0.03019 0.01138 -0.00015
O23 0.01083 0.00568 0.00555
O24 0.01174 0.00527 0.00386
O25 0.00709 0.00174 -0.00287
O26 -0.03783 -0.01117 0.01541
O27 0.01045 -0.00374 -0.00362
O28 0.01063 0.00021 -0.00146
O29 0.01071 -0.00602 0.00527
O30 0.01175 -0.00520 0.00399
O31 0.01107 0.00579 0.00607
O32 -0.03339 0.00066 -0.01906
Cr1 -0.01648 0.00126 -0.00059
Cr2 -0.01940 0.00045 0.00070
Nb1 -0.02844 0.00645 -0.00388
Nb2 -0.03484 0.00379 -0.00694
Nb3 -0.02724 0.00021 -0.00394
Nb4 -0.02726 -0.00011 -0.00375
Nb5 -0.02466 -0.00047 -0.00292
Nb6 -0.02469 0.00041 -0.00310
Nb7 -0.02885 -0.01073 -0.00566
Nb8 -0.03346 -0.00426 -0.01356
Eu1 -0.02183 0.00087 -0.00290
Eu2 0.24620 0.00326 0.01218
Eu3 -0.02337 -0.00079 -0.00213
Eu4 0.09676 -0.00064 0.01474
Eu5 -0.02137 0.00032 -0.00263
Eu6 -0.02118 -0.00020 -0.00233

Eu2 moved by 0.01500 0.00000 0.00004; energy -114171.327007
O1 -0.01162 -0.00094 0.00225
O2 -0.01150 -0.00038 0.00228
O3 0.02628 0.00364 -0.00358
O4 -0.00996 0.00423 0.00157
O5 -0.01205 0.00549 -0.00479
O6 -0.01251 0.00542 -0.00474
O7 -0.01255 -0.00531 -0.00466
O8 0.03076 0.00797 -0.00010
O9 -0.01160 0.00042 0.00231
O10 -0.01164 0.00080 0.00234
O11 -0.00999 -0.00088 0.00274
O12 0.03871 -0.01240 -0.01511
O13 -0.01285 0.00381 -0.00520
O14 0.03687 0.00478 0.02172
O15 -0.01203 -0.00550 -0.00469
O16 -0.01254 -0.00541 -0.00491
O17 0.02703 -0.00387 -0.00397
O18 -0.01057 -0.00080 0.00118
O19 -0.01224 -0.00036 0.00215
O20 -0.00941 -0.00242 0.00304
O21 -0.01011 0.00576 -0.00357
O22 0.03124 -0.01121 0.00141
O23 -0.01160 -0.00626 -0.00605
O24 -0.01355 -0.00624 -0.00471
O25 -0.00813 -0.00310 0.00367
O26 0.03823 0.01058 -0.01472
O27 -0.00944 0.00235 0.00281
O28 -0.01228 0.00026 0.00218
O29 -0.01147 0.00658 -0.00579
O30 -0.01357 0.00634 -0.00462
O31 -0.01032 -0.00524 -0.00555
O32 0.03458 0.00070 0.01859
Cr1 0.01651 -0.00010 0.00059
Cr2 0.01935 -0.00156 -0.00068
Nb1 0.02940 -0.00629 0.00526
Nb2 0.03584 -0.00403 0.00795
Nb3 0.02629 0.00015 0.00259
Nb4 0.02630 -0.00009 0.00291
Nb5 0.02650 -0.00025 0.00435
Nb6 0.02652 0.00031 0.00442
Nb7 0.02698 0.00969 0.00422
Nb8 0.03161 0.00494 0.01188
Eu1 0.02186 0.00094 0.00292
Eu2 -0.24752 -0.00156 -0.01174
Eu3 0.02344 -0.00113 0.00212
Eu4 -0.09821 0.00003 -0.01480
Eu5 0.02241 0.00043 0.00210
Eu6 0.02263 -0.00032 0.00242

Eu3 moved by 0.00082 -0.01088 -0.01029; energy -114171.327400
O1 -0.00481 0.00098 0.00098
O2 0.00540 -0.02912 -0.01149
O3 -0.00220 0.00014 0.00265
O4 0.00351 -0.00084 -0.00400
O5 0.00099 -0.04105 -0.01489
O6 0.00014 0.00317 -0.00108
O7 -0.00339 -0.00255 -0.00254
O8 -0.00310 -0.00135 -0.00339
O9 -0.00029 -0.00675 -0.00463
O10 -0.00058 0.00016 -0.00163
O11 0.01330 0.00336 -0.01756
O12 0.00520 0.00100 -0.00327
O13 -0.00849 0.00374 -0.02312
O14 0.00282 -0.00360 0.00341
O15 0.00132 0.00076 0.00022
O16 0.00179 -0.00136 0.00123
O17 0.00109 -0.00021 -0.00044
O18 -0.00031 0.00064 0.00034
O19 -0.00059 -0.00035 0.00037
O20 0.00067 0.00076 -0.00045
O21 0.00060 -0.00041 0.00037
O22 0.00109 -0.00071 0.00050
O23 -0.00018 -0.00017 -0.00015
O24 -0.00063 -0.00032 -0.00030
O25 -0.00030 -0.00063 0.00033
O26 0.00102 0.00034 -0.00041
O27 0.00068 -0.00074 -0.00047
O28 -0.00071 0.00018 0.00038
O29 -0.00018 0.00017 -0.00016
O30 -0.00063 0.00050 -0.00019
O31 0.00060 0.00040 0.00036
O32 0.00113 0.00055 0.00034
Cr1 -0.00033 0.00057 0.00001
Cr2 -0.00032 -0.00057 0.00000
Nb1 0.00427 -0.03884 0.03946
Nb2 -0.01711 0.00352 -0.03038
Nb3 0.00847 -0.03425 0.00578
Nb4 -0.00395 0.04422 -0.04385
Nb5 0.00046 -0.00041 0.00065
Nb6 0.00043 0.00041 0.00056
Nb7 -0.00134 -0.00040 -0.00076
Nb8 -0.00146 0.00039 -0.00073
Eu1 0.00477 -0.03660 -0.03472
Eu2 -0.00052 0.00083 0.00025
Eu3 -0.00697 0.13455 0.14325
Eu4 -0.00144 -0.00023 0.00003
Eu5 0.00021 0.00080 -0.00034
Eu6 -0.00013 -0.00069 -0.00050

Eu3 moved by -0.00082 0.01088 0.01029; energy -114171.327378
O1 0.00485 -0.00119 -0.00114
O2 -0.00304 0.02834 0.00951
O3 0.00210 -0.00056 -0.00266
O4 -0.00394 0.00131 0.00424
O5 0.00208 0.04234 0.01801
O6 0.00022 -0.00324 0.00200
O7 0.00177 0.00253 0.00140
O8 0.00280 0.00135 0.00258
O9 0.00085 0.00575 0.00464
O10 0.00063 0.00000 0.00178
O11 -0.01431 -0.00538 0.01670
O12 -0.00523 -0.00101 0.00330
O13 0.00596 -0.00223 0.02315
O14 -0.00320 0.00373 -0.00403
O15 0.00036 -0.00050 0.00065
O16 -0.00152 0.00139 -0.00073
O17 0.00043 -0.00043 -0.00030
O18 -0.00070 0.00077 0.00047
O19 -0.00099 -0.00030 0.00039
O20 0.00029 0.00063 -0.00033
O21 0.00015 -0.00015 0.00013
O22 0.00068 -0.00024 0.00033
O23 -0.00064 -0.00043 -0.00038
O24 -0.00119 -0.00068 -0.00053
O25 -0.00072 -0.00076 0.00048
O26 0.00061 0.00013 -0.00034
O27 0.00028 -0.00063 -0.00033
O28 -0.00096 0.00030 0.00038
O29 -0.00064 0.00043 -0.00038
O30 -0.00120 0.00066 -0.00045
O31 0.00015 0.00016 0.00014
O32 0.00064 0.00059 0.00025
Cr1 0.00035 0.00058 -0.00001
Cr2 0.00035 -0.00058 0.00000
Nb1 -0.00386 0.03958 -0.03807
Nb2 0.01819 -0.00356 0.03101
Nb3 -0.00942 0.03439 -0.00695
Nb4 0.00351 -0.04480 0.04287
Nb5 0.00144 -0.00033 0.00079
Nb6 0.00146 0.00033 0.00078
Nb7 -0.00046 -0.00034 -0.00066
Nb8 -0.00033 0.00035 -0.00058
Eu1 -0.00496 0.03857 0.03486
Eu2 -0.00042 -0.00011 0.00040
Eu3 0.00504 -0.13666 -0.14355
Eu4 0.00006 -0.00029 -0.00005
Eu5 0.00084 -0.00004 -0.00024
Eu6 0.00157 0.00019 0.00047

Eu3 moved by -0.01500 0.00000 -0.00004; energy -114171.326986
O1 0.00990 0.00039 -0.00277
O2 -0.03740 0.01177 0.01367
O3 0.00983 -0.00073 -0.00263
O4 -0.03905 -0.01217 0.01512
O5 -0.03536 -0.00388 -0.02000
O6 0.01238 -0.00399 0.00518
O7 -0.03738 0.00422 -0.02188
O8 0.01201 0.00387 0.00433
O9 -0.02564 -0.00469 0.00400
O10 0.00984 -0.00376 -0.00161
O11 -0.02649 0.00349 0.00381
O12 0.00980 0.00392 -0.00156
O13 -0.03139 0.00764 -0.00116
O14 0.01176 -0.00528 0.00412
O15 -0.02925 -0.00675 -0.00061
O16 0.01206 0.00541 0.00463
O17 0.01234 -0.00033 -0.00217
O18 0.00941 -0.00244 -0.00295
O19 0.01075 -0.00027 -0.00150
O20 0.01040 0.00385 -0.00375
O21 0.01164 -0.00654 0.00592
O22 0.01361 -0.00626 0.00480
O23 0.01085 0.00595 0.00541
O24 0.01180 0.00530 0.00389
O25 0.00940 0.00245 -0.00294
O26 0.01229 0.00028 -0.00214
O27 0.01039 -0.00383 -0.00375
O28 0.01060 0.00017 -0.00147
O29 0.01085 -0.00596 0.00540
O30 0.01182 -0.00527 0.00396
O31 0.01164 0.00654 0.00592
O32 0.01364 0.00639 0.00466
Cr1 -0.01738 0.00058 0.00023
Cr2 -0.01739 -0.00058 0.00024
Nb1 -0.02857 -0.00653 -0.00393
Nb2 -0.03499 -0.00374 -0.00696
Nb3 -0.02949 0.00663 -0.00526
Nb4 -0.03588 0.00355 -0.00764
Nb5 -0.02473 -0.00039 -0.00300
Nb6 -0.02475 0.00040 -0.00312
Nb7 -0.02658 -0.00030 -0.00442
Nb8 -0.02660 0.00029 -0.00444
Eu1 0.09895 0.00088 0.01481
Eu2 -0.02398 0.00025 -0.00198
Eu3 0.25080 -0.00048 0.01173
Eu4 -0.02257 -0.00025 -0.00305
Eu5 -0.02283 0.00046 -0.00233
Eu6 -0.02110 -0.00024 -0.00280

Eu4 moved by 0.00119 0.00000 -0.01495; energy -114171.327319
O1 0.00036 -0.00016 -0.00014
O2 0.00055 0.00047 -0.00013
O3 0.00608 0.02016 -0.01080
O4 -0.00522 -0.00018 0.00274
O5 0.00106 -0.00031 0.00050
O6 0.00054 -0.00019 0.00058
O7 -0.00288 -0.00335 -0.00360
O8 -0.00178 0.02801 -0.01278
O9 0.00039 -0.00025 -0.00009
O10 0.00036 0.00000 -0.00006
O11 0.00324 0.00035 -0.00359
O12 0.00951 0.00782 -0.01582
O13 0.00275 -0.00173 0.00291
O14 -0.00452 0.00140 -0.01740
O15 0.00108 -0.00004 0.00064
O16 0.00052 0.00020 0.00040
O17 0.00698 -0.01826 -0.01194
O18 -0.00458 0.00097 0.00490
O19 -0.00046 -0.00034 0.00031
O20 0.00065 0.00063 -0.00040
O21 -0.00134 0.00252 -0.00485
O22 0.00128 -0.02706 -0.01206
O23 0.00009 0.00019 -0.00046
O24 -0.00054 -0.00032 -0.00031
O25 0.00272 -0.00217 -0.00483
O26 0.00963 -0.00762 -0.01621
O27 0.00097 -0.00095 -0.00055
O28 -0.00046 0.00022 0.00031
O29 -0.00029 0.00053 0.00028
O30 -0.00055 0.00041 -0.00019
O31 0.00285 0.00193 0.00510
O32 -0.00312 0.00030 -0.01559
Cr1 -0.00055 -0.00017 -0.00079
Cr2 -0.00087 -0.00145 0.00044
Nb1 -0.01485 -0.02988 -0.05328
Nb2 0.00994 -0.00345 0.03326
Nb3 -0.00131 0.00016 -0.00081
Nb4 -0.00123 -0.00008 -0.00051
Nb5 0.00012 -0.00033 0.00078
Nb6 0.00019 0.00041 0.00041
Nb7 -0.02446 0.03014 -0.05594
Nb8 0.01106 0.00444 0.03445
Eu1 -0.00029 0.00098 -0.00008
Eu2 0.00663 0.00054 -0.05055
Eu3 -0.00120 -0.00061 -0.00035
Eu4 -0.00897 -0.00401 0.20639
Eu5 -0.00011 0.00038 -0.00030
Eu6 0.00009 -0.00027 -0.00002

Eu4 moved by -0.00119 0.00000 0.01495; energy -114171.327320
O1 -0.00031 -0.00018 -0.00001
O2 -0.00026 0.00022 0.00004
O3 -0.00479 -0.01951 0.00975
O4 0.00493 0.00080 -0.00267
O5 0.00030 0.00029 0.00014
O6 -0.00020 0.00014 0.00027
O7 0.00153 0.00334 0.00300
O8 0.00280 -0.02916 0.01397
O9 -0.00013 -0.00044 -0.00002
O10 -0.00033 0.00007 0.00008
O11 -0.00350 -0.00113 0.00377
O12 -0.00914 -0.00726 0.01639
O13 -0.00416 0.00161 -0.00391
O14 0.00477 -0.00207 0.01660
O15 0.00031 -0.00010 0.00033
O16 -0.00024 -0.00012 0.00010
O17 -0.00681 0.01862 0.01250
O18 0.00356 0.00038 -0.00406
O19 -0.00108 -0.00031 0.00041
O20 0.00034 0.00078 -0.00040
O21 0.00212 -0.00306 0.00534
O22 -0.00060 0.02500 0.01088
O23 -0.00088 -0.00077 -0.00005
O24 -0.00129 -0.00066 -0.00055
O25 -0.00369 0.00071 0.00554
O26 -0.00837 0.00851 0.01486
O27 0.00002 -0.00043 -0.00026
O28 -0.00119 0.00025 0.00042
O29 -0.00049 0.00005 -0.00081
O30 -0.00129 0.00074 -0.00045
O31 -0.00203 -0.00133 -0.00455
O32 0.00444 0.00006 0.01646
Cr1 0.00056 0.00130 0.00077
Cr2 0.00087 0.00028 -0.00042
Nb1 0.01667 0.03064 0.05475
Nb2 -0.00927 0.00339 -0.03234
Nb3 0.00036 0.00019 -0.00056
Nb4 0.00027 -0.00010 -0.00035
Nb5 0.00173 -0.00038 0.00065
Nb6 0.00165 0.00031 0.00091
Nb7 0.02169 -0.03029 0.05443
Nb8 -0.01260 -0.00355 -0.03594
Eu1 0.00030 0.00090 0.00009
Eu2 -0.00767 -0.00005 0.05103
Eu3 0.00121 -0.00133 0.00034
Eu4 0.00740 0.00354 -0.20641
Eu5 0.00117 0.00039 -0.00017
Eu6 0.00138 -0.00027 0.00014

Eu4 moved by 0.00000 -0.01500 0.00000; energy -114171.327459
O1 0.00006 -0.00017 -0.00008
O2 0.00026 0.00042 -0.00008
O3 0.00041 -0.02021 0.00361
O4 0.00177 0.00133 0.00112
O5 0.00068 -0.00008 0.00031
O6 0.00021 -0.00004 0.00044
O7 -0.00264 0.00131 -0.00131
O8 -0.00108 -0.03054 0.00959
O9 0.00022 -0.00033 -0.00008
O10 0.00006 0.00003 0.00000
O11 0.00391 0.00037 -0.00104
O12 0.01064 -0.00012 -0.00810
O13 0.00028 -0.00357 0.00144
O14 -0.00483 0.00205 -0.01635
O15 0.00070 -0.00012 0.00045
O16 0.00018 0.00005 0.00026
O17 0.00009 -0.01662 -0.00511
O18 -0.00166 0.00241 -0.00103
O19 -0.00073 -0.00031 0.00036
O20 0.00061 0.00075 -0.00031
O21 0.00170 0.00040 0.00169
O22 0.00386 -0.03043 -0.00941
O23 -0.00041 -0.00053 -0.00010
O24 -0.00086 -0.00047 -0.00041
O25 -0.00393 0.00028 0.00327
O26 -0.00902 -0.00293 0.00783
O27 0.00055 -0.00067 -0.00035
O28 -0.00079 0.00024 0.00035
O29 -0.00042 0.00028 -0.00031
O30 -0.00086 0.00055 -0.00030
O31 -0.00103 -0.00282 -0.00198
O32 0.00509 0.00102 0.01693
Cr1 -0.00073 0.00159 0.00006
Cr2 -0.00055 -0.00021 -0.00110
Nb1 -0.00939 0.03350 0.00940
Nb2 -0.00269 -0.05107 0.02298
Nb3 -0.00058 0.00021 -0.00067
Nb4 -0.00053 -0.00014 -0.00042
Nb5 0.00085 -0.00041 0.00072
Nb6 0.00074 0.00032 0.00069
Nb7 0.01085 0.02985 -0.00705
Nb8 0.00173 -0.05239 -0.02185
Eu1 0.00011 0.00156 -0.00003
Eu2 -0.00083 -0.05130 -0.00009
Eu3 -0.00001 -0.00124 0.00034
Eu4 -0.00308 0.18811 -0.00409
Eu5 0.00044 0.00038 -0.00025
Eu6 0.00065 -0.00026 0.00005

Eu4 moved by 0.00000 0.01500 0.00000; energy -114171.327452
O1 -0.00002 -0.00017 -0.00006
O2 0.00002 0.00029 0.00001
O3 0.00044 0.02063 -0.00433
O4 -0.00201 -0.00058 -0.00097
O5 0.00069 0.00007 0.00036
O6 0.00014 -0.00001 0.00041
O7 0.00123 -0.00134 0.00059
O8 0.00141 0.03026 -0.00947
O9 0.00007 -0.00036 -0.00003
O10 -0.00002 0.00004 0.00002
O11 -0.00420 -0.00101 0.00107
O12 -0.01004 0.00136 0.00859
O13 -0.00158 0.00338 -0.00233
O14 0.00549 -0.00324 0.01506
O15 0.00066 -0.00001 0.00052
O16 0.00011 0.00002 0.00024
O17 0.00063 0.01671 0.00523
O18 0.00063 -0.00091 0.00174
O19 -0.00082 -0.00033 0.00035
O20 0.00037 0.00066 -0.00049
O21 -0.00087 -0.00101 -0.00113
O22 -0.00267 0.02930 0.00939
O23 -0.00037 -0.00005 -0.00041
O24 -0.00094 -0.00049 -0.00045
O25 0.00294 -0.00158 -0.00240
O26 0.01002 0.00456 -0.00904
O27 0.00044 -0.00071 -0.00046
O28 -0.00087 0.00022 0.00036
O29 -0.00037 0.00029 -0.00021
O30 -0.00095 0.00059 -0.00035
O31 0.00177 0.00334 0.00245
O32 -0.00429 -0.00128 -0.01543
Cr1 0.00074 -0.00042 -0.00004
Cr2 0.00054 -0.00092 0.00107
Nb1 0.00994 -0.03336 -0.00808
Nb2 0.00445 0.05064 -0.02204
Nb3 -0.00037 0.00012 -0.00070
Nb4 -0.00043 -0.00004 -0.00043
Nb5 0.00100 -0.00031 0.00070
Nb6 0.00109 0.00039 0.00063
Nb7 -0.01228 -0.03086 0.00563
Nb8 -0.00447 0.05274 0.02051
Eu1 -0.00012 0.00029 0.00002
Eu2 -0.00017 0.05206 0.00055
Eu3 -0.00001 -0.00070 -0.00033
Eu4 0.00168 -0.18837 0.00381
Eu5 0.00058 0.00037 -0.00022
Eu6 0.00079 -0.00025 0.00008

Eu4 moved by -0.01500 0.00000 -0.00004; energy -114171.327027
O1 0.01168 0.00059 -0.00239
O2 0.01189 0.00113 -0.00237
O3 -0.03744 -0.01150 0.01379
O4 0.00972 -0.00020 -0.00264
O5 0.01336 -0.00543 0.00550
O6 0.01284 -0.00547 0.00558
O7 0.01155 0.00393 0.00440
O8 -0.03646 0.00434 -0.02112
O9 0.01177 -0.00109 -0.00235
O10 0.01167 -0.00073 -0.00231
O11 0.00968 0.00344 -0.00156
O12 -0.02572 0.00437 0.00389
O13 0.01124 -0.00542 0.00388
O14 -0.03028 0.00696 -0.00104
O15 0.01340 0.00540 0.00563
O16 0.01281 0.00548 0.00541
O17 -0.03788 0.01109 0.01544
O18 0.00709 -0.00172 -0.00288
O19 0.01068 -0.00028 -0.00149
O20 0.01045 0.00375 -0.00362
O21 0.01107 -0.00579 0.00606
O22 -0.03339 -0.00056 -0.01892
O23 0.01071 0.00602 0.00528
O24 0.01176 0.00529 0.00387
O25 0.00968 -0.00230 -0.00025
O26 -0.02601 -0.00276 0.00299
O27 0.01042 -0.00383 -0.00385
O28 0.01063 0.00018 -0.00146
O29 0.01083 -0.00569 0.00555
O30 0.01174 -0.00520 0.00395
O31 0.01087 0.00633 0.00403
O32 -0.03019 -0.01130 -0.00025
Cr1 -0.01940 -0.00045 0.00070
Cr2 -0.01649 -0.00126 -0.00059
Nb1 -0.03484 -0.00373 -0.00669
Nb2 -0.02844 -0.00635 -0.00414
Nb3 -0.02725 0.00018 -0.00400
Nb4 -0.02724 -0.00010 -0.00369
Nb5 -0.02469 -0.00040 -0.00306
Nb6 -0.02467 0.00046 -0.00298
Nb7 -0.03347 0.00427 -0.01360
Nb8 -0.02885 0.01072 -0.00561
Eu1 -0.02339 0.00076 -0.00214
Eu2 0.09695 0.00074 0.01498
Eu3 -0.02185 -0.00088 -0.00291
Eu4 0.24596 -0.00314 0.01181
Eu5 -0.02135 0.00030 -0.00257
Eu6 -0.02114 -0.00019 -0.00227

Eu4 moved by 0.01500 0.00000 0.00004; energy -114171.327004
O1 -0.01165 -0.00094 0.00226
O2 -0.01161 -0.00043 0.00230
O3 0.03872 0.01226 -0.01503
O4 -0.00998 0.00087 0.00274
O5 -0.01204 0.00543 -0.00487
O6 -0.01253 0.00543 -0.00474
O7 -0.01285 -0.00389 -0.00503
O8 0.03686 -0.00475 0.02155
O9 -0.01153 0.00040 0.00226
O10 -0.01165 0.00081 0.00234
O11 -0.00994 -0.00421 0.00160
O12 0.02631 -0.00378 -0.00367
O13 -0.01257 0.00524 -0.00480
O14 0.03081 -0.00796 0.00009
O15 -0.01205 -0.00556 -0.00467
O16 -0.01256 -0.00541 -0.00492
O17 0.03819 -0.01066 -0.01473
O18 -0.00813 0.00312 0.00367
O19 -0.01224 -0.00034 0.00218
O20 -0.00944 -0.00234 0.00282
O21 -0.01032 0.00524 -0.00556
O22 0.03458 -0.00062 0.01869
O23 -0.01148 -0.00659 -0.00579
O24 -0.01357 -0.00625 -0.00474
O25 -0.01058 0.00082 0.00119
O26 0.02709 0.00378 -0.00396
O27 -0.00940 0.00244 0.00304
O28 -0.01230 0.00027 0.00215
O29 -0.01160 0.00626 -0.00606
O30 -0.01355 0.00632 -0.00461
O31 -0.01011 -0.00576 -0.00357
O32 0.03126 0.01128 0.00132
Cr1 0.01935 0.00156 -0.00068
Cr2 0.01651 0.00010 0.00058
Nb1 0.03582 0.00411 0.00821
Nb2 0.02939 0.00639 0.00501
Nb3 0.02632 0.00016 0.00265
Nb4 0.02630 -0.00007 0.00284
Nb5 0.02653 -0.00031 0.00447
Nb6 0.02650 0.00025 0.00430
Nb7 0.03161 -0.00494 0.01183
Nb8 0.02699 -0.00969 0.00427
Eu1 0.02345 0.00113 0.00213
Eu2 -0.09806 0.00008 -0.01453
Eu3 0.02188 -0.00103 0.00292
Eu4 -0.24776 0.00170 -0.01203
Eu5 0.02246 0.00042 0.00213
Eu6 0.02265 -0.00030 0.00243
```

The force constants are Φ(iα, jβ) = −ΔF(jβ)/Δu(iα), with the forces at rest taken off. In the first cell the force on O1 changes by -0.20988 eV/Å along its shift, so its spring that way is 0.20988/0.015 = 13.992 eV/Å² from this one sense. The two senses are averaged, and symmetry supplies the other atoms.

An exact Φ is symmetric, and each row sums to zero over the atoms, since moving the whole crystal costs nothing. The raw one is asymmetric by 0.00082 eV/Å² in root mean square and 0.0085 at most, and its sums miss zero by up to 0.0055. Both faults were taken out. That repair, weighted by the masses and applied to a mode's eigenvector, measures the mode's noise, which is taken as no less than the root-mean-square asymmetry divided by the mode's mean mass, weighted by the squared displacements. For the lowest mode its size is 3.84e-05 eV/Å²/amu, which is worth 521.47 × √3.84e-05 = 3.2 cm⁻¹. A mode whose frequency is under its own noise can't be told from zero.

Each site's own block of Φ gives the springs that hold it when all other atoms stand still, and the frequencies at which it would rattle alone:

| Site | Atoms | Principal springs (eV/Å²) | Lone frequencies (cm⁻¹) |
| --- | --- | --- | --- |
| O1 | 4 | 7.13 10.65 21.13 | 348 425 599 |
| O2 | 4 | 7.16 10.67 21.18 | 349 426 600 |
| O5 | 4 | 4.75 9.63 27.01 | 284 405 678 |
| O6 | 4 | 4.79 9.65 26.92 | 285 405 676 |
| O17 | 4 | 6.98 13.21 19.37 | 344 474 574 |
| O18 | 4 | 5.12 13.05 21.52 | 295 471 605 |
| O21 | 4 | 6.13 11.15 26.74 | 323 435 674 |
| O22 | 4 | 5.00 8.94 28.55 | 292 390 697 |
| Cr1 | 2 | 20.03 20.33 23.75 | 324 326 352 |
| Nb1 | 4 | 29.81 31.95 41.21 | 295 306 347 |
| Nb5 | 4 | 24.98 28.12 37.98 | 270 287 333 |
| Eu1 | 2 | 12.47 13.80 16.91 | 149 157 174 |
| Eu2 | 4 | 12.50 13.70 16.68 | 150 157 173 |

### The modes

Dividing Φ by the square roots of the two masses gives the dynamical matrix, whose eigenvalues are the squared frequencies. Three are the crystal's rigid translations, which leaves 141 optical modes. The matrix was first split by the point group's representations, so that each mode has a label however close two frequencies lie. By symmetry the optical modes are 35Ag + 37Bg, allowed in Raman spectra alone; 34Au + 35Bu, allowed in infrared spectra alone.

For the highest mode the eigenvalue is 2.5829 eV/Å²/amu, and 521.47 × √2.5829 = 838.1 cm⁻¹. These are transverse frequencies, without the field of a long polar wave. The number of atoms that take part is the inverse of the sum of the squares of their shares of the kinetic energy.

| Mode | cm⁻¹ | THz | Symmetry | Allowed in | Atoms taking part | Kinetic energy and motion |
| --- | --- | --- | --- | --- | --- | --- |
| 1 | 53.8 | 1.61 | Bg | Raman | 11.6 | Eu 55%, Nb 26%, O 19% |
| 2 | 54.2 | 1.63 | Bu | infrared | 12.2 | Eu 41%, Nb 28%, O 25% |
| 3 | 54.3 | 1.63 | Au | infrared | 12.3 | Eu 40%, Nb 29%, O 23% |
| 4 | 55.8 | 1.67 | Ag | Raman | 11.4 | Eu 56%, Nb 24%, O 20% |
| 5 | 94.3 | 2.83 | Bu | infrared | 21.7 | Eu 39%, O 26%, Nb 23% |
| 6 | 95.5 | 2.86 | Au | infrared | 18.3 | Eu 47%, O 22%, Nb 19% |
| 7 | 105.5 | 3.16 | Ag | Raman | 12.6 | Eu 52%, Nb 30%, O 19% |
| 8 | 115.0 | 3.45 | Bu | infrared | 14.6 | Nb 34%, Eu 33%, O 24% |
| 9 | 116.9 | 3.50 | Bg | Raman | 17.9 | Nb 45%, Eu 36%, O 19% |
| 10 | 121.5 | 3.64 | Bg | Raman | 6.2 | Eu 78%, Nb 16% |
| 11 | 122.7 | 3.68 | Au | infrared | 5.4 | Eu 86% |
| 12 | 124.1 | 3.72 | Ag | Raman | 19.0 | Nb 59%, O 22%, Eu 19% |
| 13 | 129.6 | 3.88 | Ag | Raman | 12.8 | Eu 54%, Nb 32% |
| 14 | 132.3 | 3.97 | Bg | Raman | 9.1 | Eu 76% |
| 15 | 135.7 | 4.07 | Bu | infrared | 11.2 | Eu 57%, Nb 27% |
| 16 | 138.9 | 4.17 | Bg | Raman | 9.0 | Eu 80%, Nb 16% |
| 17 | 145.3 | 4.36 | Au | infrared | 16.1 | Nb 54%, Eu 34% |
| 18 | 146.8 | 4.40 | Bg | Raman | 16.7 | Nb 42%, Eu 35%, O 22% |
| 19 | 148.0 | 4.44 | Au | infrared | 9.7 | Eu 70%, O 16% |
| 20 | 154.6 | 4.63 | Ag | Raman | 11.6 | Nb 43%, Eu 41% |
| 21 | 155.0 | 4.65 | Bg | Raman | 10.8 | Eu 59%, Nb 32% |
| 22 | 161.8 | 4.85 | Au | infrared | 15.8 | Nb 57%, Eu 33% |
| 23 | 162.7 | 4.88 | Ag | Raman | 11.1 | Eu 63%, O 23% |
| 24 | 165.2 | 4.95 | Bu | infrared | 18.1 | Eu 44%, O 38%, Nb 18% |
| 25 | 169.6 | 5.09 | Bg | Raman | 17.1 | Nb 58%, Eu 23%, O 16% |
| 26 | 174.0 | 5.22 | Au | infrared | 8.3 | Nb 68%, Eu 16%, O 16% |
| 27 | 176.9 | 5.30 | Bg | Raman | 18.3 | Nb 59%, Eu 22%, O 18% |
| 28 | 181.1 | 5.43 | Bu | infrared | 15.5 | Eu 53%, O 36% |
| 29 | 188.2 | 5.64 | Bu | infrared | 22.7 | O 42%, Eu 26%, Nb 26% |
| 30 | 188.4 | 5.65 | Ag | Raman | 21.3 | O 48%, Eu 33%, Nb 19% |
| 31 | 190.2 | 5.70 | Bu | infrared | 20.8 | O 36%, Eu 35%, Nb 28% |
| 32 | 195.0 | 5.85 | Bu | infrared | 20.4 | O 60%, Nb 29% |
| 33 | 197.3 | 5.92 | Bg | Raman | 24.4 | O 70%, Nb 22% |
| 34 | 198.9 | 5.96 | Ag | Raman | 17.4 | Nb 59%, O 32% |
| 35 | 200.5 | 6.01 | Ag | Raman | 29.3 | O 44%, Nb 38% |
| 36 | 203.2 | 6.09 | Au | infrared | 31.3 | O 58%, Nb 35% |
| 37 | 206.5 | 6.19 | Bg | Raman | 18.9 | O 52%, Nb 41% |
| 38 | 207.2 | 6.21 | Ag | Raman | 30.8 | O 62%, Nb 29% |
| 39 | 209.0 | 6.27 | Bu | infrared | 24.8 | O 53%, Nb 27%, Eu 19% |
| 40 | 209.7 | 6.29 | Au | infrared | 35.5 | O 58%, Nb 29% |
| 41 | 211.9 | 6.35 | Bu | infrared | 29.2 | O 55%, Nb 18%, Eu 18% |
| 42 | 230.7 | 6.92 | Ag | Raman | 31.1 | O 69%, Eu 16%, Nb 15% |
| 43 | 241.3 | 7.23 | Bg | Raman | 17.4 | O 53%, Nb 26%, Cr 21% |
| 44 | 249.9 | 7.49 | Bu | infrared | 28.6 | O 67%, Nb 27% |
| 45 | 252.0 | 7.56 | Au | infrared | 17.5 | O 92% |
| 46 | 253.4 | 7.60 | Ag | Raman | 17.2 | O 67%, Nb 24% |
| 47 | 254.8 | 7.64 | Bu | infrared | 22.9 | O 79%, Nb 16% |
| 48 | 255.6 | 7.66 | Ag | Raman | 12.8 | O 88% |
| 49 | 256.2 | 7.68 | Bg | Raman | 16.3 | O 83% |
| 50 | 265.6 | 7.96 | Bu | infrared | 16.0 | O 52%, Cr 25%, Nb 23% |
| 51 | 269.0 | 8.06 | Bg | Raman | 10.1 | O 51%, Cr 37% |
| 52 | 272.1 | 8.16 | Au | infrared | 15.9 | O 61%, Nb 33% |
| 53 | 273.9 | 8.21 | Bu | infrared | 20.9 | O 72%, Nb 16% |
| 54 | 274.4 | 8.23 | Ag | Raman | 37.0 | O 72%, Nb 23% |
| 55 | 275.4 | 8.26 | Ag | Raman | 12.4 | O 96% |
| 56 | 275.9 | 8.27 | Bg | Raman | 13.0 | O 45%, Cr 26%, Nb 25% |
| 57 | 278.4 | 8.34 | Au | infrared | 10.2 | O 84% |
| 58 | 282.1 | 8.46 | Bu | infrared | 34.1 | O 67%, Nb 19% |
| 59 | 285.7 | 8.57 | Ag | Raman | 17.5 | O 38%, Cr 28%, Nb 25% |
| 60 | 285.8 | 8.57 | Bu | infrared | 14.8 | O 70%, Nb 28% |
| 61 | 288.1 | 8.64 | Ag | Raman | 19.2 | O 60%, Cr 23%, Nb 16% |
| 62 | 291.0 | 8.72 | Bu | infrared | 19.9 | O 72%, Nb 20% |
| 63 | 292.6 | 8.77 | Ag | Raman | 22.1 | O 63%, Nb 31% |
| 64 | 293.8 | 8.81 | Au | infrared | 12.7 | Nb 54%, O 38% |
| 65 | 307.9 | 9.23 | Bu | infrared | 27.3 | O 83% |
| 66 | 308.8 | 9.26 | Au | infrared | 12.9 | Nb 55%, O 38% |
| 67 | 314.8 | 9.44 | Bg | Raman | 12.3 | Nb 51%, O 40% |
| 68 | 315.7 | 9.46 | Au | infrared | 16.6 | O 96% |
| 69 | 317.7 | 9.53 | Bg | Raman | 13.3 | O 98% |
| 70 | 331.3 | 9.93 | Bg | Raman | 16.1 | O 84% |
| 71 | 332.9 | 9.98 | Ag | Raman | 19.8 | O 89% |
| 72 | 341.6 | 10.24 | Ag | Raman | 15.1 | O 91% |
| 73 | 346.6 | 10.39 | Bu | infrared | 14.9 | O 79% |
| 74 | 352.2 | 10.56 | Au | infrared | 25.6 | O 91% |
| 75 | 356.5 | 10.69 | Bg | Raman | 17.2 | O 97% |
| 76 | 362.7 | 10.87 | Au | infrared | 15.4 | O 73%, Cr 17% |
| 77 | 368.9 | 11.06 | Bg | Raman | 12.1 | O 89% |
| 78 | 373.1 | 11.19 | Au | infrared | 11.7 | O 93% |
| 79 | 378.5 | 11.35 | Bg | Raman | 6.7 | Cr 52%, O 40% |
| 80 | 392.6 | 11.77 | Ag | Raman | 19.1 | O 96% |
| 81 | 396.3 | 11.88 | Au | infrared | 23.3 | O 86% |
| 82 | 396.7 | 11.89 | Bu | infrared | 15.0 | O 95% |
| 83 | 399.2 | 11.97 | Ag | Raman | 18.7 | O 98% |
| 84 | 399.5 | 11.98 | Bg | Raman | 20.0 | O 86% |
| 85 | 408.8 | 12.25 | Au | infrared | 18.8 | O 85% |
| 86 | 411.0 | 12.32 | Bu | infrared | 12.7 | O 76%, Cr 23% |
| 87 | 414.0 | 12.41 | Bu | infrared | 23.1 | O 84% |
| 88 | 417.1 | 12.51 | Bg | Raman | 18.9 | O 88% |
| 89 | 419.8 | 12.59 | Bg | Raman | 18.2 | O 83% |
| 90 | 420.8 | 12.61 | Bu | infrared | 14.5 | O 62%, Cr 30% |
| 91 | 421.4 | 12.63 | Ag | Raman | 19.0 | O 93% |
| 92 | 428.2 | 12.84 | Ag | Raman | 8.7 | O 77%, Cr 21% |
| 93 | 429.3 | 12.87 | Au | infrared | 25.4 | O 91% |
| 94 | 437.2 | 13.11 | Bg | Raman | 22.5 | O 85% |
| 95 | 456.2 | 13.68 | Bu | infrared | 11.7 | O 91% |
| 96 | 463.8 | 13.91 | Ag | Raman | 10.3 | O 98% |
| 97 | 465.2 | 13.95 | Bg | Raman | 30.2 | O 96% |
| 98 | 466.0 | 13.97 | Au | infrared | 26.9 | O 95% |
| 99 | 477.5 | 14.31 | Bg | Raman | 12.3 | O 93%; stretches Nb–O |
| 100 | 479.0 | 14.36 | Bu | infrared | 14.1 | O 99% |
| 101 | 483.1 | 14.48 | Ag | Raman | 14.5 | O 99% |
| 102 | 484.9 | 14.54 | Bg | Raman | 12.1 | O 98% |
| 103 | 490.6 | 14.71 | Au | infrared | 12.6 | O 97%; stretches Nb–O |
| 104 | 497.5 | 14.92 | Au | infrared | 20.6 | O 97% |
| 105 | 500.3 | 15.00 | Bu | infrared | 12.3 | O 92%; stretches Nb–O |
| 106 | 508.5 | 15.25 | Ag | Raman | 10.4 | O 92%; stretches Nb–O |
| 107 | 513.8 | 15.40 | Bg | Raman | 19.6 | O 96% |
| 108 | 514.6 | 15.43 | Bu | infrared | 15.3 | O 89%; stretches Nb–O |
| 109 | 521.0 | 15.62 | Au | infrared | 17.1 | O 95% |
| 110 | 532.7 | 15.97 | Au | infrared | 28.6 | O 93% |
| 111 | 538.5 | 16.15 | Ag | Raman | 16.7 | O 91%; stretches Nb–O |
| 112 | 559.9 | 16.79 | Bu | infrared | 23.0 | O 89%; stretches Nb–O |
| 113 | 578.5 | 17.34 | Bg | Raman | 13.8 | O 95%; stretches Nb–O |
| 114 | 579.4 | 17.37 | Ag | Raman | 17.9 | O 90%; stretches Nb–O |
| 115 | 590.5 | 17.70 | Au | infrared | 12.0 | O 96%; stretches Nb–O |
| 116 | 596.0 | 17.87 | Au | infrared | 16.4 | O 93%; stretches Nb–O |
| 117 | 600.9 | 18.02 | Bg | Raman | 16.6 | O 93%; stretches Nb–O |
| 118 | 612.4 | 18.36 | Bu | infrared | 23.0 | O 89%; stretches Nb–O |
| 119 | 615.3 | 18.44 | Au | infrared | 16.8 | O 94%; stretches Nb–O |
| 120 | 625.6 | 18.76 | Ag | Raman | 15.4 | O 93%; stretches Nb–O |
| 121 | 628.0 | 18.83 | Bg | Raman | 15.7 | O 95%; stretches Nb–O |
| 122 | 630.4 | 18.90 | Bu | infrared | 16.4 | O 89%; stretches Nb–O |
| 123 | 638.5 | 19.14 | Bg | Raman | 10.5 | O 97%; stretches Nb–O |
| 124 | 641.6 | 19.24 | Au | infrared | 23.5 | O 89%; stretches Nb–O |
| 125 | 644.5 | 19.32 | Ag | Raman | 14.4 | O 91%; stretches Nb–O |
| 126 | 647.0 | 19.40 | Bu | infrared | 28.0 | O 86%; stretches Nb–O |
| 127 | 649.5 | 19.47 | Au | infrared | 27.6 | O 88%; stretches Nb–O |
| 128 | 653.9 | 19.60 | Bg | Raman | 26.7 | O 87%; stretches Nb–O |
| 129 | 664.2 | 19.91 | Au | infrared | 9.3 | O 96%; stretches Nb–O |
| 130 | 664.6 | 19.92 | Bg | Raman | 18.7 | O 87%; stretches Nb–O |
| 131 | 769.1 | 23.06 | Au | infrared | 18.8 | O 99%; stretches Nb–O |
| 132 | 777.3 | 23.30 | Bg | Raman | 18.0 | O 99%; stretches Nb–O |
| 133 | 782.3 | 23.45 | Au | infrared | 20.5 | O 99%; stretches Nb–O |
| 134 | 786.7 | 23.59 | Bu | infrared | 13.8 | O 94%; stretches Nb–O |
| 135 | 789.5 | 23.67 | Bg | Raman | 19.2 | O 99%; stretches Nb–O |
| 136 | 792.7 | 23.76 | Ag | Raman | 13.0 | O 94%; stretches Nb–O |
| 137 | 798.3 | 23.93 | Bu | infrared | 18.0 | O 90%; stretches Nb–O |
| 138 | 808.6 | 24.24 | Ag | Raman | 10.9 | O 96%; stretches Nb–O |
| 139 | 833.0 | 24.97 | Ag | Raman | 19.1 | O 82%, Nb 18%; stretches Nb–O |
| 140 | 835.7 | 25.05 | Bu | infrared | 20.7 | O 82%, Nb 18%; stretches Nb–O |
| 141 | 838.1 | 25.12 | Ag | Raman | 23.9 | O 81%, Nb 19%; stretches Nb–O |

The eigenvectors of the lowest and highest modes follow, weighted by mass and of unit length, with one partner of any degenerate set:

| Atom | 54 cm⁻¹ (Bg) | 54 cm⁻¹ (Bu) | 54 cm⁻¹ (Au) | 836 cm⁻¹ (Bu) | 838 cm⁻¹ (Ag) |
| --- | --- | --- | --- | --- | --- |
| O1 | 0.005 0.111 0.003 | 0.008 0.010 0.002 | 0.007 -0.013 0.008 | -0.094 -0.013 0.042 | -0.109 -0.019 0.050 |
| O2 | -0.005 0.037 -0.006 | 0.001 -0.011 -0.128 | -0.008 -0.118 -0.005 | -0.078 -0.016 0.037 | -0.114 -0.019 0.052 |
| O3 | 0.005 -0.111 0.003 | 0.008 -0.010 0.002 | -0.007 -0.013 -0.008 | -0.094 0.013 0.042 | 0.109 -0.019 -0.050 |
| O4 | -0.005 -0.037 -0.006 | 0.001 0.011 -0.128 | 0.008 -0.118 0.005 | -0.078 0.016 0.037 | 0.114 -0.019 -0.052 |
| O5 | -0.009 0.037 -0.007 | 0.034 0.015 -0.134 | -0.018 -0.117 -0.002 | -0.119 0.089 -0.059 | -0.182 0.139 -0.090 |
| O6 | 0.012 0.109 0.001 | -0.011 -0.005 0.013 | 0.015 -0.013 0.008 | -0.154 0.120 -0.077 | -0.175 0.133 -0.087 |
| O7 | -0.009 -0.037 -0.007 | 0.034 -0.015 -0.134 | 0.018 -0.117 0.002 | -0.119 -0.089 -0.059 | 0.182 0.139 0.090 |
| O8 | 0.012 -0.109 0.001 | -0.011 0.005 0.013 | -0.015 -0.013 -0.008 | -0.154 -0.120 -0.077 | 0.175 0.133 0.087 |
| O9 | 0.005 0.037 0.006 | 0.001 0.011 -0.128 | 0.008 -0.118 0.005 | -0.078 0.016 0.037 | -0.114 0.019 0.052 |
| O10 | -0.005 0.111 -0.003 | 0.008 -0.010 0.002 | -0.007 -0.013 -0.008 | -0.094 0.013 0.042 | -0.109 0.019 0.050 |
| O11 | 0.005 -0.037 0.006 | 0.001 -0.011 -0.128 | -0.008 -0.118 -0.005 | -0.078 -0.016 0.037 | 0.114 0.019 -0.052 |
| O12 | -0.005 -0.111 -0.003 | 0.008 0.010 0.002 | 0.007 -0.013 0.008 | -0.094 -0.013 0.042 | 0.109 0.019 -0.050 |
| O13 | 0.009 -0.037 0.007 | 0.034 0.015 -0.134 | -0.018 -0.117 -0.002 | -0.119 0.089 -0.059 | 0.182 -0.139 0.090 |
| O14 | -0.012 -0.109 -0.001 | -0.011 -0.005 0.013 | 0.015 -0.013 0.008 | -0.154 0.120 -0.077 | 0.175 -0.133 0.087 |
| O15 | 0.009 0.037 0.007 | 0.034 -0.015 -0.134 | 0.018 -0.117 0.002 | -0.119 -0.089 -0.059 | -0.182 -0.139 -0.090 |
| O16 | -0.012 0.109 -0.001 | -0.011 0.005 0.013 | -0.015 -0.013 -0.008 | -0.154 -0.120 -0.077 | -0.175 -0.133 -0.087 |
| O17 | -0.008 -0.090 -0.004 | -0.006 -0.002 0.064 | -0.004 0.069 -0.004 | 0.112 -0.006 -0.038 | -0.074 0.003 0.025 |
| O18 | 0.005 -0.024 0.002 | -0.004 0.008 0.090 | 0.004 0.100 0.000 | 0.048 -0.003 -0.028 | -0.034 0.005 0.021 |
| O19 | -0.008 0.090 -0.004 | -0.006 0.002 0.064 | 0.004 0.069 0.004 | 0.112 0.006 -0.038 | 0.074 0.003 -0.025 |
| O20 | 0.005 0.024 0.002 | -0.004 -0.008 0.090 | -0.004 0.100 0.000 | 0.048 0.003 -0.028 | 0.034 0.005 -0.021 |
| O21 | -0.002 -0.016 0.010 | -0.021 -0.007 0.097 | 0.002 0.102 0.000 | 0.075 -0.043 0.044 | -0.061 0.040 -0.040 |
| O22 | -0.009 -0.098 0.000 | -0.014 -0.006 0.057 | -0.001 0.065 -0.005 | 0.215 -0.192 0.083 | -0.143 0.127 -0.055 |
| O23 | -0.002 0.016 0.010 | -0.021 0.007 0.097 | -0.002 0.102 0.000 | 0.075 0.043 0.044 | 0.061 0.040 0.040 |
| O24 | -0.009 0.098 0.000 | -0.014 0.006 0.057 | 0.001 0.065 0.005 | 0.215 0.192 0.083 | 0.143 0.127 0.055 |
| O25 | -0.005 -0.024 -0.002 | -0.004 -0.008 0.090 | -0.004 0.100 0.000 | 0.048 0.003 -0.028 | -0.034 -0.005 0.021 |
| O26 | 0.008 -0.090 0.004 | -0.006 0.002 0.064 | 0.004 0.069 0.004 | 0.112 0.006 -0.038 | -0.074 -0.003 0.025 |
| O27 | -0.005 0.024 -0.002 | -0.004 0.008 0.090 | 0.004 0.100 0.000 | 0.048 -0.003 -0.028 | 0.034 -0.005 -0.021 |
| O28 | 0.008 0.090 0.004 | -0.006 -0.002 0.064 | -0.004 0.069 -0.004 | 0.112 -0.006 -0.038 | 0.074 -0.003 -0.025 |
| O29 | 0.002 0.016 -0.010 | -0.021 -0.007 0.097 | 0.002 0.102 0.000 | 0.075 -0.043 0.044 | 0.061 -0.040 0.040 |
| O30 | 0.009 0.098 0.000 | -0.014 -0.006 0.057 | -0.001 0.065 -0.005 | 0.215 -0.192 0.083 | 0.143 -0.127 0.055 |
| O31 | 0.002 -0.016 -0.010 | -0.021 0.007 0.097 | -0.002 0.102 0.000 | 0.075 0.043 0.044 | -0.061 -0.040 -0.040 |
| O32 | 0.009 -0.098 0.000 | -0.014 0.006 0.057 | 0.001 0.065 0.005 | 0.215 0.192 0.083 | -0.143 -0.127 -0.055 |
| Cr1 | -0.014 0.000 0.003 | -0.024 0.000 0.175 | 0.000 0.188 0.000 | -0.043 0.000 -0.005 | 0.000 0.002 0.000 |
| Cr2 | 0.014 0.000 -0.003 | -0.024 0.000 0.175 | 0.000 0.188 0.000 | -0.043 0.000 -0.005 | 0.000 -0.002 0.000 |
| Nb1 | -0.032 -0.182 -0.032 | 0.018 0.084 -0.152 | 0.046 -0.161 0.048 | 0.147 0.010 0.023 | -0.191 0.001 -0.030 |
| Nb2 | 0.032 -0.182 0.032 | 0.018 -0.084 -0.152 | -0.046 -0.161 -0.048 | 0.147 -0.010 0.023 | -0.191 -0.001 -0.030 |
| Nb3 | -0.032 0.182 -0.032 | 0.018 -0.084 -0.152 | -0.046 -0.161 -0.048 | 0.147 -0.010 0.023 | 0.191 0.001 0.030 |
| Nb4 | 0.032 0.182 0.032 | 0.018 0.084 -0.152 | 0.046 -0.161 0.048 | 0.147 0.010 0.023 | 0.191 -0.001 0.030 |
| Nb5 | 0.070 0.158 0.017 | -0.023 -0.021 0.199 | -0.035 0.203 -0.010 | -0.141 -0.044 -0.025 | -0.097 -0.026 -0.018 |
| Nb6 | -0.070 0.158 -0.017 | -0.023 0.021 0.199 | 0.035 0.203 0.010 | -0.141 0.044 -0.025 | -0.097 0.026 -0.018 |
| Nb7 | 0.070 -0.158 0.017 | -0.023 0.021 0.199 | 0.035 0.203 0.010 | -0.141 0.044 -0.025 | 0.097 -0.026 0.018 |
| Nb8 | -0.070 -0.158 -0.017 | -0.023 -0.021 0.199 | -0.035 0.203 -0.010 | -0.141 -0.044 -0.025 | 0.097 0.026 0.018 |
| Eu1 | 0.024 0.000 -0.020 | 0.065 0.000 -0.421 | 0.000 -0.425 0.000 | 0.024 0.000 0.000 | 0.000 0.003 0.000 |
| Eu2 | -0.001 -0.371 -0.010 | -0.017 -0.005 0.102 | 0.024 0.099 -0.024 | -0.005 -0.006 0.002 | -0.004 0.004 -0.001 |
| Eu3 | -0.024 0.000 0.020 | 0.065 0.000 -0.421 | 0.000 -0.425 0.000 | 0.024 0.000 0.000 | 0.000 -0.003 0.000 |
| Eu4 | 0.001 -0.371 0.010 | -0.017 0.005 0.102 | -0.024 0.099 0.024 | -0.005 0.006 0.002 | -0.004 -0.004 -0.001 |
| Eu5 | -0.001 0.371 -0.010 | -0.017 0.005 0.102 | -0.024 0.099 0.024 | -0.005 0.006 0.002 | 0.004 0.004 0.001 |
| Eu6 | 0.001 0.371 0.010 | -0.017 -0.005 0.102 | 0.024 0.099 -0.024 | -0.005 -0.006 0.002 | 0.004 -0.004 0.001 |

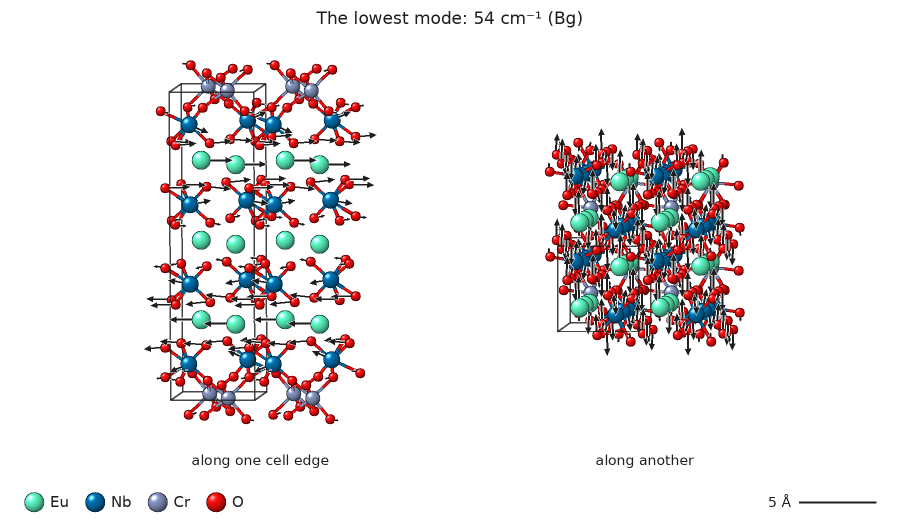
The lowest mode of polymorph S1 of Eu3Nb4CrO16, at 54 cm⁻¹ (Bg). Its kinetic energy and motion: Eu 55%, Nb 26%, O 19%. The arrows give the atoms' displacements, much enlarged and seen along two edges of the cell. Those under 15% of the largest are left out.

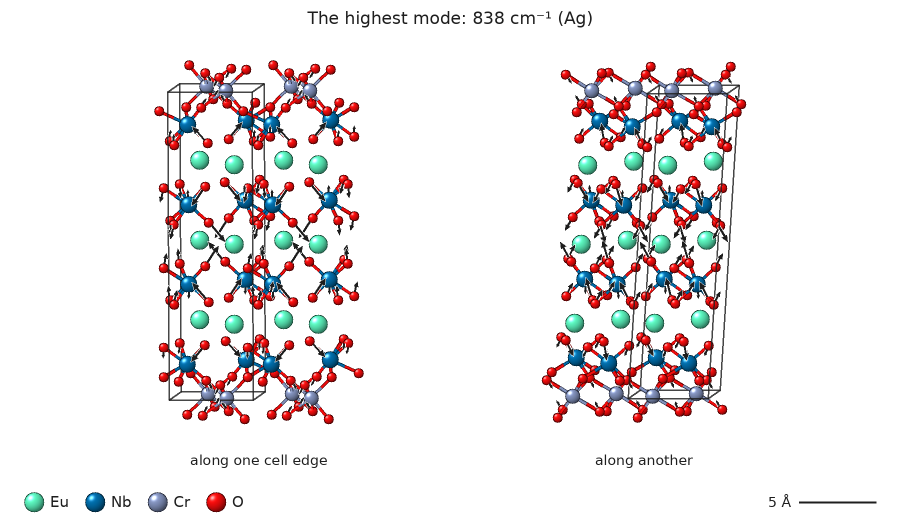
The highest mode of polymorph S1 of Eu3Nb4CrO16, at 838 cm⁻¹ (Ag). Its kinetic energy and motion: O 81%, Nb 19%; stretches Nb–O. The arrows give the atoms' displacements, much enlarged and seen along two edges of the cell. Those under 15% of the largest are left out.

### Convergence and error bars

To test the settings, a mode was frozen in, by 0.03 Å for the atom that moves most, in both senses. The table has its normal coordinate Q in Å √amu, and the returned forces projected on it, in eV/(Å √amu). The frequency is 521.47 times the root of (F₋ − F₊)/2Q.

| Mode | k-mesh | Cutoff (eV) | Q | F₊ | F₋ | cm⁻¹ |
| --- | --- | --- | --- | --- | --- | --- |
| 308 cm⁻¹ (Bu) | 6×5×2 | 500 | 0.50238 | -0.175503 | 0.175503 | 308.22 |
| 308 cm⁻¹ (Bu) | 8×8×3 | 500 | 0.50238 | -0.175497 | 0.175491 | 308.21 |
| 308 cm⁻¹ (Bu) | 6×5×2 | 650 | 0.50238 | -0.175537 | 0.175534 | 308.24 |
| 838 cm⁻¹ (Ag) | 6×5×2 | 500 | 0.48655 | -1.268878 | 1.248297 | 838.70 |
| 838 cm⁻¹ (Ag) | 8×8×3 | 500 | 0.48655 | -1.268866 | 1.248309 | 838.70 |
| 838 cm⁻¹ (Ag) | 6×5×2 | 650 | 0.48655 | -1.267985 | 1.247796 | 838.47 |

So the mode at 308 cm⁻¹ (Bu) moves by 0.01 for the finer mesh, 0.03 for the higher cutoff, 0.29 for freezing the mode in place of single atoms and 0.07 for the noise in the force constants, which add in quadrature to ±0.4 cm⁻¹.

So the mode at 838 cm⁻¹ (Ag) moves by 0.00 for the finer mesh, 0.23 for the higher cutoff, 0.63 for freezing the mode in place of single atoms and 0.06 for the noise in the force constants, which add in quadrature to ±0.7 cm⁻¹.

The error bars are numerical, and rounded up. They leave out the functional's own error, which is usually the larger, and all effects of temperature.

### Against the learned potential

The search for structures calculated the same modes in its learned interatomic potential, which is neither PET-MAD nor PET-OMat, and returned the frequencies in the last column.

| Place | DFT (cm⁻¹) | Potential (cm⁻¹) |
| --- | --- | --- |
| 1 | 54 | 55 |
| 2 | 54 | 56 |
| 3 | 54 | 57 |
| 4 | 56 | 58 |
| 5 | 94 | 98 |
| 6 | 95 | 99 |
| 7 | 106 | 106 |
| 8 | 115 | 115 |
| 9 | 117 | 116 |
| 10 | 121 | 121 |
| 11 | 123 | 122 |
| 12 | 124 | 123 |
| 13 | 130 | 131 |
| 14 | 132 | 131 |
| 15 | 136 | 136 |
| 16 | 139 | 138 |
| 17 | 145 | 146 |
| 18 | 147 | 148 |
| 19 | 148 | 149 |
| 20 | 155 | 155 |
| 21 | 155 | 158 |
| 22 | 162 | 164 |
| 23 | 163 | 165 |
| 24 | 165 | 166 |
| 25 | 170 | 171 |
| 26 | 174 | 178 |
| 27 | 177 | 179 |
| 28 | 181 | 180 |
| 29 | 188 | 191 |
| 30 | 188 | 192 |
| 31 | 190 | 193 |
| 32 | 195 | 198 |
| 33 | 197 | 199 |
| 34 | 199 | 203 |
| 35 | 201 | 204 |
| 36 | 203 | 206 |
| 37 | 207 | 206 |
| 38 | 207 | 209 |
| 39 | 209 | 210 |
| 40 | 210 | 215 |
| 41 | 212 | 219 |
| 42 | 231 | 232 |
| 43 | 241 | 242 |
| 44 | 250 | 248 |
| 45 | 252 | 251 |
| 46 | 253 | 255 |
| 47 | 255 | 257 |
| 48 | 256 | 266 |
| 49 | 256 | 267 |
| 50 | 266 | 268 |
| 51 | 269 | 272 |
| 52 | 272 | 277 |
| 53 | 274 | 277 |
| 54 | 274 | 278 |
| 55 | 275 | 279 |
| 56 | 276 | 280 |
| 57 | 278 | 283 |
| 58 | 282 | 284 |
| 59 | 286 | 287 |
| 60 | 286 | 288 |
| 61 | 288 | 288 |
| 62 | 291 | 293 |
| 63 | 293 | 297 |
| 64 | 294 | 300 |
| 65 | 308 | 310 |
| 66 | 309 | 316 |
| 67 | 315 | 321 |
| 68 | 316 | 323 |
| 69 | 318 | 325 |
| 70 | 331 | 331 |
| 71 | 333 | 341 |
| 72 | 342 | 344 |
| 73 | 347 | 352 |
| 74 | 352 | 353 |
| 75 | 356 | 362 |
| 76 | 363 | 363 |
| 77 | 369 | 369 |
| 78 | 373 | 375 |
| 79 | 378 | 375 |
| 80 | 393 | 396 |
| 81 | 396 | 398 |
| 82 | 397 | 400 |
| 83 | 399 | 405 |
| 84 | 400 | 406 |
| 85 | 409 | 409 |
| 86 | 411 | 414 |
| 87 | 414 | 415 |
| 88 | 417 | 421 |
| 89 | 420 | 422 |
| 90 | 421 | 423 |
| 91 | 421 | 424 |
| 92 | 428 | 426 |
| 93 | 429 | 431 |
| 94 | 437 | 438 |
| 95 | 456 | 463 |
| 96 | 464 | 463 |
| 97 | 465 | 468 |
| 98 | 466 | 469 |
| 99 | 477 | 478 |
| 100 | 479 | 489 |
| 101 | 483 | 492 |
| 102 | 485 | 495 |
| 103 | 491 | 495 |
| 104 | 498 | 502 |
| 105 | 500 | 504 |
| 106 | 509 | 512 |
| 107 | 514 | 514 |
| 108 | 515 | 521 |
| 109 | 521 | 521 |
| 110 | 533 | 532 |
| 111 | 539 | 541 |
| 112 | 560 | 561 |
| 113 | 578 | 580 |
| 114 | 579 | 581 |
| 115 | 591 | 592 |
| 116 | 596 | 599 |
| 117 | 601 | 605 |
| 118 | 612 | 612 |
| 119 | 615 | 622 |
| 120 | 626 | 626 |
| 121 | 628 | 635 |
| 122 | 630 | 635 |
| 123 | 639 | 643 |
| 124 | 642 | 643 |
| 125 | 644 | 648 |
| 126 | 647 | 652 |
| 127 | 650 | 653 |
| 128 | 654 | 655 |
| 129 | 664 | 665 |
| 130 | 665 | 669 |
| 131 | 769 | 778 |
| 132 | 777 | 785 |
| 133 | 782 | 791 |
| 134 | 787 | 797 |
| 135 | 789 | 799 |
| 136 | 793 | 803 |
| 137 | 798 | 807 |
| 138 | 809 | 811 |
| 139 | 833 | 829 |
| 140 | 836 | 842 |
| 141 | 838 | 844 |

Paired in order of frequency, the learned potential's 141 optical modes differ from DFT's by 4 cm⁻¹ in root mean square, and by 11 at most. Above 100 cm⁻¹ the potential is 0.7% higher at the median. Its lowest is 55 cm⁻¹ and its highest 844. Each method is on its own relaxed cell.

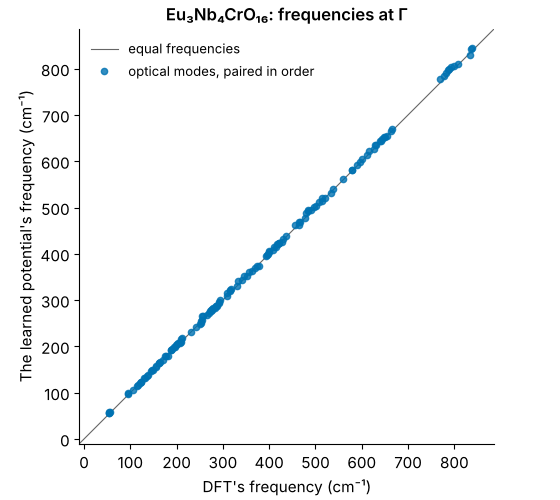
The optical frequencies at Γ of polymorph S1 of Eu3Nb4CrO16, in the learned potential against DFT, paired in order of frequency and not by symmetry. An imaginary frequency is drawn as negative.

```
Our DFT code, r²SCAN+rVV10+U with spin, the search for a lower electronic state: 48 atoms (P2/c at rest), 3×3×1 k-points, 500 eV, 92 s on one NVIDIA GB200 GPU
Our DFT code, r²SCAN+rVV10+U with spin, a relaxation of the cell and the atoms: 48 atoms (P2/c at rest), 6×5×2 k-points, 500 eV, 3.3 min on one NVIDIA GB200 GPU
Our DFT code, r²SCAN+rVV10+U with spin, the forces and stress at rest: 48 atoms (P2/c at rest), 6×5×2 k-points, 500 eV, 46 s on one NVIDIA GB200 GPU
Our DFT code, r²SCAN+rVV10+U with spin, the forces of a displaced cell: 48 atoms (P2/c at rest), 6×5×2 k-points, 500 eV, 58 s (median of 148 runs) on one NVIDIA GB200 GPU
Our DFT code, r²SCAN+rVV10+U with spin, the forces of a frozen mode: 48 atoms (P2/c at rest), 6×5×2 k-points, 500 eV, 60 s (median of 4 runs) on one NVIDIA GB200 GPU
Our DFT code, r²SCAN+rVV10+U with spin, the forces of a frozen mode: 48 atoms (P2/c at rest), 8×8×3 k-points, 500 eV, 3.6 min (median of 4 runs) on one NVIDIA GB200 GPU
Our DFT code, r²SCAN+rVV10+U with spin, the forces of a frozen mode: 48 atoms (P2/c at rest), 6×5×2 k-points, 650 eV, 77 s (median of 4 runs) on one NVIDIA GB200 GPU
```

### Limits

Only Γ was calculated, so these modes say nothing of distortions that enlarge the cell. They are harmonic, at 0 K.

## The vibrations under pressure: polymorph S1 of Eu3Nb4CrO16

The modes are from r²SCAN+rVV10 with a Hubbard U of 3.61 eV on Cr and 3.21 eV on Eu, in our DFT code. The log of the vibrations tells of the spins and the U.

Pressure shortens bonds and usually raises their frequencies, and a mode that falls instead may point to a coming distortion. The elastic constants and the atoms' shifts under strain, from strained cells, gave the cell and the atoms for a small pressure of each sign. Each of those cells then had its force constants calculated as the relaxed one had, by displacements of 0.015 Å in r²SCAN+rVV10 with a Hubbard U of 3.61 eV on Cr and 3.21 eV on Eu, in our DFT code.

### The squeezed cell

Its vectors, as rows in Å, are:

```
  0.4136    0.0000   -5.2195
  0.0000   -5.5036    0.0000
-19.9590    0.0000   -0.0599
```

It returned this stress in GPa, positive in tension:

```
-2.1203   0.0000  -0.0014
 0.0000  -2.1278   0.0000
-0.0014   0.0000  -2.0573
```

So its pressure is +2.1025 GPa from the relaxed cell's -0.0007, at a volume -1.20% from it. The largest force left on an atom is 11.3 meV/Å. Its displaced cells returned these forces in eV/Å, with the shifts in Å:

```
at rest
O1 -0.00217 -0.00056 -0.00095
O2 -0.00281 -0.00602 0.00706
O3 0.00217 -0.00056 0.00095
O4 0.00281 -0.00602 -0.00706
O5 0.00407 0.00541 -0.00448
O6 -0.00174 0.00176 0.00198
O7 -0.00407 0.00541 0.00448
O8 0.00174 0.00176 -0.00198
O9 -0.00282 0.00603 0.00705
O10 -0.00217 0.00042 -0.00087
O11 0.00282 0.00603 -0.00705
O12 0.00217 0.00042 0.00087
O13 -0.00408 -0.00550 0.00432
O14 0.00177 -0.00175 -0.00179
O15 0.00408 -0.00550 -0.00432
O16 -0.00177 -0.00175 0.00179
O17 -0.00048 -0.00053 -0.00063
O18 0.00023 0.00002 -0.00108
O19 0.00048 -0.00053 0.00063
O20 -0.00023 0.00002 0.00108
O21 0.00199 -0.00051 -0.00023
O22 -0.00061 0.00148 0.00109
O23 -0.00199 -0.00051 0.00023
O24 0.00061 0.00148 -0.00109
O25 0.00022 0.00000 -0.00108
O26 -0.00043 0.00045 -0.00062
O27 -0.00022 0.00000 0.00108
O28 0.00043 0.00045 0.00062
O29 -0.00199 0.00050 0.00023
O30 0.00060 -0.00140 -0.00099
O31 0.00199 0.00050 -0.00023
O32 -0.00060 -0.00140 0.00099
Cr1 0.00000 -0.00029 0.00000
Cr2 0.00000 0.00029 0.00000
Nb1 0.00130 -0.00341 0.00267
Nb2 0.00130 0.00350 0.00242
Nb3 -0.00130 -0.00341 -0.00267
Nb4 -0.00130 0.00350 -0.00242
Nb5 0.00083 -0.00236 -0.00122
Nb6 0.00083 0.00236 -0.00126
Nb7 -0.00083 -0.00236 0.00122
Nb8 -0.00083 0.00236 0.00126
Eu1 0.00000 0.01132 0.00000
Eu2 -0.00107 -0.00020 -0.00032
Eu3 0.00000 -0.01134 0.00000
Eu4 -0.00129 0.00032 -0.00061
Eu5 0.00107 -0.00020 0.00032
Eu6 0.00129 0.00032 0.00061

O1 moved by 0.00118 0.00000 -0.01495
O1 -0.11036 -0.04487 0.20651
O2 -0.00470 -0.00770 0.02445
O3 0.00390 -0.00066 0.00062
O4 0.00477 -0.00656 -0.00733
O5 -0.01782 0.02070 -0.01262
O6 -0.01780 0.02407 -0.02448
O7 -0.00210 0.00668 0.00536
O8 0.00356 0.00256 -0.00123
O9 0.00592 -0.00871 -0.01031
O10 0.00193 0.00324 -0.07821
O11 0.00457 0.00594 -0.00734
O12 0.00390 0.00059 0.00049
O13 -0.00260 -0.00556 0.00481
O14 0.00362 -0.00255 -0.00104
O15 0.02017 0.00943 0.01542
O16 -0.00748 0.00211 0.00398
O17 0.00118 -0.00054 -0.00092
O18 0.00165 -0.00043 -0.00155
O19 0.00208 0.00293 -0.00511
O20 0.00140 0.00020 0.00065
O21 0.00363 -0.00141 0.00057
O22 0.00125 0.00062 0.00169
O23 -0.00039 0.00056 0.00103
O24 -0.00017 -0.00148 0.00336
O25 0.00166 0.00046 -0.00156
O26 0.00123 0.00045 -0.00092
O27 0.00124 -0.00089 0.00057
O28 0.00650 0.00370 0.00443
O29 -0.00040 -0.00035 0.00103
O30 0.00268 -0.00877 -0.00639
O31 0.00359 0.00139 0.00060
O32 0.00125 -0.00054 0.00159
Cr1 -0.00256 -0.00031 0.00010
Cr2 -0.00247 0.00023 0.00001
Nb1 -0.00276 -0.00349 0.00238
Nb2 -0.00249 0.00356 0.00189
Nb3 0.05286 0.03418 -0.08746
Nb4 0.04155 -0.01275 -0.00345
Nb5 -0.00164 -0.00030 -0.00222
Nb6 -0.00336 0.00180 -0.00037
Nb7 -0.00456 -0.00234 0.00067
Nb8 -0.00457 0.00235 0.00070
Eu1 -0.00231 0.00996 -0.00402
Eu2 -0.00428 -0.00016 -0.00062
Eu3 -0.00359 -0.01225 0.00277
Eu4 -0.00450 0.00028 -0.00090
Eu5 0.00617 -0.01039 -0.01701
Eu6 0.02056 -0.00497 -0.01063

O1 moved by -0.00118 0.00000 0.01495
O1 0.10989 0.04649 -0.21075
O2 -0.00008 -0.00455 -0.01037
O3 0.00046 -0.00047 0.00130
O4 0.00084 -0.00548 -0.00679
O5 0.02580 -0.00981 0.00344
O6 0.01458 -0.02113 0.02869
O7 -0.00604 0.00413 0.00362
O8 -0.00011 0.00094 -0.00272
O9 -0.01166 0.02080 0.02452
O10 -0.00629 -0.00181 0.07627
O11 0.00111 0.00612 -0.00676
O12 0.00046 0.00026 0.00127
O13 -0.00560 -0.00545 0.00382
O14 -0.00010 -0.00093 -0.00253
O15 -0.01230 -0.02079 -0.02461
O16 0.00400 -0.00562 0.00000
O17 -0.00214 -0.00054 -0.00038
O18 -0.00120 0.00047 -0.00061
O19 -0.00112 -0.00400 0.00635
O20 -0.00188 -0.00018 0.00153
O21 0.00034 0.00040 -0.00103
O22 -0.00244 0.00231 0.00047
O23 -0.00362 -0.00160 -0.00058
O24 0.00131 0.00441 -0.00550
O25 -0.00122 -0.00046 -0.00059
O26 -0.00209 0.00045 -0.00038
O27 -0.00172 0.00090 0.00160
O28 -0.00583 -0.00282 -0.00302
O29 -0.00361 0.00139 -0.00061
O30 -0.00145 0.00587 0.00435
O31 0.00038 -0.00038 -0.00105
O32 -0.00243 -0.00223 0.00037
Cr1 0.00258 -0.00027 -0.00010
Cr2 0.00248 0.00035 -0.00001
Nb1 0.00537 -0.00332 0.00298
Nb2 0.00510 0.00344 0.00296
Nb3 -0.06091 -0.04400 0.08674
Nb4 -0.04503 0.02081 -0.00284
Nb5 0.00339 -0.00443 -0.00015
Nb6 0.00504 0.00294 -0.00221
Nb7 0.00290 -0.00237 0.00175
Nb8 0.00292 0.00236 0.00182
Eu1 0.00235 0.01263 0.00402
Eu2 0.00210 -0.00019 0.00000
Eu3 0.00361 -0.01031 -0.00271
Eu4 0.00189 0.00031 -0.00030
Eu5 -0.00350 0.01083 0.01818
Eu6 -0.01649 0.00452 0.01053

O1 moved by 0.00000 -0.01500 0.00000
O1 0.01594 0.15636 -0.04543
O2 0.02357 0.00414 0.00754
O3 0.00172 -0.00060 0.00105
O4 0.00173 -0.00574 -0.00669
O5 0.02236 -0.00990 0.00199
O6 0.00293 -0.01786 0.01943
O7 -0.00461 0.00487 0.00394
O8 0.00122 0.00151 -0.00217
O9 -0.01545 0.02513 0.02095
O10 0.00215 0.00820 -0.00317
O11 0.00312 0.00636 -0.00736
O12 0.00176 0.00034 0.00106
O13 -0.00453 -0.00550 0.00454
O14 0.00122 -0.00151 -0.00195
O15 -0.00732 -0.01544 -0.00885
O16 -0.00560 -0.06536 0.00982
O17 -0.00096 -0.00055 -0.00060
O18 -0.00016 0.00013 -0.00096
O19 0.00227 0.00433 -0.00263
O20 -0.00027 0.00035 0.00153
O21 0.00153 -0.00023 -0.00043
O22 -0.00106 0.00167 0.00090
O23 -0.00252 -0.00094 -0.00004
O24 0.00206 -0.00336 0.00240
O25 -0.00018 -0.00014 -0.00092
O26 -0.00090 0.00046 -0.00061
O27 -0.00109 0.00057 0.00107
O28 -0.00687 0.00319 0.00348
O29 -0.00234 0.00067 0.00006
O30 -0.00032 -0.00662 -0.00634
O31 0.00155 0.00027 -0.00048
O32 -0.00106 -0.00159 0.00079
Cr1 0.00065 -0.00026 -0.00012
Cr2 0.00066 0.00035 0.00009
Nb1 0.00250 -0.00348 0.00306
Nb2 0.00221 0.00348 0.00233
Nb3 -0.02751 -0.06939 0.02957
Nb4 -0.03408 0.00875 -0.01457
Nb5 -0.00013 -0.00385 0.00061
Nb6 0.00334 0.00246 -0.00370
Nb7 0.00015 -0.00235 0.00134
Nb8 0.00017 0.00234 0.00142
Eu1 0.00383 0.01203 0.00095
Eu2 -0.00020 -0.00012 -0.00024
Eu3 0.00066 -0.01037 0.00063
Eu4 -0.00044 0.00022 -0.00055
Eu5 0.00378 -0.00222 0.00715
Eu6 0.01452 -0.02081 -0.01991

O1 moved by 0.00000 0.01500 0.00000
O1 -0.01974 -0.15935 0.04337
O2 -0.02886 -0.01665 0.00656
O3 0.00267 -0.00053 0.00089
O4 0.00390 -0.00631 -0.00743
O5 -0.01444 0.02100 -0.01098
O6 -0.00649 0.02130 -0.01522
O7 -0.00352 0.00594 0.00504
O8 0.00222 0.00198 -0.00177
O9 0.00963 -0.01293 -0.00672
O10 -0.00644 -0.00770 0.00124
O11 0.00255 0.00570 -0.00671
O12 0.00261 0.00052 0.00073
O13 -0.00365 -0.00549 0.00409
O14 0.00231 -0.00197 -0.00160
O15 0.01548 0.00447 0.00037
O16 0.00228 0.06277 -0.00677
O17 -0.00003 -0.00053 -0.00070
O18 0.00060 -0.00010 -0.00120
O19 -0.00128 -0.00539 0.00387
O20 -0.00017 -0.00032 0.00064
O21 0.00243 -0.00078 -0.00004
O22 -0.00011 0.00126 0.00125
O23 -0.00144 -0.00007 0.00050
O24 -0.00080 0.00638 -0.00456
O25 0.00062 0.00014 -0.00122
O26 0.00003 0.00045 -0.00070
O27 0.00065 -0.00057 0.00108
O28 0.00768 -0.00237 -0.00220
O29 -0.00163 0.00033 0.00040
O30 0.00158 0.00387 0.00449
O31 0.00242 0.00073 0.00002
O32 -0.00011 -0.00117 0.00115
Cr1 -0.00067 -0.00031 0.00011
Cr2 -0.00068 0.00023 -0.00009
Nb1 0.00008 -0.00332 0.00232
Nb2 0.00036 0.00352 0.00251
Nb3 0.02337 0.06214 -0.03347
Nb4 0.03092 -0.00066 0.00864
Nb5 0.00179 -0.00089 -0.00303
Nb6 -0.00171 0.00228 0.00115
Nb7 -0.00184 -0.00236 0.00108
Nb8 -0.00185 0.00236 0.00110
Eu1 -0.00384 0.01062 -0.00099
Eu2 -0.00197 -0.00021 -0.00041
Eu3 -0.00070 -0.01231 -0.00055
Eu4 -0.00218 0.00033 -0.00068
Eu5 -0.00090 0.00296 -0.00591
Eu6 -0.01116 0.02103 0.02037

O1 moved by -0.01500 0.00000 -0.00005
O1 0.23990 0.01816 -0.09332
O2 -0.06741 0.02065 -0.00031
O3 -0.00413 -0.00007 0.00217
O4 -0.00349 -0.00583 -0.00586
O5 0.00470 0.00755 -0.00396
O6 0.04098 -0.01824 0.02077
O7 -0.01090 0.00281 0.00178
O8 -0.00506 -0.00116 -0.00471
O9 -0.00785 0.01850 0.01549
O10 0.02720 -0.00394 0.00532
O11 -0.00421 0.00501 -0.00555
O12 -0.00412 -0.00001 0.00210
O13 -0.01042 -0.00255 0.00190
O14 -0.00502 0.00118 -0.00456
O15 -0.00354 -0.01416 -0.00948
O16 0.02773 0.00410 0.01315
O17 -0.00662 -0.00055 0.00031
O18 -0.00506 0.00168 0.00068
O19 -0.00366 -0.00291 0.00192
O20 -0.00565 -0.00108 0.00304
O21 -0.00404 0.00283 -0.00322
O22 -0.00739 0.00456 -0.00119
O23 -0.00800 -0.00391 -0.00253
O24 -0.00439 0.00163 -0.00249
O25 -0.00509 -0.00170 0.00070
O26 -0.00658 0.00046 0.00032
O27 -0.00589 0.00229 0.00300
O28 -0.02249 -0.00534 0.00397
O29 -0.00788 0.00396 -0.00307
O30 -0.00273 0.00330 -0.00195
O31 -0.00398 -0.00278 -0.00327
O32 -0.00739 -0.00448 -0.00130
Cr1 0.00926 -0.00029 -0.00021
Cr2 0.00925 0.00038 -0.00010
Nb1 0.01557 -0.00302 0.00404
Nb2 0.01585 0.00330 0.00436
Nb3 -0.12351 -0.04173 0.05451
Nb4 -0.06675 -0.00011 -0.01013
Nb5 0.01565 -0.00536 0.00355
Nb6 0.01360 0.00493 -0.00441
Nb7 0.01288 -0.00241 0.00322
Nb8 0.01290 0.00240 0.00330
Eu1 0.00985 0.01548 0.00419
Eu2 0.01068 -0.00024 0.00095
Eu3 0.00996 -0.01321 -0.00435
Eu4 0.01047 0.00036 0.00065
Eu5 -0.02584 0.00902 0.00689
Eu6 -0.03731 0.00051 0.00368

O1 moved by 0.01500 0.00000 0.00005
O1 -0.23984 -0.01727 0.08833
O2 0.05964 -0.03180 0.01423
O3 0.00849 -0.00105 -0.00027
O4 0.00909 -0.00623 -0.00826
O5 0.00365 0.00310 -0.00488
O6 -0.04428 0.02159 -0.01676
O7 0.00276 0.00801 0.00718
O8 0.00851 0.00467 0.00074
O9 0.00212 -0.00642 -0.00128
O10 -0.03161 0.00464 -0.00711
O11 0.00985 0.00700 -0.00854
O12 0.00847 0.00085 -0.00036
O13 0.00226 -0.00844 0.00673
O14 0.00854 -0.00468 0.00097
O15 0.01160 0.00304 0.00083
O16 -0.03146 -0.00785 -0.00938
O17 0.00568 -0.00053 -0.00162
O18 0.00554 -0.00166 -0.00286
O19 0.00465 0.00187 -0.00063
O20 0.00524 0.00111 -0.00090
O21 0.00806 -0.00388 0.00278
O22 0.00622 -0.00165 0.00336
O23 0.00406 0.00292 0.00301
O24 0.00564 0.00122 0.00037
O25 0.00557 0.00171 -0.00287
O26 0.00574 0.00045 -0.00162
O27 0.00548 -0.00231 -0.00087
O28 0.02395 0.00642 -0.00274
O29 0.00394 -0.00298 0.00355
O30 0.00391 -0.00612 -0.00003
O31 0.00799 0.00383 0.00284
O32 0.00623 0.00173 0.00326
Cr1 -0.00929 -0.00028 0.00021
Cr2 -0.00928 0.00019 0.00010
Nb1 -0.01300 -0.00376 0.00130
Nb2 -0.01327 0.00368 0.00048
Nb3 0.11718 0.03162 -0.05468
Nb4 0.06299 0.00847 0.00393
Nb5 -0.01404 0.00068 -0.00601
Nb6 -0.01197 -0.00024 0.00197
Nb7 -0.01460 -0.00232 -0.00081
Nb8 -0.01462 0.00233 -0.00080
Eu1 -0.00994 0.00725 -0.00414
Eu2 -0.01286 -0.00013 -0.00152
Eu3 -0.00999 -0.00948 0.00423
Eu4 -0.01309 0.00025 -0.00180
Eu5 0.02885 -0.00867 -0.00578
Eu6 0.04129 -0.00089 -0.00388

O2 moved by 0.00118 0.00000 -0.01495
O1 -0.00486 -0.00204 0.01648
O2 -0.11570 -0.05359 0.21756
O3 0.00387 -0.00102 0.00066
O4 0.00467 -0.00271 -0.01265
O5 -0.01223 0.02862 -0.03147
O6 -0.02330 0.01707 -0.00613
O7 -0.00433 0.00287 0.00900
O8 0.00350 0.00268 -0.00124
O9 0.00132 0.00837 -0.06988
O10 0.00667 -0.01439 -0.01835
O11 0.00870 0.00959 -0.00379
O12 0.00423 0.00007 0.00061
O13 -0.00212 -0.01243 -0.00123
O14 0.00361 -0.00256 -0.00101
O15 -0.00168 -0.00157 -0.00266
O16 0.01446 0.01353 0.02205
O17 0.00122 -0.00053 -0.00092
O18 0.00169 -0.00045 -0.00157
O19 0.00244 -0.00092 0.00046
O20 0.00124 0.00049 0.00059
O21 0.00364 -0.00142 0.00060
O22 0.00126 0.00062 0.00170
O23 -0.00033 0.00041 0.00107
O24 0.00254 0.00278 -0.00030
O25 0.00169 0.00046 -0.00156
O26 0.00127 0.00046 -0.00092
O27 0.00126 -0.00044 0.00055
O28 0.00213 0.00023 0.00044
O29 -0.00032 -0.00041 0.00107
O30 0.00219 -0.00154 -0.00063
O31 0.00364 0.00142 0.00061
O32 0.00127 -0.00054 0.00160
Cr1 -0.00256 -0.00029 0.00003
Cr2 -0.00258 0.00028 0.00004
Nb1 -0.00331 -0.00424 0.00351
Nb2 -0.00140 0.00516 0.00170
Nb3 0.04235 -0.02096 -0.00198
Nb4 0.05884 0.04461 -0.09239
Nb5 -0.00279 -0.00232 -0.00182
Nb6 -0.00317 0.00232 -0.00164
Nb7 -0.00462 -0.00236 0.00066
Nb8 -0.00463 0.00236 0.00070
Eu1 0.00485 0.00011 -0.01743
Eu2 -0.00430 -0.00015 -0.00059
Eu3 0.01777 -0.01581 -0.01010
Eu4 -0.00457 0.00025 -0.00095
Eu5 -0.00124 -0.00144 -0.00377
Eu6 -0.00229 -0.00064 0.00331

O2 moved by -0.00118 0.00000 0.01495
O1 -0.00032 0.00110 -0.01836
O2 0.10620 0.03875 -0.20107
O3 0.00052 -0.00011 0.00124
O4 0.00092 -0.00934 -0.00143
O5 0.02014 -0.01721 0.02227
O6 0.02001 -0.01365 0.01027
O7 -0.00376 0.00797 -0.00009
O8 -0.00002 0.00084 -0.00270
O9 -0.00694 0.00308 0.08418
O10 -0.01094 0.01519 0.01648
O11 -0.00289 0.00249 -0.01045
O12 0.00016 0.00077 0.00113
O13 -0.00609 0.00155 0.00994
O14 -0.00007 -0.00094 -0.00255
O15 0.00980 -0.00942 -0.00637
O16 -0.01767 -0.01666 -0.01793
O17 -0.00218 -0.00054 -0.00039
O18 -0.00125 0.00048 -0.00059
O19 -0.00147 -0.00018 0.00085
O20 -0.00169 -0.00046 0.00158
O21 0.00032 0.00041 -0.00107
O22 -0.00246 0.00232 0.00045
O23 -0.00364 -0.00143 -0.00061
O24 -0.00133 0.00017 -0.00185
O25 -0.00125 -0.00047 -0.00058
O26 -0.00213 0.00045 -0.00039
O27 -0.00171 0.00044 0.00161
O28 -0.00128 0.00066 0.00087
O29 -0.00366 0.00143 -0.00062
O30 -0.00098 -0.00123 -0.00131
O31 0.00032 -0.00041 -0.00107
O32 -0.00246 -0.00223 0.00035
Cr1 0.00254 -0.00028 -0.00004
Cr2 0.00256 0.00029 -0.00004
Nb1 0.00588 -0.00258 0.00189
Nb2 0.00394 0.00182 0.00310
Nb3 -0.04407 0.01311 -0.00193
Nb4 -0.05595 -0.03459 0.08289
Nb5 0.00445 -0.00241 -0.00060
Nb6 0.00481 0.00242 -0.00088
Nb7 0.00294 -0.00237 0.00177
Nb8 0.00295 0.00237 0.00182
Eu1 -0.00536 0.02171 0.01687
Eu2 0.00209 -0.00021 0.00000
Eu3 -0.01925 -0.00576 0.01141
Eu4 0.00192 0.00035 -0.00023
Eu5 0.00337 0.00117 0.00437
Eu6 0.00487 0.00114 -0.00220

O2 moved by 0.00000 -0.01500 0.00000
O1 0.02388 0.01005 -0.00048
O2 0.01509 0.15318 -0.03772
O3 0.00197 -0.00028 0.00150
O4 0.00468 -0.00123 -0.01022
O5 0.00876 -0.01435 0.01309
O6 0.01669 -0.01399 0.00863
O7 -0.00280 0.00070 0.00786
O8 0.00107 0.00130 -0.00238
O9 0.00140 0.01414 0.00481
O10 -0.01460 0.01938 0.01284
O11 -0.00429 0.00859 -0.00404
O12 0.00119 0.00075 0.00073
O13 -0.00520 -0.01097 -0.00150
O14 0.00147 -0.00164 -0.00174
O15 -0.00013 -0.06957 0.00450
O16 -0.01319 -0.01177 -0.00288
O17 -0.00095 -0.00054 -0.00057
O18 -0.00017 0.00014 -0.00095
O19 -0.00061 -0.00032 0.00099
O20 -0.00063 -0.00016 0.00119
O21 0.00155 -0.00027 -0.00046
O22 -0.00108 0.00169 0.00091
O23 -0.00242 -0.00075 -0.00001
O24 0.00009 0.00094 -0.00161
O25 -0.00017 -0.00012 -0.00094
O26 -0.00089 0.00045 -0.00058
O27 -0.00059 0.00006 0.00123
O28 0.00074 0.00076 0.00031
O29 -0.00245 0.00074 0.00003
O30 0.00007 -0.00135 -0.00068
O31 0.00154 0.00026 -0.00045
O32 -0.00108 -0.00162 0.00081
Cr1 0.00069 -0.00028 0.00000
Cr2 0.00070 0.00029 -0.00002
Nb1 0.00392 -0.00293 0.00057
Nb2 0.00028 0.00243 0.00364
Nb3 -0.03342 0.00095 -0.01406
Nb4 -0.02605 -0.06234 0.02876
Nb5 0.00164 -0.00232 -0.00133
Nb6 0.00208 0.00229 -0.00086
Nb7 0.00018 -0.00235 0.00135
Nb8 0.00018 0.00235 0.00141
Eu1 0.00218 0.00786 0.00657
Eu2 -0.00025 -0.00014 -0.00037
Eu3 0.01250 -0.03206 -0.01998
Eu4 -0.00045 0.00035 -0.00044
Eu5 0.00491 0.00050 0.00140
Eu6 0.00198 0.00122 0.00115

O2 moved by 0.00000 0.01500 0.00000
O1 -0.02856 -0.01074 -0.00147
O2 -0.02124 -0.16334 0.05198
O3 0.00239 -0.00086 0.00046
O4 0.00091 -0.01083 -0.00386
O5 -0.00049 0.02522 -0.02233
O6 -0.01991 0.01718 -0.00468
O7 -0.00539 0.01004 0.00112
O8 0.00236 0.00217 -0.00156
O9 -0.00712 -0.00174 0.00945
O10 0.01040 -0.01867 -0.01478
O11 0.00999 0.00355 -0.01005
O12 0.00317 0.00010 0.00107
O13 -0.00305 -0.00007 0.01000
O14 0.00203 -0.00182 -0.00182
O15 0.00811 0.05769 -0.01260
O16 0.00972 0.00829 0.00628
O17 -0.00004 -0.00054 -0.00072
O18 0.00060 -0.00011 -0.00121
O19 0.00158 -0.00076 0.00032
O20 0.00018 0.00019 0.00097
O21 0.00242 -0.00074 -0.00001
O22 -0.00010 0.00125 0.00124
O23 -0.00157 -0.00026 0.00047
O24 0.00106 0.00199 -0.00055
O25 0.00060 0.00012 -0.00120
O26 0.00000 0.00046 -0.00071
O27 0.00014 -0.00006 0.00091
O28 0.00012 0.00014 0.00098
O29 -0.00154 0.00027 0.00042
O30 0.00108 -0.00140 -0.00126
O31 0.00242 0.00074 -0.00001
O32 -0.00009 -0.00116 0.00114
Cr1 -0.00067 -0.00029 0.00000
Cr2 -0.00068 0.00029 0.00002
Nb1 -0.00128 -0.00389 0.00482
Nb2 0.00233 0.00459 0.00123
Nb3 0.03137 -0.00883 0.00977
Nb4 0.02499 0.06977 -0.03509
Nb5 0.00006 -0.00238 -0.00108
Nb6 -0.00038 0.00242 -0.00166
Nb7 -0.00182 -0.00235 0.00107
Nb8 -0.00182 0.00235 0.00111
Eu1 -0.00291 0.01370 -0.00716
Eu2 -0.00192 -0.00018 -0.00031
Eu3 -0.01327 0.00975 0.02074
Eu4 -0.00216 0.00021 -0.00082
Eu5 -0.00273 -0.00078 -0.00068
Eu6 0.00065 -0.00067 0.00003

O2 moved by -0.01500 0.00000 -0.00005
O1 -0.06463 0.02520 -0.00817
O2 0.23515 0.01099 -0.08300
O3 -0.00410 0.00053 0.00241
O4 -0.00156 -0.00791 -0.00554
O5 0.04693 -0.01435 0.01404
O6 -0.00124 0.00410 0.00235
O7 -0.00895 0.00561 0.00265
O8 -0.00508 -0.00132 -0.00464
O9 0.02661 0.00185 0.01332
O10 -0.00712 0.01290 0.00744
O11 -0.02028 -0.00120 -0.00299
O12 -0.00486 0.00072 0.00204
O13 -0.00784 -0.00108 0.00319
O14 -0.00484 0.00132 -0.00461
O15 0.03379 0.00053 0.00685
O16 -0.00932 -0.01039 -0.00336
O17 -0.00667 -0.00055 0.00031
O18 -0.00512 0.00171 0.00070
O19 -0.00570 -0.00080 0.00159
O20 -0.00562 -0.00167 0.00288
O21 -0.00406 0.00282 -0.00328
O22 -0.00741 0.00456 -0.00120
O23 -0.00804 -0.00383 -0.00279
O24 -0.00626 -0.00131 -0.00336
O25 -0.00512 -0.00170 0.00070
O26 -0.00661 0.00046 0.00031
O27 -0.00559 0.00172 0.00287
O28 -0.00653 -0.00002 0.00185
O29 -0.00803 0.00386 -0.00286
O30 -0.00575 0.00177 -0.00297
O31 -0.00405 -0.00283 -0.00327
O32 -0.00741 -0.00447 -0.00131
Cr1 0.00934 -0.00029 -0.00014
Cr2 0.00935 0.00030 -0.00014
Nb1 0.01539 -0.00012 -0.00062
Nb2 0.01611 0.00084 0.00607
Nb3 -0.06593 -0.00842 -0.00881
Nb4 -0.12027 -0.03171 0.04991
Nb5 0.01490 -0.00250 0.00105
Nb6 0.01453 0.00263 0.00038
Nb7 0.01298 -0.00239 0.00324
Nb8 0.01298 0.00239 0.00330
Eu1 -0.02760 0.01953 0.00651
Eu2 0.01065 -0.00027 0.00085
Eu3 -0.03999 -0.00993 0.00469
Eu4 0.01053 0.00042 0.00072
Eu5 0.01105 0.00394 0.00447
Eu6 0.01128 -0.00161 -0.00368

O2 moved by 0.01500 0.00000 0.00005
O1 0.06242 -0.02724 0.00647
O2 -0.24520 -0.02507 0.10024
O3 0.00845 -0.00164 -0.00050
O4 0.00719 -0.00416 -0.00861
O5 -0.03896 0.02535 -0.02305
O6 -0.00244 -0.00040 0.00147
O7 0.00079 0.00533 0.00628
O8 0.00851 0.00482 0.00068
O9 -0.03219 0.01034 0.00083
O10 0.00282 -0.01210 -0.00928
O11 0.02536 0.01306 -0.01105
O12 0.00920 0.00014 -0.00029
O13 -0.00028 -0.00990 0.00550
O14 0.00834 -0.00480 0.00104
O15 -0.02543 -0.01127 -0.01568
O16 0.00590 0.00701 0.00694
O17 0.00568 -0.00053 -0.00162
O18 0.00555 -0.00167 -0.00285
O19 0.00664 -0.00026 -0.00028
O20 0.00514 0.00169 -0.00070
O21 0.00801 -0.00383 0.00280
O22 0.00619 -0.00163 0.00334
O23 0.00403 0.00280 0.00323
O24 0.00744 0.00421 0.00120
O25 0.00555 0.00169 -0.00285
O26 0.00573 0.00045 -0.00161
O27 0.00511 -0.00171 -0.00071
O28 0.00737 0.00094 -0.00054
O29 0.00402 -0.00283 0.00330
O30 0.00688 -0.00452 0.00099
O31 0.00801 0.00382 0.00281
O32 0.00620 0.00170 0.00325
Cr1 -0.00931 -0.00028 0.00013
Cr2 -0.00932 0.00028 0.00014
Nb1 -0.01278 -0.00662 0.00589
Nb2 -0.01349 0.00611 -0.00121
Nb3 0.06451 0.00026 0.00481
Nb4 0.12143 0.04200 -0.05996
Nb5 -0.01318 -0.00222 -0.00347
Nb6 -0.01280 0.00208 -0.00287
Nb7 -0.01460 -0.00233 -0.00081
Nb8 -0.01460 0.00233 -0.00078
Eu1 0.02674 0.00237 -0.00702
Eu2 -0.01279 -0.00008 -0.00144
Eu3 0.03858 -0.01174 -0.00330
Eu4 -0.01311 0.00017 -0.00189
Eu5 -0.00871 -0.00437 -0.00392
Eu6 -0.00859 0.00224 0.00495

O5 moved by 0.00118 0.00000 -0.01495
O1 -0.00177 0.00458 -0.00740
O2 0.01250 0.01115 -0.01735
O3 0.00001 -0.00006 0.00149
O4 0.00136 -0.00929 -0.00256
O5 0.08841 -0.03482 0.16037
O6 0.00846 0.00612 -0.00022
O7 -0.00402 0.00917 -0.00317
O8 -0.00076 0.00057 -0.00311
O9 0.00608 -0.00277 0.01019
O10 -0.00671 0.00414 0.01739
O11 0.00197 0.00031 -0.01289
O12 0.00027 0.00069 0.00110
O13 -0.01150 0.00111 0.00558
O14 -0.00068 -0.00091 -0.00265
O15 0.01533 0.00045 -0.04936
O16 -0.01857 -0.00765 -0.00722
O17 -0.00261 -0.00053 -0.00029
O18 -0.00164 0.00061 -0.00046
O19 -0.00163 -0.00034 0.00097
O20 -0.00207 -0.00055 0.00171
O21 -0.00013 0.00065 -0.00129
O22 -0.00300 0.00257 0.00029
O23 -0.00410 -0.00169 -0.00084
O24 -0.00167 0.00001 -0.00206
O25 -0.00164 -0.00059 -0.00046
O26 -0.00257 0.00045 -0.00029
O27 -0.00211 0.00061 0.00169
O28 -0.00184 0.00066 0.00098
O29 -0.00410 0.00166 -0.00083
O30 -0.00188 -0.00066 -0.00167
O31 -0.00012 -0.00065 -0.00129
O32 -0.00299 -0.00249 0.00019
Cr1 0.00327 -0.00028 -0.00005
Cr2 0.00327 0.00030 -0.00004
Nb1 0.00714 -0.00546 0.00455
Nb2 0.00499 0.00336 0.00271
Nb3 -0.02119 -0.02032 0.01090
Nb4 -0.07157 0.06537 -0.07481
Nb5 0.00546 -0.00243 -0.00036
Nb6 0.00588 0.00229 -0.00071
Nb7 0.00399 -0.00238 0.00193
Nb8 0.00400 0.00238 0.00198
Eu1 0.00273 -0.00557 -0.01711
Eu2 0.00303 -0.00016 0.00010
Eu3 -0.01969 -0.02266 -0.01692
Eu4 0.00285 0.00031 -0.00017
Eu5 0.00445 0.00170 0.00374
Eu6 0.00515 0.00107 -0.00228

O5 moved by -0.00118 0.00000 0.01495
O1 -0.00265 -0.00543 0.00514
O2 -0.01784 -0.02342 0.03144
O3 0.00433 -0.00107 0.00042
O4 0.00421 -0.00278 -0.01151
O5 -0.08009 0.04755 -0.16709
O6 -0.01181 -0.00267 0.00423
O7 -0.00420 0.00171 0.01200
O8 0.00420 0.00292 -0.00084
O9 -0.01170 0.01490 0.00418
O10 0.00249 -0.00327 -0.01935
O11 0.00363 0.01159 -0.00131
O12 0.00406 0.00016 0.00067
O13 0.00336 -0.01207 0.00315
O14 0.00418 -0.00256 -0.00094
O15 -0.00697 -0.01071 0.04059
O16 0.01505 0.00410 0.01070
O17 0.00164 -0.00053 -0.00097
O18 0.00205 -0.00057 -0.00169
O19 0.00254 -0.00073 0.00031
O20 0.00160 0.00057 0.00046
O21 0.00406 -0.00165 0.00081
O22 0.00176 0.00040 0.00188
O23 0.00009 0.00065 0.00128
O24 0.00284 0.00294 -0.00014
O25 0.00206 0.00058 -0.00169
O26 0.00170 0.00045 -0.00097
O27 0.00164 -0.00061 0.00047
O28 0.00265 0.00023 0.00029
O29 0.00009 -0.00063 0.00126
O30 0.00304 -0.00212 -0.00031
O31 0.00406 0.00165 0.00082
O32 0.00177 -0.00032 0.00178
Cr1 -0.00322 -0.00029 0.00005
Cr2 -0.00322 0.00028 0.00004
Nb1 -0.00449 -0.00133 0.00079
Nb2 -0.00230 0.00365 0.00215
Nb3 0.01816 0.01331 -0.01630
Nb4 0.07062 -0.06033 0.06994
Nb5 -0.00371 -0.00228 -0.00206
Nb6 -0.00414 0.00243 -0.00181
Nb7 -0.00559 -0.00234 0.00051
Nb8 -0.00559 0.00234 0.00056
Eu1 -0.00329 0.02874 0.01723
Eu2 -0.00518 -0.00022 -0.00075
Eu3 0.01819 -0.00104 0.01523
Eu4 -0.00543 0.00031 -0.00108
Eu5 -0.00223 -0.00208 -0.00303
Eu6 -0.00244 -0.00043 0.00348

O5 moved by 0.00000 -0.01500 0.00000
O1 0.00002 -0.01602 0.01453
O2 -0.02274 -0.02578 0.02855
O3 0.00477 -0.00109 -0.00012
O4 0.00264 -0.01063 -0.00455
O5 -0.13182 0.25013 -0.05881
O6 -0.01453 0.00042 0.00532
O7 -0.00293 0.01051 0.00084
O8 0.00530 0.00334 -0.00026
O9 -0.00868 -0.05773 0.00241
O10 0.00649 -0.00955 -0.01535
O11 0.00721 0.00064 -0.01365
O12 0.00512 0.00041 0.00105
O13 0.00586 -0.00660 0.01165
O14 0.00448 -0.00271 -0.00094
O15 -0.01190 -0.02010 -0.01115
O16 0.00668 0.01838 0.00837
O17 0.00238 -0.00054 -0.00111
O18 0.00270 -0.00077 -0.00191
O19 0.00350 -0.00074 0.00010
O20 0.00224 0.00078 0.00025
O21 0.00479 -0.00205 0.00118
O22 0.00257 0.00003 0.00213
O23 0.00080 0.00105 0.00165
O24 0.00354 0.00311 0.00014
O25 0.00270 0.00079 -0.00190
O26 0.00242 0.00045 -0.00110
O27 0.00227 -0.00079 0.00026
O28 0.00343 0.00033 0.00021
O29 0.00081 -0.00102 0.00162
O30 0.00372 -0.00246 -0.00012
O31 0.00479 0.00205 0.00119
O32 0.00258 0.00007 0.00203
Cr1 -0.00432 -0.00029 0.00007
Cr2 -0.00432 0.00028 0.00006
Nb1 -0.00690 -0.00096 0.00027
Nb2 -0.00305 0.00361 0.00158
Nb3 0.03059 0.03279 -0.01231
Nb4 0.12879 -0.13717 0.07051
Nb5 -0.00542 -0.00220 -0.00218
Nb6 -0.00577 0.00232 -0.00208
Nb7 -0.00723 -0.00234 0.00027
Nb8 -0.00722 0.00234 0.00030
Eu1 0.00881 0.01212 0.00150
Eu2 -0.00660 -0.00022 -0.00073
Eu3 -0.00485 -0.04233 -0.03033
Eu4 -0.00675 0.00023 -0.00128
Eu5 -0.00425 -0.00377 -0.00183
Eu6 -0.00271 0.00168 0.00365

O5 moved by 0.00000 0.01500 0.00000
O1 -0.00436 0.01487 -0.01647
O2 0.01709 0.01380 -0.01426
O3 -0.00041 -0.00004 0.00206
O4 0.00296 -0.00130 -0.00962
O5 0.13377 -0.23469 0.04490
O6 0.01116 0.00289 -0.00134
O7 -0.00517 0.00024 0.00816
O8 -0.00187 0.00015 -0.00370
O9 0.00312 0.06953 0.01122
O10 -0.01079 0.01038 0.01354
O11 -0.00164 0.01155 -0.00029
O12 -0.00077 0.00044 0.00071
O13 -0.01410 -0.00451 -0.00312
O14 -0.00098 -0.00077 -0.00263
O15 0.02010 0.00879 0.00255
O16 -0.01020 -0.02148 -0.00480
O17 -0.00336 -0.00054 -0.00020
O18 -0.00226 0.00080 -0.00025
O19 -0.00253 -0.00034 0.00121
O20 -0.00269 -0.00076 0.00191
O21 -0.00082 0.00104 -0.00165
O22 -0.00375 0.00289 0.00002
O23 -0.00479 -0.00208 -0.00119
O24 -0.00237 -0.00018 -0.00230
O25 -0.00226 -0.00079 -0.00024
O26 -0.00330 0.00046 -0.00020
O27 -0.00272 0.00079 0.00190
O28 -0.00256 0.00058 0.00110
O29 -0.00479 0.00204 -0.00117
O30 -0.00256 -0.00030 -0.00183
O31 -0.00082 -0.00104 -0.00164
O32 -0.00375 -0.00284 -0.00009
Cr1 0.00433 -0.00028 -0.00007
Cr2 0.00433 0.00029 -0.00006
Nb1 0.00955 -0.00583 0.00509
Nb2 0.00564 0.00334 0.00328
Nb3 -0.03351 -0.03964 0.00727
Nb4 -0.12307 0.13869 -0.07001
Nb5 0.00710 -0.00251 -0.00023
Nb6 0.00745 0.00240 -0.00043
Nb7 0.00557 -0.00237 0.00215
Nb8 0.00556 0.00237 0.00221
Eu1 -0.00985 0.01179 -0.00090
Eu2 0.00444 -0.00011 0.00011
Eu3 0.00400 0.01960 0.02925
Eu4 0.00416 0.00034 0.00009
Eu5 0.00642 0.00344 0.00242
Eu6 0.00528 -0.00111 -0.00245

O5 moved by -0.01500 0.00000 -0.00005
O1 -0.00155 0.01774 -0.02268
O2 0.04019 -0.00126 -0.00586
O3 -0.00468 -0.00002 0.00237
O4 -0.00208 -0.00735 -0.00773
O5 0.22293 -0.12406 0.09584
O6 -0.00254 -0.01117 0.01210
O7 -0.01458 0.00429 0.00378
O8 -0.00592 -0.00126 -0.00493
O9 0.02683 0.01028 0.00373
O10 -0.00977 0.01176 0.01481
O11 -0.00094 0.00494 -0.00537
O12 -0.00417 -0.00001 0.00185
O13 -0.02072 0.00460 -0.00454
O14 -0.00552 0.00134 -0.00480
O15 0.03546 0.01039 0.00918
O16 -0.02798 -0.01036 -0.01711
O17 -0.00719 -0.00054 0.00039
O18 -0.00558 0.00186 0.00085
O19 -0.00621 -0.00039 0.00160
O20 -0.00601 -0.00184 0.00300
O21 -0.00457 0.00310 -0.00353
O22 -0.00803 0.00483 -0.00141
O23 -0.00857 -0.00413 -0.00308
O24 -0.00702 -0.00233 -0.00371
O25 -0.00558 -0.00184 0.00086
O26 -0.00715 0.00046 0.00039
O27 -0.00603 0.00182 0.00301
O28 -0.00606 0.00064 0.00171
O29 -0.00857 0.00413 -0.00309
O30 -0.00674 0.00160 -0.00350
O31 -0.00457 -0.00311 -0.00353
O32 -0.00803 -0.00476 -0.00152
Cr1 0.01016 -0.00028 -0.00014
Cr2 0.01016 0.00028 -0.00014
Nb1 0.01541 -0.00641 0.00769
Nb2 0.01760 0.00604 0.00397
Nb3 -0.05847 -0.01178 -0.00818
Nb4 -0.15386 0.10172 -0.06369
Nb5 0.01583 -0.00218 0.00111
Nb6 0.01595 0.00230 0.00093
Nb7 0.01418 -0.00241 0.00343
Nb8 0.01418 0.00241 0.00347
Eu1 -0.03254 0.00862 -0.00628
Eu2 0.01180 -0.00019 0.00108
Eu3 -0.03781 -0.01071 -0.00713
Eu4 0.01157 0.00032 0.00081
Eu5 0.01306 0.00068 0.00459
Eu6 0.01371 0.00226 -0.00058

O5 moved by 0.01500 0.00000 0.00005
O1 -0.00275 -0.01910 0.02103
O2 -0.04591 -0.01063 0.01990
O3 0.00901 -0.00111 -0.00043
O4 0.00765 -0.00472 -0.00642
O5 -0.21872 0.14182 -0.10920
O6 -0.00087 0.01480 -0.00830
O7 0.00632 0.00651 0.00530
O8 0.00933 0.00474 0.00097
O9 -0.03254 0.00207 0.01049
O10 0.00550 -0.01106 -0.01668
O11 0.00662 0.00713 -0.00874
O12 0.00851 0.00086 -0.00009
O13 0.01216 -0.01542 0.01292
O14 0.00902 -0.00480 0.00122
O15 -0.02726 -0.02162 -0.01790
O16 0.02495 0.00704 0.02107
O17 0.00619 -0.00053 -0.00168
O18 0.00601 -0.00182 -0.00299
O19 0.00716 -0.00069 -0.00030
O20 0.00554 0.00186 -0.00084
O21 0.00852 -0.00411 0.00307
O22 0.00682 -0.00190 0.00356
O23 0.00456 0.00309 0.00352
O24 0.00817 0.00525 0.00154
O25 0.00601 0.00183 -0.00299
O26 0.00625 0.00045 -0.00168
O27 0.00556 -0.00181 -0.00087
O28 0.00690 0.00027 -0.00042
O29 0.00457 -0.00310 0.00352
O30 0.00787 -0.00435 0.00153
O31 0.00852 0.00411 0.00308
O32 0.00683 0.00198 0.00346
Cr1 -0.01012 -0.00028 0.00014
Cr2 -0.01012 0.00028 0.00014
Nb1 -0.01277 -0.00045 -0.00227
Nb2 -0.01496 0.00097 0.00087
Nb3 0.05648 0.00528 0.00267
Nb4 0.15603 -0.10273 0.06381
Nb5 -0.01409 -0.00252 -0.00353
Nb6 -0.01422 0.00241 -0.00343
Nb7 -0.01579 -0.00230 -0.00100
Nb8 -0.01579 0.00230 -0.00095
Eu1 0.03169 0.01499 0.00669
Eu2 -0.01394 -0.00014 -0.00172
Eu3 0.03702 -0.01238 0.00601
Eu4 -0.01414 0.00026 -0.00202
Eu5 -0.01079 -0.00103 -0.00396
Eu6 -0.01100 -0.00170 0.00187

O6 moved by 0.00118 0.00000 -0.01495
O1 0.01309 0.01645 -0.02502
O2 -0.00238 -0.00098 0.00077
O3 0.00001 -0.00039 0.00138
O4 0.00071 -0.00567 -0.00662
O5 0.01424 0.00977 -0.00676
O6 0.08201 -0.04079 0.16547
O7 -0.00638 0.00397 0.00339
O8 -0.00065 0.00072 -0.00295
O9 -0.00749 0.00968 0.02549
O10 0.00667 -0.00820 0.00215
O11 0.00055 0.00609 -0.00659
O12 -0.00003 0.00027 0.00129
O13 -0.00650 -0.00487 0.00348
O14 -0.00061 -0.00074 -0.00273
O15 -0.01283 -0.01136 -0.01325
O16 0.00932 0.00345 -0.04386
O17 -0.00262 -0.00054 -0.00031
O18 -0.00162 0.00060 -0.00047
O19 -0.00074 -0.00384 0.00524
O20 -0.00216 -0.00028 0.00179
O21 -0.00009 0.00062 -0.00129
O22 -0.00297 0.00255 0.00029
O23 -0.00421 -0.00185 -0.00106
O24 0.00136 0.00497 -0.00843
O25 -0.00163 -0.00059 -0.00047
O26 -0.00257 0.00046 -0.00030
O27 -0.00154 0.00087 0.00118
O28 -0.00053 -0.00490 -0.00535
O29 -0.00409 0.00149 -0.00069
O30 -0.00715 0.00543 0.00008
O31 -0.00009 -0.00064 -0.00127
O32 -0.00297 -0.00247 0.00019
Cr1 0.00328 -0.00018 -0.00006
Cr2 0.00326 0.00034 0.00004
Nb1 0.00650 -0.00343 0.00317
Nb2 0.00612 0.00345 0.00317
Nb3 -0.07304 0.06101 -0.07522
Nb4 -0.02110 -0.01352 0.01132
Nb5 0.00391 -0.00286 -0.00067
Nb6 0.00651 0.00012 0.00059
Nb7 0.00395 -0.00238 0.00191
Nb8 0.00396 0.00237 0.00196
Eu1 0.00334 0.01326 0.00337
Eu2 0.00302 -0.00020 0.00012
Eu3 0.00379 -0.01058 -0.00285
Eu4 0.00281 0.00033 -0.00017
Eu5 0.00482 -0.01756 -0.01696
Eu6 -0.01713 -0.00947 -0.01450

O6 moved by -0.00118 0.00000 0.01495
O1 -0.01774 -0.01737 0.02314
O2 -0.00318 -0.01136 0.01367
O3 0.00439 -0.00074 0.00055
O4 0.00495 -0.00639 -0.00749
O5 -0.00621 0.00109 -0.00230
O6 -0.08569 0.04236 -0.16371
O7 -0.00171 0.00685 0.00562
O8 0.00416 0.00279 -0.00097
O9 0.00169 0.00236 -0.01121
O10 -0.01109 0.00896 -0.00417
O11 0.00515 0.00597 -0.00749
O12 0.00443 0.00059 0.00047
O13 -0.00164 -0.00614 0.00518
O14 0.00419 -0.00275 -0.00082
O15 0.02101 0.00043 0.00469
O16 -0.01307 -0.00768 0.04758
O17 0.00170 -0.00053 -0.00095
O18 0.00211 -0.00058 -0.00170
O19 0.00173 0.00280 -0.00404
O20 0.00176 0.00033 0.00036
O21 0.00411 -0.00166 0.00085
O22 0.00182 0.00039 0.00190
O23 0.00028 0.00086 0.00155
O24 -0.00010 -0.00206 0.00636
O25 0.00211 0.00060 -0.00169
O26 0.00175 0.00044 -0.00095
O27 0.00113 -0.00088 0.00094
O28 0.00142 0.00594 0.00670
O29 0.00017 -0.00052 0.00117
O30 0.00831 -0.00826 -0.00216
O31 0.00411 0.00168 0.00084
O32 0.00183 -0.00031 0.00180
Cr1 -0.00333 -0.00039 0.00006
Cr2 -0.00331 0.00024 -0.00003
Nb1 -0.00398 -0.00340 0.00218
Nb2 -0.00361 0.00357 0.00168
Nb3 0.06877 -0.06581 0.06986
Nb4 0.01894 0.02074 -0.01612
Nb5 -0.00233 -0.00184 -0.00178
Nb6 -0.00491 0.00455 -0.00311
Nb7 -0.00570 -0.00232 0.00050
Nb8 -0.00570 0.00233 0.00055
Eu1 -0.00338 0.00943 -0.00342
Eu2 -0.00529 -0.00017 -0.00084
Eu3 -0.00388 -0.01214 0.00289
Eu4 -0.00551 0.00028 -0.00114
Eu5 -0.00200 0.01664 0.01754
Eu6 0.02134 0.01111 0.01748

O6 moved by 0.00000 -0.01500 0.00000
O1 -0.02212 -0.02017 0.02005
O2 -0.00059 -0.02160 0.02264
O3 0.00510 -0.00078 0.00038
O4 0.00590 -0.00647 -0.00775
O5 -0.00896 0.00425 -0.00112
O6 -0.13019 0.24184 -0.04768
O7 -0.00104 0.00701 0.00592
O8 0.00489 0.00315 -0.00069
O9 0.00590 -0.00401 -0.00739
O10 -0.00817 -0.06354 -0.00498
O11 0.00592 0.00611 -0.00763
O12 0.00512 0.00064 0.00029
O13 -0.00100 -0.00647 0.00539
O14 0.00493 -0.00310 -0.00053
O15 0.01279 0.01426 0.00228
O16 -0.01760 -0.01583 -0.00506
O17 0.00236 -0.00054 -0.00110
O18 0.00268 -0.00076 -0.00188
O19 0.00032 -0.00528 0.00336
O20 0.00189 0.00025 -0.00024
O21 0.00476 -0.00204 0.00115
O22 0.00254 0.00004 0.00212
O23 0.00103 0.00118 0.00195
O24 0.00185 0.00664 -0.00495
O25 0.00268 0.00078 -0.00191
O26 0.00241 0.00045 -0.00110
O27 0.00260 -0.00136 0.00094
O28 0.00457 -0.00511 -0.00619
O29 0.00050 -0.00071 0.00117
O30 0.01046 -0.00240 0.00621
O31 0.00477 0.00202 0.00118
O32 0.00254 0.00004 0.00202
Cr1 -0.00439 -0.00034 0.00026
Cr2 -0.00432 0.00024 -0.00012
Nb1 -0.00559 -0.00349 0.00196
Nb2 -0.00529 0.00365 0.00158
Nb3 0.11929 -0.13890 0.06548
Nb4 0.03119 0.04016 -0.01274
Nb5 -0.00331 -0.00179 -0.00221
Nb6 -0.00723 0.00512 -0.00318
Nb7 -0.00721 -0.00234 0.00027
Nb8 -0.00722 0.00235 0.00032
Eu1 -0.00540 0.00774 -0.00209
Eu2 -0.00653 -0.00016 -0.00084
Eu3 -0.00401 -0.01000 0.00303
Eu4 -0.00675 0.00028 -0.00114
Eu5 0.01111 -0.00039 0.00130
Eu6 -0.00326 -0.03064 -0.02875

O6 moved by 0.00000 0.01500 0.00000
O1 0.01782 0.01896 -0.02214
O2 -0.00500 0.00955 -0.00857
O3 -0.00073 -0.00035 0.00153
O4 -0.00027 -0.00561 -0.00634
O5 0.01706 0.00671 -0.00791
O6 0.13294 -0.24306 0.05665
O7 -0.00707 0.00380 0.00311
O8 -0.00145 0.00037 -0.00327
O9 -0.01162 0.01606 0.02149
O10 0.00373 0.06460 0.00370
O11 -0.00020 0.00594 -0.00645
O12 -0.00076 0.00021 0.00145
O13 -0.00719 -0.00454 0.00325
O14 -0.00141 -0.00039 -0.00304
O15 -0.00453 -0.02562 -0.01089
O16 0.01409 0.01268 0.00862
O17 -0.00336 -0.00053 -0.00018
O18 -0.00225 0.00080 -0.00028
O19 0.00065 0.00408 -0.00200
O20 -0.00234 -0.00023 0.00240
O21 -0.00080 0.00104 -0.00163
O22 -0.00377 0.00292 0.00002
O23 -0.00500 -0.00220 -0.00149
O24 -0.00070 -0.00363 0.00278
O25 -0.00225 -0.00079 -0.00023
O26 -0.00330 0.00046 -0.00019
O27 -0.00303 0.00135 0.00121
O28 -0.00361 0.00587 0.00733
O29 -0.00447 0.00173 -0.00072
O30 -0.00923 -0.00026 -0.00806
O31 -0.00081 -0.00102 -0.00164
O32 -0.00378 -0.00284 -0.00009
Cr1 0.00439 -0.00024 -0.00026
Cr2 0.00431 0.00034 0.00012
Nb1 0.00817 -0.00332 0.00339
Nb2 0.00788 0.00334 0.00328
Nb3 -0.13021 0.13766 -0.07629
Nb4 -0.03350 -0.03311 0.00754
Nb5 0.00500 -0.00288 -0.00021
Nb6 0.00884 -0.00039 0.00068
Nb7 0.00556 -0.00238 0.00216
Nb8 0.00558 0.00237 0.00220
Eu1 0.00532 0.01501 0.00209
Eu2 0.00441 -0.00021 0.00025
Eu3 0.00397 -0.01268 -0.00305
Eu4 0.00421 0.00031 -0.00004
Eu5 -0.00791 -0.00119 -0.00129
Eu6 0.00668 0.03129 0.03100

O6 moved by -0.01500 0.00000 -0.00005
O1 0.04060 0.00411 -0.01386
O2 -0.00217 0.01242 -0.01477
O3 -0.00460 -0.00009 0.00225
O4 -0.00399 -0.00537 -0.00585
O5 0.00320 -0.00748 0.00570
O6 0.21917 -0.13336 0.10614
O7 -0.01166 0.00184 0.00138
O8 -0.00564 -0.00140 -0.00495
O9 -0.01054 0.01757 0.02266
O10 0.02748 0.00418 -0.00433
O11 -0.00377 0.00574 -0.00572
O12 -0.00460 -0.00010 0.00220
O13 -0.01132 -0.00279 0.00130
O14 -0.00562 0.00141 -0.00476
O15 -0.02264 -0.01404 -0.02349
O16 0.02947 0.01425 0.01538
O17 -0.00716 -0.00054 0.00040
O18 -0.00556 0.00185 0.00084
O19 -0.00420 -0.00185 -0.00028
O20 -0.00603 -0.00197 0.00310
O21 -0.00453 0.00307 -0.00353
O22 -0.00799 0.00483 -0.00139
O23 -0.00865 -0.00391 -0.00306
O24 -0.01066 -0.00017 -0.00113
O25 -0.00555 -0.00183 0.00084
O26 -0.00711 0.00046 0.00040
O27 -0.00571 0.00187 0.00266
O28 -0.00309 -0.00037 0.00229
O29 -0.00835 0.00401 -0.00295
O30 -0.01494 0.00829 -0.00911
O31 -0.00455 -0.00310 -0.00351
O32 -0.00798 -0.00475 -0.00149
Cr1 0.01017 -0.00029 -0.00016
Cr2 0.01012 0.00025 -0.00012
Nb1 0.01697 -0.00340 0.00456
Nb2 0.01689 0.00360 0.00445
Nb3 -0.15618 0.10164 -0.06853
Nb4 -0.05881 -0.00511 -0.00795
Nb5 0.01672 0.00051 0.00024
Nb6 0.01399 -0.00049 0.00384
Nb7 0.01410 -0.00240 0.00343
Nb8 0.01410 0.00240 0.00346
Eu1 0.01189 0.01213 0.00425
Eu2 0.01168 -0.00023 0.00105
Eu3 0.01229 -0.00924 -0.00114
Eu4 0.01146 0.00035 0.00075
Eu5 -0.03074 -0.00368 -0.00607
Eu6 -0.03598 0.00118 -0.00542

O6 moved by 0.01500 0.00000 0.00005
O1 -0.04487 -0.00540 0.01202
O2 -0.00348 -0.02423 0.02864
O3 0.00900 -0.00103 -0.00035
O4 0.00962 -0.00667 -0.00832
O5 0.00485 0.01819 -0.01451
O6 -0.21894 0.13007 -0.09784
O7 0.00358 0.00901 0.00758
O8 0.00913 0.00493 0.00101
O9 0.00479 -0.00540 -0.00844
O10 -0.03181 -0.00365 0.00248
O11 0.00945 0.00629 -0.00841
O12 0.00899 0.00097 -0.00044
O13 0.00321 -0.00825 0.00732
O14 0.00920 -0.00491 0.00121
O15 0.03029 0.00286 0.01448
O16 -0.03307 -0.01750 -0.01174
O17 0.00622 -0.00054 -0.00170
O18 0.00604 -0.00183 -0.00301
O19 0.00518 0.00081 0.00158
O20 0.00561 0.00201 -0.00095
O21 0.00854 -0.00411 0.00309
O22 0.00682 -0.00191 0.00355
O23 0.00470 0.00291 0.00354
O24 0.01199 0.00312 -0.00115
O25 0.00602 0.00184 -0.00300
O26 0.00627 0.00044 -0.00169
O27 0.00528 -0.00188 -0.00051
O28 0.00390 0.00126 -0.00101
O29 0.00439 -0.00301 0.00342
O30 0.01644 -0.01125 0.00735
O31 0.00856 0.00413 0.00307
O32 0.00684 0.00199 0.00346
Cr1 -0.01021 -0.00029 0.00016
Cr2 -0.01016 0.00033 0.00012
Nb1 -0.01445 -0.00336 0.00076
Nb2 -0.01436 0.00339 0.00038
Nb3 0.14904 -0.10057 0.05829
Nb4 0.05565 0.01179 0.00326
Nb5 -0.01510 -0.00525 -0.00265
Nb6 -0.01234 0.00526 -0.00643
Nb7 -0.01582 -0.00233 -0.00101
Nb8 -0.01582 0.00231 -0.00095
Eu1 -0.01196 0.01047 -0.00423
Eu2 -0.01392 -0.00013 -0.00170
Eu3 -0.01239 -0.01332 0.00109
Eu4 -0.01415 0.00024 -0.00194
Eu5 0.03389 0.00233 0.00632
Eu6 0.03943 -0.00012 0.00777

O9 moved by 0.00118 0.00000 -0.01495
O1 0.00667 0.01425 -0.01842
O2 0.00132 -0.00837 -0.06986
O3 0.00423 -0.00021 0.00069
O4 0.00870 -0.00959 -0.00381
O5 -0.00169 0.00148 -0.00282
O6 0.01450 -0.01352 0.02224
O7 -0.00210 0.01235 -0.00107
O8 0.00358 0.00257 -0.00120
O9 -0.11572 0.05358 0.21754
O10 -0.00486 0.00191 0.01656
O11 0.00469 0.00271 -0.01263
O12 0.00386 0.00088 0.00058
O13 -0.00433 -0.00296 0.00885
O14 0.00353 -0.00268 -0.00105
O15 -0.01223 -0.02871 -0.03131
O16 -0.02333 -0.01707 -0.00631
O17 0.00121 -0.00054 -0.00092
O18 0.00169 -0.00045 -0.00157
O19 0.00219 -0.00032 0.00044
O20 0.00126 0.00045 0.00055
O21 0.00365 -0.00142 0.00060
O22 0.00126 0.00062 0.00170
O23 -0.00032 0.00041 0.00108
O24 0.00221 0.00162 -0.00073
O25 0.00169 0.00046 -0.00157
O26 0.00126 0.00045 -0.00091
O27 0.00125 -0.00048 0.00058
O28 0.00240 0.00083 0.00045
O29 -0.00034 -0.00041 0.00106
O30 0.00254 -0.00270 -0.00019
O31 0.00365 0.00142 0.00061
O32 0.00126 -0.00054 0.00159
Cr1 -0.00258 -0.00028 0.00004
Cr2 -0.00256 0.00029 0.00003
Nb1 -0.00141 -0.00506 0.00195
Nb2 -0.00331 0.00434 0.00326
Nb3 0.05885 -0.04450 -0.09264
Nb4 0.04235 0.02106 -0.00173
Nb5 -0.00318 -0.00232 -0.00159
Nb6 -0.00280 0.00232 -0.00187
Nb7 -0.00463 -0.00236 0.00065
Nb8 -0.00462 0.00236 0.00070
Eu1 0.01776 0.01579 -0.01011
Eu2 -0.00433 -0.00013 -0.00065
Eu3 0.00485 -0.00012 -0.01743
Eu4 -0.00450 0.00027 -0.00088
Eu5 -0.00253 0.00075 0.00301
Eu6 -0.00104 0.00156 -0.00350

O9 moved by -0.00118 0.00000 0.01495
O1 -0.01094 -0.01533 0.01639
O2 -0.00693 -0.00307 0.08422
O3 0.00014 -0.00091 0.00122
O4 -0.00292 -0.00248 -0.01047
O5 0.00977 0.00934 -0.00653
O6 -0.01763 0.01667 -0.01773
O7 -0.00609 -0.00165 0.01009
O8 -0.00012 0.00094 -0.00275
O9 0.10619 -0.03875 -0.20109
O10 -0.00031 -0.00125 -0.01828
O11 0.00092 0.00934 -0.00142
O12 0.00049 -0.00003 0.00117
O13 -0.00378 -0.00805 -0.00027
O14 -0.00001 -0.00082 -0.00252
O15 0.02014 0.01711 0.02243
O16 0.01999 0.01366 0.01008
O17 -0.00218 -0.00054 -0.00038
O18 -0.00124 0.00048 -0.00059
O19 -0.00122 -0.00075 0.00087
O20 -0.00170 -0.00042 0.00161
O21 0.00033 0.00041 -0.00107
O22 -0.00248 0.00232 0.00045
O23 -0.00364 -0.00142 -0.00061
O24 -0.00095 0.00132 -0.00140
O25 -0.00124 -0.00047 -0.00059
O26 -0.00213 0.00046 -0.00038
O27 -0.00168 0.00047 0.00157
O28 -0.00151 0.00009 0.00084
O29 -0.00363 0.00141 -0.00060
O30 -0.00131 -0.00010 -0.00174
O31 0.00033 -0.00041 -0.00106
O32 -0.00246 -0.00224 0.00035
Cr1 0.00256 -0.00029 -0.00004
Cr2 0.00254 0.00029 -0.00003
Nb1 0.00396 -0.00173 0.00335
Nb2 0.00589 0.00268 0.00164
Nb3 -0.05595 0.03469 0.08265
Nb4 -0.04407 -0.01302 -0.00168
Nb5 0.00480 -0.00242 -0.00084
Nb6 0.00443 0.00241 -0.00065
Nb7 0.00295 -0.00237 0.00177
Nb8 0.00295 0.00237 0.00182
Eu1 -0.01923 0.00572 0.01142
Eu2 0.00218 -0.00023 0.00006
Eu3 -0.00533 -0.02171 0.01688
Eu4 0.00191 0.00033 -0.00029
Eu5 0.00463 -0.00102 -0.00249
Eu6 0.00355 -0.00105 0.00466

O9 moved by 0.00000 -0.01500 0.00000
O1 0.01041 0.01854 -0.01484
O2 -0.00708 0.00173 0.00946
O3 0.00316 -0.00023 0.00112
O4 0.00997 -0.00355 -0.01007
O5 0.00810 -0.05777 -0.01277
O6 0.00976 -0.00828 0.00648
O7 -0.00302 0.00000 0.01017
O8 0.00200 0.00184 -0.00202
O9 -0.02124 0.16334 0.05197
O10 -0.02855 0.01060 -0.00136
O11 0.00093 0.01083 -0.00385
O12 0.00238 0.00072 0.00035
O13 -0.00540 -0.01014 0.00095
O14 0.00239 -0.00218 -0.00138
O15 -0.00045 -0.02531 -0.02215
O16 -0.01994 -0.01718 -0.00485
O17 -0.00004 -0.00054 -0.00072
O18 0.00060 -0.00010 -0.00121
O19 0.00016 -0.00022 0.00098
O20 0.00013 0.00007 0.00093
O21 0.00242 -0.00075 -0.00002
O22 -0.00012 0.00125 0.00124
O23 -0.00154 -0.00028 0.00042
O24 0.00110 0.00149 -0.00137
O25 0.00060 0.00012 -0.00120
O26 0.00002 0.00045 -0.00072
O27 0.00017 -0.00017 0.00097
O28 0.00151 0.00067 0.00032
O29 -0.00157 0.00027 0.00046
O30 0.00107 -0.00191 -0.00046
O31 0.00241 0.00074 -0.00001
O32 -0.00012 -0.00117 0.00114
Cr1 -0.00068 -0.00028 0.00002
Cr2 -0.00067 0.00029 0.00000
Nb1 0.00234 -0.00449 0.00147
Nb2 -0.00127 0.00399 0.00456
Nb3 0.02497 -0.06968 -0.03533
Nb4 0.03136 0.00891 0.01003
Nb5 -0.00038 -0.00243 -0.00161
Nb6 0.00006 0.00239 -0.00113
Nb7 -0.00182 -0.00236 0.00106
Nb8 -0.00182 0.00236 0.00112
Eu1 -0.01328 -0.00975 0.02074
Eu2 -0.00193 -0.00012 -0.00049
Eu3 -0.00293 -0.01371 -0.00715
Eu4 -0.00212 0.00032 -0.00055
Eu5 0.00043 0.00077 -0.00030
Eu6 -0.00252 0.00093 -0.00043

O9 moved by 0.00000 0.01500 0.00000
O1 -0.01459 -0.01952 0.01278
O2 0.00144 -0.01413 0.00486
O3 0.00118 -0.00089 0.00079
O4 -0.00431 -0.00857 -0.00410
O5 -0.00017 0.06949 0.00435
O6 -0.01317 0.01179 -0.00268
O7 -0.00516 0.01089 -0.00134
O8 0.00144 0.00166 -0.00194
O9 0.01507 -0.15320 -0.03771
O10 0.02389 -0.01020 -0.00038
O11 0.00469 0.00123 -0.01023
O12 0.00197 0.00013 0.00139
O13 -0.00279 -0.00081 0.00767
O14 0.00111 -0.00131 -0.00220
O15 0.00876 0.01425 0.01328
O16 0.01666 0.01399 0.00845
O17 -0.00093 -0.00054 -0.00058
O18 -0.00017 0.00014 -0.00095
O19 0.00078 -0.00084 0.00031
O20 -0.00060 -0.00005 0.00124
O21 0.00154 -0.00026 -0.00045
O22 -0.00110 0.00170 0.00091
O23 -0.00245 -0.00075 0.00003
O24 0.00009 0.00144 -0.00079
O25 -0.00017 -0.00013 -0.00094
O26 -0.00089 0.00046 -0.00057
O27 -0.00064 0.00018 0.00119
O28 -0.00067 0.00024 0.00098
O29 -0.00242 0.00076 -0.00002
O30 0.00010 -0.00087 -0.00151
O31 0.00154 0.00026 -0.00045
O32 -0.00109 -0.00162 0.00081
Cr1 0.00070 -0.00029 -0.00002
Cr2 0.00069 0.00028 0.00000
Nb1 0.00027 -0.00232 0.00388
Nb2 0.00390 0.00302 0.00030
Nb3 -0.02604 0.06246 0.02852
Nb4 -0.03341 -0.00085 -0.01380
Nb5 0.00208 -0.00230 -0.00081
Nb6 0.00163 0.00233 -0.00138
Nb7 0.00018 -0.00236 0.00137
Nb8 0.00019 0.00236 0.00140
Eu1 0.01248 0.03199 -0.01998
Eu2 -0.00022 -0.00025 -0.00011
Eu3 0.00217 -0.00782 0.00656
Eu4 -0.00046 0.00029 -0.00063
Eu5 0.00177 -0.00113 0.00083
Eu6 0.00513 -0.00035 0.00165

O9 moved by -0.01500 0.00000 -0.00005
O1 -0.00712 -0.01305 0.00733
O2 0.02664 -0.00184 0.01332
O3 -0.00487 -0.00086 0.00215
O4 -0.02028 0.00120 -0.00300
O5 0.03380 -0.00064 0.00670
O6 -0.00928 0.01039 -0.00317
O7 -0.00783 0.00098 0.00337
O8 -0.00488 -0.00133 -0.00480
O9 0.23515 -0.01098 -0.08304
O10 -0.06463 -0.02534 -0.00810
O11 -0.00154 0.00792 -0.00551
O12 -0.00411 -0.00067 0.00236
O13 -0.00898 -0.00569 0.00250
O14 -0.00506 0.00135 -0.00445
O15 0.04698 0.01428 0.01422
O16 -0.00127 -0.00408 0.00215
O17 -0.00669 -0.00054 0.00032
O18 -0.00512 0.00171 0.00070
O19 -0.00647 -0.00006 0.00185
O20 -0.00558 -0.00171 0.00287
O21 -0.00405 0.00282 -0.00328
O22 -0.00742 0.00457 -0.00121
O23 -0.00802 -0.00385 -0.00285
O24 -0.00575 -0.00169 -0.00306
O25 -0.00512 -0.00170 0.00071
O26 -0.00664 0.00047 0.00032
O27 -0.00560 0.00168 0.00287
O28 -0.00574 0.00073 0.00158
O29 -0.00802 0.00382 -0.00278
O30 -0.00628 0.00138 -0.00327
O31 -0.00406 -0.00283 -0.00327
O32 -0.00741 -0.00450 -0.00130
Cr1 0.00935 -0.00029 -0.00014
Cr2 0.00934 0.00029 -0.00014
Nb1 0.01612 -0.00075 0.00633
Nb2 0.01540 0.00023 -0.00086
Nb3 -0.12029 0.03179 0.04965
Nb4 -0.06595 0.00853 -0.00857
Nb5 0.01452 -0.00262 0.00042
Nb6 0.01489 0.00249 0.00100
Nb7 0.01299 -0.00239 0.00325
Nb8 0.01298 0.00239 0.00329
Eu1 -0.04003 0.00994 0.00468
Eu2 0.01080 -0.00029 0.00098
Eu3 -0.02764 -0.01955 0.00649
Eu4 0.01048 0.00037 0.00052
Eu5 0.01107 0.00175 -0.00392
Eu6 0.01124 -0.00383 0.00478

O9 moved by 0.01500 0.00000 0.00005
O1 0.00283 0.01196 -0.00936
O2 -0.03220 -0.01033 0.00086
O3 0.00919 -0.00029 -0.00020
O4 0.02532 -0.01304 -0.01107
O5 -0.02547 0.01121 -0.01585
O6 0.00594 -0.00701 0.00713
O7 -0.00029 0.00981 0.00564
O8 0.00831 0.00481 0.00084
O9 -0.24523 0.02507 0.10023
O10 0.06243 0.02709 0.00654
O11 0.00717 0.00415 -0.00858
O12 0.00844 0.00151 -0.00058
O13 0.00076 -0.00540 0.00610
O14 0.00854 -0.00481 0.00087
O15 -0.03898 -0.02544 -0.02289
O16 -0.00246 0.00041 0.00128
O17 0.00569 -0.00054 -0.00161
O18 0.00556 -0.00168 -0.00286
O19 0.00744 -0.00103 -0.00055
O20 0.00512 0.00173 -0.00072
O21 0.00801 -0.00383 0.00281
O22 0.00621 -0.00163 0.00336
O23 0.00403 0.00283 0.00331
O24 0.00690 0.00461 0.00089
O25 0.00555 0.00169 -0.00285
O26 0.00574 0.00044 -0.00161
O27 0.00515 -0.00168 -0.00072
O28 0.00660 0.00018 -0.00029
O29 0.00403 -0.00281 0.00323
O30 0.00745 -0.00414 0.00131
O31 0.00802 0.00383 0.00281
O32 0.00621 0.00171 0.00325
Cr1 -0.00932 -0.00028 0.00014
Cr2 -0.00930 0.00029 0.00014
Nb1 -0.01348 -0.00602 -0.00095
Nb2 -0.01277 0.00672 0.00563
Nb3 0.12145 -0.04190 -0.06021
Nb4 0.06453 -0.00016 0.00507
Nb5 -0.01280 -0.00208 -0.00283
Nb6 -0.01319 0.00222 -0.00352
Nb7 -0.01461 -0.00233 -0.00083
Nb8 -0.01460 0.00232 -0.00077
Eu1 0.03865 0.01169 -0.00330
Eu2 -0.01291 -0.00005 -0.00162
Eu3 0.02680 -0.00239 -0.00701
Eu4 -0.01303 0.00021 -0.00175
Eu5 -0.00884 -0.00213 0.00467
Eu6 -0.00852 0.00449 -0.00361

O10 moved by 0.00118 0.00000 -0.01495
O1 0.00192 -0.00339 -0.07832
O2 0.00593 0.00870 -0.01030
O3 0.00390 -0.00073 0.00060
O4 0.00453 -0.00594 -0.00735
O5 0.02013 -0.00951 0.01525
O6 -0.00745 -0.00211 0.00416
O7 -0.00260 0.00546 0.00497
O8 0.00358 0.00254 -0.00122
O9 -0.00474 0.00770 0.02444
O10 -0.11037 0.04474 0.20657
O11 0.00478 0.00655 -0.00731
O12 0.00390 0.00052 0.00057
O13 -0.00214 -0.00676 0.00518
O14 0.00359 -0.00253 -0.00103
O15 -0.01782 -0.02080 -0.01245
O16 -0.01784 -0.02405 -0.02468
O17 0.00118 -0.00054 -0.00091
O18 0.00167 -0.00045 -0.00157
O19 0.00658 -0.00378 0.00442
O20 0.00126 0.00091 0.00056
O21 0.00360 -0.00140 0.00060
O22 0.00125 0.00063 0.00169
O23 -0.00038 0.00037 0.00106
O24 0.00271 0.00887 -0.00649
O25 0.00165 0.00045 -0.00155
O26 0.00122 0.00045 -0.00090
O27 0.00142 -0.00020 0.00063
O28 0.00206 -0.00302 -0.00514
O29 -0.00037 -0.00058 0.00104
O30 -0.00017 0.00154 0.00347
O31 0.00364 0.00142 0.00058
O32 0.00126 -0.00055 0.00159
Cr1 -0.00247 -0.00022 0.00001
Cr2 -0.00256 0.00031 0.00011
Nb1 -0.00248 -0.00347 0.00215
Nb2 -0.00275 0.00360 0.00214
Nb3 0.04157 0.01283 -0.00371
Nb4 0.05287 -0.03408 -0.08721
Nb5 -0.00337 -0.00179 -0.00033
Nb6 -0.00167 0.00029 -0.00227
Nb7 -0.00457 -0.00235 0.00065
Nb8 -0.00456 0.00234 0.00072
Eu1 -0.00354 0.01226 0.00278
Eu2 -0.00428 -0.00014 -0.00067
Eu3 -0.00227 -0.00995 -0.00401
Eu4 -0.00450 0.00026 -0.00097
Eu5 0.02034 0.00511 -0.01087
Eu6 0.00638 0.01050 -0.01666

O10 moved by -0.00118 0.00000 0.01495
O1 -0.00627 0.00168 0.07619
O2 -0.01161 -0.02081 0.02452
O3 0.00044 -0.00039 0.00133
O4 0.00108 -0.00613 -0.00676
O5 -0.01231 0.02068 -0.02478
O6 0.00404 0.00562 0.00021
O7 -0.00556 0.00535 0.00401
O8 -0.00014 0.00095 -0.00273
O9 -0.00009 0.00453 -0.01038
O10 0.10990 -0.04664 -0.21066
O11 0.00088 0.00548 -0.00678
O12 0.00045 0.00032 0.00120
O13 -0.00607 -0.00422 0.00344
O14 -0.00008 -0.00095 -0.00255
O15 0.02585 0.00973 0.00364
O16 0.01455 0.02113 0.02852
O17 -0.00218 -0.00054 -0.00037
O18 -0.00125 0.00048 -0.00058
O19 -0.00576 0.00273 -0.00302
O20 -0.00171 -0.00089 0.00160
O21 0.00035 0.00040 -0.00107
O22 -0.00248 0.00233 0.00045
O23 -0.00360 -0.00139 -0.00060
O24 -0.00142 -0.00577 0.00426
O25 -0.00123 -0.00046 -0.00059
O26 -0.00212 0.00045 -0.00037
O27 -0.00187 0.00019 0.00152
O28 -0.00115 0.00392 0.00633
O29 -0.00361 0.00159 -0.00058
O30 0.00132 -0.00434 -0.00538
O31 0.00031 -0.00042 -0.00105
O32 -0.00247 -0.00225 0.00035
Cr1 0.00248 -0.00035 -0.00001
Cr2 0.00258 0.00027 -0.00011
Nb1 0.00510 -0.00334 0.00321
Nb2 0.00538 0.00341 0.00273
Nb3 -0.04505 -0.02071 -0.00309
Nb4 -0.06092 0.04411 0.08699
Nb5 0.00503 -0.00296 -0.00216
Nb6 0.00337 0.00444 -0.00020
Nb7 0.00295 -0.00237 0.00178
Nb8 0.00294 0.00238 0.00181
Eu1 0.00357 0.01034 -0.00271
Eu2 0.00215 -0.00021 0.00002
Eu3 0.00232 -0.01261 0.00401
Eu4 0.00193 0.00033 -0.00026
Eu5 -0.01674 -0.00440 0.01023
Eu6 -0.00331 -0.01069 0.01844

O10 moved by 0.00000 -0.01500 0.00000
O1 -0.00646 0.00756 0.00115
O2 0.00965 0.01293 -0.00670
O3 0.00260 -0.00067 0.00082
O4 0.00252 -0.00569 -0.00675
O5 0.01544 -0.00456 0.00021
O6 0.00230 -0.06275 -0.00659
O7 -0.00365 0.00541 0.00423
O8 0.00225 0.00197 -0.00179
O9 -0.02887 0.01665 0.00655
O10 -0.01975 0.15921 0.04345
O11 0.00390 0.00631 -0.00742
O12 0.00266 0.00039 0.00082
O13 -0.00353 -0.00602 0.00486
O14 0.00223 -0.00196 -0.00158
O15 -0.01444 -0.02109 -0.01081
O16 -0.00653 -0.02129 -0.01543
O17 -0.00001 -0.00053 -0.00070
O18 0.00064 -0.00013 -0.00124
O19 0.00773 0.00230 -0.00220
O20 0.00065 0.00059 0.00108
O21 0.00244 -0.00075 0.00003
O22 -0.00011 0.00125 0.00126
O23 -0.00162 -0.00033 0.00041
O24 0.00158 -0.00379 0.00438
O25 0.00062 0.00011 -0.00120
O26 0.00003 0.00044 -0.00070
O27 -0.00016 0.00032 0.00063
O28 -0.00134 0.00530 0.00386
O29 -0.00143 0.00006 0.00051
O30 -0.00081 -0.00630 -0.00447
O31 0.00246 0.00079 -0.00002
O32 -0.00010 -0.00117 0.00116
Cr1 -0.00068 -0.00023 -0.00009
Cr2 -0.00067 0.00031 0.00012
Nb1 0.00037 -0.00343 0.00277
Nb2 0.00009 0.00343 0.00207
Nb3 0.03093 0.00076 0.00837
Nb4 0.02338 -0.06204 -0.03322
Nb5 -0.00171 -0.00227 0.00119
Nb6 0.00179 0.00088 -0.00308
Nb7 -0.00186 -0.00236 0.00105
Nb8 -0.00185 0.00235 0.00112
Eu1 -0.00068 0.01228 -0.00055
Eu2 -0.00195 -0.00020 -0.00041
Eu3 -0.00382 -0.01062 -0.00095
Eu4 -0.00217 0.00032 -0.00073
Eu5 -0.01134 -0.02091 0.02010
Eu6 -0.00066 -0.00285 -0.00559

O10 moved by 0.00000 0.01500 0.00000
O1 0.00214 -0.00833 -0.00323
O2 -0.01544 -0.02513 0.02097
O3 0.00175 -0.00046 0.00108
O4 0.00309 -0.00636 -0.00738
O5 -0.00734 0.01536 -0.00904
O6 -0.00557 0.06539 0.01001
O7 -0.00451 0.00541 0.00472
O8 0.00121 0.00154 -0.00218
O9 0.02354 -0.00414 0.00752
O10 0.01593 -0.15649 -0.04533
O11 0.00174 0.00573 -0.00666
O12 0.00169 0.00045 0.00092
O13 -0.00464 -0.00496 0.00377
O14 0.00129 -0.00154 -0.00200
O15 0.02238 0.00981 0.00215
O16 0.00287 0.01785 0.01924
O17 -0.00093 -0.00053 -0.00056
O18 -0.00017 0.00015 -0.00094
O19 -0.00682 -0.00327 0.00348
O20 -0.00108 -0.00056 0.00107
O21 0.00156 -0.00029 -0.00048
O22 -0.00110 0.00170 0.00092
O23 -0.00233 -0.00067 0.00007
O24 -0.00031 0.00671 -0.00645
O25 -0.00015 -0.00011 -0.00096
O26 -0.00087 0.00045 -0.00056
O27 -0.00027 -0.00034 0.00152
O28 0.00221 -0.00442 -0.00264
O29 -0.00251 0.00094 -0.00004
O30 0.00206 0.00343 0.00250
O31 0.00155 0.00024 -0.00042
O32 -0.00109 -0.00162 0.00082
Cr1 0.00066 -0.00035 0.00009
Cr2 0.00065 0.00026 -0.00011
Nb1 0.00220 -0.00339 0.00258
Nb2 0.00249 0.00359 0.00278
Nb3 -0.03407 -0.00866 -0.01481
Nb4 -0.02750 0.06949 0.02984
Nb5 0.00333 -0.00246 -0.00366
Nb6 -0.00013 0.00385 0.00056
Nb7 0.00016 -0.00236 0.00137
Nb8 0.00016 0.00237 0.00139
Eu1 0.00068 0.01037 0.00063
Eu2 -0.00023 -0.00020 -0.00023
Eu3 0.00384 -0.01204 0.00094
Eu4 -0.00044 0.00032 -0.00050
Eu5 0.01432 0.02089 -0.02021
Eu6 0.00402 0.00237 0.00741

O10 moved by -0.01500 0.00000 -0.00005
O1 0.02721 0.00379 0.00523
O2 -0.00780 -0.01850 0.01549
O3 -0.00411 -0.00014 0.00218
O4 -0.00423 -0.00503 -0.00556
O5 -0.00354 0.01404 -0.00964
O6 0.02779 -0.00411 0.01334
O7 -0.01038 0.00246 0.00209
O8 -0.00506 -0.00119 -0.00474
O9 -0.06741 -0.02065 -0.00033
O10 0.23991 -0.01830 -0.09326
O11 -0.00345 0.00583 -0.00585
O12 -0.00413 -0.00006 0.00210
O13 -0.01092 -0.00291 0.00161
O14 -0.00503 0.00117 -0.00451
O15 0.00475 -0.00762 -0.00377
O16 0.04097 0.01826 0.02059
O17 -0.00664 -0.00054 0.00033
O18 -0.00510 0.00172 0.00071
O19 -0.02245 0.00526 0.00397
O20 -0.00590 -0.00228 0.00301
O21 -0.00399 0.00280 -0.00329
O22 -0.00742 0.00458 -0.00119
O23 -0.00789 -0.00397 -0.00307
O24 -0.00273 -0.00322 -0.00208
O25 -0.00508 -0.00167 0.00070
O26 -0.00658 0.00045 0.00033
O27 -0.00566 0.00110 0.00304
O28 -0.00373 0.00282 0.00192
O29 -0.00801 0.00391 -0.00254
O30 -0.00440 -0.00155 -0.00239
O31 -0.00406 -0.00285 -0.00323
O32 -0.00741 -0.00450 -0.00129
Cr1 0.00925 -0.00038 -0.00010
Cr2 0.00926 0.00029 -0.00021
Nb1 0.01584 -0.00321 0.00462
Nb2 0.01556 0.00313 0.00379
Nb3 -0.06676 0.00019 -0.01039
Nb4 -0.12353 0.04184 0.05475
Nb5 0.01362 -0.00493 -0.00436
Nb6 0.01566 0.00536 0.00350
Nb7 0.01290 -0.00239 0.00326
Nb8 0.01289 0.00240 0.00327
Eu1 0.00990 0.01322 -0.00435
Eu2 0.01070 -0.00024 0.00091
Eu3 0.00980 -0.01547 0.00418
Eu4 0.01047 0.00037 0.00063
Eu5 -0.03753 -0.00039 0.00340
Eu6 -0.02562 -0.00890 0.00721

O10 moved by 0.01500 0.00000 0.00005
O1 -0.03161 -0.00479 -0.00722
O2 0.00213 0.00641 -0.00127
O3 0.00849 -0.00100 -0.00024
O4 0.00985 -0.00701 -0.00855
O5 0.01159 -0.00313 0.00066
O6 -0.03143 0.00783 -0.00920
O7 0.00229 0.00836 0.00690
O8 0.00853 0.00467 0.00080
O9 0.05961 0.03180 0.01420
O10 -0.23984 0.01713 0.08838
O11 0.00913 0.00623 -0.00824
O12 0.00851 0.00092 -0.00032
O13 0.00276 -0.00809 0.00703
O14 0.00857 -0.00464 0.00095
O15 0.00366 -0.00317 -0.00472
O16 -0.04432 -0.02156 -0.01696
O17 0.00570 -0.00052 -0.00158
O18 0.00557 -0.00169 -0.00287
O19 0.02399 -0.00649 -0.00278
O20 0.00547 0.00232 -0.00087
O21 0.00799 -0.00382 0.00283
O22 0.00623 -0.00162 0.00338
O23 0.00393 0.00297 0.00355
O24 0.00391 0.00621 -0.00015
O25 0.00554 0.00167 -0.00285
O26 0.00574 0.00044 -0.00158
O27 0.00524 -0.00110 -0.00090
O28 0.00459 -0.00196 -0.00066
O29 0.00406 -0.00292 0.00300
O30 0.00563 -0.00116 0.00044
O31 0.00805 0.00386 0.00278
O32 0.00624 0.00170 0.00328
Cr1 -0.00928 -0.00019 0.00010
Cr2 -0.00930 0.00028 0.00021
Nb1 -0.01329 -0.00362 0.00074
Nb2 -0.01302 0.00389 0.00105
Nb3 0.06298 -0.00839 0.00368
Nb4 0.11718 -0.03151 -0.05443
Nb5 -0.01196 0.00025 0.00201
Nb6 -0.01404 -0.00069 -0.00607
Nb7 -0.01462 -0.00231 -0.00084
Nb8 -0.01461 0.00230 -0.00075
Eu1 -0.01000 0.00949 0.00423
Eu2 -0.01292 -0.00013 -0.00165
Eu3 -0.00995 -0.00728 -0.00413
Eu4 -0.01313 0.00025 -0.00194
Eu5 0.04109 0.00102 -0.00406
Eu6 0.02909 0.00880 -0.00539

O13 moved by 0.00118 0.00000 -0.01495
O1 -0.00407 -0.00030 -0.00074
O2 -0.00362 -0.01159 0.00132
O3 -0.00248 0.00312 0.01941
O4 0.01169 -0.01491 -0.00418
O5 -0.00338 0.01198 -0.00333
O6 -0.00414 0.00258 0.00113
O7 0.00698 0.01061 -0.04041
O8 -0.01506 -0.00408 -0.01088
O9 -0.00424 0.00278 0.01149
O10 -0.00433 0.00093 -0.00032
O11 0.01787 0.02342 -0.03142
O12 0.00266 0.00530 -0.00524
O13 0.08006 -0.04763 0.16693
O14 0.01185 0.00265 -0.00405
O15 0.00422 -0.00179 -0.01184
O16 -0.00424 -0.00292 0.00066
O17 -0.00269 -0.00031 -0.00030
O18 -0.00163 0.00062 -0.00048
O19 -0.00165 -0.00053 0.00098
O20 -0.00207 -0.00057 0.00170
O21 -0.00009 0.00063 -0.00127
O22 -0.00305 0.00220 0.00042
O23 -0.00407 -0.00166 -0.00082
O24 -0.00175 0.00040 -0.00188
O25 -0.00159 -0.00056 -0.00046
O26 -0.00248 0.00064 -0.00031
O27 -0.00207 0.00058 0.00169
O28 -0.00170 0.00045 0.00097
O29 -0.00407 0.00166 -0.00082
O30 -0.00176 -0.00032 -0.00177
O31 -0.00009 -0.00066 -0.00128
O32 -0.00283 -0.00285 0.00004
Cr1 0.00322 -0.00028 -0.00004
Cr2 0.00322 0.00029 -0.00005
Nb1 -0.07064 0.06042 -0.06969
Nb2 -0.01817 -0.01320 0.01605
Nb3 0.00232 -0.00355 -0.00241
Nb4 0.00450 0.00143 -0.00054
Nb5 0.00559 -0.00234 -0.00051
Nb6 0.00559 0.00234 -0.00056
Nb7 0.00414 -0.00243 0.00176
Nb8 0.00371 0.00228 0.00211
Eu1 -0.01818 0.00105 -0.01523
Eu2 0.00264 0.00054 -0.00317
Eu3 0.00330 -0.02877 -0.01722
Eu4 0.00199 0.00222 0.00276
Eu5 0.00521 -0.00020 0.00076
Eu6 0.00538 0.00035 0.00102

O13 moved by -0.00118 0.00000 0.01495
O1 -0.00025 -0.00082 -0.00118
O2 -0.00195 -0.00030 0.01293
O3 0.00668 -0.00426 -0.01731
O4 -0.00612 0.00278 -0.01021
O5 0.01148 -0.00118 -0.00573
O6 0.00076 0.00091 0.00285
O7 -0.01533 -0.00054 0.04951
O8 0.01849 0.00764 0.00702
O9 -0.00137 0.00929 0.00256
O10 0.00002 -0.00008 -0.00141
O11 -0.01251 -0.01116 0.01737
O12 0.00174 -0.00473 0.00731
O13 -0.08844 0.03474 -0.16057
O14 -0.00847 -0.00610 0.00039
O15 0.00402 -0.00927 0.00335
O16 0.00077 -0.00056 0.00293
O17 0.00175 -0.00076 -0.00101
O18 0.00212 -0.00060 -0.00170
O19 0.00267 -0.00055 0.00032
O20 0.00166 0.00062 0.00045
O21 0.00411 -0.00167 0.00083
O22 0.00186 0.00073 0.00175
O23 0.00014 0.00067 0.00131
O24 0.00303 0.00257 -0.00025
O25 0.00208 0.00057 -0.00171
O26 0.00164 0.00027 -0.00100
O27 0.00166 -0.00060 0.00045
O28 0.00261 0.00046 0.00032
O29 0.00014 -0.00067 0.00130
O30 0.00302 -0.00249 -0.00015
O31 0.00411 0.00169 0.00085
O32 0.00166 0.00009 0.00192
Cr1 -0.00327 -0.00029 0.00004
Cr2 -0.00327 0.00028 0.00006
Nb1 0.07160 -0.06525 0.07507
Nb2 0.02121 0.02038 -0.01116
Nb3 -0.00500 -0.00323 -0.00296
Nb4 -0.00716 0.00553 -0.00429
Nb5 -0.00402 -0.00239 -0.00193
Nb6 -0.00402 0.00239 -0.00198
Nb7 -0.00588 -0.00230 0.00065
Nb8 -0.00545 0.00244 0.00040
Eu1 0.01974 0.02262 0.01693
Eu2 -0.00483 -0.00093 0.00265
Eu3 -0.00269 0.00558 0.01710
Eu4 -0.00458 -0.00161 -0.00395
Eu5 -0.00317 -0.00017 -0.00021
Eu6 -0.00291 0.00026 0.00011

O13 moved by 0.00000 -0.01500 0.00000
O1 0.00076 -0.00058 -0.00076
O2 0.00165 -0.01154 0.00032
O3 0.01081 -0.01052 -0.01350
O4 -0.00313 -0.06953 -0.01125
O5 0.01404 0.00444 0.00293
O6 0.00099 0.00080 0.00282
O7 -0.02006 -0.00886 -0.00238
O8 0.01019 0.02152 0.00461
O9 -0.00301 0.00129 0.00963
O10 0.00040 -0.00010 -0.00194
O11 -0.01706 -0.01381 0.01426
O12 0.00438 -0.01502 0.01635
O13 -0.13376 0.23458 -0.04508
O14 -0.01110 -0.00292 0.00154
O15 0.00516 -0.00036 -0.00799
O16 0.00182 -0.00017 0.00351
O17 0.00251 -0.00067 -0.00111
O18 0.00271 -0.00078 -0.00190
O19 0.00335 -0.00055 0.00022
O20 0.00226 0.00080 0.00025
O21 0.00478 -0.00203 0.00116
O22 0.00252 0.00038 0.00191
O23 0.00082 0.00104 0.00165
O24 0.00378 0.00292 0.00000
O25 0.00268 0.00077 -0.00190
O26 0.00258 0.00026 -0.00122
O27 0.00226 -0.00079 0.00025
O28 0.00331 0.00046 0.00021
O29 0.00082 -0.00104 0.00164
O30 0.00377 -0.00282 0.00010
O31 0.00477 0.00207 0.00119
O32 0.00235 0.00025 0.00219
Cr1 -0.00432 -0.00030 0.00006
Cr2 -0.00432 0.00029 0.00007
Nb1 0.12303 -0.13858 0.07024
Nb2 0.03348 0.03973 -0.00754
Nb3 -0.00560 -0.00323 -0.00351
Nb4 -0.00951 0.00591 -0.00482
Nb5 -0.00556 -0.00239 -0.00217
Nb6 -0.00558 0.00239 -0.00220
Nb7 -0.00744 -0.00242 0.00039
Nb8 -0.00709 0.00253 0.00029
Eu1 -0.00399 -0.01963 -0.02925
Eu2 -0.00507 0.00121 0.00279
Eu3 0.00986 -0.01175 0.00092
Eu4 -0.00663 -0.00329 -0.00263
Eu5 -0.00438 -0.00024 -0.00044
Eu6 -0.00423 0.00025 0.00011

O13 moved by 0.00000 0.01500 0.00000
O1 -0.00513 -0.00056 -0.00114
O2 -0.00720 -0.00066 0.01364
O3 -0.00647 0.00940 0.01544
O4 0.00866 0.05771 -0.00240
O5 -0.00589 0.00651 -0.01184
O6 -0.00447 0.00271 0.00111
O7 0.01191 0.02002 0.01132
O8 -0.00668 -0.01838 -0.00854
O9 -0.00268 0.01064 0.00452
O10 -0.00479 0.00096 0.00019
O11 0.02277 0.02578 -0.02852
O12 0.00001 0.01589 -0.01460
O13 0.13181 -0.25018 0.05867
O14 0.01460 -0.00040 -0.00512
O15 0.00294 -0.01058 -0.00068
O16 -0.00536 -0.00332 0.00006
O17 -0.00347 -0.00039 -0.00017
O18 -0.00227 0.00081 -0.00026
O19 -0.00239 -0.00052 0.00106
O20 -0.00270 -0.00077 0.00191
O21 -0.00082 0.00102 -0.00163
O22 -0.00373 0.00257 0.00025
O23 -0.00478 -0.00205 -0.00118
O24 -0.00256 0.00003 -0.00216
O25 -0.00224 -0.00077 -0.00025
O26 -0.00343 0.00064 -0.00005
O27 -0.00270 0.00079 0.00190
O28 -0.00245 0.00044 0.00107
O29 -0.00478 0.00205 -0.00118
O30 -0.00257 0.00002 -0.00205
O31 -0.00081 -0.00106 -0.00165
O32 -0.00354 -0.00305 -0.00022
Cr1 0.00432 -0.00028 -0.00006
Cr2 0.00432 0.00029 -0.00007
Nb1 -0.12879 0.13724 -0.07024
Nb2 -0.03059 -0.03266 0.01206
Nb3 0.00306 -0.00354 -0.00184
Nb4 0.00690 0.00108 -0.00002
Nb5 0.00722 -0.00233 -0.00026
Nb6 0.00722 0.00233 -0.00033
Nb7 0.00577 -0.00230 0.00204
Nb8 0.00542 0.00218 0.00224
Eu1 0.00483 0.04234 0.03031
Eu2 0.00286 -0.00157 -0.00346
Eu3 -0.00878 -0.01218 -0.00148
Eu4 0.00397 0.00390 0.00143
Eu5 0.00659 -0.00012 0.00108
Eu6 0.00687 0.00036 0.00111

O13 moved by -0.01500 0.00000 -0.00005
O1 -0.00852 -0.00100 0.00004
O2 -0.00660 -0.00711 0.00877
O3 -0.00551 0.01093 0.01672
O4 0.03250 -0.00209 -0.01052
O5 -0.01222 0.01535 -0.01311
O6 -0.00900 0.00484 -0.00102
O7 0.02727 0.02158 0.01803
O8 -0.02497 -0.00701 -0.02128
O9 -0.00766 0.00472 0.00642
O10 -0.00901 0.00096 0.00055
O11 0.04592 0.01062 -0.01992
O12 0.00275 0.01895 -0.02115
O13 0.21872 -0.14190 0.10905
O14 0.00091 -0.01482 0.00848
O15 -0.00634 -0.00661 -0.00512
O16 -0.00939 -0.00476 -0.00116
O17 -0.00694 -0.00035 0.00042
O18 -0.00556 0.00183 0.00085
O19 -0.00621 -0.00052 0.00168
O20 -0.00601 -0.00182 0.00301
O21 -0.00457 0.00310 -0.00353
O22 -0.00789 0.00444 -0.00143
O23 -0.00852 -0.00411 -0.00307
O24 -0.00681 -0.00190 -0.00357
O25 -0.00554 -0.00185 0.00083
O26 -0.00710 0.00060 0.00031
O27 -0.00601 0.00184 0.00300
O28 -0.00626 0.00045 0.00168
O29 -0.00852 0.00411 -0.00307
O30 -0.00681 0.00197 -0.00346
O31 -0.00456 -0.00310 -0.00352
O32 -0.00818 -0.00517 -0.00165
Cr1 0.01013 -0.00029 -0.00014
Cr2 0.01012 0.00029 -0.00014
Nb1 -0.15604 0.10284 -0.06358
Nb2 -0.05648 -0.00519 -0.00295
Nb3 0.01498 -0.00086 -0.00110
Nb4 0.01280 0.00052 0.00254
Nb5 0.01579 -0.00231 0.00099
Nb6 0.01579 0.00231 0.00095
Nb7 0.01422 -0.00242 0.00339
Nb8 0.01410 0.00254 0.00357
Eu1 -0.03703 0.01232 -0.00602
Eu2 0.01122 0.00179 -0.00151
Eu3 -0.03162 -0.01498 -0.00664
Eu4 0.01057 0.00119 0.00373
Eu5 0.01393 -0.00018 0.00168
Eu6 0.01416 0.00029 0.00195

O13 moved by 0.01500 0.00000 0.00005
O1 0.00417 -0.00013 -0.00194
O2 0.00096 -0.00493 0.00540
O3 0.00977 -0.01191 -0.01472
O4 -0.02685 -0.01027 -0.00375
O5 0.02071 -0.00469 0.00438
O6 0.00555 -0.00134 0.00499
O7 -0.03545 -0.01047 -0.00901
O8 0.02795 0.01037 0.01692
O9 0.00208 0.00735 0.00771
O10 0.00468 -0.00012 -0.00230
O11 -0.04019 0.00126 0.00587
O12 0.00155 -0.01787 0.02260
O13 -0.22294 0.12397 -0.09601
O14 0.00258 0.01119 -0.01191
O15 0.01460 -0.00438 -0.00360
O16 0.00587 0.00128 0.00474
O17 0.00601 -0.00072 -0.00170
O18 0.00602 -0.00181 -0.00302
O19 0.00720 -0.00054 -0.00040
O20 0.00559 0.00186 -0.00085
O21 0.00856 -0.00413 0.00308
O22 0.00672 -0.00151 0.00360
O23 0.00458 0.00311 0.00354
O24 0.00803 0.00485 0.00141
O25 0.00600 0.00185 -0.00299
O26 0.00626 0.00030 -0.00158
O27 0.00559 -0.00184 -0.00086
O28 0.00714 0.00045 -0.00041
O29 0.00458 -0.00311 0.00354
O30 0.00802 -0.00477 0.00151
O31 0.00856 0.00412 0.00308
O32 0.00702 0.00239 0.00362
Cr1 -0.01016 -0.00028 0.00014
Cr2 -0.01016 0.00028 0.00014
Nb1 0.15386 -0.10162 0.06395
Nb2 0.05847 0.01188 0.00793
Nb3 -0.01761 -0.00595 -0.00422
Nb4 -0.01541 0.00651 -0.00743
Nb5 -0.01418 -0.00241 -0.00343
Nb6 -0.01419 0.00241 -0.00348
Nb7 -0.01594 -0.00230 -0.00097
Nb8 -0.01581 0.00218 -0.00106
Eu1 0.03779 0.01068 0.00713
Eu2 -0.01350 -0.00215 0.00084
Eu3 0.03252 -0.00863 0.00626
Eu4 -0.01327 -0.00055 -0.00490
Eu5 -0.01177 -0.00020 -0.00106
Eu6 -0.01157 0.00032 -0.00076

O14 moved by 0.00118 0.00000 -0.01495
O1 -0.00441 -0.00072 -0.00052
O2 -0.00512 -0.00599 0.00750
O3 0.01106 -0.00910 0.00423
O4 -0.00172 -0.00237 0.01119
O5 0.00164 0.00604 -0.00535
O6 -0.00413 0.00278 0.00103
O7 -0.02101 -0.00054 -0.00453
O8 0.01298 0.00770 -0.04779
O9 -0.00497 0.00638 0.00747
O10 -0.00437 0.00059 -0.00043
O11 0.00319 0.01135 -0.01364
O12 0.01771 0.01722 -0.02324
O13 0.00618 -0.00118 0.00212
O14 0.08568 -0.04237 0.16385
O15 0.00174 -0.00693 -0.00545
O16 -0.00416 -0.00279 0.00081
O17 -0.00149 -0.00603 -0.00675
O18 -0.00112 0.00089 -0.00096
O19 -0.00169 -0.00054 0.00100
O20 -0.00210 -0.00058 0.00170
O21 -0.00016 0.00050 -0.00117
O22 -0.00833 0.00832 0.00224
O23 -0.00410 -0.00168 -0.00083
O24 -0.00181 0.00037 -0.00188
O25 -0.00175 -0.00031 -0.00036
O26 -0.00169 -0.00287 0.00400
O27 -0.00210 0.00060 0.00170
O28 -0.00174 0.00045 0.00099
O29 -0.00411 0.00166 -0.00086
O30 -0.00181 -0.00029 -0.00178
O31 -0.00026 -0.00085 -0.00153
O32 0.00009 0.00216 -0.00649
Cr1 0.00331 -0.00024 0.00004
Cr2 0.00333 0.00039 -0.00005
Nb1 -0.01892 -0.02061 0.01637
Nb2 -0.06875 0.06590 -0.07010
Nb3 0.00360 -0.00344 -0.00192
Nb4 0.00397 0.00347 -0.00194
Nb5 0.00570 -0.00235 -0.00049
Nb6 0.00569 0.00234 -0.00054
Nb7 0.00491 -0.00456 0.00305
Nb8 0.00233 0.00186 0.00182
Eu1 0.00389 0.01216 -0.00288
Eu2 -0.02105 -0.01098 -0.01707
Eu3 0.00337 -0.00943 0.00343
Eu4 0.00186 -0.01652 -0.01770
Eu5 0.00524 -0.00016 0.00072
Eu6 0.00545 0.00029 0.00100

O14 moved by -0.00118 0.00000 0.01495
O1 0.00004 -0.00041 -0.00137
O2 -0.00051 -0.00609 0.00661
O3 -0.00670 0.00807 -0.00207
O4 0.00745 -0.00968 -0.02551
O5 0.00647 0.00477 -0.00365
O6 0.00065 0.00075 0.00293
O7 0.01286 0.01127 0.01342
O8 -0.00937 -0.00346 0.04366
O9 -0.00073 0.00567 0.00662
O10 0.00000 0.00025 -0.00130
O11 0.00240 0.00097 -0.00077
O12 -0.01311 -0.01658 0.02494
O13 -0.01428 -0.00987 0.00656
O14 -0.08200 0.04081 -0.16528
O15 0.00642 -0.00407 -0.00319
O16 0.00062 -0.00072 0.00277
O17 0.00048 0.00481 0.00535
O18 0.00155 -0.00086 -0.00119
O19 0.00263 -0.00054 0.00031
O20 0.00163 0.00061 0.00047
O21 0.00410 -0.00150 0.00069
O22 0.00713 -0.00535 0.00000
O23 0.00010 0.00065 0.00128
O24 0.00299 0.00255 -0.00028
O25 0.00217 0.00029 -0.00179
O26 0.00079 0.00376 -0.00524
O27 0.00163 -0.00060 0.00046
O28 0.00258 0.00046 0.00031
O29 0.00011 -0.00064 0.00130
O30 0.00298 -0.00247 -0.00018
O31 0.00421 0.00184 0.00106
O32 -0.00136 -0.00490 0.00832
Cr1 -0.00326 -0.00034 -0.00004
Cr2 -0.00327 0.00019 0.00006
Nb1 0.02111 0.01362 -0.01107
Nb2 0.07305 -0.06092 0.07496
Nb3 -0.00613 -0.00334 -0.00342
Nb4 -0.00650 0.00352 -0.00291
Nb5 -0.00396 -0.00238 -0.00192
Nb6 -0.00396 0.00238 -0.00197
Nb7 -0.00651 -0.00013 -0.00064
Nb8 -0.00390 0.00286 0.00073
Eu1 -0.00378 0.01057 0.00286
Eu2 0.01739 0.00958 0.01480
Eu3 -0.00334 -0.01323 -0.00338
Eu4 -0.00501 0.01769 0.01669
Eu5 -0.00305 -0.00021 -0.00015
Eu6 -0.00283 0.00033 0.00015

O14 moved by 0.00000 -0.01500 0.00000
O1 0.00075 -0.00035 -0.00152
O2 0.00026 -0.00594 0.00648
O3 -0.00374 -0.06474 -0.00364
O4 0.01156 -0.01606 -0.02153
O5 0.00714 0.00446 -0.00343
O6 0.00144 0.00041 0.00324
O7 0.00460 0.02554 0.01107
O8 -0.01412 -0.01266 -0.00882
O9 0.00023 0.00559 0.00637
O10 0.00073 0.00021 -0.00143
O11 0.00504 -0.00959 0.00853
O12 -0.01782 -0.01911 0.02204
O13 -0.01708 -0.00684 0.00768
O14 -0.13290 0.24306 -0.05648
O15 0.00710 -0.00392 -0.00290
O16 0.00140 -0.00037 0.00308
O17 0.00357 -0.00595 -0.00733
O18 0.00304 -0.00135 -0.00122
O19 0.00335 -0.00054 0.00020
O20 0.00226 0.00080 0.00024
O21 0.00449 -0.00174 0.00073
O22 0.00921 0.00034 0.00816
O23 0.00082 0.00102 0.00165
O24 0.00378 0.00291 -0.00001
O25 0.00235 0.00025 -0.00240
O26 -0.00059 -0.00416 0.00200
O27 0.00226 -0.00078 0.00027
O28 0.00330 0.00046 0.00020
O29 0.00081 -0.00104 0.00163
O30 0.00377 -0.00284 0.00009
O31 0.00501 0.00221 0.00150
O32 0.00070 0.00372 -0.00289
Cr1 -0.00431 -0.00034 -0.00012
Cr2 -0.00439 0.00024 0.00027
Nb1 0.03349 0.03321 -0.00729
Nb2 0.13020 -0.13757 0.07602
Nb3 -0.00786 -0.00323 -0.00352
Nb4 -0.00816 0.00340 -0.00313
Nb5 -0.00558 -0.00238 -0.00216
Nb6 -0.00557 0.00239 -0.00220
Nb7 -0.00885 0.00038 -0.00073
Nb8 -0.00500 0.00289 0.00026
Eu1 -0.00398 0.01266 0.00307
Eu2 -0.00646 -0.03119 -0.03067
Eu3 -0.00533 -0.01492 -0.00209
Eu4 0.00770 0.00132 0.00103
Eu5 -0.00440 -0.00021 -0.00029
Eu6 -0.00418 0.00033 -0.00001

O14 moved by 0.00000 0.01500 0.00000
O1 -0.00511 -0.00078 -0.00037
O2 -0.00588 -0.00612 0.00763
O3 0.00817 0.06341 0.00507
O4 -0.00594 0.00399 0.00738
O5 0.00098 0.00638 -0.00557
O6 -0.00490 0.00311 0.00072
O7 -0.01275 -0.01436 -0.00210
O8 0.01757 0.01583 0.00487
O9 -0.00593 0.00646 0.00774
O10 -0.00509 0.00063 -0.00029
O11 0.00063 0.02159 -0.02264
O12 0.02211 0.02003 -0.02012
O13 0.00893 -0.00434 0.00094
O14 0.13022 -0.24184 0.04788
O15 0.00108 -0.00709 -0.00573
O16 -0.00493 -0.00314 0.00050
O17 -0.00462 0.00503 0.00620
O18 -0.00260 0.00138 -0.00094
O19 -0.00237 -0.00053 0.00109
O20 -0.00269 -0.00076 0.00192
O21 -0.00051 0.00072 -0.00118
O22 -0.01047 0.00247 -0.00610
O23 -0.00477 -0.00202 -0.00117
O24 -0.00254 0.00004 -0.00213
O25 -0.00189 -0.00025 0.00026
O26 -0.00026 0.00520 -0.00335
O27 -0.00269 0.00077 0.00187
O28 -0.00242 0.00045 0.00109
O29 -0.00476 0.00204 -0.00115
O30 -0.00255 0.00004 -0.00203
O31 -0.00104 -0.00120 -0.00196
O32 -0.00184 -0.00657 0.00487
Cr1 0.00432 -0.00024 0.00012
Cr2 0.00439 0.00034 -0.00026
Nb1 -0.03119 -0.04008 0.01299
Nb2 -0.11928 0.13900 -0.06575
Nb3 0.00528 -0.00357 -0.00184
Nb4 0.00558 0.00359 -0.00171
Nb5 0.00723 -0.00235 -0.00027
Nb6 0.00721 0.00234 -0.00032
Nb7 0.00723 -0.00511 0.00314
Nb8 0.00331 0.00179 0.00227
Eu1 0.00399 0.01002 -0.00303
Eu2 0.00347 0.03075 0.02901
Eu3 0.00538 -0.00773 0.00208
Eu4 -0.01134 0.00052 -0.00161
Eu5 0.00654 -0.00017 0.00086
Eu6 0.00676 0.00030 0.00115

O14 moved by -0.01500 0.00000 -0.00005
O1 -0.00899 -0.00110 0.00036
O2 -0.00943 -0.00631 0.00840
O3 0.03181 0.00352 -0.00238
O4 -0.00482 0.00537 0.00846
O5 -0.00321 0.00815 -0.00751
O6 -0.00915 0.00492 -0.00102
O7 -0.03029 -0.00298 -0.01429
O8 0.03301 0.01749 0.01155
O9 -0.00965 0.00667 0.00829
O10 -0.00900 0.00091 0.00041
O11 0.00352 0.02423 -0.02861
O12 0.04486 0.00525 -0.01208
O13 -0.00490 -0.01826 0.01435
O14 0.21895 -0.13004 0.09803
O15 -0.00354 -0.00909 -0.00742
O16 -0.00917 -0.00491 -0.00121
O17 -0.00397 -0.00135 0.00100
O18 -0.00527 0.00189 0.00051
O19 -0.00621 -0.00053 0.00169
O20 -0.00600 -0.00182 0.00300
O21 -0.00438 0.00300 -0.00342
O22 -0.01644 0.01132 -0.00725
O23 -0.00854 -0.00412 -0.00306
O24 -0.00682 -0.00191 -0.00356
O25 -0.00561 -0.00199 0.00095
O26 -0.00515 -0.00089 -0.00159
O27 -0.00602 0.00184 0.00299
O28 -0.00626 0.00045 0.00169
O29 -0.00852 0.00409 -0.00308
O30 -0.00683 0.00199 -0.00346
O31 -0.00469 -0.00290 -0.00353
O32 -0.01197 -0.00303 0.00105
Cr1 0.01016 -0.00032 -0.00012
Cr2 0.01021 0.00029 -0.00016
Nb1 -0.05564 -0.01170 -0.00300
Nb2 -0.14902 0.10067 -0.05852
Nb3 0.01435 -0.00330 -0.00064
Nb4 0.01444 0.00349 -0.00053
Nb5 0.01581 -0.00231 0.00099
Nb6 0.01581 0.00231 0.00096
Nb7 0.01233 -0.00526 0.00637
Nb8 0.01510 0.00525 0.00269
Eu1 0.01238 0.01339 -0.00109
Eu2 -0.03917 0.00027 -0.00750
Eu3 0.01197 -0.01051 0.00422
Eu4 -0.03408 -0.00224 -0.00663
Eu5 0.01391 -0.00011 0.00169
Eu6 0.01413 0.00023 0.00199

O14 moved by 0.01500 0.00000 0.00005
O1 0.00461 -0.00002 -0.00228
O2 0.00379 -0.00575 0.00574
O3 -0.02749 -0.00432 0.00442
O4 0.01052 -0.01756 -0.02268
O5 0.01132 0.00270 -0.00146
O6 0.00568 -0.00143 0.00494
O7 0.02264 0.01394 0.02366
O8 -0.02952 -0.01425 -0.01558
O9 0.00398 0.00537 0.00582
O10 0.00462 -0.00004 -0.00218
O11 0.00218 -0.01241 0.01480
O12 -0.04061 -0.00425 0.01378
O13 -0.00322 0.00740 -0.00587
O14 -0.21915 0.13337 -0.10596
O15 0.01168 -0.00191 -0.00122
O16 0.00565 0.00141 0.00479
O17 0.00303 0.00028 -0.00231
O18 0.00570 -0.00186 -0.00266
O19 0.00718 -0.00056 -0.00038
O20 0.00555 0.00185 -0.00084
O21 0.00834 -0.00401 0.00294
O22 0.01492 -0.00820 0.00919
O23 0.00456 0.00310 0.00352
O24 0.00800 0.00484 0.00139
O25 0.00602 0.00198 -0.00309
O26 0.00423 0.00177 0.00027
O27 0.00557 -0.00184 -0.00084
O28 0.00712 0.00045 -0.00039
O29 0.00454 -0.00307 0.00353
O30 0.00800 -0.00474 0.00153
O31 0.00864 0.00390 0.00306
O32 0.01065 0.00024 0.00101
Cr1 -0.01013 -0.00025 0.00012
Cr2 -0.01018 0.00029 0.00016
Nb1 0.05883 0.00521 0.00822
Nb2 0.15620 -0.10155 0.06828
Nb3 -0.01690 -0.00349 -0.00471
Nb4 -0.01699 0.00349 -0.00432
Nb5 -0.01410 -0.00241 -0.00341
Nb6 -0.01411 0.00241 -0.00347
Nb7 -0.01398 0.00049 -0.00389
Nb8 -0.01671 -0.00050 -0.00019
Eu1 -0.01227 0.00923 0.00114
Eu2 0.03624 -0.00105 0.00575
Eu3 -0.01190 -0.01217 -0.00426
Eu4 0.03058 0.00379 0.00581
Eu5 -0.01176 -0.00022 -0.00109
Eu6 -0.01148 0.00034 -0.00077

O17 moved by 0.00118 0.00000 -0.01495
O1 -0.00075 -0.00046 -0.00123
O2 -0.00137 -0.00593 0.00677
O3 0.00381 0.00282 -0.00481
O4 0.00420 -0.00644 -0.00728
O5 0.00562 0.00474 -0.00387
O6 -0.00018 0.00110 0.00260
O7 -0.00262 0.00618 0.00511
O8 0.00114 -0.00092 0.00271
O9 -0.00140 0.00592 0.00676
O10 -0.00075 0.00032 -0.00115
O11 0.00454 0.00567 -0.00724
O12 0.00725 0.00380 0.00456
O13 -0.00256 -0.00618 0.00494
O14 0.00374 -0.00887 -0.00763
O15 0.00564 -0.00484 -0.00371
O16 -0.00021 -0.00109 0.00242
O17 -0.09539 -0.03974 0.20267
O18 0.01374 -0.01276 0.01049
O19 0.00194 -0.00058 0.00043
O20 0.00091 0.00060 0.00014
O21 -0.01595 0.01093 -0.02034
O22 -0.01396 0.02559 -0.02594
O23 -0.00045 0.00055 0.00024
O24 0.00216 0.00220 -0.00057
O25 0.00245 -0.01675 -0.03954
O26 0.00403 -0.00032 -0.08243
O27 0.00121 -0.00017 0.00094
O28 0.00182 0.00045 0.00038
O29 -0.00095 0.00024 0.00036
O30 0.00217 -0.00210 -0.00043
O31 0.01356 0.01219 0.01062
O32 -0.00492 0.00626 0.00236
Cr1 -0.00205 -0.00411 -0.00467
Cr2 -0.00196 -0.00126 0.00948
Nb1 -0.00064 -0.00179 0.00216
Nb2 -0.00267 0.00283 0.00308
Nb3 -0.00459 -0.00338 -0.00308
Nb4 -0.00459 0.00349 -0.00283
Nb5 -0.00266 -0.00228 -0.00149
Nb6 -0.00215 0.00270 -0.00185
Nb7 0.03573 0.03636 -0.03345
Nb8 0.03268 0.00125 0.00517
Eu1 -0.00263 0.01138 -0.00022
Eu2 0.00399 -0.01012 -0.01671
Eu3 -0.00271 -0.01137 -0.00030
Eu4 0.01885 -0.00621 -0.01390
Eu5 -0.00159 -0.00020 0.00000
Eu6 -0.00141 0.00031 0.00030

O17 moved by -0.00118 0.00000 0.01495
O1 -0.00363 -0.00067 -0.00067
O2 -0.00425 -0.00613 0.00735
O3 0.00057 -0.00395 0.00667
O4 0.00140 -0.00560 -0.00684
O5 0.00252 0.00609 -0.00510
O6 -0.00330 0.00243 0.00135
O7 -0.00553 0.00463 0.00387
O8 0.00229 0.00445 -0.00665
O9 -0.00426 0.00612 0.00733
O10 -0.00363 0.00053 -0.00058
O11 0.00108 0.00638 -0.00684
O12 -0.00309 -0.00301 -0.00271
O13 -0.00564 -0.00483 0.00366
O14 -0.00014 0.00526 0.00400
O15 0.00252 -0.00616 -0.00494
O16 -0.00333 -0.00242 0.00116
O17 0.09833 0.04073 -0.20599
O18 -0.01286 0.01258 -0.01302
O19 -0.00099 -0.00049 0.00089
O20 -0.00135 -0.00058 0.00202
O21 0.01998 -0.01202 0.01968
O22 0.01310 -0.02345 0.02851
O23 -0.00352 -0.00158 0.00024
O24 -0.00097 0.00073 -0.00158
O25 -0.00213 0.01671 0.03754
O26 -0.00486 0.00168 0.08077
O27 -0.00165 0.00017 0.00120
O28 -0.00097 0.00046 0.00093
O29 -0.00301 0.00073 0.00008
O30 -0.00099 -0.00066 -0.00153
O31 -0.00977 -0.01136 -0.01147
O32 0.00386 -0.00902 -0.00003
Cr1 0.00215 0.00357 0.00474
Cr2 0.00199 0.00198 -0.00946
Nb1 0.00328 -0.00503 0.00323
Nb2 0.00528 0.00421 0.00169
Nb3 0.00202 -0.00339 -0.00226
Nb4 0.00202 0.00349 -0.00201
Nb5 0.00433 -0.00245 -0.00094
Nb6 0.00383 0.00203 -0.00066
Nb7 -0.04240 -0.04345 0.04026
Nb8 -0.03584 0.00493 -0.00386
Eu1 0.00267 0.01129 0.00026
Eu2 -0.00572 0.01061 0.01672
Eu3 0.00271 -0.01130 0.00030
Eu4 -0.01995 0.00566 0.01130
Eu5 0.00380 -0.00017 0.00056
Eu6 0.00404 0.00030 0.00085

O17 moved by 0.00000 -0.01500 0.00000
O1 -0.00218 -0.00057 -0.00097
O2 -0.00282 -0.00602 0.00708
O3 0.00460 0.00431 -0.00234
O4 0.00309 -0.00580 -0.00668
O5 0.00407 0.00542 -0.00447
O6 -0.00174 0.00174 0.00197
O7 -0.00421 0.00524 0.00426
O8 0.00309 -0.00292 0.00147
O9 -0.00281 0.00602 0.00705
O10 -0.00218 0.00042 -0.00089
O11 0.00233 0.00633 -0.00731
O12 -0.00373 0.00317 0.00369
O13 -0.00387 -0.00563 0.00456
O14 0.00099 -0.00722 -0.00725
O15 0.00407 -0.00551 -0.00431
O16 -0.00177 -0.00174 0.00178
O17 -0.01565 0.17430 -0.04176
O18 0.03457 -0.00340 -0.01007
O19 0.00048 -0.00047 0.00068
O20 -0.00015 -0.00005 0.00092
O21 0.01917 -0.01604 0.01390
O22 -0.00075 -0.01884 0.02135
O23 -0.00181 -0.00204 0.00147
O24 0.00056 0.00143 -0.00111
O25 -0.01186 0.01113 0.01981
O26 0.00184 0.00958 0.00041
O27 -0.00058 0.00022 0.00126
O28 0.00039 0.00050 0.00062
O29 -0.00165 -0.00154 -0.00051
O30 0.00063 -0.00144 -0.00094
O31 -0.01159 -0.01109 -0.00253
O32 -0.00496 -0.05798 0.01049
Cr1 0.00437 0.00683 0.00477
Cr2 -0.00066 0.00794 -0.00215
Nb1 -0.00072 -0.00413 0.00374
Nb2 0.00280 0.00372 0.00045
Nb3 -0.00129 -0.00340 -0.00267
Nb4 -0.00129 0.00350 -0.00243
Nb5 0.00121 -0.00253 -0.00142
Nb6 0.00058 0.00192 -0.00130
Nb7 -0.00889 -0.05387 0.00939
Nb8 -0.01610 -0.02000 -0.00846
Eu1 -0.00002 0.01131 -0.00012
Eu2 0.00118 -0.00489 0.00725
Eu3 0.00001 -0.01127 0.00011
Eu4 0.01083 -0.01680 -0.01977
Eu5 0.00110 -0.00017 0.00033
Eu6 0.00132 0.00031 0.00066

O17 moved by 0.00000 0.01500 0.00000
O1 -0.00216 -0.00056 -0.00095
O2 -0.00277 -0.00602 0.00705
O3 -0.00022 -0.00541 0.00423
O4 0.00254 -0.00624 -0.00745
O5 0.00411 0.00541 -0.00446
O6 -0.00171 0.00174 0.00197
O7 -0.00391 0.00561 0.00469
O8 0.00042 0.00645 -0.00540
O9 -0.00280 0.00602 0.00705
O10 -0.00216 0.00043 -0.00088
O11 0.00332 0.00572 -0.00679
O12 0.00803 -0.00238 -0.00192
O13 -0.00426 -0.00537 0.00409
O14 0.00256 0.00376 0.00375
O15 0.00412 -0.00548 -0.00431
O16 -0.00173 -0.00175 0.00180
O17 0.01571 -0.17831 0.04136
O18 -0.03437 0.00305 0.00803
O19 0.00051 -0.00060 0.00062
O20 -0.00027 0.00009 0.00123
O21 -0.01543 0.01536 -0.01446
O22 -0.00058 0.02166 -0.01880
O23 -0.00214 0.00103 -0.00099
O24 0.00065 0.00152 -0.00105
O25 0.01223 -0.01127 -0.02177
O26 -0.00269 -0.00893 -0.00198
O27 0.00016 -0.00022 0.00089
O28 0.00049 0.00041 0.00066
O29 -0.00230 0.00254 0.00098
O30 0.00057 -0.00134 -0.00100
O31 0.01546 0.01207 0.00213
O32 0.00391 0.05616 -0.00911
Cr1 -0.00439 -0.00744 -0.00477
Cr2 0.00061 -0.00736 0.00217
Nb1 0.00329 -0.00268 0.00161
Nb2 -0.00023 0.00328 0.00437
Nb3 -0.00134 -0.00339 -0.00269
Nb4 -0.00134 0.00349 -0.00242
Nb5 0.00041 -0.00218 -0.00101
Nb6 0.00103 0.00279 -0.00122
Nb7 0.00642 0.04943 -0.00597
Nb8 0.01335 0.02614 0.00929
Eu1 -0.00004 0.01129 0.00010
Eu2 -0.00255 0.00567 -0.00727
Eu3 -0.00006 -0.01140 -0.00012
Eu4 -0.01275 0.01710 0.01786
Eu5 0.00105 -0.00018 0.00028
Eu6 0.00129 0.00028 0.00056

O17 moved by -0.01500 0.00000 -0.00005
O1 -0.00833 -0.00101 0.00024
O2 -0.00899 -0.00648 0.00829
O3 -0.00199 -0.00231 0.00222
O4 -0.00338 -0.00494 -0.00560
O5 -0.00261 0.00828 -0.00716
O6 -0.00840 0.00462 -0.00071
O7 -0.01075 0.00239 0.00186
O8 -0.00295 0.00186 -0.00358
O9 -0.00901 0.00648 0.00825
O10 -0.00833 0.00088 0.00033
O11 -0.00414 0.00632 -0.00589
O12 -0.02077 -0.00675 0.00519
O13 -0.01056 -0.00249 0.00156
O14 -0.00175 0.00232 -0.00311
O15 -0.00261 -0.00836 -0.00699
O16 -0.00843 -0.00461 -0.00090
O17 0.23544 -0.01619 -0.07991
O18 -0.05427 0.03976 0.00925
O19 -0.00564 -0.00053 0.00163
O20 -0.00586 -0.00195 0.00339
O21 -0.00120 0.00285 -0.00370
O22 0.04033 -0.01624 0.01560
O23 -0.00740 -0.00300 -0.00343
O24 -0.00605 -0.00159 -0.00331
O25 -0.00817 0.01181 0.00980
O26 0.02914 -0.00185 0.00583
O27 -0.00474 0.00097 0.00248
O28 -0.00548 0.00041 0.00158
O29 -0.00872 0.00547 -0.00126
O30 -0.00606 0.00164 -0.00319
O31 -0.00531 -0.00773 0.00023
O32 0.03138 0.00852 0.01202
Cr1 0.00624 0.00191 0.00034
Cr2 0.00881 -0.00300 -0.00605
Nb1 0.01585 -0.00602 0.00629
Nb2 0.01503 0.00679 -0.00095
Nb3 0.01280 -0.00341 -0.00093
Nb4 0.01280 0.00351 -0.00069
Nb5 0.01445 -0.00241 0.00150
Nb6 0.01412 0.00222 0.00023
Nb7 -0.10929 -0.03457 0.03025
Nb8 -0.07560 0.00760 -0.00696
Eu1 0.01157 0.01127 0.00112
Eu2 -0.02827 0.00848 0.00616
Eu3 0.01169 -0.01124 0.00129
Eu4 -0.03995 0.00022 0.00411
Eu5 0.01263 -0.00014 0.00152
Eu6 0.01283 0.00025 0.00175

O17 moved by 0.01500 0.00000 0.00005
O1 0.00398 -0.00012 -0.00215
O2 0.00337 -0.00557 0.00585
O3 0.00633 0.00120 -0.00030
O4 0.00898 -0.00712 -0.00852
O5 0.01075 0.00255 -0.00182
O6 0.00497 -0.00111 0.00467
O7 0.00259 0.00843 0.00709
O8 0.00641 0.00154 -0.00036
O9 0.00335 0.00558 0.00584
O10 0.00399 -0.00003 -0.00207
O11 0.00979 0.00571 -0.00820
O12 0.02569 0.00780 -0.00352
O13 0.00236 -0.00849 0.00706
O14 0.00521 -0.00582 -0.00054
O15 0.01078 -0.00265 -0.00164
O16 0.00493 0.00112 0.00448
O17 -0.23279 0.01542 0.07609
O18 0.05302 -0.03839 -0.01101
O19 0.00665 -0.00055 -0.00032
O20 0.00545 0.00198 -0.00124
O21 0.00537 -0.00402 0.00350
O22 -0.04137 0.01906 -0.01346
O23 0.00349 0.00203 0.00391
O24 0.00729 0.00454 0.00118
O25 0.00843 -0.01166 -0.01182
O26 -0.02999 0.00267 -0.00725
O27 0.00436 -0.00100 -0.00036
O28 0.00638 0.00050 -0.00027
O29 0.00478 -0.00444 0.00179
O30 0.00729 -0.00443 0.00126
O31 0.00919 0.00865 -0.00068
O32 -0.03266 -0.01155 -0.00989
Cr1 -0.00634 -0.00246 -0.00029
Cr2 -0.00881 0.00347 0.00590
Nb1 -0.01325 -0.00074 -0.00095
Nb2 -0.01242 0.00015 0.00589
Nb3 -0.01544 -0.00337 -0.00443
Nb4 -0.01543 0.00347 -0.00416
Nb5 -0.01284 -0.00232 -0.00391
Nb6 -0.01253 0.00250 -0.00277
Nb7 0.10455 0.02714 -0.02328
Nb8 0.07261 -0.00107 0.00753
Eu1 -0.01153 0.01139 -0.00112
Eu2 0.02693 -0.00810 -0.00622
Eu3 -0.01163 -0.01143 -0.00129
Eu4 0.03864 -0.00058 -0.00663
Eu5 -0.01051 -0.00021 -0.00097
Eu6 -0.01029 0.00034 -0.00062

O18 moved by 0.00118 0.00000 -0.01495
O1 0.00002 -0.00042 -0.00139
O2 -0.00060 -0.00587 0.00662
O3 0.00460 -0.00104 0.00061
O4 0.00505 -0.00617 -0.00750
O5 0.00647 0.00439 -0.00353
O6 0.00066 0.00074 0.00293
O7 -0.00170 0.00645 0.00545
O8 0.00424 0.00323 -0.00085
O9 -0.00062 0.00586 0.00661
O10 0.00004 0.00025 -0.00132
O11 0.00507 0.00622 -0.00752
O12 0.00462 0.00047 0.00044
O13 -0.00168 -0.00652 0.00528
O14 0.00377 -0.00212 -0.00140
O15 0.00649 -0.00447 -0.00336
O16 0.00063 -0.00070 0.00274
O17 0.01360 -0.01219 0.01141
O18 -0.12200 -0.00939 0.20238
O19 0.00327 -0.00038 -0.00016
O20 0.00720 0.00007 -0.00497
O21 -0.01540 0.01493 -0.03799
O22 -0.02725 0.01624 -0.00947
O23 -0.00876 0.00211 0.00341
O24 0.00305 0.00287 0.00009
O25 -0.00254 -0.00663 -0.03254
O26 0.01135 -0.02146 -0.03877
O27 -0.00395 0.00017 0.00347
O28 0.00223 0.00066 0.00054
O29 0.00726 -0.01246 -0.00230
O30 0.00254 -0.00226 -0.00066
O31 -0.00523 0.00489 0.00688
O32 0.01959 0.01770 0.01432
Cr1 0.00869 -0.00339 -0.00251
Cr2 0.01828 -0.00471 -0.02371
Nb1 -0.00363 -0.00330 0.00194
Nb2 -0.00395 0.00337 0.00208
Nb3 -0.00637 -0.00340 -0.00331
Nb4 -0.00636 0.00350 -0.00304
Nb5 -0.00646 -0.00145 -0.00812
Nb6 -0.00060 0.00366 0.00446
Nb7 0.05028 -0.01658 0.00166
Nb8 0.05028 0.03125 -0.08613
Eu1 -0.00415 0.01134 -0.00044
Eu2 -0.00261 -0.00323 -0.00587
Eu3 -0.00416 -0.01135 -0.00042
Eu4 -0.00533 -0.00100 0.00387
Eu5 -0.00318 -0.00012 -0.00019
Eu6 -0.00274 0.00022 0.00030

O18 moved by -0.00118 0.00000 0.01495
O1 -0.00434 -0.00071 -0.00053
O2 -0.00496 -0.00618 0.00749
O3 -0.00018 -0.00013 0.00132
O4 0.00063 -0.00588 -0.00664
O5 0.00173 0.00642 -0.00542
O6 -0.00407 0.00275 0.00103
O7 -0.00638 0.00442 0.00355
O8 -0.00071 0.00030 -0.00303
O9 -0.00499 0.00617 0.00747
O10 -0.00436 0.00060 -0.00044
O11 0.00065 0.00583 -0.00659
O12 -0.00017 0.00035 0.00131
O13 -0.00643 -0.00451 0.00338
O14 -0.00021 -0.00140 -0.00216
O15 0.00175 -0.00650 -0.00525
O16 -0.00410 -0.00278 0.00084
O17 -0.01498 0.01130 -0.01226
O18 0.11606 0.00693 -0.19708
O19 -0.00226 -0.00071 0.00147
O20 -0.00769 0.00000 0.00710
O21 0.01874 -0.01520 0.03694
O22 0.02579 -0.01324 0.01176
O23 0.00481 -0.00327 -0.00287
O24 -0.00181 0.00007 -0.00223
O25 0.00284 0.00614 0.03054
O26 -0.01170 0.02189 0.03684
O27 0.00353 -0.00008 -0.00123
O28 -0.00134 0.00025 0.00075
O29 -0.01121 0.01341 0.00259
O30 -0.00131 -0.00053 -0.00128
O31 0.00901 -0.00409 -0.00754
O32 -0.02034 -0.01998 -0.01176
Cr1 -0.00835 0.00270 0.00226
Cr2 -0.01956 0.00663 0.02472
Nb1 0.00611 -0.00347 0.00341
Nb2 0.00643 0.00360 0.00275
Nb3 0.00367 -0.00339 -0.00206
Nb4 0.00365 0.00349 -0.00181
Nb5 0.00803 -0.00328 0.00569
Nb6 0.00217 0.00107 -0.00702
Nb7 -0.05066 0.01103 0.00139
Nb8 -0.04520 -0.02466 0.07983
Eu1 0.00404 0.01132 0.00043
Eu2 0.00038 0.00296 0.00529
Eu3 0.00404 -0.01132 0.00042
Eu4 0.00260 0.00154 -0.00505
Eu5 0.00530 -0.00023 0.00079
Eu6 0.00527 0.00038 0.00087

O18 moved by 0.00000 -0.01500 0.00000
O1 -0.00051 -0.00045 -0.00128
O2 -0.00112 -0.00590 0.00675
O3 0.00326 -0.00023 0.00086
O4 0.00448 -0.00621 -0.00741
O5 0.00590 0.00463 -0.00375
O6 0.00011 0.00097 0.00272
O7 -0.00223 0.00618 0.00519
O8 0.00370 0.00199 -0.00152
O9 -0.00113 0.00590 0.00672
O10 -0.00048 0.00029 -0.00120
O11 0.00453 0.00608 -0.00735
O12 0.00448 0.00100 0.00015
O13 -0.00227 -0.00629 0.00507
O14 0.00362 -0.00309 -0.00075
O15 0.00591 -0.00473 -0.00358
O16 0.00007 -0.00096 0.00253
O17 0.03887 -0.00357 -0.01036
O18 -0.07358 0.18990 -0.01729
O19 0.00245 -0.00060 0.00023
O20 -0.00022 0.00437 0.00105
O21 -0.00381 -0.00224 -0.00618
O22 0.02785 -0.02096 0.00690
O23 0.00346 -0.00338 0.00641
O24 0.00237 0.00204 -0.00038
O25 -0.00243 -0.00100 0.00529
O26 -0.01229 0.01188 0.01520
O27 -0.00575 -0.00086 0.00076
O28 0.00142 0.00068 0.00057
O29 0.00793 -0.01068 -0.00568
O30 0.00251 -0.00204 -0.00025
O31 -0.00963 -0.06647 -0.01086
O32 -0.01486 -0.00972 0.00509
Cr1 0.00919 0.01001 0.00523
Cr2 0.03818 -0.05201 -0.01636
Nb1 -0.00285 -0.00349 0.00197
Nb2 -0.00230 0.00338 0.00212
Nb3 -0.00518 -0.00338 -0.00316
Nb4 -0.00518 0.00348 -0.00289
Nb5 -0.00123 0.00086 -0.00745
Nb6 -0.00251 -0.00057 -0.00148
Nb7 -0.01568 -0.00561 0.01026
Nb8 0.00850 -0.04214 0.01783
Eu1 -0.00317 0.01132 -0.00032
Eu2 0.00042 0.00082 0.00130
Eu3 -0.00316 -0.01133 -0.00034
Eu4 -0.00367 0.00191 -0.00049
Eu5 -0.00210 -0.00016 -0.00022
Eu6 -0.00179 0.00035 0.00041

O18 moved by 0.00000 0.01500 0.00000
O1 -0.00385 -0.00068 -0.00062
O2 -0.00449 -0.00614 0.00742
O3 0.00108 -0.00090 0.00106
O4 0.00113 -0.00584 -0.00674
O5 0.00223 0.00621 -0.00522
O6 -0.00357 0.00255 0.00123
O7 -0.00590 0.00466 0.00377
O8 -0.00025 0.00152 -0.00245
O9 -0.00451 0.00614 0.00739
O10 -0.00388 0.00056 -0.00053
O11 0.00111 0.00595 -0.00676
O12 -0.00012 -0.00015 0.00158
O13 -0.00588 -0.00472 0.00355
O14 -0.00010 -0.00040 -0.00281
O15 0.00224 -0.00629 -0.00504
O16 -0.00359 -0.00254 0.00104
O17 -0.03933 0.00289 0.00887
O18 0.07557 -0.18863 0.01084
O19 -0.00150 -0.00047 0.00108
O20 -0.00020 -0.00440 0.00111
O21 0.00796 0.00104 0.00587
O22 -0.02834 0.02320 -0.00466
O23 -0.00745 0.00230 -0.00598
O24 -0.00117 0.00089 -0.00177
O25 0.00281 0.00119 -0.00710
O26 0.01127 -0.01052 -0.01648
O27 0.00532 0.00089 0.00137
O28 -0.00056 0.00024 0.00073
O29 -0.01202 0.01180 0.00618
O30 -0.00132 -0.00073 -0.00169
O31 0.01325 0.06712 0.01032
O32 0.01365 0.00678 -0.00331
Cr1 -0.00913 -0.01054 -0.00509
Cr2 -0.04148 0.05495 0.01820
Nb1 0.00543 -0.00330 0.00337
Nb2 0.00489 0.00360 0.00273
Nb3 0.00259 -0.00340 -0.00218
Nb4 0.00258 0.00349 -0.00195
Nb5 0.00290 -0.00564 0.00507
Nb6 0.00411 0.00529 -0.00105
Nb7 0.01485 -0.00132 -0.00596
Nb8 -0.00994 0.04573 -0.01506
Eu1 0.00316 0.01129 0.00033
Eu2 -0.00251 -0.00110 -0.00182
Eu3 0.00317 -0.01131 0.00034
Eu4 0.00109 -0.00132 -0.00070
Eu5 0.00427 -0.00020 0.00079
Eu6 0.00440 0.00026 0.00075

O18 moved by -0.01500 0.00000 -0.00005
O1 -0.00748 -0.00094 0.00008
O2 -0.00814 -0.00641 0.00812
O3 -0.00328 -0.00050 0.00216
O4 -0.00257 -0.00562 -0.00604
O5 -0.00172 0.00788 -0.00680
O6 -0.00752 0.00424 -0.00035
O7 -0.00982 0.00295 0.00219
O8 -0.00407 -0.00036 -0.00441
O9 -0.00816 0.00641 0.00809
O10 -0.00751 0.00082 0.00017
O11 -0.00253 0.00565 -0.00599
O12 -0.00352 -0.00045 0.00191
O13 -0.00986 -0.00302 0.00198
O14 -0.00372 0.00107 -0.00359
O15 -0.00171 -0.00797 -0.00663
O16 -0.00754 -0.00423 -0.00054
O17 -0.05328 0.03334 0.00832
O18 0.23247 -0.07594 -0.10033
O19 -0.00519 -0.00061 0.00132
O20 -0.00877 0.00003 0.00793
O21 0.03236 -0.01590 0.02317
O22 -0.00199 0.00108 0.00320
O23 -0.00844 0.00800 -0.00813
O24 -0.00515 -0.00120 -0.00280
O25 0.01924 0.00268 -0.00229
O26 -0.00870 0.01245 0.00095
O27 -0.00408 -0.00560 -0.00303
O28 -0.00413 0.00008 0.00171
O29 -0.00808 0.01522 0.00854
O30 -0.00541 0.00138 -0.00310
O31 0.02778 0.01114 0.00783
O32 -0.00945 -0.00998 0.00435
Cr1 -0.02061 0.00118 0.00315
Cr2 -0.06254 0.02333 0.00860
Nb1 0.01367 -0.00350 0.00425
Nb2 0.01342 0.00372 0.00370
Nb3 0.01093 -0.00341 -0.00115
Nb4 0.01092 0.00351 -0.00092
Nb5 0.01325 -0.00177 0.00278
Nb6 0.01215 0.00210 -0.00130
Nb7 -0.05744 0.00681 -0.01307
Nb8 -0.09198 -0.01013 0.05119
Eu1 0.01001 0.01130 0.00106
Eu2 0.00916 0.00329 0.00366
Eu3 0.01002 -0.01132 0.00105
Eu4 0.00643 -0.00087 -0.00401
Eu5 0.01114 -0.00014 0.00154
Eu6 0.01140 0.00019 0.00150

O18 moved by 0.01500 0.00000 0.00005
O1 0.00311 -0.00018 -0.00198
O2 0.00251 -0.00563 0.00604
O3 0.00760 -0.00062 -0.00025
O4 0.00816 -0.00642 -0.00812
O5 0.00985 0.00296 -0.00215
O6 0.00404 -0.00072 0.00431
O7 0.00166 0.00787 0.00675
O8 0.00749 0.00386 0.00044
O9 0.00252 0.00563 0.00601
O10 0.00314 0.00002 -0.00191
O11 0.00813 0.00639 -0.00811
O12 0.00784 0.00129 -0.00015
O13 0.00168 -0.00798 0.00664
O14 0.00720 -0.00455 -0.00001
O15 0.00984 -0.00303 -0.00201
O16 0.00400 0.00073 0.00412
O17 0.05400 -0.03555 -0.00995
O18 -0.23233 0.07328 0.10035
O19 0.00612 -0.00048 -0.00002
O20 0.00815 0.00000 -0.00562
O21 -0.02837 0.01494 -0.02369
O22 0.00056 0.00211 -0.00120
O23 0.00431 -0.00879 0.00841
O24 0.00633 0.00412 0.00065
O25 -0.01881 -0.00254 0.00027
O26 0.00784 -0.01151 -0.00211
O27 0.00359 0.00549 0.00508
O28 0.00498 0.00082 -0.00042
O29 0.00406 -0.01395 -0.00791
O30 0.00657 -0.00414 0.00114
O31 -0.02348 -0.00994 -0.00836
O32 0.00840 0.00731 -0.00254
Cr1 0.02027 -0.00187 -0.00329
Cr2 0.05954 -0.01946 -0.00670
Nb1 -0.01101 -0.00328 0.00110
Nb2 -0.01075 0.00326 0.00115
Nb3 -0.01347 -0.00336 -0.00419
Nb4 -0.01346 0.00347 -0.00391
Nb5 -0.01156 -0.00296 -0.00513
Nb6 -0.01045 0.00264 -0.00125
Nb7 0.05610 -0.01302 0.01632
Nb8 0.09188 0.01583 -0.05302
Eu1 -0.00998 0.01129 -0.00105
Eu2 -0.01119 -0.00368 -0.00432
Eu3 -0.00999 -0.01133 -0.00104
Eu4 -0.00891 0.00149 0.00295
Eu5 -0.00894 -0.00023 -0.00095
Eu6 -0.00877 0.00042 -0.00035

O21 moved by 0.00118 0.00000 -0.01495
O1 -0.00468 -0.00072 -0.00047
O2 -0.00536 -0.00622 0.00757
O3 -0.00012 -0.00034 0.00145
O4 0.00028 -0.00581 -0.00658
O5 0.00130 0.00660 -0.00558
O6 -0.00449 0.00293 0.00086
O7 -0.00685 0.00422 0.00336
O8 -0.00105 0.00027 -0.00334
O9 -0.00537 0.00620 0.00755
O10 -0.00474 0.00063 -0.00037
O11 0.00022 0.00586 -0.00655
O12 -0.00068 0.00027 0.00135
O13 -0.00687 -0.00433 0.00320
O14 -0.00092 -0.00099 -0.00277
O15 0.00131 -0.00668 -0.00542
O16 -0.00450 -0.00294 0.00069
O17 -0.00382 0.01234 -0.01953
O18 0.02128 -0.00568 -0.03548
O19 -0.00274 -0.00176 0.00026
O20 -0.00795 -0.00573 0.00424
O21 0.09169 -0.03873 0.22763
O22 0.01103 0.00623 -0.00059
O23 -0.00073 -0.00088 -0.02783
O24 -0.00183 0.00023 -0.00226
O25 0.00616 0.00962 0.00723
O26 0.00060 0.00168 0.00944
O27 0.00850 -0.00672 -0.00145
O28 -0.00054 -0.00032 0.00063
O29 -0.01387 0.01163 -0.00102
O30 -0.00248 -0.00012 -0.00198
O31 0.01213 0.00610 -0.02425
O32 -0.01750 -0.00966 -0.00859
Cr1 0.01264 -0.02915 -0.03513
Cr2 -0.02480 0.00323 -0.03955
Nb1 0.00705 -0.00340 0.00365
Nb2 0.00731 0.00352 0.00286
Nb3 0.00455 -0.00340 -0.00193
Nb4 0.00453 0.00349 -0.00172
Nb5 0.00390 -0.00349 0.00801
Nb6 0.00672 0.00659 -0.00538
Nb7 -0.02516 -0.02155 0.01072
Nb8 -0.08141 0.06349 -0.06517
Eu1 0.00482 0.01130 0.00051
Eu2 0.00188 0.00201 0.00463
Eu3 0.00480 -0.01132 0.00051
Eu4 0.00382 0.00160 -0.00526
Eu5 0.00599 -0.00024 0.00119
Eu6 0.00594 0.00014 0.00066

O21 moved by -0.00118 0.00000 0.01495
O1 0.00034 -0.00040 -0.00143
O2 -0.00023 -0.00583 0.00655
O3 0.00447 -0.00080 0.00046
O4 0.00533 -0.00624 -0.00756
O5 0.00686 0.00421 -0.00337
O6 0.00107 0.00058 0.00312
O7 -0.00129 0.00662 0.00560
O8 0.00447 0.00324 -0.00063
O9 -0.00026 0.00584 0.00654
O10 0.00041 0.00021 -0.00137
O11 0.00543 0.00618 -0.00755
O12 0.00502 0.00056 0.00040
O13 -0.00131 -0.00667 0.00542
O14 0.00442 -0.00250 -0.00081
O15 0.00689 -0.00430 -0.00319
O16 0.00102 -0.00055 0.00290
O17 0.00272 -0.01320 0.01816
O18 -0.02087 0.00542 0.03341
O19 0.00371 0.00067 0.00104
O20 0.00753 0.00574 -0.00187
O21 -0.08667 0.04066 -0.22329
O22 -0.01220 -0.00331 0.00275
O23 -0.00359 -0.00005 0.02791
O24 0.00307 0.00271 0.00014
O25 -0.00589 -0.00970 -0.00927
O26 -0.00139 -0.00083 -0.01096
O27 -0.00889 0.00670 0.00354
O28 0.00143 0.00121 0.00070
O29 0.00995 -0.01062 0.00169
O30 0.00367 -0.00264 0.00004
O31 -0.00821 -0.00465 0.02363
O32 0.01642 0.00699 0.01047
Cr1 -0.01398 0.03004 0.03556
Cr2 0.02156 -0.00347 0.03327
Nb1 -0.00444 -0.00337 0.00170
Nb2 -0.00470 0.00346 0.00198
Nb3 -0.00717 -0.00337 -0.00343
Nb4 -0.00715 0.00348 -0.00313
Nb5 -0.00225 -0.00124 -0.01039
Nb6 -0.00509 -0.00184 0.00287
Nb7 0.02334 0.01678 -0.00847
Nb8 0.08367 -0.06269 0.06913
Eu1 -0.00485 0.01134 -0.00050
Eu2 -0.00400 -0.00236 -0.00517
Eu3 -0.00484 -0.01134 -0.00051
Eu4 -0.00628 -0.00100 0.00413
Eu5 -0.00390 -0.00011 -0.00066
Eu6 -0.00342 0.00045 0.00044

O21 moved by 0.00000 -0.01500 0.00000
O1 0.00117 -0.00030 -0.00163
O2 0.00050 -0.00579 0.00640
O3 0.00563 -0.00101 0.00015
O4 0.00616 -0.00626 -0.00771
O5 0.00771 0.00387 -0.00304
O6 0.00185 0.00020 0.00340
O7 -0.00046 0.00699 0.00595
O8 0.00515 0.00345 -0.00032
O9 0.00051 0.00579 0.00638
O10 0.00113 0.00020 -0.00153
O11 0.00617 0.00628 -0.00768
O12 0.00568 0.00060 0.00028
O13 -0.00045 -0.00703 0.00578
O14 0.00529 -0.00298 -0.00047
O15 0.00770 -0.00394 -0.00290
O16 0.00184 -0.00021 0.00323
O17 0.00291 -0.01621 0.01111
O18 -0.01532 -0.00159 0.01286
O19 0.00300 -0.00206 -0.00021
O20 -0.00863 -0.00281 -0.00229
O21 -0.11460 0.20634 -0.05246
O22 -0.01164 -0.00148 0.00276
O23 -0.00243 0.00805 0.00061
O24 0.00419 0.00359 0.00047
O25 -0.01028 -0.06671 -0.00638
O26 0.00787 -0.01114 -0.01184
O27 0.01423 -0.01116 -0.01064
O28 0.00537 -0.00158 0.00079
O29 0.01398 -0.00659 0.01260
O30 0.00351 -0.00258 -0.00006
O31 -0.00977 -0.00955 -0.00661
O32 0.00803 0.01500 0.00514
Cr1 0.02346 -0.03311 -0.00254
Cr2 0.00562 -0.03284 -0.01646
Nb1 -0.00621 -0.00326 0.00172
Nb2 -0.00652 0.00344 0.00160
Nb3 -0.00891 -0.00341 -0.00361
Nb4 -0.00892 0.00349 -0.00338
Nb5 -0.00734 0.00034 0.00320
Nb6 -0.00072 0.00541 -0.00711
Nb7 0.02812 0.03191 -0.00235
Nb8 0.07188 -0.06885 0.06897
Eu1 -0.00627 0.01132 -0.00066
Eu2 -0.00714 -0.00331 -0.00244
Eu3 -0.00629 -0.01140 -0.00066
Eu4 -0.00693 0.00100 0.00175
Eu5 -0.00487 -0.00018 0.00012
Eu6 -0.00497 0.00005 -0.00033

O21 moved by 0.00000 0.01500 0.00000
O1 -0.00552 -0.00084 -0.00030
O2 -0.00613 -0.00626 0.00772
O3 -0.00123 -0.00013 0.00176
O4 -0.00051 -0.00578 -0.00641
O5 0.00047 0.00695 -0.00593
O6 -0.00529 0.00330 0.00055
O7 -0.00769 0.00385 0.00301
O8 -0.00167 0.00006 -0.00361
O9 -0.00614 0.00627 0.00770
O10 -0.00548 0.00065 -0.00023
O11 -0.00052 0.00578 -0.00640
O12 -0.00129 0.00025 0.00148
O13 -0.00770 -0.00396 0.00289
O14 -0.00174 -0.00052 -0.00308
O15 0.00049 -0.00704 -0.00575
O16 -0.00534 -0.00327 0.00034
O17 -0.00390 0.01518 -0.01249
O18 0.01561 0.00166 -0.01491
O19 -0.00202 0.00100 0.00153
O20 0.00816 0.00289 0.00440
O21 0.11787 -0.20909 0.04559
O22 0.01059 0.00429 -0.00061
O23 -0.00129 -0.00919 -0.00014
O24 -0.00301 -0.00068 -0.00264
O25 0.01079 0.06688 0.00431
O26 -0.00859 0.01202 0.01044
O27 -0.01498 0.01130 0.01297
O28 -0.00452 0.00251 0.00049
O29 -0.01815 0.00752 -0.01227
O30 -0.00232 -0.00019 -0.00188
O31 0.01371 0.01043 0.00603
O32 -0.00904 -0.01739 -0.00324
Cr1 -0.02625 0.03633 0.00459
Cr2 -0.00556 0.03357 0.01667
Nb1 0.00877 -0.00353 0.00364
Nb2 0.00908 0.00356 0.00324
Nb3 0.00629 -0.00338 -0.00176
Nb4 0.00630 0.00349 -0.00147
Nb5 0.00906 -0.00506 -0.00571
Nb6 0.00225 -0.00081 0.00461
Nb7 -0.03006 -0.03681 0.00511
Nb8 -0.06974 0.07129 -0.06242
Eu1 0.00625 0.01132 0.00064
Eu2 0.00492 0.00299 0.00180
Eu3 0.00627 -0.01133 0.00067
Eu4 0.00425 -0.00046 -0.00296
Eu5 0.00704 -0.00017 0.00049
Eu6 0.00758 0.00054 0.00152

O21 moved by -0.01500 0.00000 -0.00005
O1 -0.00822 -0.00101 0.00022
O2 -0.00884 -0.00644 0.00827
O3 -0.00386 -0.00002 0.00210
O4 -0.00321 -0.00561 -0.00589
O5 -0.00247 0.00820 -0.00711
O6 -0.00823 0.00454 -0.00066
O7 -0.01062 0.00265 0.00182
O8 -0.00494 -0.00127 -0.00476
O9 -0.00884 0.00648 0.00824
O10 -0.00816 0.00086 0.00027
O11 -0.00321 0.00555 -0.00586
O12 -0.00375 0.00007 0.00203
O13 -0.01061 -0.00267 0.00173
O14 -0.00460 0.00075 -0.00443
O15 -0.00245 -0.00831 -0.00690
O16 -0.00828 -0.00455 -0.00084
O17 -0.00368 0.01669 -0.01889
O18 0.03055 -0.00585 -0.01578
O19 -0.00496 -0.00073 0.00176
O20 -0.00668 -0.00554 -0.00633
O21 0.23825 -0.11600 0.10669
O22 -0.00150 -0.00815 0.00662
O23 -0.01535 0.00008 0.00070
O24 -0.00617 -0.00124 -0.00326
O25 0.02578 0.01146 -0.00613
O26 -0.00761 0.01384 0.01040
O27 -0.00627 0.00997 0.00986
O28 -0.00631 0.00079 0.00113
O29 -0.01935 0.01687 -0.01326
O30 -0.00559 0.00162 -0.00317
O31 0.02771 0.01218 0.01187
O32 -0.02020 -0.00806 -0.01322
Cr1 -0.05592 0.00610 -0.00093
Cr2 -0.05890 0.00476 -0.00701
Nb1 0.01512 -0.00332 0.00446
Nb2 0.01518 0.00349 0.00407
Nb3 0.01249 -0.00341 -0.00099
Nb4 0.01251 0.00351 -0.00069
Nb5 0.01022 -0.00147 -0.00170
Nb6 0.01443 0.00517 0.00392
Nb7 -0.04699 -0.01081 -0.00561
Nb8 -0.10299 0.05601 -0.05969
Eu1 0.01125 0.01129 0.00113
Eu2 0.00946 0.00118 0.00288
Eu3 0.01137 -0.01134 0.00120
Eu4 0.00955 0.00157 -0.00142
Eu5 0.01237 -0.00018 0.00125
Eu6 0.01247 0.00030 0.00193

O21 moved by 0.01500 0.00000 0.00005
O1 0.00389 -0.00011 -0.00214
O2 0.00324 -0.00558 0.00589
O3 0.00822 -0.00110 -0.00020
O4 0.00884 -0.00644 -0.00825
O5 0.01063 0.00262 -0.00184
O6 0.00481 -0.00105 0.00463
O7 0.00249 0.00821 0.00710
O8 0.00839 0.00479 0.00081
O9 0.00324 0.00558 0.00587
O10 0.00383 -0.00001 -0.00203
O11 0.00884 0.00648 -0.00824
O12 0.00809 0.00078 -0.00028
O13 0.00249 -0.00831 0.00694
O14 0.00811 -0.00425 0.00085
O15 0.01063 -0.00270 -0.00169
O16 0.00480 0.00107 0.00442
O17 0.00281 -0.01800 0.01781
O18 -0.03042 0.00598 0.01384
O19 0.00596 -0.00035 -0.00045
O20 0.00606 0.00539 0.00830
O21 -0.23439 0.11673 -0.11096
O22 0.00035 0.01121 -0.00456
O23 0.01112 -0.00104 0.00011
O24 0.00737 0.00418 0.00112
O25 -0.02557 -0.01149 0.00403
O26 0.00696 -0.01322 -0.01189
O27 0.00586 -0.00991 -0.00767
O28 0.00720 0.00013 0.00015
O29 0.01494 -0.01537 0.01339
O30 0.00681 -0.00441 0.00124
O31 -0.02375 -0.01133 -0.01245
O32 0.01944 0.00537 0.01550
Cr1 0.05442 -0.00450 0.00192
Cr2 0.05823 -0.00422 0.00533
Nb1 -0.01255 -0.00345 0.00089
Nb2 -0.01261 0.00348 0.00077
Nb3 -0.01513 -0.00338 -0.00436
Nb4 -0.01514 0.00347 -0.00415
Nb5 -0.00860 -0.00324 -0.00072
Nb6 -0.01284 -0.00043 -0.00643
Nb7 0.04585 0.00631 0.00791
Nb8 0.10370 -0.05540 0.06652
Eu1 -0.01136 0.01129 -0.00120
Eu2 -0.01159 -0.00156 -0.00348
Eu3 -0.01136 -0.01132 -0.00120
Eu4 -0.01210 -0.00099 0.00029
Eu5 -0.01027 -0.00017 -0.00067
Eu6 -0.00995 0.00028 -0.00076

O22 moved by 0.00118 0.00000 -0.01495
O1 -0.00389 -0.00069 -0.00061
O2 -0.00452 -0.00615 0.00738
O3 0.00117 -0.00391 0.00532
O4 0.00110 -0.00554 -0.00657
O5 0.00221 0.00620 -0.00524
O6 -0.00360 0.00256 0.00123
O7 -0.00607 0.00443 0.00357
O8 0.00273 0.00570 -0.00930
O9 -0.00455 0.00615 0.00737
O10 -0.00389 0.00054 -0.00053
O11 0.00139 0.00636 -0.00696
O12 0.00151 -0.00483 -0.00468
O13 -0.00599 -0.00490 0.00371
O14 -0.00521 0.00456 -0.00067
O15 0.00223 -0.00629 -0.00508
O16 -0.00363 -0.00255 0.00104
O17 0.01071 0.01965 -0.02588
O18 0.00256 0.00334 -0.00922
O19 -0.00121 -0.00050 0.00087
O20 -0.00147 -0.00053 0.00194
O21 0.00759 0.00208 -0.00243
O22 0.05710 -0.02895 0.13859
O23 -0.00361 -0.00178 -0.00089
O24 -0.00123 0.00063 -0.00170
O25 0.00427 -0.00535 0.01071
O26 0.00789 -0.00968 0.00147
O27 -0.00185 0.00056 0.00110
O28 -0.00125 0.00049 0.00091
O29 -0.00368 0.00118 -0.00067
O30 -0.00126 -0.00058 -0.00162
O31 -0.01077 -0.00295 -0.00940
O32 0.00899 0.00459 -0.03494
Cr1 0.00084 0.00139 0.00510
Cr2 0.00313 0.00268 -0.00352
Nb1 0.00378 -0.00371 0.00277
Nb2 0.00612 0.00146 0.00410
Nb3 0.00264 -0.00341 -0.00219
Nb4 0.00263 0.00351 -0.00194
Nb5 0.00487 -0.00260 -0.00080
Nb6 0.00425 0.00224 -0.00054
Nb7 -0.06071 0.04761 -0.04739
Nb8 -0.01131 -0.00571 0.01392
Eu1 0.00321 0.01141 0.00033
Eu2 0.00220 -0.01795 -0.01653
Eu3 0.00326 -0.01137 0.00037
Eu4 -0.01753 -0.00949 -0.01410
Eu5 0.00430 -0.00020 0.00066
Eu6 0.00454 0.00032 0.00095

O22 moved by -0.00118 0.00000 0.01495
O1 -0.00044 -0.00043 -0.00129
O2 -0.00108 -0.00590 0.00673
O3 0.00325 0.00280 -0.00348
O4 0.00457 -0.00651 -0.00755
O5 0.00596 0.00461 -0.00372
O6 0.00016 0.00095 0.00273
O7 -0.00203 0.00640 0.00542
O8 0.00087 -0.00222 0.00549
O9 -0.00108 0.00590 0.00671
O10 -0.00044 0.00030 -0.00121
O11 0.00431 0.00570 -0.00715
O12 0.00290 0.00584 0.00651
O13 -0.00212 -0.00611 0.00497
O14 0.00872 -0.00811 -0.00301
O15 0.00597 -0.00470 -0.00356
O16 0.00013 -0.00095 0.00255
O17 -0.01196 -0.02038 0.02460
O18 -0.00205 -0.00376 0.00741
O19 0.00223 -0.00057 0.00041
O20 0.00107 0.00057 0.00020
O21 -0.00370 -0.00304 0.00187
O22 -0.05980 0.03141 -0.13918
O23 -0.00031 0.00078 0.00138
O24 0.00250 0.00235 -0.00044
O25 -0.00393 0.00530 -0.01287
O26 -0.00889 0.01054 -0.00297
O27 0.00144 -0.00057 0.00104
O28 0.00216 0.00041 0.00036
O29 -0.00025 -0.00019 0.00114
O30 0.00252 -0.00223 -0.00031
O31 0.01467 0.00405 0.00901
O32 -0.01047 -0.00810 0.03700
Cr1 -0.00085 -0.00195 -0.00514
Cr2 -0.00323 -0.00210 0.00360
Nb1 -0.00132 -0.00310 0.00255
Nb2 -0.00359 0.00551 0.00076
Nb3 -0.00530 -0.00339 -0.00317
Nb4 -0.00531 0.00349 -0.00292
Nb5 -0.00330 -0.00212 -0.00164
Nb6 -0.00269 0.00248 -0.00200
Nb7 0.05902 -0.05185 0.05064
Nb8 0.01013 0.01059 -0.01140
Eu1 -0.00328 0.01126 -0.00035
Eu2 -0.00391 0.01718 0.01588
Eu3 -0.00332 -0.01132 -0.00038
Eu4 0.01632 0.01108 0.01461
Eu5 -0.00219 -0.00019 -0.00007
Eu6 -0.00198 0.00030 0.00024

O22 moved by 0.00000 -0.01500 0.00000
O1 0.00095 -0.00033 -0.00155
O2 0.00033 -0.00581 0.00644
O3 0.00196 -0.00549 0.00392
O4 0.00556 -0.00656 -0.00814
O5 0.00746 0.00397 -0.00313
O6 0.00166 0.00031 0.00335
O7 -0.00027 0.00706 0.00627
O8 0.00334 0.00693 -0.00541
O9 0.00028 0.00579 0.00644
O10 0.00095 0.00019 -0.00147
O11 0.00599 0.00604 -0.00695
O12 0.00695 -0.00491 -0.00619
O13 -0.00112 -0.00658 0.00528
O14 0.01150 -0.00275 0.00588
O15 0.00750 -0.00403 -0.00294
O16 0.00162 -0.00030 0.00317
O17 -0.01821 -0.02082 0.02244
O18 -0.00032 -0.02205 0.01370
O19 0.00356 -0.00058 0.00015
O20 0.00244 0.00059 -0.00009
O21 -0.00775 -0.00332 0.00375
O22 -0.15620 0.26959 -0.03965
O23 0.00071 0.00163 0.00170
O24 0.00399 0.00305 0.00007
O25 0.00888 -0.00830 -0.01920
O26 -0.01050 -0.05645 -0.00884
O27 0.00254 -0.00065 0.00044
O28 0.00349 0.00042 0.00016
O29 0.00101 -0.00070 0.00174
O30 0.00397 -0.00291 0.00014
O31 0.00866 0.01650 0.00860
O32 -0.01932 -0.01848 -0.00693
Cr1 -0.00432 -0.00566 -0.00335
Cr2 -0.00300 -0.00094 0.00577
Nb1 -0.00370 -0.00345 0.00163
Nb2 -0.00715 0.00581 0.00008
Nb3 -0.00843 -0.00339 -0.00357
Nb4 -0.00843 0.00349 -0.00330
Nb5 -0.00634 -0.00227 -0.00222
Nb6 -0.00559 0.00274 -0.00213
Nb7 0.14867 -0.15008 0.05567
Nb8 0.02586 0.03473 -0.00211
Eu1 -0.00593 0.01128 -0.00050
Eu2 0.01305 -0.00211 -0.00094
Eu3 -0.00587 -0.01136 -0.00075
Eu4 -0.00110 -0.02995 -0.02703
Eu5 -0.00479 -0.00022 -0.00033
Eu6 -0.00459 0.00033 -0.00005

O22 moved by 0.00000 0.01500 0.00000
O1 -0.00530 -0.00079 -0.00035
O2 -0.00593 -0.00625 0.00767
O3 0.00239 0.00423 -0.00194
O4 0.00006 -0.00551 -0.00598
O5 0.00070 0.00684 -0.00585
O6 -0.00511 0.00320 0.00061
O7 -0.00784 0.00377 0.00272
O8 0.00007 -0.00334 0.00141
O9 -0.00594 0.00626 0.00764
O10 -0.00530 0.00065 -0.00027
O11 -0.00030 0.00600 -0.00714
O12 -0.00250 0.00559 0.00776
O13 -0.00705 -0.00441 0.00335
O14 -0.00796 -0.00062 -0.00937
O15 0.00070 -0.00695 -0.00568
O16 -0.00514 -0.00319 0.00042
O17 0.01726 0.01970 -0.02394
O18 0.00083 0.02208 -0.01581
O19 -0.00259 -0.00047 0.00111
O20 -0.00288 -0.00056 0.00226
O21 0.01166 0.00244 -0.00427
O22 0.16314 -0.27252 0.04631
O23 -0.00467 -0.00264 -0.00123
O24 -0.00275 -0.00008 -0.00224
O25 -0.00849 0.00822 0.01720
O26 0.00954 0.05767 0.00808
O27 -0.00297 0.00065 0.00171
O28 -0.00262 0.00047 0.00109
O29 -0.00498 0.00170 -0.00127
O30 -0.00275 0.00010 -0.00210
O31 -0.00470 -0.01588 -0.00915
O32 0.01807 0.01593 0.00883
Cr1 0.00429 0.00510 0.00337
Cr2 0.00301 0.00152 -0.00579
Nb1 0.00631 -0.00332 0.00372
Nb2 0.00970 0.00118 0.00477
Nb3 0.00582 -0.00343 -0.00179
Nb4 0.00582 0.00352 -0.00155
Nb5 0.00799 -0.00245 -0.00021
Nb6 0.00723 0.00197 -0.00040
Nb7 -0.16056 0.15240 -0.05813
Nb8 -0.02731 -0.03001 0.00442
Eu1 0.00590 0.01140 0.00050
Eu2 -0.01403 0.00037 -0.00031
Eu3 0.00584 -0.01131 0.00075
Eu4 -0.00070 0.03063 0.02682
Eu5 0.00694 -0.00018 0.00098
Eu6 0.00717 0.00031 0.00127

O22 moved by -0.01500 0.00000 -0.00005
O1 -0.00897 -0.00106 0.00036
O2 -0.00962 -0.00651 0.00841
O3 -0.00283 -0.00198 -0.00015
O4 -0.00404 -0.00553 -0.00570
O5 -0.00333 0.00858 -0.00744
O6 -0.00911 0.00492 -0.00101
O7 -0.01166 0.00247 0.00161
O8 -0.00951 0.00051 -0.00224
O9 -0.00963 0.00652 0.00839
O10 -0.00898 0.00092 0.00044
O11 -0.00350 0.00552 -0.00597
O12 -0.00119 -0.00055 0.00268
O13 -0.01137 -0.00237 0.00127
O14 -0.01375 0.00802 -0.01070
O15 -0.00334 -0.00866 -0.00729
O16 -0.00913 -0.00491 -0.00118
O17 0.04046 -0.00073 -0.01099
O18 -0.00107 0.02836 -0.02801
O19 -0.00618 -0.00050 0.00169
O20 -0.00596 -0.00175 0.00306
O21 0.00103 -0.01169 0.01139
O22 0.23737 -0.16262 0.08071
O23 -0.00874 -0.00413 -0.00276
O24 -0.00679 -0.00189 -0.00353
O25 -0.00882 0.01433 0.01839
O26 0.03165 0.00468 -0.00257
O27 -0.00621 0.00190 0.00251
O28 -0.00623 0.00049 0.00170
O29 -0.00817 0.00343 -0.00335
O30 -0.00682 0.00196 -0.00345
O31 -0.01800 -0.00811 -0.01902
O32 0.03138 0.01743 0.01319
Cr1 0.00981 0.00292 0.00614
Cr2 0.01125 0.00365 -0.00580
Nb1 0.01791 -0.00051 0.00426
Nb2 0.01497 0.00056 0.00737
Nb3 0.01431 -0.00341 -0.00074
Nb4 0.01431 0.00350 -0.00049
Nb5 0.01607 -0.00253 0.00084
Nb6 0.01566 0.00215 0.00105
Nb7 -0.17956 0.11928 -0.05054
Nb8 -0.05826 -0.01279 0.00020
Eu1 0.01287 0.01132 0.00137
Eu2 -0.03308 -0.00316 -0.00583
Eu3 0.01284 -0.01138 0.00135
Eu4 -0.03596 0.00323 -0.00319
Eu5 0.01384 -0.00011 0.00163
Eu6 0.01409 0.00024 0.00194

O22 moved by 0.01500 0.00000 0.00005
O1 0.00464 -0.00006 -0.00228
O2 0.00403 -0.00553 0.00573
O3 0.00725 0.00090 0.00208
O4 0.00969 -0.00651 -0.00846
O5 0.01150 0.00223 -0.00151
O6 0.00566 -0.00142 0.00496
O7 0.00357 0.00838 0.00736
O8 0.01315 0.00304 -0.00183
O9 0.00402 0.00553 0.00570
O10 0.00465 -0.00007 -0.00220
O11 0.00917 0.00652 -0.00813
O12 0.00551 0.00138 -0.00093
O13 0.00325 -0.00865 0.00737
O14 0.01764 -0.01171 0.00733
O15 0.01153 -0.00232 -0.00132
O16 0.00563 0.00142 0.00478
O17 -0.04136 -0.00065 0.00989
O18 0.00131 -0.02785 0.02547
O19 0.00716 -0.00057 -0.00041
O20 0.00552 0.00177 -0.00089
O21 0.00290 0.01055 -0.01175
O22 -0.23344 0.15695 -0.07477
O23 0.00478 0.00311 0.00323
O24 0.00801 0.00484 0.00138
O25 0.00911 -0.01416 -0.02029
O26 -0.03244 -0.00414 0.00118
O27 0.00578 -0.00191 -0.00037
O28 0.00711 0.00041 -0.00042
O29 0.00420 -0.00242 0.00380
O30 0.00802 -0.00475 0.00150
O31 0.02160 0.00897 0.01821
O32 -0.03257 -0.01998 -0.01119
Cr1 -0.00986 -0.00343 -0.00604
Cr2 -0.01130 -0.00305 0.00569
Nb1 -0.01538 -0.00630 0.00109
Nb2 -0.01241 0.00648 -0.00260
Nb3 -0.01696 -0.00339 -0.00461
Nb4 -0.01696 0.00349 -0.00436
Nb5 -0.01444 -0.00219 -0.00327
Nb6 -0.01405 0.00257 -0.00358
Nb7 0.17199 -0.11436 0.04854
Nb8 0.05602 0.01724 0.00250
Eu1 -0.01293 0.01129 -0.00137
Eu2 0.03167 0.00184 0.00487
Eu3 -0.01289 -0.01128 -0.00135
Eu4 0.03403 -0.00231 0.00298
Eu5 -0.01170 -0.00026 -0.00102
Eu6 -0.01150 0.00037 -0.00074

O25 moved by 0.00118 0.00000 -0.01495
O1 0.00004 -0.00039 -0.00142
O2 -0.00057 -0.00587 0.00661
O3 0.00459 -0.00063 0.00053
O4 0.00505 -0.00621 -0.00753
O5 0.00646 0.00439 -0.00352
O6 0.00067 0.00068 0.00293
O7 -0.00168 0.00643 0.00546
O8 0.00376 0.00210 -0.00157
O9 -0.00062 0.00583 0.00662
O10 0.00002 0.00028 -0.00133
O11 0.00508 0.00620 -0.00748
O12 0.00461 0.00089 0.00052
O13 -0.00173 -0.00652 0.00528
O14 0.00425 -0.00323 -0.00069
O15 0.00650 -0.00447 -0.00334
O16 0.00063 -0.00072 0.00274
O17 0.01134 0.02138 -0.03874
O18 -0.00253 0.00664 -0.03254
O19 0.00228 -0.00075 0.00054
O20 -0.00395 -0.00016 0.00346
O21 -0.00523 -0.00490 0.00689
O22 0.01956 -0.01760 0.01444
O23 0.00726 0.01246 -0.00230
O24 0.00253 0.00234 -0.00076
O25 -0.12199 0.00940 0.20239
O26 0.01365 0.01209 0.01145
O27 0.00720 -0.00005 -0.00499
O28 0.00322 0.00029 -0.00017
O29 -0.00875 -0.00211 0.00340
O30 0.00303 -0.00279 0.00019
O31 -0.01540 -0.01493 -0.03798
O32 -0.02724 -0.01619 -0.00955
Cr1 0.01828 0.00472 -0.02370
Cr2 0.00869 0.00338 -0.00251
Nb1 -0.00395 -0.00330 0.00234
Nb2 -0.00363 0.00341 0.00168
Nb3 -0.00637 -0.00342 -0.00332
Nb4 -0.00638 0.00350 -0.00305
Nb5 -0.00060 -0.00366 0.00451
Nb6 -0.00646 0.00144 -0.00817
Nb7 0.05027 -0.03124 -0.08618
Nb8 0.05028 0.01659 0.00171
Eu1 -0.00414 0.01135 -0.00045
Eu2 -0.00510 0.00113 0.00412
Eu3 -0.00418 -0.01135 -0.00044
Eu4 -0.00284 0.00342 -0.00624
Eu5 -0.00294 -0.00008 0.00005
Eu6 -0.00295 0.00022 0.00014

O25 moved by -0.00118 0.00000 0.01495
O1 -0.00436 -0.00074 -0.00054
O2 -0.00498 -0.00617 0.00751
O3 -0.00018 -0.00050 0.00141
O4 0.00062 -0.00583 -0.00662
O5 0.00172 0.00643 -0.00541
O6 -0.00407 0.00277 0.00103
O7 -0.00642 0.00442 0.00352
O8 -0.00025 0.00139 -0.00235
O9 -0.00498 0.00619 0.00748
O10 -0.00434 0.00057 -0.00047
O11 0.00062 0.00587 -0.00663
O12 -0.00019 -0.00001 0.00126
O13 -0.00640 -0.00449 0.00336
O14 -0.00067 -0.00026 -0.00283
O15 0.00172 -0.00651 -0.00525
O16 -0.00410 -0.00272 0.00084
O17 -0.01175 -0.02197 0.03687
O18 0.00284 -0.00612 0.03054
O19 -0.00127 -0.00032 0.00072
O20 0.00354 0.00011 -0.00124
O21 0.00902 0.00409 -0.00754
O22 -0.02035 0.02008 -0.01165
O23 -0.01120 -0.01339 0.00261
O24 -0.00129 0.00064 -0.00138
O25 0.11606 -0.00692 -0.19707
O26 -0.01493 -0.01139 -0.01222
O27 -0.00767 0.00000 0.00708
O28 -0.00230 0.00061 0.00144
O29 0.00483 0.00324 -0.00286
O30 -0.00181 -0.00002 -0.00214
O31 0.01874 0.01520 0.03694
O32 0.02580 0.01329 0.01167
Cr1 -0.01956 -0.00663 0.02472
Cr2 -0.00835 -0.00270 0.00227
Nb1 0.00643 -0.00352 0.00301
Nb2 0.00612 0.00358 0.00316
Nb3 0.00366 -0.00340 -0.00207
Nb4 0.00367 0.00350 -0.00180
Nb5 0.00216 -0.00106 -0.00699
Nb6 0.00801 0.00327 0.00563
Nb7 -0.04520 0.02467 0.07979
Nb8 -0.05065 -0.01104 0.00144
Eu1 0.00407 0.01127 0.00042
Eu2 0.00282 -0.00143 -0.00484
Eu3 0.00408 -0.01132 0.00044
Eu4 0.00018 -0.00283 0.00493
Eu5 0.00504 -0.00026 0.00066
Eu6 0.00550 0.00036 0.00114

O25 moved by 0.00000 -0.01500 0.00000
O1 -0.00389 -0.00071 -0.00062
O2 -0.00450 -0.00614 0.00741
O3 -0.00012 0.00000 0.00167
O4 0.00109 -0.00595 -0.00678
O5 0.00222 0.00621 -0.00522
O6 -0.00357 0.00255 0.00123
O7 -0.00588 0.00463 0.00373
O8 -0.00014 0.00040 -0.00300
O9 -0.00452 0.00614 0.00739
O10 -0.00386 0.00053 -0.00054
O11 0.00115 0.00584 -0.00672
O12 0.00108 0.00076 0.00098
O13 -0.00593 -0.00474 0.00359
O14 -0.00022 -0.00150 -0.00225
O15 0.00224 -0.00630 -0.00504
O16 -0.00361 -0.00253 0.00103
O17 0.01122 0.01043 -0.01649
O18 0.00281 -0.00118 -0.00710
O19 -0.00050 -0.00032 0.00074
O20 0.00534 -0.00088 0.00137
O21 0.01325 -0.06713 0.01032
O22 0.01364 -0.00670 -0.00321
O23 -0.01200 -0.01179 0.00619
O24 -0.00130 0.00082 -0.00179
O25 0.07557 0.18865 0.01085
O26 -0.03928 -0.00298 0.00887
O27 -0.00019 0.00441 0.00110
O28 -0.00154 0.00039 0.00108
O29 -0.00744 -0.00231 -0.00598
O30 -0.00117 -0.00081 -0.00167
O31 0.00797 -0.00104 0.00588
O32 -0.02833 -0.02312 -0.00476
Cr1 -0.04148 -0.05494 0.01820
Cr2 -0.00912 0.01054 -0.00508
Nb1 0.00490 -0.00350 0.00299
Nb2 0.00543 0.00340 0.00312
Nb3 0.00259 -0.00340 -0.00220
Nb4 0.00259 0.00350 -0.00193
Nb5 0.00410 -0.00529 -0.00101
Nb6 0.00288 0.00564 0.00502
Nb7 -0.00994 -0.04573 -0.01511
Nb8 0.01486 0.00132 -0.00591
Eu1 0.00320 0.01130 0.00034
Eu2 0.00130 0.00145 -0.00042
Eu3 0.00318 -0.01131 0.00033
Eu4 -0.00272 0.00121 -0.00211
Eu5 0.00419 -0.00013 0.00046
Eu6 0.00449 0.00031 0.00109

O25 moved by 0.00000 0.01500 0.00000
O1 -0.00048 -0.00043 -0.00128
O2 -0.00111 -0.00589 0.00675
O3 0.00449 -0.00114 0.00022
O4 0.00453 -0.00608 -0.00738
O5 0.00591 0.00464 -0.00373
O6 0.00009 0.00097 0.00271
O7 -0.00225 0.00623 0.00523
O8 0.00361 0.00312 -0.00093
O9 -0.00112 0.00590 0.00673
O10 -0.00051 0.00031 -0.00120
O11 0.00449 0.00620 -0.00740
O12 0.00328 0.00009 0.00077
O13 -0.00221 -0.00628 0.00503
O14 0.00376 -0.00200 -0.00132
O15 0.00591 -0.00472 -0.00358
O16 0.00007 -0.00097 0.00252
O17 -0.01235 -0.01196 0.01522
O18 -0.00245 0.00102 0.00529
O19 0.00146 -0.00075 0.00056
O20 -0.00576 0.00087 0.00076
O21 -0.00965 0.06648 -0.01088
O22 -0.01488 0.00981 0.00520
O23 0.00792 0.01067 -0.00569
O24 0.00251 0.00212 -0.00036
O25 -0.07360 -0.18990 -0.01727
O26 0.03891 0.00348 -0.01035
O27 -0.00023 -0.00436 0.00104
O28 0.00239 0.00052 0.00022
O29 0.00345 0.00339 0.00640
O30 0.00235 -0.00197 -0.00029
O31 -0.00384 0.00222 -0.00619
O32 0.02785 0.02103 0.00681
Cr1 0.03818 0.05201 -0.01636
Cr2 0.00919 -0.01000 0.00523
Nb1 -0.00232 -0.00329 0.00236
Nb2 -0.00286 0.00359 0.00171
Nb3 -0.00517 -0.00339 -0.00314
Nb4 -0.00518 0.00348 -0.00290
Nb5 -0.00249 0.00057 -0.00143
Nb6 -0.00122 -0.00087 -0.00749
Nb7 0.00851 0.04215 0.01779
Nb8 -0.01567 0.00561 0.01031
Eu1 -0.00319 0.01128 -0.00034
Eu2 -0.00348 -0.00180 -0.00022
Eu3 -0.00319 -0.01133 -0.00033
Eu4 0.00018 -0.00068 0.00099
Eu5 -0.00198 -0.00023 0.00015
Eu6 -0.00186 0.00029 0.00009

O25 moved by -0.01500 0.00000 -0.00005
O1 -0.00751 -0.00096 0.00008
O2 -0.00815 -0.00641 0.00812
O3 -0.00353 0.00031 0.00200
O4 -0.00256 -0.00565 -0.00601
O5 -0.00173 0.00790 -0.00680
O6 -0.00751 0.00424 -0.00035
O7 -0.00986 0.00292 0.00213
O8 -0.00377 -0.00107 -0.00378
O9 -0.00817 0.00641 0.00811
O10 -0.00748 0.00080 0.00015
O11 -0.00256 0.00561 -0.00602
O12 -0.00329 0.00036 0.00209
O13 -0.00986 -0.00303 0.00200
O14 -0.00404 0.00038 -0.00422
O15 -0.00171 -0.00797 -0.00662
O16 -0.00756 -0.00423 -0.00055
O17 -0.00874 -0.01254 0.00094
O18 0.01925 -0.00267 -0.00230
O19 -0.00407 -0.00017 0.00172
O20 -0.00407 0.00561 -0.00303
O21 0.02779 -0.01115 0.00784
O22 -0.00944 0.01004 0.00446
O23 -0.00807 -0.01521 0.00855
O24 -0.00541 -0.00130 -0.00321
O25 0.23247 0.07596 -0.10033
O26 -0.05322 -0.03343 0.00832
O27 -0.00876 -0.00002 0.00791
O28 -0.00523 0.00053 0.00132
O29 -0.00843 -0.00801 -0.00813
O30 -0.00516 0.00128 -0.00270
O31 0.03237 0.01591 0.02318
O32 -0.00197 -0.00099 0.00310
Cr1 -0.06254 -0.02333 0.00861
Cr2 -0.02061 -0.00118 0.00315
Nb1 0.01343 -0.00363 0.00397
Nb2 0.01368 0.00361 0.00400
Nb3 0.01092 -0.00342 -0.00118
Nb4 0.01093 0.00351 -0.00089
Nb5 0.01215 -0.00210 -0.00126
Nb6 0.01324 0.00176 0.00273
Nb7 -0.09199 0.01013 0.05113
Nb8 -0.05744 -0.00681 -0.01303
Eu1 0.01005 0.01130 0.00105
Eu2 0.00665 0.00100 -0.00373
Eu3 0.01005 -0.01131 0.00106
Eu4 0.00894 -0.00317 0.00336
Eu5 0.01118 -0.00006 0.00123
Eu6 0.01136 0.00025 0.00184

O25 moved by 0.01500 0.00000 0.00005
O1 0.00312 -0.00016 -0.00198
O2 0.00251 -0.00565 0.00602
O3 0.00786 -0.00143 -0.00009
O4 0.00814 -0.00640 -0.00812
O5 0.00983 0.00295 -0.00217
O6 0.00400 -0.00071 0.00430
O7 0.00171 0.00790 0.00682
O8 0.00720 0.00459 -0.00021
O9 0.00249 0.00563 0.00601
O10 0.00310 0.00005 -0.00189
O11 0.00819 0.00643 -0.00809
O12 0.00762 0.00046 -0.00035
O13 0.00167 -0.00795 0.00661
O14 0.00757 -0.00387 0.00064
O15 0.00984 -0.00304 -0.00201
O16 0.00398 0.00071 0.00411
O17 0.00780 0.01143 -0.00209
O18 -0.01881 0.00255 0.00027
O19 0.00502 -0.00089 -0.00043
O20 0.00358 -0.00548 0.00508
O21 -0.02349 0.00995 -0.00837
O22 0.00838 -0.00723 -0.00244
O23 0.00405 0.01395 -0.00791
O24 0.00657 0.00422 0.00103
O25 -0.23233 -0.07327 0.10037
O26 0.05405 0.03547 -0.00994
O27 0.00814 0.00002 -0.00562
O28 0.00605 0.00039 -0.00004
O29 0.00430 0.00880 0.00840
O30 0.00632 -0.00405 0.00073
O31 -0.02838 -0.01495 -0.02369
O32 0.00057 -0.00204 -0.00128
Cr1 0.05954 0.01945 -0.00670
Cr2 0.02027 0.00187 -0.00330
Nb1 -0.01077 -0.00316 0.00139
Nb2 -0.01103 0.00339 0.00084
Nb3 -0.01344 -0.00338 -0.00416
Nb4 -0.01345 0.00348 -0.00394
Nb5 -0.01044 -0.00264 -0.00121
Nb6 -0.01155 0.00295 -0.00518
Nb7 0.09188 -0.01583 -0.05307
Nb8 0.05611 0.01302 0.01637
Eu1 -0.01001 0.01133 -0.00105
Eu2 -0.00876 -0.00139 0.00322
Eu3 -0.01000 -0.01133 -0.00106
Eu4 -0.01143 0.00383 -0.00460
Eu5 -0.00893 -0.00032 -0.00061
Eu6 -0.00868 0.00037 -0.00063

O26 moved by 0.00118 0.00000 -0.01495
O1 -0.00074 -0.00045 -0.00123
O2 -0.00134 -0.00592 0.00677
O3 0.00725 -0.00394 0.00464
O4 0.00456 -0.00568 -0.00727
O5 0.00565 0.00473 -0.00386
O6 -0.00018 0.00107 0.00259
O7 -0.00249 0.00610 0.00515
O8 0.00371 0.00889 -0.00782
O9 -0.00137 0.00591 0.00675
O10 -0.00075 0.00033 -0.00116
O11 0.00427 0.00644 -0.00727
O12 0.00381 -0.00296 -0.00490
O13 -0.00262 -0.00630 0.00494
O14 0.00119 0.00093 0.00291
O15 0.00568 -0.00482 -0.00368
O16 -0.00020 -0.00108 0.00243
O17 0.00397 0.00025 -0.08241
O18 0.00244 0.01677 -0.03953
O19 0.00185 -0.00053 0.00037
O20 0.00119 0.00017 0.00096
O21 0.01354 -0.01217 0.01060
O22 -0.00496 -0.00615 0.00247
O23 -0.00097 -0.00027 0.00034
O24 0.00217 0.00218 -0.00055
O25 0.01373 0.01277 0.01050
O26 -0.09535 0.03964 0.20270
O27 0.00089 -0.00058 0.00015
O28 0.00187 0.00049 0.00040
O29 -0.00048 -0.00053 0.00021
O30 0.00214 -0.00212 -0.00050
O31 -0.01597 -0.01095 -0.02035
O32 -0.01399 -0.02554 -0.02604
Cr1 -0.00197 0.00126 0.00948
Cr2 -0.00206 0.00412 -0.00468
Nb1 -0.00269 -0.00274 0.00333
Nb2 -0.00067 0.00189 0.00190
Nb3 -0.00461 -0.00341 -0.00309
Nb4 -0.00461 0.00351 -0.00283
Nb5 -0.00213 -0.00270 -0.00180
Nb6 -0.00265 0.00227 -0.00153
Nb7 0.03269 -0.00124 0.00514
Nb8 0.03574 -0.03636 -0.03339
Eu1 -0.00279 0.01138 -0.00032
Eu2 0.01910 0.00631 -0.01365
Eu3 -0.00274 -0.01137 -0.00026
Eu4 0.00380 0.01027 -0.01703
Eu5 -0.00163 -0.00019 0.00005
Eu6 -0.00136 0.00034 0.00034

O26 moved by -0.00118 0.00000 0.01495
O1 -0.00363 -0.00067 -0.00067
O2 -0.00427 -0.00612 0.00737
O3 -0.00309 0.00287 -0.00263
O4 0.00106 -0.00637 -0.00687
O5 0.00249 0.00610 -0.00511
O6 -0.00330 0.00243 0.00134
O7 -0.00564 0.00474 0.00382
O8 -0.00017 -0.00525 0.00382
O9 -0.00428 0.00614 0.00734
O10 -0.00363 0.00053 -0.00059
O11 0.00139 0.00560 -0.00682
O12 0.00057 0.00382 0.00658
O13 -0.00554 -0.00470 0.00369
O14 0.00233 -0.00445 -0.00646
O15 0.00249 -0.00618 -0.00494
O16 -0.00333 -0.00242 0.00115
O17 -0.00490 -0.00177 0.08077
O18 -0.00212 -0.01669 0.03753
O19 -0.00091 -0.00054 0.00093
O20 -0.00166 -0.00016 0.00121
O21 -0.00977 0.01136 -0.01148
O22 0.00386 0.00910 0.00009
O23 -0.00302 -0.00073 0.00008
O24 -0.00098 0.00075 -0.00162
O25 -0.01286 -0.01257 -0.01302
O26 0.09839 -0.04081 -0.20599
O27 -0.00136 0.00059 0.00202
O28 -0.00103 0.00041 0.00088
O29 -0.00353 0.00158 0.00023
O30 -0.00097 -0.00065 -0.00148
O31 0.01997 0.01202 0.01968
O32 0.01312 0.02355 0.02840
Cr1 0.00199 -0.00198 -0.00946
Cr2 0.00215 -0.00357 0.00474
Nb1 0.00528 -0.00412 0.00194
Nb2 0.00328 0.00512 0.00298
Nb3 0.00203 -0.00340 -0.00227
Nb4 0.00204 0.00349 -0.00201
Nb5 0.00384 -0.00202 -0.00061
Nb6 0.00434 0.00245 -0.00098
Nb7 -0.03585 -0.00492 -0.00391
Nb8 -0.04240 0.04345 0.04030
Eu1 0.00276 0.01125 0.00031
Eu2 -0.01974 -0.00554 0.01160
Eu3 0.00272 -0.01131 0.00025
Eu4 -0.00597 -0.01049 0.01642
Eu5 0.00381 -0.00017 0.00057
Eu6 0.00400 0.00028 0.00087

O26 moved by 0.00000 -0.01500 0.00000
O1 -0.00219 -0.00058 -0.00097
O2 -0.00281 -0.00603 0.00706
O3 0.00808 0.00221 -0.00181
O4 0.00330 -0.00572 -0.00680
O5 0.00408 0.00541 -0.00450
O6 -0.00172 0.00175 0.00196
O7 -0.00425 0.00528 0.00426
O8 0.00254 -0.00377 0.00361
O9 -0.00283 0.00602 0.00704
O10 -0.00219 0.00042 -0.00088
O11 0.00256 0.00624 -0.00743
O12 -0.00017 0.00529 0.00418
O13 -0.00394 -0.00569 0.00452
O14 0.00047 -0.00643 -0.00518
O15 0.00409 -0.00550 -0.00432
O16 -0.00175 -0.00175 0.00177
O17 -0.00273 0.00886 -0.00199
O18 0.01224 0.01128 -0.02178
O19 0.00054 -0.00048 0.00066
O20 0.00017 0.00024 0.00089
O21 0.01546 -0.01208 0.00214
O22 0.00395 -0.05607 -0.00896
O23 -0.00229 -0.00253 0.00099
O24 0.00056 0.00143 -0.00113
O25 -0.03436 -0.00304 0.00803
O26 0.01579 0.17822 0.04136
O27 -0.00026 -0.00008 0.00122
O28 0.00046 0.00051 0.00061
O29 -0.00214 -0.00104 -0.00099
O30 0.00064 -0.00144 -0.00095
O31 -0.01542 -0.01536 -0.01445
O32 -0.00055 -0.02155 -0.01890
Cr1 0.00061 0.00736 0.00217
Cr2 -0.00439 0.00744 -0.00477
Nb1 -0.00024 -0.00321 0.00463
Nb2 0.00328 0.00279 0.00138
Nb3 -0.00132 -0.00340 -0.00268
Nb4 -0.00132 0.00350 -0.00243
Nb5 0.00104 -0.00277 -0.00117
Nb6 0.00040 0.00217 -0.00107
Nb7 0.01333 -0.02611 0.00924
Nb8 0.00641 -0.04944 -0.00593
Eu1 0.00000 0.01140 -0.00010
Eu2 -0.01260 -0.01697 0.01810
Eu3 0.00002 -0.01132 0.00011
Eu4 -0.00285 -0.00560 -0.00767
Eu5 0.00110 -0.00014 0.00031
Eu6 0.00131 0.00029 0.00064

O26 moved by 0.00000 0.01500 0.00000
O1 -0.00218 -0.00056 -0.00097
O2 -0.00280 -0.00602 0.00705
O3 -0.00374 -0.00329 0.00376
O4 0.00232 -0.00634 -0.00730
O5 0.00407 0.00541 -0.00450
O6 -0.00172 0.00175 0.00197
O7 -0.00388 0.00554 0.00474
O8 0.00094 0.00721 -0.00741
O9 -0.00285 0.00603 0.00705
O10 -0.00218 0.00043 -0.00089
O11 0.00312 0.00580 -0.00665
O12 0.00458 -0.00443 -0.00241
O13 -0.00425 -0.00530 0.00411
O14 0.00309 0.00290 0.00163
O15 0.00411 -0.00548 -0.00431
O16 -0.00176 -0.00174 0.00178
O17 0.00177 -0.00969 0.00037
O18 -0.01185 -0.01110 0.01980
O19 0.00045 -0.00059 0.00065
O20 -0.00059 -0.00022 0.00127
O21 -0.01161 0.01109 -0.00254
O22 -0.00496 0.05805 0.01060
O23 -0.00167 0.00153 -0.00052
O24 0.00063 0.00150 -0.00103
O25 0.03458 0.00340 -0.01007
O26 -0.01562 -0.17439 -0.04179
O27 -0.00015 0.00008 0.00092
O28 0.00043 0.00040 0.00070
O29 -0.00183 0.00204 0.00146
O30 0.00055 -0.00134 -0.00100
O31 0.01916 0.01603 0.01390
O32 -0.00076 0.01895 0.02120
Cr1 -0.00065 -0.00794 -0.00215
Cr2 0.00439 -0.00683 0.00477
Nb1 0.00282 -0.00362 0.00072
Nb2 -0.00070 0.00422 0.00348
Nb3 -0.00130 -0.00341 -0.00270
Nb4 -0.00129 0.00350 -0.00242
Nb5 0.00059 -0.00192 -0.00124
Nb6 0.00122 0.00253 -0.00146
Nb7 -0.01610 0.02000 -0.00851
Nb8 -0.00888 0.05388 0.00943
Eu1 0.00000 0.01129 0.00010
Eu2 0.01115 0.01694 -0.01939
Eu3 -0.00001 -0.01139 -0.00012
Eu4 0.00098 0.00499 0.00700
Eu5 0.00108 -0.00017 0.00033
Eu6 0.00129 0.00027 0.00059

O26 moved by -0.01500 0.00000 -0.00005
O1 -0.00834 -0.00102 0.00025
O2 -0.00898 -0.00647 0.00828
O3 -0.02075 0.00661 0.00527
O4 -0.00413 -0.00632 -0.00592
O5 -0.00261 0.00826 -0.00716
O6 -0.00840 0.00463 -0.00071
O7 -0.01052 0.00242 0.00174
O8 -0.00176 -0.00230 -0.00329
O9 -0.00900 0.00648 0.00825
O10 -0.00833 0.00087 0.00033
O11 -0.00334 0.00494 -0.00558
O12 -0.00197 0.00217 0.00213
O13 -0.01074 -0.00249 0.00171
O14 -0.00290 -0.00187 -0.00338
O15 -0.00259 -0.00836 -0.00698
O16 -0.00843 -0.00461 -0.00091
O17 0.02908 0.00177 0.00583
O18 -0.00819 -0.01179 0.00981
O19 -0.00544 -0.00049 0.00158
O20 -0.00475 -0.00096 0.00249
O21 -0.00534 0.00775 0.00021
O22 0.03135 -0.00843 0.01211
O23 -0.00874 -0.00549 -0.00127
O24 -0.00606 -0.00157 -0.00330
O25 -0.05429 -0.03976 0.00926
O26 0.23547 0.01610 -0.07990
O27 -0.00587 0.00197 0.00339
O28 -0.00571 0.00044 0.00163
O29 -0.00741 0.00301 -0.00344
O30 -0.00607 0.00167 -0.00321
O31 -0.00123 -0.00288 -0.00371
O32 0.04032 0.01631 0.01550
Cr1 0.00881 0.00300 -0.00606
Cr2 0.00624 -0.00191 0.00033
Nb1 0.01501 -0.00669 -0.00071
Nb2 0.01583 0.00612 0.00603
Nb3 0.01280 -0.00341 -0.00094
Nb4 0.01280 0.00351 -0.00068
Nb5 0.01414 -0.00222 0.00028
Nb6 0.01445 0.00241 0.00145
Nb7 -0.07558 -0.00760 -0.00700
Nb8 -0.10926 0.03457 0.03031
Eu1 0.01162 0.01123 0.00128
Eu2 -0.03973 -0.00010 0.00440
Eu3 0.01152 -0.01128 0.00112
Eu4 -0.02848 -0.00835 0.00588
Eu5 0.01264 -0.00014 0.00146
Eu6 0.01286 0.00026 0.00181

O26 moved by 0.01500 0.00000 0.00005
O1 0.00398 -0.00011 -0.00215
O2 0.00338 -0.00558 0.00586
O3 0.02570 -0.00793 -0.00344
O4 0.00977 -0.00571 -0.00823
O5 0.01076 0.00256 -0.00179
O6 0.00495 -0.00111 0.00467
O7 0.00240 0.00842 0.00723
O8 0.00520 0.00584 -0.00073
O9 0.00337 0.00556 0.00584
O10 0.00398 -0.00003 -0.00206
O11 0.00899 0.00712 -0.00852
O12 0.00634 -0.00135 -0.00039
O13 0.00260 -0.00853 0.00692
O14 0.00647 -0.00154 -0.00016
O15 0.01076 -0.00264 -0.00165
O16 0.00492 0.00112 0.00448
O17 -0.03005 -0.00275 -0.00725
O18 0.00842 0.01168 -0.01182
O19 0.00642 -0.00058 -0.00028
O20 0.00435 0.00100 -0.00035
O21 0.00917 -0.00865 -0.00069
O22 -0.03267 0.01164 -0.00980
O23 0.00477 0.00443 0.00178
O24 0.00728 0.00451 0.00115
O25 0.05301 0.03841 -0.01100
O26 -0.23275 -0.01551 0.07610
O27 0.00544 -0.00196 -0.00124
O28 0.00658 0.00047 -0.00033
O29 0.00348 -0.00202 0.00390
O30 0.00728 -0.00446 0.00127
O31 0.00535 0.00401 0.00349
O32 -0.04137 -0.01899 -0.01357
Cr1 -0.00881 -0.00347 0.00589
Cr2 -0.00634 0.00246 -0.00029
Nb1 -0.01243 -0.00004 0.00613
Nb2 -0.01326 0.00083 -0.00122
Nb3 -0.01543 -0.00336 -0.00441
Nb4 -0.01543 0.00346 -0.00417
Nb5 -0.01252 -0.00251 -0.00272
Nb6 -0.01283 0.00232 -0.00396
Nb7 0.07263 0.00106 0.00749
Nb8 0.10457 -0.02713 -0.02323
Eu1 -0.01165 0.01140 -0.00128
Eu2 0.03884 0.00070 -0.00634
Eu3 -0.01156 -0.01138 -0.00112
Eu4 0.02670 0.00823 -0.00650
Eu5 -0.01047 -0.00023 -0.00090
Eu6 -0.01027 0.00034 -0.00067

O29 moved by 0.00118 0.00000 -0.01495
O1 -0.00502 -0.00071 -0.00048
O2 -0.00539 -0.00618 0.00758
O3 -0.00039 -0.00035 0.00145
O4 0.00026 -0.00583 -0.00658
O5 0.00130 0.00659 -0.00557
O6 -0.00439 0.00251 0.00100
O7 -0.00683 0.00424 0.00336
O8 -0.00103 0.00056 -0.00308
O9 -0.00533 0.00623 0.00755
O10 -0.00447 0.00065 -0.00037
O11 0.00027 0.00583 -0.00655
O12 -0.00033 0.00027 0.00136
O13 -0.00684 -0.00432 0.00320
O14 -0.00101 -0.00058 -0.00292
O15 0.00131 -0.00669 -0.00542
O16 -0.00451 -0.00323 0.00044
O17 -0.00148 -0.00129 -0.00069
O18 0.00888 -0.00668 -0.00354
O19 0.00141 0.00076 0.01096
O20 0.00587 0.00971 0.00929
O21 -0.00997 0.01063 -0.00171
O22 -0.00368 0.00273 0.00007
O23 0.00819 0.00463 -0.02363
O24 -0.01644 -0.00692 -0.01059
O25 -0.00754 -0.00573 0.00188
O26 -0.00366 -0.00076 -0.00102
O27 0.02085 -0.00540 -0.03341
O28 -0.00280 0.01311 -0.01816
O29 0.08665 -0.04065 0.22328
O30 0.01216 0.00340 -0.00268
O31 0.00357 0.00003 -0.02791
O32 -0.00306 -0.00264 -0.00023
Cr1 -0.02156 0.00347 -0.03328
Cr2 0.01398 -0.03004 -0.03556
Nb1 0.00713 -0.00339 0.00337
Nb2 0.00714 0.00347 0.00316
Nb3 0.00470 -0.00337 -0.00223
Nb4 0.00443 0.00347 -0.00144
Nb5 -0.08365 0.06269 -0.06908
Nb6 -0.02332 -0.01678 0.00842
Nb7 0.00509 0.00184 -0.00291
Nb8 0.00226 0.00123 0.01044
Eu1 0.00478 0.01129 0.00051
Eu2 0.00361 -0.00034 -0.00018
Eu3 0.00478 -0.01133 0.00050
Eu4 0.00365 0.00024 0.00033
Eu5 0.00612 0.00111 -0.00438
Eu6 0.00425 0.00249 0.00548

O29 moved by -0.00118 0.00000 0.01495
O1 0.00066 -0.00042 -0.00143
O2 -0.00021 -0.00586 0.00655
O3 0.00475 -0.00078 0.00046
O4 0.00536 -0.00622 -0.00755
O5 0.00685 0.00423 -0.00339
O6 0.00093 0.00100 0.00296
O7 -0.00130 0.00659 0.00561
O8 0.00448 0.00294 -0.00087
O9 -0.00031 0.00582 0.00654
O10 0.00011 0.00020 -0.00137
O11 0.00539 0.00622 -0.00754
O12 0.00469 0.00058 0.00039
O13 -0.00133 -0.00668 0.00543
O14 0.00454 -0.00291 -0.00066
O15 0.00687 -0.00430 -0.00320
O16 0.00099 -0.00026 0.00314
O17 0.00050 0.00025 -0.00061
O18 -0.00849 0.00673 0.00145
O19 -0.00057 -0.00175 -0.00946
O20 -0.00617 -0.00961 -0.00722
O21 0.01387 -0.01163 0.00102
O22 0.00248 0.00021 0.00211
O23 -0.01213 -0.00610 0.02425
O24 0.01750 0.00975 0.00847
O25 0.00796 0.00575 -0.00423
O26 0.00281 0.00167 -0.00024
O27 -0.02128 0.00569 0.03547
O28 0.00375 -0.01243 0.01951
O29 -0.09169 0.03873 -0.22763
O30 -0.01104 -0.00616 0.00066
O31 0.00073 0.00088 0.02783
O32 0.00184 -0.00016 0.00218
Cr1 0.02480 -0.00323 0.03955
Cr2 -0.01264 0.02915 0.03513
Nb1 -0.00454 -0.00341 0.00198
Nb2 -0.00455 0.00352 0.00168
Nb3 -0.00730 -0.00343 -0.00312
Nb4 -0.00704 0.00352 -0.00340
Nb5 0.08142 -0.06348 0.06521
Nb6 0.02517 0.02155 -0.01077
Nb7 -0.00672 -0.00658 0.00534
Nb8 -0.00390 0.00348 -0.00796
Eu1 -0.00481 0.01135 -0.00051
Eu2 -0.00576 -0.00003 -0.00043
Eu3 -0.00480 -0.01135 -0.00051
Eu4 -0.00624 0.00037 -0.00154
Eu5 -0.00399 -0.00149 0.00503
Eu6 -0.00164 -0.00187 -0.00429

O29 moved by 0.00000 -0.01500 0.00000
O1 0.00128 -0.00040 -0.00155
O2 0.00053 -0.00580 0.00641
O3 0.00549 -0.00079 0.00030
O4 0.00612 -0.00627 -0.00771
O5 0.00767 0.00388 -0.00306
O6 0.00176 0.00054 0.00326
O7 -0.00047 0.00695 0.00593
O8 0.00533 0.00329 -0.00052
O9 0.00047 0.00578 0.00640
O10 0.00122 -0.00001 -0.00167
O11 0.00615 0.00626 -0.00769
O12 0.00553 0.00070 0.00021
O13 -0.00050 -0.00703 0.00576
O14 0.00533 -0.00330 -0.00035
O15 0.00769 -0.00394 -0.00286
O16 0.00162 -0.00006 0.00341
O17 0.00449 -0.00259 -0.00048
O18 0.01499 -0.01129 -0.01298
O19 0.00864 -0.01209 -0.01046
O20 -0.01078 -0.06686 -0.00431
O21 0.01816 -0.00753 0.01227
O22 0.00231 0.00027 0.00200
O23 -0.01370 -0.01042 -0.00602
O24 0.00906 0.01748 0.00312
O25 -0.00815 -0.00288 -0.00440
O26 0.00210 -0.00110 -0.00151
O27 -0.01561 -0.00166 0.01490
O28 0.00384 -0.01527 0.01247
O29 -0.11786 0.20908 -0.04558
O30 -0.01058 -0.00423 0.00071
O31 0.00129 0.00919 0.00015
O32 0.00302 0.00076 0.00255
Cr1 0.00556 -0.03357 -0.01667
Cr2 0.02625 -0.03632 -0.00459
Nb1 -0.00630 -0.00341 0.00172
Nb2 -0.00629 0.00349 0.00151
Nb3 -0.00906 -0.00347 -0.00349
Nb4 -0.00876 0.00364 -0.00338
Nb5 0.06973 -0.07129 0.06246
Nb6 0.03005 0.03681 -0.00516
Nb7 -0.00226 0.00082 -0.00466
Nb8 -0.00907 0.00505 0.00576
Eu1 -0.00623 0.01134 -0.00066
Eu2 -0.00740 -0.00044 -0.00126
Eu3 -0.00623 -0.01134 -0.00065
Eu4 -0.00729 0.00031 -0.00080
Eu5 -0.00444 0.00056 0.00269
Eu6 -0.00469 -0.00285 -0.00149

O29 moved by 0.00000 0.01500 0.00000
O1 -0.00565 -0.00073 -0.00035
O2 -0.00615 -0.00626 0.00773
O3 -0.00114 -0.00034 0.00160
O4 -0.00053 -0.00577 -0.00643
O5 0.00045 0.00695 -0.00590
O6 -0.00523 0.00299 0.00068
O7 -0.00767 0.00388 0.00303
O8 -0.00188 0.00022 -0.00343
O9 -0.00614 0.00626 0.00771
O10 -0.00560 0.00086 -0.00005
O11 -0.00051 0.00578 -0.00641
O12 -0.00118 0.00015 0.00153
O13 -0.00769 -0.00396 0.00286
O14 -0.00182 -0.00019 -0.00322
O15 0.00046 -0.00707 -0.00577
O16 -0.00516 -0.00345 0.00016
O17 -0.00544 0.00149 -0.00080
O18 -0.01425 0.01118 0.01064
O19 -0.00781 0.01105 0.01185
O20 0.01028 0.06672 0.00638
O21 -0.01400 0.00660 -0.01262
O22 -0.00355 0.00268 0.00015
O23 0.00977 0.00954 0.00661
O24 -0.00800 -0.01491 -0.00523
O25 0.00862 0.00282 0.00230
O26 -0.00296 0.00197 0.00021
O27 0.01533 0.00161 -0.01287
O28 -0.00295 0.01614 -0.01110
O29 0.11460 -0.20634 0.05245
O30 0.01166 0.00155 -0.00264
O31 0.00242 -0.00806 -0.00062
O32 -0.00422 -0.00353 -0.00059
Cr1 -0.00562 0.03284 0.01645
Cr2 -0.02346 0.03311 0.00254
Nb1 0.00893 -0.00339 0.00363
Nb2 0.00891 0.00349 0.00334
Nb3 0.00651 -0.00332 -0.00185
Nb4 0.00620 0.00334 -0.00145
Nb5 -0.07189 0.06883 -0.06893
Nb6 -0.02814 -0.03190 0.00230
Nb7 0.00074 -0.00542 0.00707
Nb8 0.00736 -0.00032 -0.00315
Eu1 0.00627 0.01130 0.00067
Eu2 0.00523 0.00006 0.00067
Eu3 0.00626 -0.01131 0.00066
Eu4 0.00470 0.00031 -0.00036
Eu5 0.00665 -0.00090 -0.00210
Eu6 0.00730 0.00344 0.00267

O29 moved by -0.01500 0.00000 -0.00005
O1 -0.00810 -0.00092 0.00020
O2 -0.00884 -0.00648 0.00827
O3 -0.00383 -0.00013 0.00211
O4 -0.00325 -0.00558 -0.00589
O5 -0.00251 0.00823 -0.00711
O6 -0.00809 0.00426 -0.00067
O7 -0.01063 0.00261 0.00185
O8 -0.00482 -0.00106 -0.00461
O9 -0.00886 0.00645 0.00823
O10 -0.00822 0.00096 0.00028
O11 -0.00324 0.00558 -0.00587
O12 -0.00389 -0.00003 0.00206
O13 -0.01064 -0.00270 0.00168
O14 -0.00477 0.00105 -0.00443
O15 -0.00250 -0.00831 -0.00694
O16 -0.00844 -0.00479 -0.00100
O17 -0.00724 -0.00021 -0.00014
O18 -0.00585 0.00992 0.00766
O19 -0.00691 0.01314 0.01188
O20 0.02558 0.01151 -0.00403
O21 -0.01494 0.01536 -0.01339
O22 -0.00682 0.00448 -0.00113
O23 0.02376 0.01133 0.01246
O24 -0.01942 -0.00529 -0.01560
O25 -0.00606 -0.00538 -0.00829
O26 -0.00590 0.00027 0.00046
O27 0.03042 -0.00597 -0.01385
O28 -0.00285 0.01792 -0.01782
O29 0.23440 -0.11674 0.11096
O30 -0.00035 -0.01114 0.00466
O31 -0.01111 0.00104 -0.00010
O32 -0.00736 -0.00410 -0.00121
Cr1 -0.05823 0.00423 -0.00533
Cr2 -0.05442 0.00450 -0.00192
Nb1 0.01514 -0.00338 0.00440
Nb2 0.01513 0.00349 0.00411
Nb3 0.01262 -0.00339 -0.00102
Nb4 0.01255 0.00355 -0.00063
Nb5 -0.10371 0.05541 -0.06648
Nb6 -0.04586 -0.00631 -0.00796
Nb7 0.01284 0.00044 0.00638
Nb8 0.00860 0.00324 0.00077
Eu1 0.01138 0.01130 0.00120
Eu2 0.01014 -0.00016 0.00103
Eu3 0.01138 -0.01132 0.00120
Eu4 0.01004 0.00030 0.00037
Eu5 0.01189 0.00111 -0.00057
Eu6 0.01182 0.00169 0.00378

O29 moved by 0.01500 0.00000 0.00005
O1 0.00373 -0.00021 -0.00213
O2 0.00322 -0.00559 0.00584
O3 0.00818 -0.00101 -0.00018
O4 0.00886 -0.00648 -0.00822
O5 0.01063 0.00259 -0.00188
O6 0.00462 -0.00077 0.00461
O7 0.00245 0.00819 0.00714
O8 0.00828 0.00454 0.00067
O9 0.00319 0.00558 0.00586
O10 0.00385 -0.00010 -0.00205
O11 0.00889 0.00649 -0.00820
O12 0.00824 0.00088 -0.00029
O13 0.00243 -0.00827 0.00696
O14 0.00829 -0.00452 0.00086
O15 0.01067 -0.00270 -0.00169
O16 0.00490 0.00130 0.00456
O17 0.00628 -0.00086 -0.00111
O18 0.00627 -0.00996 -0.00987
O19 0.00765 -0.01391 -0.01043
O20 -0.02578 -0.01144 0.00615
O21 0.01935 -0.01687 0.01325
O22 0.00559 -0.00152 0.00330
O23 -0.02772 -0.01219 -0.01186
O24 0.02019 0.00815 0.01309
O25 0.00668 0.00555 0.00634
O26 0.00503 0.00063 -0.00173
O27 -0.03055 0.00587 0.01578
O28 0.00361 -0.01679 0.01886
O29 -0.23825 0.11600 -0.10669
O30 0.00148 0.00822 -0.00654
O31 0.01535 -0.00009 -0.00071
O32 0.00619 0.00130 0.00318
Cr1 0.05889 -0.00476 0.00701
Cr2 0.05591 -0.00609 0.00093
Nb1 -0.01252 -0.00343 0.00097
Nb2 -0.01250 0.00353 0.00075
Nb3 -0.01520 -0.00344 -0.00434
Nb4 -0.01513 0.00345 -0.00422
Nb5 0.10299 -0.05599 0.05974
Nb6 0.04699 0.01080 0.00556
Nb7 -0.01444 -0.00515 -0.00396
Nb8 -0.01023 0.00146 0.00175
Eu1 -0.01133 0.01139 -0.00122
Eu2 -0.01231 -0.00019 -0.00174
Eu3 -0.01136 -0.01138 -0.00120
Eu4 -0.01265 0.00031 -0.00164
Eu5 -0.00972 -0.00145 0.00123
Eu6 -0.00920 -0.00106 -0.00248

O30 moved by 0.00118 0.00000 -0.01495
O1 -0.00289 -0.00596 -0.00661
O2 -0.00432 -0.00569 0.00715
O3 0.00040 -0.00043 0.00130
O4 0.00103 -0.00592 -0.00671
O5 0.00208 0.00599 -0.00519
O6 -0.00868 0.00809 0.00317
O7 -0.00602 0.00462 0.00366
O8 -0.00021 0.00093 -0.00275
O9 -0.00462 0.00654 0.00750
O10 -0.00324 -0.00292 0.00354
O11 0.00106 0.00587 -0.00672
O12 0.00041 0.00030 0.00122
O13 -0.00602 -0.00465 0.00358
O14 -0.00018 -0.00092 -0.00257
O15 0.00204 -0.00650 -0.00523
O16 -0.00088 0.00222 -0.00565
O17 -0.00223 -0.00050 -0.00037
O18 -0.00144 0.00058 -0.00104
O19 0.00896 -0.01064 0.00297
O20 0.00393 -0.00528 0.01286
O21 0.00025 0.00019 -0.00115
O22 -0.00254 0.00232 0.00041
O23 -0.01466 -0.00403 -0.00899
O24 0.01047 0.00821 -0.03712
O25 -0.00107 -0.00056 -0.00019
O26 -0.00219 0.00049 -0.00041
O27 0.00206 0.00376 -0.00743
O28 0.01192 0.02028 -0.02462
O29 0.00371 0.00302 -0.00186
O30 0.05982 -0.03131 0.13933
O31 0.00031 -0.00078 -0.00138
O32 -0.00251 -0.00227 0.00033
Cr1 0.00325 0.00210 -0.00360
Cr2 0.00087 0.00196 0.00514
Nb1 0.00535 -0.00339 0.00318
Nb2 0.00536 0.00350 0.00293
Nb3 0.00361 -0.00543 -0.00102
Nb4 0.00133 0.00319 -0.00231
Nb5 -0.01011 -0.01058 0.01144
Nb6 -0.05903 0.05185 -0.05069
Nb7 0.00271 -0.00248 0.00195
Nb8 0.00332 0.00213 0.00169
Eu1 0.00332 0.01133 0.00037
Eu2 0.00230 -0.00017 0.00008
Eu3 0.00345 -0.01130 0.00045
Eu4 0.00205 0.00030 -0.00021
Eu5 -0.01664 -0.01095 -0.01492
Eu6 0.00415 -0.01707 -0.01552

O30 moved by -0.00118 0.00000 0.01495
O1 -0.00151 0.00469 0.00460
O2 -0.00136 -0.00637 0.00697
O3 0.00389 -0.00068 0.00061
O4 0.00453 -0.00616 -0.00738
O5 0.00598 0.00481 -0.00388
O6 0.00525 -0.00455 0.00086
O7 -0.00221 0.00620 0.00525
O8 0.00359 0.00256 -0.00123
O9 -0.00111 0.00554 0.00655
O10 -0.00116 0.00377 -0.00524
O11 0.00454 0.00615 -0.00737
O12 0.00389 0.00055 0.00053
O13 -0.00223 -0.00628 0.00507
O14 0.00363 -0.00255 -0.00105
O15 0.00610 -0.00452 -0.00339
O16 -0.00276 -0.00569 0.00912
O17 0.00119 -0.00057 -0.00091
O18 0.00185 -0.00054 -0.00111
O19 -0.00785 0.00960 -0.00146
O20 -0.00428 0.00536 -0.01070
O21 0.00368 -0.00118 0.00067
O22 0.00126 0.00066 0.00172
O23 0.01077 0.00295 0.00940
O24 -0.00899 -0.00451 0.03483
O25 0.00147 0.00054 -0.00194
O26 0.00127 0.00042 -0.00087
O27 -0.00256 -0.00332 0.00922
O28 -0.01077 -0.01974 0.02588
O29 -0.00760 -0.00208 0.00242
O30 -0.05711 0.02904 -0.13850
O31 0.00361 0.00177 0.00089
O32 0.00124 -0.00055 0.00160
Cr1 -0.00313 -0.00267 0.00352
Cr2 -0.00084 -0.00139 -0.00510
Nb1 -0.00263 -0.00341 0.00219
Nb2 -0.00263 0.00351 0.00194
Nb3 -0.00612 -0.00135 -0.00436
Nb4 -0.00379 0.00381 -0.00251
Nb5 0.01132 0.00571 -0.01387
Nb6 0.06071 -0.04761 0.04734
Nb7 -0.00425 -0.00224 0.00049
Nb8 -0.00486 0.00260 0.00085
Eu1 -0.00327 0.01137 -0.00037
Eu2 -0.00432 -0.00020 -0.00065
Eu3 -0.00323 -0.01141 -0.00033
Eu4 -0.00451 0.00031 -0.00095
Eu5 0.01732 0.00962 0.01381
Eu6 -0.00198 0.01806 0.01682

O30 moved by 0.00000 -0.01500 0.00000
O1 0.00250 -0.00574 -0.00784
O2 0.00032 -0.00600 0.00718
O3 0.00528 -0.00080 0.00036
O4 0.00591 -0.00625 -0.00768
O5 0.00704 0.00434 -0.00350
O6 0.00798 0.00064 0.00957
O7 -0.00070 0.00687 0.00583
O8 0.00509 0.00321 -0.00063
O9 -0.00006 0.00550 0.00597
O10 -0.00239 -0.00438 0.00204
O11 0.00592 0.00624 -0.00766
O12 0.00528 0.00064 0.00027
O13 -0.00071 -0.00693 0.00567
O14 0.00513 -0.00318 -0.00042
O15 0.00784 -0.00387 -0.00256
O16 -0.00010 0.00336 -0.00160
O17 0.00256 -0.00057 -0.00113
O18 0.00298 -0.00064 -0.00172
O19 -0.00950 -0.05776 -0.00805
O20 0.00849 -0.00821 -0.01720
O21 0.00499 -0.00171 0.00128
O22 0.00275 -0.00004 0.00218
O23 0.00472 0.01589 0.00916
O24 -0.01806 -0.01587 -0.00891
O25 0.00289 0.00058 -0.00226
O26 0.00264 0.00041 -0.00113
O27 -0.00082 -0.02207 0.01580
O28 -0.01731 -0.01978 0.02396
O29 -0.01164 -0.00245 0.00427
O30 -0.16316 0.27260 -0.04621
O31 0.00468 0.00265 0.00124
O32 0.00278 0.00018 0.00212
Cr1 -0.00301 -0.00152 0.00579
Cr2 -0.00428 -0.00510 -0.00337
Nb1 -0.00581 -0.00340 0.00180
Nb2 -0.00580 0.00350 0.00154
Nb3 -0.00970 -0.00106 -0.00502
Nb4 -0.00631 0.00340 -0.00346
Nb5 0.02732 0.03000 -0.00437
Nb6 0.16056 -0.15239 0.05808
Nb7 -0.00724 -0.00199 0.00034
Nb8 -0.00799 0.00246 0.00025
Eu1 -0.00582 0.01126 -0.00074
Eu2 -0.00694 -0.00017 -0.00092
Eu3 -0.00588 -0.01140 -0.00050
Eu4 -0.00712 0.00028 -0.00119
Eu5 0.00051 -0.03049 -0.02714
Eu6 0.01422 -0.00025 0.00053

O30 moved by 0.00000 0.01500 0.00000
O1 -0.00697 0.00477 0.00610
O2 -0.00595 -0.00604 0.00696
O3 -0.00092 -0.00034 0.00157
O4 -0.00029 -0.00579 -0.00647
O5 0.00111 0.00650 -0.00544
O6 -0.01148 0.00274 -0.00572
O7 -0.00744 0.00397 0.00312
O8 -0.00164 0.00030 -0.00333
O9 -0.00557 0.00655 0.00813
O10 -0.00197 0.00537 -0.00386
O11 -0.00029 0.00580 -0.00644
O12 -0.00092 0.00020 0.00149
O13 -0.00744 -0.00408 0.00297
O14 -0.00160 -0.00030 -0.00314
O15 0.00030 -0.00714 -0.00609
O16 -0.00338 -0.00692 0.00521
O17 -0.00354 -0.00050 -0.00017
O18 -0.00254 0.00067 -0.00044
O19 0.01054 0.05636 0.00885
O20 -0.00890 0.00830 0.01921
O21 -0.00103 0.00070 -0.00175
O22 -0.00395 0.00298 -0.00003
O23 -0.00868 -0.01652 -0.00861
O24 0.01928 0.01855 0.00681
O25 -0.00245 -0.00058 0.00011
O26 -0.00351 0.00050 -0.00015
O27 0.00031 0.02207 -0.01370
O28 0.01813 0.02073 -0.02243
O29 0.00773 0.00334 -0.00377
O30 0.15615 -0.26948 0.03975
O31 -0.00073 -0.00164 -0.00170
O32 -0.00396 -0.00296 -0.00016
Cr1 0.00300 0.00094 -0.00578
Cr2 0.00432 0.00566 0.00335
Nb1 0.00841 -0.00339 0.00355
Nb2 0.00841 0.00349 0.00331
Nb3 0.00715 -0.00572 -0.00034
Nb4 0.00369 0.00355 -0.00138
Nb5 -0.02584 -0.03472 0.00216
Nb6 -0.14865 0.15007 -0.05571
Nb7 0.00559 -0.00273 0.00209
Nb8 0.00634 0.00225 0.00227
Eu1 0.00582 0.01134 0.00075
Eu2 0.00475 -0.00018 0.00029
Eu3 0.00588 -0.01126 0.00050
Eu4 0.00452 0.00031 0.00000
Eu5 0.00094 0.03009 0.02678
Eu6 -0.01275 0.00220 0.00129

O30 moved by -0.01500 0.00000 -0.00005
O1 -0.00550 -0.00152 0.00084
O2 -0.00912 -0.00651 0.00815
O3 -0.00465 -0.00006 0.00228
O4 -0.00404 -0.00552 -0.00573
O5 -0.00324 0.00856 -0.00753
O6 -0.01757 0.01170 -0.00714
O7 -0.01150 0.00225 0.00150
O8 -0.00569 -0.00142 -0.00497
O9 -0.00969 0.00650 0.00845
O10 -0.00723 -0.00104 -0.00201
O11 -0.00401 0.00553 -0.00572
O12 -0.00465 -0.00008 0.00220
O13 -0.01152 -0.00233 0.00133
O14 -0.00565 0.00143 -0.00478
O15 -0.00352 -0.00846 -0.00716
O16 -0.01315 -0.00302 0.00165
O17 -0.00718 -0.00051 0.00040
O18 -0.00579 0.00193 0.00037
O19 0.03251 0.00405 -0.00115
O20 -0.00910 0.01417 0.02030
O21 -0.00422 0.00243 -0.00382
O22 -0.00804 0.00483 -0.00142
O23 -0.02160 -0.00898 -0.01821
O24 0.03258 0.02005 0.01110
O25 -0.00554 -0.00177 0.00090
O26 -0.00713 0.00050 0.00039
O27 -0.00130 0.02787 -0.02547
O28 0.04132 0.00058 -0.00986
O29 -0.00291 -0.01055 0.01174
O30 0.23344 -0.15685 0.07489
O31 -0.00480 -0.00312 -0.00323
O32 -0.00802 -0.00476 -0.00150
Cr1 0.01129 0.00305 -0.00569
Cr2 0.00986 0.00343 0.00604
Nb1 0.01697 -0.00338 0.00462
Nb2 0.01696 0.00347 0.00435
Nb3 0.01239 -0.00638 0.00233
Nb4 0.01535 0.00639 -0.00084
Nb5 -0.05602 -0.01725 -0.00245
Nb6 -0.17200 0.11437 -0.04859
Nb7 0.01406 -0.00257 0.00353
Nb8 0.01446 0.00220 0.00332
Eu1 0.01286 0.01125 0.00134
Eu2 0.01176 -0.00023 0.00107
Eu3 0.01290 -0.01130 0.00137
Eu4 0.01153 0.00036 0.00078
Eu5 -0.03431 0.00245 -0.00333
Eu6 -0.03150 -0.00174 -0.00463

O30 moved by 0.01500 0.00000 0.00005
O1 0.00119 0.00040 -0.00277
O2 0.00350 -0.00554 0.00598
O3 0.00898 -0.00107 -0.00035
O4 0.00963 -0.00651 -0.00839
O5 0.01138 0.00228 -0.00145
O6 0.01379 -0.00804 0.01087
O7 0.00333 0.00858 0.00745
O8 0.00912 0.00490 0.00101
O9 0.00402 0.00554 0.00566
O10 0.00283 0.00186 0.00022
O11 0.00963 0.00652 -0.00836
O12 0.00898 0.00093 -0.00043
O13 0.00332 -0.00865 0.00729
O14 0.00915 -0.00490 0.00120
O15 0.01168 -0.00254 -0.00147
O16 0.00949 -0.00048 0.00205
O17 0.00620 -0.00056 -0.00167
O18 0.00621 -0.00189 -0.00252
O19 -0.03162 -0.00475 0.00254
O20 0.00881 -0.01431 -0.01839
O21 0.00817 -0.00343 0.00335
O22 0.00681 -0.00186 0.00358
O23 0.01799 0.00810 0.01903
O24 -0.03135 -0.01732 -0.01331
O25 0.00596 0.00176 -0.00305
O26 0.00625 0.00040 -0.00165
O27 0.00106 -0.02835 0.02801
O28 -0.04053 0.00063 0.01095
O29 -0.00104 0.01169 -0.01140
O30 -0.23737 0.16267 -0.08064
O31 0.00874 0.00412 0.00276
O32 0.00680 0.00195 0.00346
Cr1 -0.01125 -0.00365 0.00580
Cr2 -0.00981 -0.00292 -0.00614
Nb1 -0.01431 -0.00344 0.00075
Nb2 -0.01431 0.00354 0.00050
Nb3 -0.01498 -0.00049 -0.00764
Nb4 -0.01791 0.00063 -0.00402
Nb5 0.05826 0.01280 -0.00015
Nb6 0.17956 -0.11929 0.05048
Nb7 -0.01567 -0.00213 -0.00109
Nb8 -0.01607 0.00252 -0.00079
Eu1 -0.01282 0.01137 -0.00134
Eu2 -0.01390 -0.00014 -0.00173
Eu3 -0.01286 -0.01138 -0.00136
Eu4 -0.01410 0.00026 -0.00202
Eu5 0.03574 -0.00312 0.00299
Eu6 0.03330 0.00330 0.00620

Cr1 moved by 0.00082 -0.01087 -0.01031
O1 -0.00284 -0.00067 -0.00083
O2 -0.00341 -0.00605 0.00720
O3 0.00154 -0.00044 0.00115
O4 0.00221 -0.00598 -0.00697
O5 0.00342 0.00570 -0.00473
O6 -0.00240 0.00212 0.00177
O7 -0.00472 0.00514 0.00420
O8 0.00107 0.00127 -0.00232
O9 -0.00342 0.00607 0.00718
O10 -0.00283 0.00045 -0.00076
O11 0.00221 0.00598 -0.00694
O12 0.00168 0.00050 0.00096
O13 -0.00472 -0.00523 0.00406
O14 0.00110 -0.00161 -0.00195
O15 0.00342 -0.00578 -0.00457
O16 -0.00238 -0.00192 0.00154
O17 0.00098 0.00769 -0.00646
O18 0.00457 0.01048 -0.00503
O19 -0.00123 0.00160 0.00018
O20 0.00207 0.00445 0.00135
O21 0.00992 -0.03209 -0.04788
O22 0.00532 -0.00451 0.00626
O23 -0.00387 -0.02194 -0.00350
O24 0.00192 -0.00036 0.00126
O25 -0.00671 -0.02492 -0.01531
O26 -0.00261 0.00748 0.00702
O27 0.02159 -0.05085 -0.01775
O28 -0.00654 0.00450 0.00552
O29 -0.00054 -0.03542 -0.02281
O30 -0.00154 0.00185 -0.00205
O31 -0.00167 -0.01212 -0.02566
O32 -0.00758 -0.00642 -0.00393
Cr1 -0.03431 0.23112 0.22376
Cr2 0.00948 -0.00848 -0.04851
Nb1 0.00259 -0.00342 0.00287
Nb2 0.00277 0.00347 0.00258
Nb3 0.00007 -0.00338 -0.00252
Nb4 0.00008 0.00346 -0.00227
Nb5 0.01031 0.02308 -0.06590
Nb6 -0.00245 -0.04073 0.00875
Nb7 -0.02832 -0.01514 -0.02517
Nb8 0.02937 -0.04110 0.03595
Eu1 0.00114 0.01128 0.00011
Eu2 -0.00012 0.00078 0.00065
Eu3 0.00113 -0.01133 0.00012
Eu4 -0.00046 0.00110 -0.00162
Eu5 0.00114 -0.00066 0.00011
Eu6 0.00361 0.00097 0.00088

Cr1 moved by -0.00082 0.01087 0.01031
O1 -0.00153 -0.00047 -0.00111
O2 -0.00220 -0.00598 0.00697
O3 0.00283 -0.00070 0.00079
O4 0.00340 -0.00606 -0.00720
O5 0.00471 0.00514 -0.00421
O6 -0.00107 0.00136 0.00217
O7 -0.00340 0.00571 0.00474
O8 0.00240 0.00221 -0.00162
O9 -0.00220 0.00598 0.00693
O10 -0.00154 0.00041 -0.00102
O11 0.00341 0.00606 -0.00718
O12 0.00269 0.00035 0.00082
O13 -0.00342 -0.00578 0.00455
O14 0.00243 -0.00186 -0.00161
O15 0.00472 -0.00523 -0.00404
O16 -0.00116 -0.00155 0.00202
O17 -0.00198 -0.00873 0.00515
O18 -0.00432 -0.01049 0.00291
O19 0.00219 -0.00267 0.00113
O20 -0.00238 -0.00435 0.00080
O21 -0.00217 0.02586 0.04442
O22 -0.00655 0.00745 -0.00408
O23 -0.00028 0.02075 0.00395
O24 -0.00075 0.00330 -0.00349
O25 0.00701 0.02450 0.01299
O26 0.00191 -0.00650 -0.00824
O27 -0.02672 0.05476 0.02216
O28 0.00734 -0.00369 -0.00429
O29 -0.00506 0.03605 0.01958
O30 0.00274 -0.00464 0.00007
O31 0.00678 0.01260 0.02748
O32 0.00636 0.00363 0.00589
Cr1 0.03591 -0.22871 -0.22108
Cr2 -0.00934 0.00857 0.04737
Nb1 0.00001 -0.00339 0.00248
Nb2 -0.00017 0.00353 0.00225
Nb3 -0.00265 -0.00343 -0.00284
Nb4 -0.00266 0.00354 -0.00257
Nb5 -0.00903 -0.02769 0.06371
Nb6 0.00391 0.04568 -0.01109
Nb7 0.02682 0.01068 0.02811
Nb8 -0.03062 0.04554 -0.03356
Eu1 -0.00114 0.01128 -0.00011
Eu2 -0.00206 -0.00116 -0.00136
Eu3 -0.00113 -0.01131 -0.00012
Eu4 -0.00217 -0.00047 0.00029
Eu5 0.00107 0.00029 0.00062
Eu6 -0.00098 -0.00035 0.00044

Cr1 moved by -0.01500 0.00000 -0.00005
O1 0.00710 0.00010 -0.00280
O2 0.00650 -0.00536 0.00524
O3 0.01144 -0.00123 -0.00089
O4 0.01211 -0.00669 -0.00890
O5 0.01418 0.00111 -0.00042
O6 0.00845 -0.00264 0.00608
O7 0.00604 0.00973 0.00854
O8 0.01186 0.00614 0.00212
O9 0.00649 0.00533 0.00522
O10 0.00709 -0.00025 -0.00263
O11 0.01214 0.00671 -0.00889
O12 0.01142 0.00109 -0.00088
O13 0.00601 -0.00983 0.00835
O14 0.01185 -0.00605 0.00229
O15 0.01419 -0.00117 -0.00028
O16 0.00837 0.00256 0.00589
O17 0.00579 0.00382 -0.00231
O18 -0.02023 0.00917 0.00583
O19 0.00680 -0.00496 -0.00095
O20 -0.02066 -0.00917 0.00799
O21 -0.05250 0.02315 0.00802
O22 0.00924 -0.00286 0.00274
O23 -0.05788 -0.02649 0.00975
O24 0.01044 0.00577 0.00053
O25 -0.05925 -0.03799 0.01194
O26 0.00843 0.00112 -0.00191
O27 -0.06285 0.04158 0.01623
O28 0.00917 -0.00018 -0.00061
O29 -0.06075 0.00596 -0.02861
O30 0.01185 -0.00434 0.00312
O31 -0.05623 -0.00510 -0.02729
O32 0.01062 0.00164 0.00502
Cr1 0.36082 -0.00166 -0.02146
Cr2 0.07474 0.00040 0.01940
Nb1 -0.02002 -0.00347 0.00001
Nb2 -0.02003 0.00354 -0.00022
Nb3 -0.02263 -0.00330 -0.00535
Nb4 -0.02264 0.00342 -0.00506
Nb5 -0.02070 0.00432 0.02112
Nb6 -0.01774 -0.00077 -0.02495
Nb7 -0.02232 -0.00886 0.02338
Nb8 -0.01938 0.00547 -0.02245
Eu1 -0.01747 0.01131 -0.00180
Eu2 -0.01768 0.00039 -0.00237
Eu3 -0.01752 -0.01133 -0.00184
Eu4 -0.02074 -0.00044 -0.00259
Eu5 -0.01562 -0.00074 -0.00187
Eu6 -0.01829 0.00105 -0.00145

Cr2 moved by 0.00082 -0.01087 -0.01031
O1 -0.00270 -0.00050 -0.00089
O2 -0.00343 -0.00607 0.00720
O3 0.00155 -0.00055 0.00109
O4 0.00220 -0.00597 -0.00695
O5 0.00339 0.00571 -0.00473
O6 -0.00241 0.00189 0.00180
O7 -0.00470 0.00515 0.00422
O8 0.00113 0.00158 -0.00221
O9 -0.00344 0.00606 0.00718
O10 -0.00284 0.00056 -0.00069
O11 0.00222 0.00599 -0.00694
O12 0.00154 0.00033 0.00101
O13 -0.00471 -0.00523 0.00405
O14 0.00111 -0.00137 -0.00197
O15 0.00340 -0.00580 -0.00460
O16 -0.00244 -0.00221 0.00142
O17 -0.00740 0.00359 0.00426
O18 0.02673 -0.05475 -0.02217
O19 -0.00186 0.00641 0.00827
O20 -0.00701 -0.02449 -0.01299
O21 0.00507 -0.03606 -0.01958
O22 -0.00274 0.00470 0.00001
O23 -0.00678 -0.01260 -0.02748
O24 -0.00635 -0.00357 -0.00598
O25 0.00238 0.00437 -0.00080
O26 -0.00215 0.00259 -0.00115
O27 0.00432 0.01050 -0.00291
O28 0.00193 0.00866 -0.00513
O29 0.00217 -0.02586 -0.04442
O30 0.00654 -0.00735 0.00419
O31 0.00029 -0.02074 -0.00394
O32 0.00076 -0.00320 0.00337
Cr1 0.00934 -0.00857 -0.04737
Cr2 -0.03591 0.22871 0.22108
Nb1 0.00265 -0.00344 0.00282
Nb2 0.00264 0.00352 0.00258
Nb3 0.00019 -0.00342 -0.00251
Nb4 0.00001 0.00348 -0.00223
Nb5 0.03062 -0.04555 0.03361
Nb6 -0.02682 -0.01067 -0.02815
Nb7 -0.00391 -0.04569 0.01104
Nb8 0.00903 0.02770 -0.06366
Eu1 0.00115 0.01129 0.00012
Eu2 0.00119 0.00048 -0.00010
Eu3 0.00115 -0.01132 0.00012
Eu4 -0.00129 -0.00018 -0.00085
Eu5 0.00196 0.00060 -0.00063
Eu6 0.00227 0.00127 0.00159

Cr2 moved by -0.00082 0.01087 0.01031
O1 -0.00167 -0.00064 -0.00102
O2 -0.00219 -0.00597 0.00696
O3 0.00283 -0.00059 0.00082
O4 0.00342 -0.00607 -0.00721
O5 0.00470 0.00514 -0.00422
O6 -0.00106 0.00163 0.00214
O7 -0.00339 0.00571 0.00474
O8 0.00234 0.00195 -0.00173
O9 -0.00222 0.00597 0.00696
O10 -0.00153 0.00030 -0.00106
O11 0.00344 0.00605 -0.00719
O12 0.00284 0.00053 0.00073
O13 -0.00342 -0.00580 0.00456
O14 0.00243 -0.00213 -0.00158
O15 0.00474 -0.00523 -0.00402
O16 -0.00110 -0.00128 0.00213
O17 0.00649 -0.00459 -0.00554
O18 -0.02159 0.05087 0.01774
O19 0.00266 -0.00757 -0.00700
O20 0.00671 0.02493 0.01532
O21 0.00054 0.03543 0.02280
O22 0.00152 -0.00178 0.00214
O23 0.00167 0.01211 0.02566
O24 0.00759 0.00649 0.00383
O25 -0.00208 -0.00444 -0.00134
O26 0.00127 -0.00168 -0.00019
O27 -0.00458 -0.01047 0.00503
O28 -0.00103 -0.00777 0.00647
O29 -0.00993 0.03210 0.04787
O30 -0.00533 0.00460 -0.00615
O31 0.00386 0.02194 0.00350
O32 -0.00193 0.00045 -0.00137
Cr1 -0.00948 0.00847 0.04851
Cr2 0.03431 -0.23112 -0.22376
Nb1 -0.00009 -0.00335 0.00252
Nb2 -0.00008 0.00347 0.00225
Nb3 -0.00277 -0.00337 -0.00283
Nb4 -0.00259 0.00350 -0.00261
Nb5 -0.02936 0.04109 -0.03590
Nb6 0.02832 0.01514 0.02512
Nb7 0.00245 0.04072 -0.00880
Nb8 -0.01031 -0.02307 0.06595
Eu1 -0.00116 0.01130 -0.00013
Eu2 -0.00337 -0.00085 -0.00053
Eu3 -0.00116 -0.01129 -0.00012
Eu4 -0.00133 0.00078 -0.00034
Eu5 0.00024 -0.00098 0.00127
Eu6 0.00034 -0.00065 -0.00042

Cr2 moved by -0.01500 0.00000 -0.00005
O1 0.00710 0.00011 -0.00273
O2 0.00654 -0.00534 0.00521
O3 0.01145 -0.00124 -0.00077
O4 0.01214 -0.00672 -0.00888
O5 0.01422 0.00107 -0.00042
O6 0.00842 -0.00258 0.00607
O7 0.00605 0.00973 0.00854
O8 0.01185 0.00605 0.00212
O9 0.00651 0.00534 0.00522
O10 0.00711 -0.00023 -0.00274
O11 0.01216 0.00670 -0.00886
O12 0.01146 0.00109 -0.00094
O13 0.00603 -0.00981 0.00837
O14 0.01193 -0.00612 0.00233
O15 0.01424 -0.00116 -0.00026
O16 0.00844 0.00267 0.00590
O17 0.00839 -0.00120 -0.00190
O18 -0.05925 0.03800 0.01194
O19 0.00920 0.00010 -0.00061
O20 -0.06287 -0.04157 0.01625
O21 -0.05623 0.00510 -0.02730
O22 0.01065 -0.00155 0.00514
O23 -0.06076 -0.00598 -0.02862
O24 0.01183 0.00441 0.00300
O25 -0.02023 -0.00916 0.00584
O26 0.00586 -0.00391 -0.00229
O27 -0.02067 0.00919 0.00800
O28 0.00673 0.00486 -0.00096
O29 -0.05790 0.02651 0.00973
O30 0.01041 -0.00567 0.00063
O31 -0.05250 -0.02315 0.00802
O32 0.00928 0.00294 0.00265
Cr1 0.07473 -0.00039 0.01940
Cr2 0.36081 0.00166 -0.02146
Nb1 -0.02005 -0.00346 0.00004
Nb2 -0.02004 0.00358 -0.00023
Nb3 -0.02267 -0.00334 -0.00533
Nb4 -0.02267 0.00342 -0.00510
Nb5 -0.01773 0.00077 -0.02490
Nb6 -0.02070 -0.00433 0.02107
Nb7 -0.01940 -0.00545 -0.02249
Nb8 -0.02234 0.00885 0.02343
Eu1 -0.01756 0.01134 -0.00185
Eu2 -0.02059 0.00058 -0.00240
Eu3 -0.01757 -0.01134 -0.00185
Eu4 -0.01797 -0.00028 -0.00275
Eu5 -0.01850 -0.00092 -0.00171
Eu6 -0.01537 0.00085 -0.00153

Nb1 moved by 0.00118 0.00000 -0.01495
O1 -0.00193 -0.00031 -0.00092
O2 -0.00719 -0.00835 0.00790
O3 0.06344 -0.03237 -0.08272
O4 0.00129 0.00349 -0.01040
O5 0.00795 0.00363 -0.00275
O6 -0.00107 0.00158 0.00211
O7 -0.00513 0.01783 0.01963
O8 -0.05037 -0.06009 -0.07368
O9 -0.00038 0.00476 0.00675
O10 -0.00138 0.00060 -0.00105
O11 0.07036 0.04157 -0.09698
O12 0.00018 -0.00838 -0.00322
O13 -0.05404 0.05357 -0.06577
O14 0.00074 -0.01425 0.01337
O15 0.00438 -0.00499 -0.00431
O16 -0.00095 -0.00143 0.00222
O17 0.00200 0.00070 -0.00081
O18 0.00083 -0.00035 -0.00140
O19 0.00111 -0.00053 0.00052
O20 0.00034 0.00020 0.00090
O21 0.00267 -0.00088 0.00035
O22 -0.00038 0.00084 0.00101
O23 -0.00139 -0.00019 0.00057
O24 0.00132 0.00182 -0.00085
O25 0.00055 0.00003 -0.00099
O26 -0.00491 0.00253 0.00002
O27 0.00032 -0.00017 0.00090
O28 0.00105 0.00044 0.00052
O29 -0.00135 0.00015 0.00052
O30 0.00132 -0.00172 -0.00075
O31 0.00254 0.00071 -0.00022
O32 0.00325 0.00024 0.00257
Cr1 -0.00097 -0.00026 0.00003
Cr2 -0.00095 0.00028 -0.00001
Nb1 0.00000 -0.00551 0.46596
Nb2 -0.00651 0.00420 -0.12817
Nb3 -0.00208 -0.00393 -0.00072
Nb4 -0.00312 0.00548 -0.00596
Nb5 -0.00058 -0.00236 -0.00144
Nb6 -0.00058 0.00236 -0.00146
Nb7 -0.00115 -0.00169 0.00351
Nb8 -0.00289 0.00064 -0.00237
Eu1 -0.00415 0.00178 -0.05353
Eu2 -0.00336 -0.02302 0.03208
Eu3 -0.00234 0.01175 0.03250
Eu4 -0.00638 0.00951 -0.05416
Eu5 -0.00011 -0.00019 0.00023
Eu6 0.00004 0.00030 0.00048

Nb1 moved by -0.00118 0.00000 0.01495
O1 -0.00243 -0.00082 -0.00099
O2 0.00153 -0.00369 0.00626
O3 -0.06497 0.03457 0.09034
O4 0.00451 -0.01517 -0.00327
O5 0.00020 0.00717 -0.00621
O6 -0.00240 0.00193 0.00184
O7 -0.00326 -0.00674 -0.01057
O8 0.05149 0.06150 0.06825
O9 -0.00532 0.00732 0.00736
O10 -0.00298 0.00025 -0.00070
O11 -0.05883 -0.02619 0.07717
O12 0.00394 0.00961 0.00452
O13 0.04814 -0.06658 0.07582
O14 0.00300 0.01107 -0.01707
O15 0.00381 -0.00602 -0.00433
O16 -0.00258 -0.00207 0.00135
O17 -0.00293 -0.00175 -0.00047
O18 -0.00037 0.00038 -0.00078
O19 -0.00013 -0.00053 0.00074
O20 -0.00076 -0.00016 0.00125
O21 0.00132 -0.00016 -0.00079
O22 -0.00087 0.00211 0.00116
O23 -0.00256 -0.00081 -0.00009
O24 -0.00008 0.00116 -0.00130
O25 -0.00009 -0.00002 -0.00118
O26 0.00409 -0.00161 -0.00131
O27 -0.00074 0.00016 0.00124
O28 -0.00017 0.00046 0.00074
O29 -0.00260 0.00085 -0.00005
O30 -0.00009 -0.00109 -0.00121
O31 0.00146 0.00032 -0.00022
O32 -0.00448 -0.00307 -0.00062
Cr1 0.00098 -0.00030 -0.00002
Cr2 0.00095 0.00029 0.00002
Nb1 0.00262 -0.00663 -0.46055
Nb2 0.00912 0.00407 0.13303
Nb3 -0.00051 -0.00291 -0.00463
Nb4 0.00056 0.00155 0.00110
Nb5 0.00221 -0.00236 -0.00100
Nb6 0.00221 0.00235 -0.00107
Nb7 -0.00051 -0.00306 -0.00109
Nb8 0.00120 0.00410 0.00491
Eu1 0.00495 0.02050 0.05328
Eu2 0.00124 0.02311 -0.03289
Eu3 0.00236 -0.03394 -0.03233
Eu4 0.00305 -0.00925 0.05318
Eu5 0.00226 -0.00020 0.00041
Eu6 0.00254 0.00033 0.00074

Nb1 moved by 0.00000 -0.01500 0.00000
O1 -0.00181 -0.00065 -0.00104
O2 0.00045 -0.00553 0.00649
O3 0.03785 -0.06585 -0.03421
O4 0.00734 -0.00089 0.01049
O5 0.00106 0.00783 -0.00680
O6 -0.00174 0.00164 0.00194
O7 0.00425 0.04175 0.02221
O8 -0.10329 -0.14000 -0.07642
O9 -0.00020 0.00496 0.00557
O10 -0.00198 0.00041 -0.00094
O11 -0.03301 -0.05955 0.02864
O12 -0.00231 0.00536 -0.01642
O13 0.10202 -0.14687 0.07821
O14 -0.00647 0.03505 -0.01977
O15 0.00155 -0.00538 -0.00436
O16 -0.00186 -0.00157 0.00182
O17 -0.00315 -0.00123 0.00077
O18 0.00010 -0.00008 -0.00100
O19 0.00050 -0.00054 0.00065
O20 -0.00022 0.00001 0.00109
O21 0.00204 -0.00036 -0.00025
O22 0.00228 0.00133 0.00095
O23 -0.00200 -0.00053 0.00023
O24 0.00059 0.00146 -0.00108
O25 -0.00001 -0.00011 -0.00097
O26 -0.00378 0.00072 -0.00026
O27 -0.00022 0.00000 0.00108
O28 0.00045 0.00046 0.00064
O29 -0.00199 0.00052 0.00022
O30 0.00058 -0.00138 -0.00098
O31 0.00197 0.00043 -0.00026
O32 0.00239 0.00092 0.00329
Cr1 -0.00008 -0.00027 -0.00003
Cr2 -0.00005 0.00023 -0.00001
Nb1 0.00022 0.48660 0.00322
Nb2 0.00162 -0.12460 0.00239
Nb3 -0.00100 -0.00060 -0.00216
Nb4 -0.00232 0.00082 -0.00055
Nb5 0.00081 -0.00235 -0.00121
Nb6 0.00081 0.00235 -0.00125
Nb7 -0.00121 0.00053 0.00106
Nb8 0.00020 -0.00017 -0.00055
Eu1 0.00335 0.04528 0.03015
Eu2 0.00463 -0.05200 0.00401
Eu3 -0.00596 -0.06293 -0.00447
Eu4 -0.00484 0.03464 -0.03113
Eu5 0.00108 -0.00021 0.00034
Eu6 0.00131 0.00032 0.00064

Nb1 moved by 0.00000 0.01500 0.00000
O1 -0.00256 -0.00049 -0.00091
O2 -0.00605 -0.00647 0.00767
O3 -0.03570 0.06569 0.03835
O4 -0.00124 -0.01064 -0.02439
O5 0.00703 0.00299 -0.00217
O6 -0.00172 0.00183 0.00199
O7 -0.01271 -0.03065 -0.01288
O8 0.09855 0.13658 0.06690
O9 -0.00546 0.00711 0.00852
O10 -0.00238 0.00045 -0.00084
O11 0.04086 0.07258 -0.04493
O12 0.00617 -0.00403 0.01793
O13 -0.10200 0.12903 -0.06413
O14 0.01031 -0.03824 0.01587
O15 0.00662 -0.00566 -0.00425
O16 -0.00166 -0.00190 0.00173
O17 0.00218 0.00021 -0.00205
O18 0.00033 0.00011 -0.00116
O19 0.00045 -0.00053 0.00063
O20 -0.00024 0.00001 0.00108
O21 0.00192 -0.00065 -0.00022
O22 -0.00349 0.00153 0.00115
O23 -0.00199 -0.00050 0.00022
O24 0.00058 0.00147 -0.00109
O25 0.00045 0.00011 -0.00116
O26 0.00289 0.00025 -0.00107
O27 -0.00023 0.00000 0.00107
O28 0.00040 0.00044 0.00063
O29 -0.00200 0.00051 0.00022
O30 0.00058 -0.00139 -0.00099
O31 0.00199 0.00057 -0.00020
O32 -0.00352 -0.00374 -0.00129
Cr1 0.00008 -0.00030 0.00003
Cr2 0.00006 0.00034 0.00001
Nb1 0.00239 -0.48336 0.00225
Nb2 0.00098 0.13121 0.00245
Nb3 -0.00160 -0.00621 -0.00320
Nb4 -0.00023 0.00616 -0.00428
Nb5 0.00088 -0.00236 -0.00121
Nb6 0.00087 0.00236 -0.00126
Nb7 -0.00042 -0.00524 0.00136
Nb8 -0.00189 0.00485 0.00306
Eu1 -0.00340 -0.02251 -0.03019
Eu2 -0.00755 0.05182 -0.00463
Eu3 0.00664 0.04043 0.00442
Eu4 0.00238 -0.03390 0.03000
Eu5 0.00112 -0.00013 0.00035
Eu6 0.00133 0.00026 0.00064

Nb1 moved by -0.01500 0.00000 -0.00005
O1 0.01212 0.00064 -0.00390
O2 0.01124 -0.00344 0.00359
O3 -0.12036 0.02645 0.05093
O4 -0.06232 0.02640 0.03111
O5 0.01814 -0.00280 0.00247
O6 0.01396 -0.00512 0.00847
O7 -0.06117 -0.02629 -0.01956
O8 -0.15345 -0.12732 -0.08807
O9 0.01198 0.00704 0.00552
O10 0.01239 -0.00049 -0.00352
O11 -0.11586 -0.01778 0.03798
O12 -0.06309 -0.03212 0.03913
O13 -0.15625 0.11644 -0.07691
O14 -0.05572 0.03087 -0.02659
O15 0.02036 -0.00115 0.00065
O16 0.01384 0.00483 0.00790
O17 0.01410 -0.00254 -0.00145
O18 0.01259 -0.00414 -0.00500
O19 0.01462 -0.00055 -0.00156
O20 0.01200 0.00390 -0.00300
O21 0.01582 -0.00800 0.00663
O22 0.01601 -0.00354 0.00494
O23 0.01182 0.00710 0.00720
O24 0.01621 0.00857 0.00415
O25 0.01233 0.00361 -0.00533
O26 0.01331 -0.00107 -0.00355
O27 0.01200 -0.00388 -0.00299
O28 0.01456 0.00047 -0.00156
O29 0.01183 -0.00711 0.00718
O30 0.01621 -0.00849 0.00425
O31 0.01588 0.00830 0.00690
O32 0.01310 0.00705 0.00694
Cr1 -0.02135 -0.00033 0.00024
Cr2 -0.02136 0.00022 0.00038
Nb1 0.61388 0.00001 0.05134
Nb2 0.26197 0.00290 0.01484
Nb3 -0.03685 -0.00370 -0.00627
Nb4 -0.03272 0.00246 -0.00675
Nb5 -0.03074 -0.00244 -0.00587
Nb6 -0.03073 0.00245 -0.00592
Nb7 -0.03515 -0.00164 -0.00268
Nb8 -0.03058 0.00353 -0.00396
Eu1 -0.03551 0.02082 -0.01840
Eu2 -0.03082 0.00370 0.00713
Eu3 -0.02972 -0.01448 0.00714
Eu4 -0.03687 -0.00949 -0.01938
Eu5 -0.02592 -0.00024 -0.00250
Eu6 -0.02571 0.00042 -0.00229

Nb1 moved by 0.01500 0.00000 0.00005
O1 -0.01647 -0.00176 0.00198
O2 -0.01690 -0.00861 0.01058
O3 0.12033 -0.02429 -0.04361
O4 0.06843 -0.03846 -0.04522
O5 -0.01003 0.01367 -0.01142
O6 -0.01743 0.00863 -0.00451
O7 0.05367 0.03776 0.02893
O8 0.15166 0.12259 0.07890
O9 -0.01764 0.00498 0.00857
O10 -0.01675 0.00134 0.00177
O11 0.12587 0.03311 -0.05752
O12 0.06693 0.03294 -0.03743
O13 0.15356 -0.13581 0.09081
O14 0.05862 -0.03374 0.02257
O15 -0.01218 -0.00982 -0.00924
O16 -0.01738 -0.00833 -0.00432
O17 -0.01503 0.00144 0.00019
O18 -0.01214 0.00416 0.00284
O19 -0.01365 -0.00053 0.00285
O20 -0.01244 -0.00387 0.00515
O21 -0.01184 0.00698 -0.00708
O22 -0.01723 0.00649 -0.00281
O23 -0.01579 -0.00811 -0.00673
O24 -0.01504 -0.00564 -0.00631
O25 -0.01189 -0.00361 0.00318
O26 -0.01413 0.00196 0.00226
O27 -0.01243 0.00387 0.00513
O28 -0.01370 0.00044 0.00284
O29 -0.01580 0.00812 -0.00673
O30 -0.01504 0.00573 -0.00621
O31 -0.01190 -0.00729 -0.00735
O32 -0.01426 -0.00982 -0.00498
Cr1 0.02135 -0.00024 -0.00024
Cr2 0.02136 0.00036 -0.00038
Nb1 -0.61149 0.00219 -0.04603
Nb2 -0.25940 0.00352 -0.01000
Nb3 0.03429 -0.00311 0.00090
Nb4 0.03014 0.00454 0.00192
Nb5 0.03241 -0.00227 0.00346
Nb6 0.03240 0.00226 0.00340
Nb7 0.03345 -0.00309 0.00512
Nb8 0.02891 0.00120 0.00646
Eu1 0.03567 0.00157 0.01861
Eu2 0.02856 -0.00367 -0.00765
Eu3 0.02980 -0.00778 -0.00725
Eu4 0.03409 0.00993 0.01797
Eu5 0.02812 -0.00012 0.00313
Eu6 0.02835 0.00018 0.00349

Nb2 moved by 0.00118 0.00000 -0.01495
O1 -0.00139 -0.00073 -0.00112
O2 -0.00037 -0.00475 0.00679
O3 0.00019 0.00825 -0.00314
O4 0.07035 -0.04156 -0.09702
O5 0.00435 0.00493 -0.00447
O6 -0.00092 0.00144 0.00241
O7 -0.05401 -0.05364 -0.06560
O8 0.00071 0.01427 0.01318
O9 -0.00719 0.00834 0.00789
O10 -0.00193 0.00016 -0.00082
O11 0.00129 -0.00349 -0.01040
O12 0.06344 0.03223 -0.08281
O13 -0.00511 -0.01794 0.01947
O14 -0.05033 0.06010 -0.07348
O15 0.00794 -0.00374 -0.00259
O16 -0.00110 -0.00158 0.00192
O17 -0.00496 -0.00262 -0.00002
O18 0.00055 -0.00001 -0.00099
O19 0.00111 -0.00054 0.00056
O20 0.00032 0.00018 0.00090
O21 0.00254 -0.00071 -0.00022
O22 0.00326 -0.00019 0.00265
O23 -0.00135 -0.00015 0.00053
O24 0.00131 0.00177 -0.00083
O25 0.00082 0.00037 -0.00139
O26 0.00204 -0.00077 -0.00084
O27 0.00034 -0.00019 0.00089
O28 0.00107 0.00046 0.00056
O29 -0.00139 0.00019 0.00056
O30 0.00130 -0.00171 -0.00073
O31 0.00267 0.00088 0.00035
O32 -0.00035 -0.00073 0.00089
Cr1 -0.00095 -0.00028 -0.00001
Cr2 -0.00097 0.00027 0.00003
Nb1 -0.00652 -0.00408 -0.12793
Nb2 -0.00001 0.00558 0.46569
Nb3 -0.00312 -0.00535 -0.00620
Nb4 -0.00207 0.00399 -0.00046
Nb5 -0.00057 -0.00237 -0.00141
Nb6 -0.00058 0.00237 -0.00148
Nb7 -0.00290 -0.00065 -0.00242
Nb8 -0.00116 0.00170 0.00355
Eu1 -0.00234 -0.01180 0.03250
Eu2 -0.00618 -0.00936 -0.05381
Eu3 -0.00414 -0.00176 -0.05353
Eu4 -0.00359 0.02310 0.03185
Eu5 -0.00017 -0.00015 0.00012
Eu6 0.00010 0.00029 0.00045

Nb2 moved by -0.00118 0.00000 0.01495
O1 -0.00297 -0.00040 -0.00078
O2 -0.00528 -0.00732 0.00736
O3 0.00394 -0.00976 0.00460
O4 -0.05883 0.02617 0.07717
O5 0.00382 0.00592 -0.00450
O6 -0.00253 0.00207 0.00154
O7 0.04816 0.06649 0.07600
O8 0.00295 -0.01106 -0.01725
O9 0.00151 0.00370 0.00622
O10 -0.00242 0.00069 -0.00091
O11 0.00456 0.01517 -0.00326
O12 -0.06496 -0.03471 0.09025
O13 -0.00328 0.00666 -0.01072
O14 0.05152 -0.06150 0.06844
O15 0.00025 -0.00723 -0.00603
O16 -0.00242 -0.00192 0.00165
O17 0.00404 0.00153 -0.00131
O18 -0.00010 0.00004 -0.00117
O19 -0.00014 -0.00054 0.00074
O20 -0.00075 -0.00014 0.00125
O21 0.00144 -0.00031 -0.00024
O22 -0.00450 0.00316 -0.00052
O23 -0.00261 -0.00086 -0.00005
O24 -0.00008 0.00117 -0.00132
O25 -0.00038 -0.00037 -0.00076
O26 -0.00287 0.00166 -0.00046
O27 -0.00077 0.00018 0.00125
O28 -0.00020 0.00045 0.00074
O29 -0.00257 0.00082 -0.00010
O30 -0.00008 -0.00107 -0.00121
O31 0.00130 0.00014 -0.00080
O32 -0.00089 -0.00203 0.00106
Cr1 0.00095 -0.00029 0.00001
Cr2 0.00097 0.00031 -0.00003
Nb1 0.00911 -0.00398 0.13329
Nb2 0.00262 0.00673 -0.46078
Nb3 0.00055 -0.00147 0.00084
Nb4 -0.00053 0.00303 -0.00438
Nb5 0.00223 -0.00235 -0.00102
Nb6 0.00222 0.00236 -0.00104
Nb7 0.00121 -0.00409 0.00487
Nb8 -0.00050 0.00306 -0.00104
Eu1 0.00231 0.03396 -0.03233
Eu2 0.00328 0.00937 0.05348
Eu3 0.00491 -0.02054 0.05327
Eu4 0.00105 -0.02297 -0.03318
Eu5 0.00231 -0.00021 0.00046
Eu6 0.00247 0.00032 0.00070

Nb2 moved by 0.00000 -0.01500 0.00000
O1 -0.00238 -0.00059 -0.00093
O2 -0.00544 -0.00714 0.00853
O3 0.00617 0.00389 0.01802
O4 0.04084 -0.07257 -0.04496
O5 0.00659 0.00557 -0.00443
O6 -0.00162 0.00191 0.00192
O7 -0.10198 -0.12911 -0.06397
O8 0.01027 0.03825 0.01568
O9 -0.00608 0.00646 0.00766
O10 -0.00255 0.00035 -0.00084
O11 -0.00121 0.01063 -0.02439
O12 -0.03570 -0.06582 0.03828
O13 -0.01272 0.03056 -0.01306
O14 0.09856 -0.13657 0.06710
O15 0.00707 -0.00307 -0.00200
O16 -0.00174 -0.00183 0.00181
O17 0.00283 -0.00034 -0.00109
O18 0.00045 -0.00009 -0.00117
O19 0.00046 -0.00053 0.00065
O20 -0.00024 0.00001 0.00108
O21 0.00199 -0.00057 -0.00021
O22 -0.00352 0.00380 -0.00120
O23 -0.00200 -0.00051 0.00023
O24 0.00058 0.00146 -0.00108
O25 0.00033 -0.00010 -0.00116
O26 0.00222 -0.00029 -0.00205
O27 -0.00024 0.00000 0.00107
O28 0.00041 0.00045 0.00065
O29 -0.00200 0.00050 0.00021
O30 0.00057 -0.00139 -0.00098
O31 0.00192 0.00065 -0.00021
O32 -0.00348 -0.00144 0.00104
Cr1 0.00006 -0.00034 0.00001
Cr2 0.00008 0.00030 0.00003
Nb1 0.00099 -0.13111 0.00270
Nb2 0.00240 0.48345 0.00200
Nb3 -0.00023 -0.00606 -0.00454
Nb4 -0.00160 0.00629 -0.00295
Nb5 0.00088 -0.00236 -0.00121
Nb6 0.00088 0.00236 -0.00125
Nb7 -0.00190 -0.00485 0.00300
Nb8 -0.00042 0.00524 0.00141
Eu1 0.00665 -0.04042 0.00442
Eu2 0.00261 0.03405 0.03029
Eu3 -0.00341 0.02251 -0.03016
Eu4 -0.00775 -0.05173 -0.00492
Eu5 0.00109 -0.00012 0.00033
Eu6 0.00132 0.00023 0.00063

Nb2 moved by 0.00000 0.01500 0.00000
O1 -0.00197 -0.00054 -0.00099
O2 -0.00016 -0.00497 0.00560
O3 -0.00231 -0.00552 -0.01634
O4 -0.03305 0.05954 0.02862
O5 0.00152 0.00529 -0.00453
O6 -0.00182 0.00158 0.00203
O7 0.10206 0.14679 0.07837
O8 -0.00652 -0.03503 -0.02001
O9 0.00043 0.00552 0.00649
O10 -0.00180 0.00051 -0.00093
O11 0.00736 0.00089 0.01050
O12 0.03784 0.06569 -0.03432
O13 0.00423 -0.04185 0.02202
O14 -0.10324 0.14004 -0.07621
O15 0.00109 -0.00792 -0.00661
O16 -0.00176 -0.00165 0.00177
O17 -0.00382 -0.00076 -0.00022
O18 -0.00001 0.00012 -0.00098
O19 0.00051 -0.00054 0.00064
O20 -0.00021 0.00002 0.00108
O21 0.00197 -0.00043 -0.00027
O22 0.00234 -0.00083 0.00336
O23 -0.00196 -0.00050 0.00024
O24 0.00064 0.00149 -0.00107
O25 0.00010 0.00009 -0.00099
O26 -0.00308 0.00115 0.00078
O27 -0.00020 -0.00001 0.00107
O28 0.00046 0.00045 0.00064
O29 -0.00197 0.00051 0.00025
O30 0.00063 -0.00141 -0.00097
O31 0.00205 0.00036 -0.00024
O32 0.00227 -0.00131 0.00089
Cr1 -0.00006 -0.00024 -0.00001
Cr2 -0.00008 0.00028 -0.00003
Nb1 0.00161 0.12469 0.00265
Nb2 0.00020 -0.48648 0.00296
Nb3 -0.00233 -0.00072 -0.00079
Nb4 -0.00101 0.00069 -0.00190
Nb5 0.00079 -0.00236 -0.00121
Nb6 0.00078 0.00236 -0.00127
Nb7 0.00020 0.00015 -0.00058
Nb8 -0.00121 -0.00052 0.00112
Eu1 -0.00597 0.06291 -0.00447
Eu2 -0.00469 -0.03456 -0.03089
Eu3 0.00334 -0.04525 0.03016
Eu4 0.00451 0.05216 0.00376
Eu5 0.00104 -0.00024 0.00030
Eu6 0.00124 0.00037 0.00058

Nb2 moved by -0.01500 0.00000 -0.00005
O1 0.01239 0.00036 -0.00359
O2 0.01199 -0.00704 0.00553
O3 -0.06307 0.03198 0.03920
O4 -0.11582 0.01777 0.03795
O5 0.02036 0.00104 0.00048
O6 0.01388 -0.00481 0.00809
O7 -0.15621 -0.11653 -0.07671
O8 -0.05575 -0.03087 -0.02676
O9 0.01124 0.00345 0.00355
O10 0.01212 -0.00078 -0.00380
O11 -0.06227 -0.02638 0.03113
O12 -0.12034 -0.02658 0.05086
O13 -0.06114 0.02619 -0.01969
O14 -0.15342 0.12732 -0.08787
O15 0.01817 0.00273 0.00264
O16 0.01393 0.00512 0.00829
O17 0.01325 0.00098 -0.00355
O18 0.01233 -0.00359 -0.00533
O19 0.01459 -0.00055 -0.00156
O20 0.01199 0.00389 -0.00298
O21 0.01587 -0.00830 0.00689
O22 0.01307 -0.00696 0.00703
O23 0.01183 0.00711 0.00718
O24 0.01622 0.00857 0.00414
O25 0.01258 0.00415 -0.00499
O26 0.01414 0.00246 -0.00145
O27 0.01200 -0.00388 -0.00300
O28 0.01455 0.00047 -0.00157
O29 0.01182 -0.00709 0.00719
O30 0.01621 -0.00849 0.00424
O31 0.01581 0.00799 0.00662
O32 0.01600 0.00360 0.00483
Cr1 -0.02136 -0.00022 0.00037
Cr2 -0.02135 0.00033 0.00024
Nb1 0.26195 -0.00281 0.01509
Nb2 0.61385 0.00011 0.05108
Nb3 -0.03273 -0.00237 -0.00701
Nb4 -0.03685 0.00381 -0.00602
Nb5 -0.03073 -0.00246 -0.00587
Nb6 -0.03074 0.00245 -0.00592
Nb7 -0.03058 -0.00353 -0.00400
Nb8 -0.03514 0.00164 -0.00263
Eu1 -0.02978 0.01449 0.00712
Eu2 -0.03664 0.00962 -0.01909
Eu3 -0.03557 -0.02086 -0.01841
Eu4 -0.03102 -0.00357 0.00684
Eu5 -0.02591 -0.00032 -0.00259
Eu6 -0.02569 0.00039 -0.00223

Nb2 moved by 0.01500 0.00000 0.00005
O1 -0.01675 -0.00147 0.00170
O2 -0.01765 -0.00498 0.00859
O3 0.06694 -0.03308 -0.03735
O4 0.12587 -0.03312 -0.05753
O5 -0.01219 0.00977 -0.00940
O6 -0.01737 0.00835 -0.00414
O7 0.15357 0.13576 0.09095
O8 0.05860 0.03376 0.02238
O9 -0.01692 0.00862 0.01057
O10 -0.01648 0.00161 0.00207
O11 0.06844 0.03845 -0.04520
O12 0.12034 0.02414 -0.04370
O13 0.05368 -0.03783 0.02878
O14 0.15170 -0.12260 0.07908
O15 -0.01004 -0.01373 -0.01129
O16 -0.01748 -0.00863 -0.00471
O17 -0.01418 -0.00204 0.00225
O18 -0.01189 0.00362 0.00318
O19 -0.01365 -0.00053 0.00285
O20 -0.01243 -0.00386 0.00514
O21 -0.01190 0.00728 -0.00735
O22 -0.01426 0.00989 -0.00487
O23 -0.01580 -0.00812 -0.00672
O24 -0.01504 -0.00565 -0.00631
O25 -0.01214 -0.00415 0.00284
O26 -0.01498 -0.00152 0.00019
O27 -0.01243 0.00388 0.00514
O28 -0.01370 0.00044 0.00284
O29 -0.01579 0.00811 -0.00674
O30 -0.01505 0.00572 -0.00621
O31 -0.01183 -0.00697 -0.00708
O32 -0.01722 -0.00640 -0.00291
Cr1 0.02136 -0.00035 -0.00037
Cr2 0.02136 0.00024 -0.00024
Nb1 -0.25941 -0.00343 -0.00975
Nb2 -0.61149 -0.00210 -0.04629
Nb3 0.03016 -0.00444 0.00167
Nb4 0.03430 0.00320 0.00117
Nb5 0.03240 -0.00226 0.00345
Nb6 0.03241 0.00227 0.00341
Nb7 0.02891 -0.00120 0.00641
Nb8 0.03345 0.00310 0.00516
Eu1 0.02980 0.00773 -0.00723
Eu2 0.03430 -0.00980 0.01828
Eu3 0.03568 -0.00163 0.01861
Eu4 0.02833 0.00379 -0.00793
Eu5 0.02815 -0.00006 0.00320
Eu6 0.02836 0.00025 0.00340

Nb5 moved by 0.00118 0.00000 -0.01495
O1 0.00142 0.00133 -0.00155
O2 -0.00168 -0.00621 0.00682
O3 0.00310 -0.00063 0.00082
O4 0.00372 -0.00610 -0.00722
O5 0.00521 0.00492 -0.00393
O6 -0.00158 0.00105 0.00228
O7 -0.00304 0.00584 0.00489
O8 0.00274 0.00216 -0.00156
O9 -0.00231 0.00575 0.00702
O10 -0.00637 0.00306 0.00000
O11 0.00377 0.00607 -0.00723
O12 0.00314 0.00051 0.00072
O13 -0.00309 -0.00593 0.00471
O14 0.00276 -0.00216 -0.00137
O15 0.00508 -0.00519 -0.00409
O16 0.00230 -0.00045 0.00348
O17 0.00113 -0.00077 -0.00051
O18 0.00319 -0.00610 -0.00719
O19 0.03336 -0.00754 -0.03378
O20 -0.01023 -0.00921 -0.00385
O21 0.00070 0.00456 0.00862
O22 0.00025 0.00104 0.00125
O23 -0.00513 0.00561 0.01157
O24 -0.03497 -0.04326 -0.04842
O25 -0.00073 -0.00005 0.00472
O26 0.00000 0.00047 -0.00095
O27 0.06313 0.01659 -0.08607
O28 -0.00096 -0.00711 0.00212
O29 -0.05454 0.05849 -0.06349
O30 0.00403 -0.00672 0.01275
O31 0.00606 0.00624 -0.00449
O32 0.00054 -0.00104 0.00153
Cr1 0.02433 -0.02863 -0.06371
Cr2 -0.02225 0.01582 0.02917
Nb1 -0.00083 -0.00343 0.00243
Nb2 -0.00082 0.00350 0.00217
Nb3 -0.00246 -0.00331 -0.00046
Nb4 -0.00413 0.00164 -0.00613
Nb5 0.02875 -0.00764 0.42125
Nb6 -0.01822 0.02223 -0.16380
Nb7 -0.00449 -0.00355 -0.00008
Nb8 -0.00037 0.00234 0.00225
Eu1 -0.00182 0.01138 -0.00019
Eu2 -0.00275 -0.00020 -0.00069
Eu3 -0.00170 -0.01137 -0.00016
Eu4 -0.00310 0.00029 -0.00068
Eu5 -0.00164 -0.02157 0.03497
Eu6 -0.00948 0.00725 -0.05397

Nb5 moved by -0.00118 0.00000 0.01495
O1 -0.00575 -0.00244 -0.00041
O2 -0.00395 -0.00584 0.00731
O3 0.00123 -0.00051 0.00113
O4 0.00183 -0.00596 -0.00688
O5 0.00293 0.00590 -0.00507
O6 -0.00192 0.00242 0.00166
O7 -0.00513 0.00497 0.00405
O8 0.00067 0.00131 -0.00240
O9 -0.00337 0.00632 0.00708
O10 0.00203 -0.00219 -0.00179
O11 0.00185 0.00594 -0.00686
O12 0.00119 0.00034 0.00106
O13 -0.00514 -0.00504 0.00389
O14 0.00072 -0.00130 -0.00221
O15 0.00309 -0.00581 -0.00455
O16 -0.00583 -0.00305 0.00006
O17 -0.00210 -0.00030 -0.00079
O18 -0.00277 0.00605 0.00498
O19 -0.03718 0.00904 0.04058
O20 0.01007 0.00931 0.00550
O21 0.00323 -0.00562 -0.00908
O22 -0.00145 0.00190 0.00090
O23 0.00107 -0.00643 -0.01097
O24 0.03571 0.04570 0.04577
O25 0.00115 0.00006 -0.00686
O26 -0.00088 0.00044 -0.00034
O27 -0.05593 -0.01481 0.07806
O28 0.00179 0.00829 -0.00124
O29 0.05456 -0.06130 0.06640
O30 -0.00261 0.00398 -0.01478
O31 -0.00210 -0.00519 0.00405
O32 -0.00173 -0.00175 0.00042
Cr1 -0.02381 0.02793 0.06307
Cr2 0.02224 -0.01473 -0.02904
Nb1 0.00350 -0.00338 0.00296
Nb2 0.00349 0.00349 0.00268
Nb3 -0.00009 -0.00352 -0.00489
Nb4 0.00154 0.00537 0.00129
Nb5 -0.03330 0.00037 -0.41941
Nb6 0.01954 -0.01602 0.16099
Nb7 0.00285 -0.00119 0.00250
Nb8 -0.00121 0.00237 0.00027
Eu1 0.00185 0.01129 0.00021
Eu2 0.00062 -0.00014 0.00006
Eu3 0.00178 -0.01131 0.00016
Eu4 0.00053 0.00029 -0.00054
Eu5 0.00386 0.02180 -0.03443
Eu6 0.01135 -0.00707 0.05542

Nb5 moved by 0.00000 -0.01500 0.00000
O1 -0.00520 -0.00203 0.00086
O2 -0.00295 -0.00600 0.00709
O3 0.00223 -0.00058 0.00097
O4 0.00284 -0.00603 -0.00706
O5 0.00425 0.00556 -0.00455
O6 0.00115 0.00226 0.00169
O7 -0.00402 0.00543 0.00451
O8 0.00176 0.00176 -0.00195
O9 -0.00311 0.00596 0.00708
O10 -0.00476 0.00054 -0.00053
O11 0.00287 0.00602 -0.00705
O12 0.00222 0.00043 0.00089
O13 -0.00405 -0.00551 0.00434
O14 0.00180 -0.00175 -0.00177
O15 0.00416 -0.00555 -0.00424
O16 0.00112 0.00099 0.00424
O17 -0.00054 -0.00071 -0.00057
O18 0.00079 0.00328 -0.00012
O19 0.03089 -0.05240 -0.03611
O20 -0.00943 -0.00133 0.01469
O21 0.00287 0.00210 -0.00134
O22 -0.00076 0.00157 0.00083
O23 0.00626 0.03395 0.02041
O24 -0.12134 -0.15415 -0.06275
O25 0.00050 -0.00291 -0.00236
O26 -0.00029 0.00003 -0.00097
O27 -0.01308 -0.04441 0.02767
O28 0.00431 -0.02225 -0.00117
O29 0.05582 -0.07160 0.07022
O30 -0.01425 0.03096 -0.01039
O31 -0.00081 0.00356 -0.00461
O32 -0.00038 -0.00101 0.00111
Cr1 0.00642 0.00871 0.02821
Cr2 0.00348 -0.05911 0.00030
Nb1 0.00121 -0.00339 0.00267
Nb2 0.00120 0.00349 0.00242
Nb3 -0.00202 -0.00052 -0.00343
Nb4 -0.00015 0.00099 -0.00407
Nb5 0.04356 0.43152 -0.00282
Nb6 0.00332 -0.08914 -0.02024
Nb7 0.00072 0.00119 0.00253
Nb8 -0.00344 0.00222 0.00104
Eu1 -0.00010 0.01138 -0.00002
Eu2 -0.00124 -0.00020 -0.00040
Eu3 -0.00009 -0.01139 -0.00002
Eu4 -0.00141 0.00023 -0.00062
Eu5 0.01072 -0.05334 0.00535
Eu6 -0.00312 0.03117 -0.02998

Nb5 moved by 0.00000 0.01500 0.00000
O1 0.00086 0.00094 -0.00279
O2 -0.00266 -0.00605 0.00702
O3 0.00214 -0.00056 0.00096
O4 0.00278 -0.00602 -0.00707
O5 0.00391 0.00525 -0.00441
O6 -0.00461 0.00118 0.00224
O7 -0.00411 0.00540 0.00447
O8 0.00168 0.00174 -0.00200
O9 -0.00254 0.00609 0.00701
O10 0.00041 0.00035 -0.00125
O11 0.00280 0.00603 -0.00704
O12 0.00215 0.00042 0.00087
O13 -0.00413 -0.00549 0.00429
O14 0.00171 -0.00174 -0.00180
O15 0.00403 -0.00544 -0.00439
O16 -0.00462 -0.00452 -0.00066
O17 -0.00045 -0.00036 -0.00075
O18 -0.00040 -0.00322 -0.00204
O19 -0.03101 0.05089 0.03900
O20 0.01049 0.00297 -0.01140
O21 0.00108 -0.00328 0.00078
O22 -0.00043 0.00135 0.00132
O23 -0.01076 -0.03477 -0.01940
O24 0.11196 0.14833 0.05560
O25 -0.00006 0.00295 0.00020
O26 -0.00058 0.00090 -0.00034
O27 0.01301 0.04346 -0.02627
O28 -0.00437 0.02388 0.00186
O29 -0.05522 0.06858 -0.06519
O30 0.01572 -0.03375 0.00833
O31 0.00476 -0.00268 0.00429
O32 -0.00081 -0.00176 0.00083
Cr1 -0.00658 -0.00851 -0.02855
Cr2 -0.00274 0.06031 -0.00003
Nb1 0.00139 -0.00339 0.00268
Nb2 0.00139 0.00349 0.00243
Nb3 -0.00056 -0.00629 -0.00194
Nb4 -0.00249 0.00599 -0.00078
Nb5 -0.03532 -0.42547 -0.00108
Nb6 -0.00182 0.09326 0.01774
Nb7 -0.00242 -0.00596 -0.00011
Nb8 0.00184 0.00248 0.00146
Eu1 0.00008 0.01128 0.00002
Eu2 -0.00092 -0.00013 -0.00020
Eu3 0.00005 -0.01129 0.00002
Eu4 -0.00119 0.00034 -0.00055
Eu5 -0.00928 0.05336 -0.00478
Eu6 0.00576 -0.03054 0.03137

Nb5 moved by -0.01500 0.00000 -0.00005
O1 0.01271 -0.00152 -0.00229
O2 0.01124 -0.00525 0.00454
O3 0.01593 -0.00156 -0.00172
O4 0.01660 -0.00705 -0.00974
O5 0.01902 -0.00086 0.00128
O6 0.01414 -0.00238 0.00635
O7 0.01090 0.01179 0.01049
O8 0.01667 0.00816 0.00404
O9 0.01083 0.00480 0.00413
O10 0.01066 -0.00211 -0.00408
O11 0.01664 0.00702 -0.00974
O12 0.01595 0.00143 -0.00182
O13 0.01087 -0.01188 0.01031
O14 0.01670 -0.00816 0.00423
O15 0.01916 0.00110 0.00189
O16 0.01141 0.00631 0.00858
O17 0.01320 -0.00015 -0.00307
O18 0.01267 -0.00212 -0.00739
O19 -0.10801 0.00805 0.03339
O20 -0.05696 0.01540 0.04728
O21 0.01144 -0.00874 0.00366
O22 0.01467 -0.00570 0.00639
O23 -0.04813 -0.02933 -0.02753
O24 -0.17823 -0.15842 -0.07769
O25 0.01156 0.00332 -0.00159
O26 0.01294 0.00068 -0.00260
O27 -0.09110 0.00964 0.03899
O28 -0.07424 -0.01414 0.02894
O29 -0.10383 0.06887 -0.08853
O30 -0.05689 0.02547 -0.01641
O31 0.01560 0.00210 0.00679
O32 0.01428 0.00504 0.00565
Cr1 -0.02156 0.02529 -0.01495
Cr2 -0.01880 0.02325 0.01816
Nb1 -0.03030 -0.00344 -0.00123
Nb2 -0.03028 0.00353 -0.00147
Nb3 -0.03563 -0.00301 -0.00571
Nb4 -0.03108 0.00455 -0.00686
Nb5 0.53760 0.04302 0.07407
Nb6 0.24372 -0.00061 -0.00144
Nb7 -0.03782 -0.00392 -0.00537
Nb8 -0.02880 -0.00026 -0.00058
Eu1 -0.02593 0.01134 -0.00278
Eu2 -0.02697 -0.00001 -0.00299
Eu3 -0.02591 -0.01138 -0.00268
Eu4 -0.02720 0.00022 -0.00335
Eu5 -0.02766 0.00318 0.01024
Eu6 -0.03172 -0.01154 -0.02581

Nb5 moved by 0.01500 0.00000 0.00005
O1 -0.01703 0.00038 0.00042
O2 -0.01685 -0.00681 0.00958
O3 -0.01157 0.00044 0.00362
O4 -0.01097 -0.00501 -0.00438
O5 -0.01086 0.01167 -0.01026
O6 -0.01764 0.00593 -0.00244
O7 -0.01902 -0.00097 -0.00151
O8 -0.01321 -0.00465 -0.00800
O9 -0.01647 0.00726 0.00996
O10 -0.01492 0.00292 0.00232
O11 -0.01097 0.00502 -0.00434
O12 -0.01159 -0.00058 0.00355
O13 -0.01902 0.00088 -0.00167
O14 -0.01318 0.00467 -0.00782
O15 -0.01098 -0.01211 -0.01053
O16 -0.01488 -0.00978 -0.00498
O17 -0.01413 -0.00094 0.00177
O18 -0.01219 0.00203 0.00521
O19 0.10586 -0.00727 -0.02782
O20 0.05696 -0.01509 -0.04492
O21 -0.00735 0.00765 -0.00406
O22 -0.01586 0.00863 -0.00424
O23 0.04457 0.02882 0.02839
O24 0.17318 0.15111 0.07065
O25 -0.01104 -0.00328 -0.00065
O26 -0.01376 0.00023 0.00128
O27 0.09272 -0.00889 -0.04161
O28 0.07419 0.01536 -0.02806
O29 0.10270 -0.07317 0.09384
O30 0.05729 -0.02766 0.01406
O31 -0.01166 -0.00093 -0.00720
O32 -0.01545 -0.00779 -0.00368
Cr1 0.02126 -0.02593 0.01489
Cr2 0.01858 -0.02265 -0.01809
Nb1 0.03284 -0.00334 0.00657
Nb2 0.03283 0.00344 0.00632
Nb3 0.03296 -0.00381 0.00038
Nb4 0.02842 0.00246 0.00201
Nb5 -0.53078 -0.03580 -0.07560
Nb6 -0.24126 0.00442 -0.00101
Nb7 0.03627 -0.00075 0.00787
Nb8 0.02703 0.00501 0.00300
Eu1 0.02592 0.01134 0.00278
Eu2 0.02480 -0.00036 0.00243
Eu3 0.02591 -0.01130 0.00268
Eu4 0.02461 0.00039 0.00221
Eu5 0.02973 -0.00306 -0.00951
Eu6 0.03413 0.01186 0.02659

Nb6 moved by 0.00118 0.00000 -0.01495
O1 -0.00636 -0.00319 -0.00005
O2 -0.00228 -0.00572 0.00706
O3 0.00313 -0.00064 0.00076
O4 0.00374 -0.00609 -0.00726
O5 0.00503 0.00513 -0.00425
O6 0.00233 0.00049 0.00369
O7 -0.00306 0.00586 0.00488
O8 0.00273 0.00220 -0.00158
O9 -0.00168 0.00621 0.00682
O10 0.00142 -0.00148 -0.00143
O11 0.00374 0.00608 -0.00723
O12 0.00309 0.00047 0.00069
O13 -0.00306 -0.00593 0.00473
O14 0.00278 -0.00218 -0.00139
O15 0.00519 -0.00503 -0.00374
O16 -0.00162 -0.00108 0.00210
O17 -0.00006 -0.00056 -0.00097
O18 -0.00073 0.00006 0.00472
O19 -0.00090 0.00702 0.00214
O20 0.06313 -0.01658 -0.08606
O21 0.00605 -0.00624 -0.00450
O22 0.00050 0.00111 0.00161
O23 -0.05454 -0.05850 -0.06349
O24 0.00406 0.00680 0.01266
O25 0.00318 0.00611 -0.00719
O26 0.00117 0.00069 -0.00052
O27 -0.01023 0.00923 -0.00384
O28 0.03331 0.00746 -0.03377
O29 -0.00513 -0.00561 0.01157
O30 -0.03496 0.04334 -0.04831
O31 0.00069 -0.00457 0.00862
O32 0.00022 -0.00096 0.00113
Cr1 -0.02224 -0.01582 0.02917
Cr2 0.02433 0.02864 -0.06371
Nb1 -0.00083 -0.00338 0.00242
Nb2 -0.00084 0.00349 0.00214
Nb3 -0.00411 -0.00152 -0.00637
Nb4 -0.00244 0.00339 -0.00018
Nb5 -0.01822 -0.02224 -0.16375
Nb6 0.02875 0.00765 0.42121
Nb7 -0.00036 -0.00236 0.00220
Nb8 -0.00447 0.00357 -0.00003
Eu1 -0.00172 0.01131 -0.00016
Eu2 -0.00285 -0.00019 -0.00028
Eu3 -0.00178 -0.01136 -0.00021
Eu4 -0.00293 0.00035 -0.00088
Eu5 -0.00973 -0.00715 -0.05435
Eu6 -0.00145 0.02172 0.03517

Nb6 moved by -0.00118 0.00000 0.01495
O1 0.00201 0.00204 -0.00190
O2 -0.00338 -0.00633 0.00707
O3 0.00121 -0.00048 0.00118
O4 0.00183 -0.00595 -0.00686
O5 0.00311 0.00571 -0.00474
O6 -0.00581 0.00305 0.00023
O7 -0.00508 0.00495 0.00408
O8 0.00070 0.00130 -0.00238
O9 -0.00400 0.00587 0.00726
O10 -0.00577 0.00231 -0.00035
O11 0.00189 0.00592 -0.00687
O12 0.00125 0.00037 0.00108
O13 -0.00514 -0.00508 0.00386
O14 0.00072 -0.00129 -0.00219
O15 0.00297 -0.00595 -0.00493
O16 -0.00197 -0.00240 0.00145
O17 -0.00094 -0.00052 -0.00032
O18 0.00114 -0.00004 -0.00684
O19 0.00183 -0.00837 -0.00125
O20 -0.05593 0.01482 0.07805
O21 -0.00212 0.00520 0.00405
O22 -0.00174 0.00184 0.00053
O23 0.05456 0.06130 0.06640
O24 -0.00262 -0.00391 -0.01489
O25 -0.00278 -0.00604 0.00501
O26 -0.00207 0.00022 -0.00077
O27 0.01007 -0.00930 0.00549
O28 -0.03723 -0.00912 0.04057
O29 0.00108 0.00642 -0.01098
O30 0.03569 -0.04563 0.04585
O31 0.00322 0.00561 -0.00907
O32 -0.00144 -0.00184 0.00080
Cr1 0.02224 0.01473 -0.02904
Cr2 -0.02381 -0.02793 0.06307
Nb1 0.00348 -0.00344 0.00295
Nb2 0.00348 0.00350 0.00271
Nb3 0.00154 -0.00527 0.00102
Nb4 -0.00008 0.00363 -0.00466
Nb5 0.01955 0.01603 0.16104
Nb6 -0.03329 -0.00038 -0.41945
Nb7 -0.00120 -0.00235 0.00023
Nb8 0.00286 0.00117 0.00256
Eu1 0.00176 0.01134 0.00025
Eu2 0.00073 -0.00015 -0.00034
Eu3 0.00182 -0.01132 0.00022
Eu4 0.00038 0.00024 -0.00032
Eu5 0.01117 0.00721 0.05522
Eu6 0.00410 -0.02169 -0.03407

Nb6 moved by 0.00000 -0.01500 0.00000
O1 0.00041 -0.00050 -0.00136
O2 -0.00253 -0.00609 0.00702
O3 0.00215 -0.00057 0.00098
O4 0.00277 -0.00603 -0.00705
O5 0.00402 0.00536 -0.00457
O6 -0.00459 0.00452 -0.00048
O7 -0.00412 0.00539 0.00447
O8 0.00168 0.00173 -0.00198
O9 -0.00269 0.00605 0.00700
O10 0.00085 -0.00107 -0.00273
O11 0.00280 0.00602 -0.00704
O12 0.00214 0.00042 0.00091
O13 -0.00414 -0.00547 0.00429
O14 0.00172 -0.00171 -0.00180
O15 0.00392 -0.00533 -0.00425
O16 -0.00465 -0.00116 0.00204
O17 -0.00063 -0.00098 -0.00032
O18 -0.00005 -0.00294 0.00020
O19 -0.00430 -0.02396 0.00184
O20 0.01302 -0.04344 -0.02628
O21 0.00477 0.00267 0.00429
O22 -0.00080 0.00184 0.00094
O23 -0.05520 -0.06856 -0.06517
O24 0.01573 0.03385 0.00823
O25 -0.00039 0.00324 -0.00203
O26 -0.00040 0.00027 -0.00073
O27 0.01051 -0.00296 -0.01141
O28 -0.03103 -0.05098 0.03898
O29 -0.01074 0.03476 -0.01939
O30 0.11196 -0.14827 0.05570
O31 0.00109 0.00328 0.00079
O32 -0.00041 -0.00128 0.00123
Cr1 -0.00275 -0.06030 -0.00003
Cr2 -0.00658 0.00851 -0.02855
Nb1 0.00140 -0.00341 0.00270
Nb2 0.00139 0.00351 0.00244
Nb3 -0.00248 -0.00591 -0.00105
Nb4 -0.00056 0.00640 -0.00169
Nb5 -0.00183 -0.09325 0.01779
Nb6 -0.03534 0.42545 -0.00113
Nb7 0.00183 -0.00247 0.00141
Nb8 -0.00243 0.00595 -0.00007
Eu1 0.00009 0.01130 0.00002
Eu2 -0.00099 -0.00020 -0.00035
Eu3 0.00010 -0.01131 0.00002
Eu4 -0.00116 0.00024 -0.00057
Eu5 0.00555 0.03067 0.03114
Eu6 -0.00906 -0.05326 -0.00442

Nb6 moved by 0.00000 0.01500 0.00000
O1 -0.00476 -0.00068 -0.00060
O2 -0.00309 -0.00595 0.00712
O3 0.00222 -0.00057 0.00095
O4 0.00285 -0.00602 -0.00709
O5 0.00412 0.00548 -0.00439
O6 0.00115 -0.00098 0.00442
O7 -0.00403 0.00544 0.00449
O8 0.00177 0.00177 -0.00196
O9 -0.00295 0.00599 0.00709
O10 -0.00520 0.00189 0.00096
O11 0.00284 0.00603 -0.00706
O12 0.00223 0.00043 0.00086
O13 -0.00402 -0.00552 0.00434
O14 0.00180 -0.00177 -0.00176
O15 0.00423 -0.00567 -0.00438
O16 0.00112 -0.00227 0.00150
O17 -0.00034 -0.00011 -0.00098
O18 0.00051 0.00292 -0.00237
O19 0.00436 0.02216 -0.00116
O20 -0.01307 0.04442 0.02767
O21 -0.00080 -0.00357 -0.00461
O22 -0.00040 0.00110 0.00121
O23 0.05583 0.07160 0.07023
O24 -0.01422 -0.03088 -0.01049
O25 0.00079 -0.00326 -0.00011
O26 -0.00048 0.00063 -0.00057
O27 -0.00942 0.00134 0.01468
O28 0.03084 0.05231 -0.03611
O29 0.00627 -0.03396 0.02041
O30 -0.12133 0.15423 -0.06264
O31 0.00287 -0.00209 -0.00133
O32 -0.00077 -0.00149 0.00073
Cr1 0.00348 0.05911 0.00031
Cr2 0.00642 -0.00870 0.02821
Nb1 0.00120 -0.00339 0.00266
Nb2 0.00121 0.00348 0.00240
Nb3 -0.00014 -0.00088 -0.00431
Nb4 -0.00201 0.00061 -0.00316
Nb5 0.00331 0.08914 -0.02019
Nb6 0.04355 -0.43151 -0.00287
Nb7 -0.00344 -0.00223 0.00099
Nb8 0.00073 -0.00119 0.00258
Eu1 -0.00008 0.01132 -0.00003
Eu2 -0.00118 -0.00013 -0.00030
Eu3 -0.00009 -0.01137 -0.00002
Eu4 -0.00145 0.00034 -0.00066
Eu5 -0.00335 -0.03105 -0.03031
Eu6 0.01093 0.05349 0.00562

Nb6 moved by -0.01500 0.00000 -0.00005
O1 0.01067 0.00197 -0.00420
O2 0.01087 -0.00481 0.00414
O3 0.01597 -0.00158 -0.00170
O4 0.01664 -0.00703 -0.00977
O5 0.01917 -0.00121 0.00174
O6 0.01147 -0.00633 0.00877
O7 0.01093 0.01181 0.01051
O8 0.01668 0.00816 0.00407
O9 0.01123 0.00523 0.00453
O10 0.01272 0.00139 -0.00224
O11 0.01666 0.00704 -0.00975
O12 0.01596 0.00144 -0.00177
O13 0.01090 -0.01190 0.01031
O14 0.01672 -0.00814 0.00426
O15 0.01906 0.00078 0.00147
O16 0.01414 0.00243 0.00616
O17 0.01286 -0.00077 -0.00259
O18 0.01154 -0.00330 -0.00158
O19 -0.07419 0.01405 0.02894
O20 -0.09111 -0.00963 0.03900
O21 0.01558 -0.00207 0.00676
O22 0.01427 -0.00495 0.00574
O23 -0.10385 -0.06888 -0.08854
O24 -0.05691 -0.02540 -0.01652
O25 0.01265 0.00212 -0.00737
O26 0.01322 0.00006 -0.00306
O27 -0.05697 -0.01538 0.04729
O28 -0.10805 -0.00813 0.03339
O29 -0.04815 0.02934 -0.02755
O30 -0.17825 0.15851 -0.07759
O31 0.01142 0.00872 0.00365
O32 0.01467 0.00577 0.00627
Cr1 -0.01881 -0.02324 0.01816
Cr2 -0.02156 -0.02529 -0.01496
Nb1 -0.03031 -0.00344 -0.00122
Nb2 -0.03033 0.00354 -0.00147
Nb3 -0.03109 -0.00445 -0.00712
Nb4 -0.03565 0.00312 -0.00547
Nb5 0.24374 0.00062 -0.00138
Nb6 0.53761 -0.04303 0.07403
Nb7 -0.02879 0.00027 -0.00062
Nb8 -0.03781 0.00391 -0.00532
Eu1 -0.02597 0.01137 -0.00269
Eu2 -0.02701 -0.00007 -0.00312
Eu3 -0.02596 -0.01129 -0.00277
Eu4 -0.02721 0.00009 -0.00335
Eu5 -0.03194 0.01169 -0.02605
Eu6 -0.02744 -0.00309 0.01057

Nb6 moved by 0.01500 0.00000 0.00005
O1 -0.01493 -0.00307 0.00222
O2 -0.01648 -0.00725 0.01000
O3 -0.01157 0.00045 0.00362
O4 -0.01098 -0.00501 -0.00437
O5 -0.01100 0.01203 -0.01070
O6 -0.01486 0.00978 -0.00479
O7 -0.01904 -0.00098 -0.00152
O8 -0.01318 -0.00465 -0.00800
O9 -0.01686 0.00682 0.00955
O10 -0.01703 -0.00052 0.00049
O11 -0.01098 0.00502 -0.00434
O12 -0.01156 -0.00058 0.00353
O13 -0.01904 0.00089 -0.00167
O14 -0.01315 0.00464 -0.00780
O15 -0.01088 -0.01176 -0.01010
O16 -0.01768 -0.00592 -0.00263
O17 -0.01380 -0.00031 0.00128
O18 -0.01105 0.00330 -0.00065
O19 0.07423 -0.01545 -0.02807
O20 0.09270 0.00889 -0.04160
O21 -0.01168 0.00094 -0.00721
O22 -0.01544 0.00786 -0.00357
O23 0.10268 0.07315 0.09383
O24 0.05729 0.02774 0.01395
O25 -0.01220 -0.00202 0.00522
O26 -0.01407 0.00085 0.00177
O27 0.05694 0.01511 -0.04492
O28 0.10580 0.00718 -0.02784
O29 0.04455 -0.02881 0.02837
O30 0.17316 -0.15103 0.07074
O31 -0.00738 -0.00767 -0.00407
O32 -0.01583 -0.00854 -0.00433
Cr1 0.01858 0.02265 -0.01809
Cr2 0.02126 0.02594 0.01488
Nb1 0.03283 -0.00334 0.00657
Nb2 0.03285 0.00344 0.00632
Nb3 0.02843 -0.00237 0.00176
Nb4 0.03297 0.00391 0.00062
Nb5 -0.24124 -0.00442 -0.00096
Nb6 -0.53076 0.03579 -0.07564
Nb7 0.02703 -0.00500 0.00296
Nb8 0.03628 0.00075 0.00792
Eu1 0.02594 0.01127 0.00268
Eu2 0.02475 -0.00028 0.00248
Eu3 0.02596 -0.01137 0.00278
Eu4 0.02452 0.00049 0.00213
Eu5 0.03393 -0.01174 0.02635
Eu6 0.02997 0.00318 -0.00917

Eu1 moved by 0.00082 -0.01087 -0.01031
O1 0.00311 0.00043 -0.00420
O2 0.01001 -0.00286 -0.01138
O3 0.00154 -0.00057 -0.00080
O4 0.00258 -0.01257 -0.01140
O5 -0.00018 0.00496 -0.02988
O6 0.00117 -0.00203 0.00579
O7 -0.00461 0.00503 0.00500
O8 0.00340 0.00032 -0.00106
O9 0.00148 0.00568 0.00255
O10 -0.00430 0.00081 0.00180
O11 0.00735 -0.02306 -0.01773
O12 -0.00266 0.00144 0.00190
O13 -0.00681 -0.04886 -0.01499
O14 0.00183 0.00154 -0.00342
O15 0.00115 -0.00772 -0.00653
O16 -0.00470 -0.00312 -0.00124
O17 -0.00037 -0.00059 -0.00064
O18 0.00041 -0.00003 -0.00115
O19 0.00067 -0.00044 0.00061
O20 -0.00003 0.00007 0.00102
O21 0.00220 -0.00062 -0.00013
O22 -0.00033 0.00139 0.00120
O23 -0.00178 -0.00040 0.00033
O24 0.00084 0.00144 -0.00105
O25 0.00040 0.00006 -0.00113
O26 -0.00023 0.00042 -0.00065
O27 -0.00005 -0.00007 0.00102
O28 0.00076 0.00056 0.00057
O29 -0.00179 0.00039 0.00034
O30 0.00081 -0.00162 -0.00090
O31 0.00220 0.00062 -0.00012
O32 -0.00033 -0.00121 0.00109
Cr1 -0.00033 -0.00028 0.00000
Cr2 -0.00033 0.00029 0.00000
Nb1 -0.00266 0.04186 -0.04093
Nb2 0.01026 -0.03110 0.00890
Nb3 -0.01901 0.00050 -0.03371
Nb4 0.00299 -0.03682 0.03697
Nb5 0.00029 -0.00233 -0.00129
Nb6 0.00041 0.00233 -0.00130
Nb7 -0.00133 -0.00232 0.00110
Nb8 -0.00131 0.00231 0.00119
Eu1 -0.00571 0.15524 0.15055
Eu2 -0.00192 -0.00065 -0.00080
Eu3 0.00490 -0.04978 -0.03575
Eu4 -0.00160 0.00075 -0.00064
Eu5 0.00031 -0.00018 0.00035
Eu6 0.00126 0.00079 0.00054

Eu1 moved by -0.00082 0.01087 0.01031
O1 -0.00746 -0.00149 0.00218
O2 -0.01476 -0.00776 0.02656
O3 0.00282 -0.00066 0.00263
O4 0.00275 0.00081 -0.00286
O5 0.00965 0.00407 0.01987
O6 -0.00452 0.00546 -0.00174
O7 -0.00384 0.00540 0.00408
O8 0.00008 0.00322 -0.00285
O9 -0.00698 0.00660 0.01140
O10 0.00002 0.00013 -0.00345
O11 -0.00382 0.03663 0.00559
O12 0.00703 -0.00071 -0.00010
O13 -0.00312 0.03651 0.02110
O14 0.00169 -0.00502 -0.00021
O15 0.00731 -0.00327 -0.00161
O16 0.00116 -0.00040 0.00475
O17 -0.00060 -0.00049 -0.00067
O18 0.00004 0.00007 -0.00101
O19 0.00033 -0.00064 0.00068
O20 -0.00040 -0.00004 0.00114
O21 0.00177 -0.00039 -0.00034
O22 -0.00087 0.00155 0.00097
O23 -0.00219 -0.00061 0.00014
O24 0.00041 0.00149 -0.00108
O25 0.00004 -0.00007 -0.00102
O26 -0.00063 0.00048 -0.00064
O27 -0.00039 0.00006 0.00113
O28 0.00015 0.00036 0.00072
O29 -0.00218 0.00062 0.00012
O30 0.00042 -0.00118 -0.00106
O31 0.00177 0.00038 -0.00034
O32 -0.00087 -0.00154 0.00084
Cr1 0.00030 -0.00029 -0.00001
Cr2 0.00030 0.00029 -0.00001
Nb1 0.00472 -0.04828 0.04641
Nb2 -0.00767 0.03832 -0.00424
Nb3 0.01627 -0.00747 0.02858
Nb4 -0.00505 0.04346 -0.04186
Nb5 0.00133 -0.00238 -0.00114
Nb6 0.00121 0.00239 -0.00122
Nb7 -0.00036 -0.00240 0.00132
Nb8 -0.00038 0.00241 0.00132
Eu1 0.00749 -0.13238 -0.15025
Eu2 -0.00021 0.00028 0.00025
Eu3 -0.00475 0.02700 0.03558
Eu4 -0.00102 -0.00016 -0.00056
Eu5 0.00176 -0.00017 0.00028
Eu6 0.00121 -0.00018 0.00060

Eu1 moved by -0.01500 0.00000 -0.00005
O1 0.00773 0.00325 -0.00252
O2 -0.02970 -0.00319 0.01011
O3 0.01206 -0.00444 -0.00055
O4 -0.02471 -0.00829 -0.00434
O5 -0.02762 0.01418 -0.00427
O6 0.01024 -0.00362 0.00632
O7 -0.03658 -0.00448 0.00516
O8 0.01363 0.00710 0.00229
O9 -0.04150 -0.00623 0.02173
O10 0.00782 -0.00028 -0.00364
O11 -0.03722 0.01940 0.00905
O12 0.01210 0.00110 -0.00192
O13 -0.04182 -0.01022 -0.01834
O14 0.01406 -0.00569 0.00299
O15 -0.03295 -0.00117 -0.02570
O16 0.01060 0.00227 0.00660
O17 0.01107 -0.00054 -0.00244
O18 0.01024 -0.00316 -0.00441
O19 0.01205 -0.00053 -0.00115
O20 0.00981 0.00320 -0.00226
O21 0.01332 -0.00675 0.00548
O22 0.01226 -0.00443 0.00536
O23 0.00936 0.00574 0.00594
O24 0.01347 0.00737 0.00321
O25 0.01025 0.00318 -0.00441
O26 0.01122 0.00044 -0.00248
O27 0.00982 -0.00319 -0.00227
O28 0.01209 0.00047 -0.00119
O29 0.00935 -0.00574 0.00594
O30 0.01345 -0.00722 0.00336
O31 0.01332 0.00675 0.00548
O32 0.01224 0.00444 0.00530
Cr1 -0.01755 -0.00029 0.00025
Cr2 -0.01755 0.00029 0.00025
Nb1 -0.03435 0.00011 -0.00495
Nb2 -0.02844 0.00990 -0.00219
Nb3 -0.03691 -0.00684 -0.01012
Nb4 -0.03103 -0.00272 -0.00700
Nb5 -0.02511 -0.00245 -0.00507
Nb6 -0.02510 0.00245 -0.00505
Nb7 -0.02678 -0.00227 -0.00265
Nb8 -0.02676 0.00228 -0.00254
Eu1 0.26110 0.01088 0.01173
Eu2 -0.02313 -0.00016 -0.00317
Eu3 0.10043 -0.01128 0.01479
Eu4 -0.02494 0.00041 -0.00264
Eu5 -0.02102 -0.00021 -0.00258
Eu6 -0.02235 0.00020 -0.00149

Eu2 moved by 0.00118 0.00000 -0.01495
O1 -0.00187 -0.00053 -0.00102
O2 -0.00258 -0.00612 0.00705
O3 0.01092 -0.00715 -0.01602
O4 0.00619 -0.00671 -0.01065
O5 0.00440 0.00540 -0.00434
O6 -0.00138 0.00160 0.00211
O7 -0.00073 0.00707 0.00784
O8 -0.00156 0.00158 -0.01989
O9 -0.00244 0.00589 0.00698
O10 -0.00187 0.00041 -0.00093
O11 -0.00228 0.00656 -0.00444
O12 0.00977 -0.02119 -0.01121
O13 -0.00622 -0.00213 0.00098
O14 -0.00111 -0.03055 -0.01547
O15 0.00443 -0.00522 -0.00415
O16 -0.00142 -0.00159 0.00193
O17 0.00770 0.00636 -0.01741
O18 0.00343 0.00149 -0.00634
O19 0.00081 -0.00052 0.00060
O20 0.00022 0.00026 0.00095
O21 0.00432 -0.00212 0.00463
O22 -0.00360 0.00047 -0.01544
O23 -0.00193 -0.00077 0.00076
O24 0.00093 0.00162 -0.00096
O25 -0.00387 -0.00026 0.00342
O26 0.00736 0.01960 -0.01345
O27 -0.00010 0.00008 0.00109
O28 0.00071 0.00047 0.00060
O29 -0.00153 0.00005 0.00000
O30 0.00093 -0.00154 -0.00087
O31 0.00029 -0.00235 -0.00547
O32 -0.00150 0.02603 -0.01309
Cr1 -0.00082 0.00056 0.00043
Cr2 -0.00049 0.00100 -0.00077
Nb1 0.01074 0.00035 0.03616
Nb2 -0.01392 0.03352 -0.05204
Nb3 -0.00197 -0.00340 -0.00274
Nb4 -0.00205 0.00351 -0.00254
Nb5 0.00017 -0.00241 -0.00145
Nb6 0.00010 0.00234 -0.00118
Nb7 0.01131 -0.00668 0.03695
Nb8 -0.02466 -0.02818 -0.05456
Eu1 -0.00113 0.01096 -0.00035
Eu2 -0.01044 0.00334 0.21621
Eu3 -0.00021 -0.01136 -0.00006
Eu4 0.00573 0.00013 -0.05262
Eu5 0.00050 -0.00017 0.00023
Eu6 0.00072 0.00030 0.00054

Eu2 moved by -0.00118 0.00000 0.01495
O1 -0.00248 -0.00060 -0.00089
O2 -0.00303 -0.00592 0.00711
O3 -0.00614 0.00549 0.01854
O4 -0.00059 -0.00524 -0.00343
O5 0.00372 0.00544 -0.00461
O6 -0.00206 0.00190 0.00185
O7 -0.00742 0.00375 0.00109
O8 0.00557 0.00272 0.01562
O9 -0.00319 0.00615 0.00713
O10 -0.00248 0.00044 -0.00081
O11 0.00791 0.00556 -0.00970
O12 -0.00404 0.02101 0.01174
O13 -0.00193 -0.00891 0.00768
O14 0.00602 0.02819 0.01394
O15 0.00372 -0.00579 -0.00447
O16 -0.00209 -0.00190 0.00165
O17 -0.00909 -0.00789 0.01547
O18 -0.00296 -0.00137 0.00407
O19 0.00016 -0.00056 0.00070
O20 -0.00066 -0.00023 0.00121
O21 -0.00032 0.00108 -0.00508
O22 0.00186 0.00330 0.01782
O23 -0.00204 -0.00025 -0.00029
O24 0.00028 0.00132 -0.00118
O25 0.00428 0.00032 -0.00554
O26 -0.00965 -0.01973 0.01347
O27 -0.00034 -0.00009 0.00106
O28 0.00017 0.00044 0.00069
O29 -0.00244 0.00096 0.00046
O30 0.00027 -0.00124 -0.00108
O31 0.00367 0.00331 0.00498
O32 -0.00089 -0.02769 0.01298
Cr1 0.00081 -0.00111 -0.00041
Cr2 0.00050 -0.00041 0.00074
Nb1 -0.00846 -0.00726 -0.03075
Nb2 0.01740 -0.02695 0.05698
Nb3 -0.00062 -0.00338 -0.00260
Nb4 -0.00055 0.00347 -0.00230
Nb5 0.00149 -0.00232 -0.00097
Nb6 0.00155 0.00238 -0.00134
Nb7 -0.01267 0.00177 -0.03470
Nb8 0.02206 0.03234 0.05700
Eu1 0.00114 0.01164 0.00034
Eu2 0.00816 -0.00371 -0.21668
Eu3 0.00022 -0.01127 0.00007
Eu4 -0.00829 0.00074 0.05146
Eu5 0.00164 -0.00018 0.00035
Eu6 0.00186 0.00030 0.00063

Eu2 moved by 0.00000 -0.01500 0.00000
O1 -0.00223 -0.00057 -0.00095
O2 -0.00291 -0.00602 0.00708
O3 -0.00635 -0.00378 0.01120
O4 -0.00135 -0.00541 -0.00611
O5 0.00405 0.00536 -0.00446
O6 -0.00178 0.00177 0.00196
O7 -0.00491 0.00183 0.00255
O8 0.00520 0.00283 0.01498
O9 -0.00297 0.00610 0.00708
O10 -0.00223 0.00043 -0.00087
O11 0.00093 0.00696 -0.00804
O12 0.00334 -0.02086 -0.00426
O13 -0.00216 -0.00409 0.00519
O14 0.00280 -0.03258 -0.01153
O15 0.00408 -0.00556 -0.00432
O16 -0.00181 -0.00177 0.00176
O17 0.00748 -0.00641 -0.01064
O18 0.00374 0.00092 -0.00392
O19 0.00045 -0.00052 0.00064
O20 -0.00027 0.00003 0.00102
O21 0.00333 -0.00364 0.00205
O22 -0.00362 0.00097 -0.01626
O23 -0.00197 -0.00051 0.00029
O24 0.00056 0.00146 -0.00110
O25 0.00139 0.00158 0.00024
O26 -0.00126 -0.01687 0.00573
O27 -0.00034 0.00005 0.00098
O28 0.00039 0.00046 0.00063
O29 -0.00196 0.00026 0.00007
O30 0.00056 -0.00140 -0.00099
O31 0.00073 0.00126 -0.00160
O32 -0.00372 -0.03160 0.01066
Cr1 0.00056 0.00004 0.00108
Cr2 0.00075 0.00128 -0.00002
Nb1 0.00547 -0.05522 -0.02011
Nb2 0.01084 0.03790 -0.00623
Nb3 -0.00123 -0.00346 -0.00269
Nb4 -0.00118 0.00356 -0.00244
Nb5 0.00100 -0.00239 -0.00124
Nb6 0.00091 0.00231 -0.00127
Nb7 -0.00448 -0.05553 0.02272
Nb8 -0.01234 0.03336 0.00752
Eu1 0.00003 0.01104 -0.00032
Eu2 0.00105 0.19958 0.00325
Eu3 -0.00010 -0.01072 0.00001
Eu4 -0.00101 -0.05254 -0.00031
Eu5 0.00116 -0.00019 0.00034
Eu6 0.00138 0.00031 0.00064

Eu2 moved by 0.00000 0.01500 0.00000
O1 -0.00212 -0.00056 -0.00096
O2 -0.00272 -0.00606 0.00703
O3 0.01139 0.00144 -0.00871
O4 0.00695 -0.00667 -0.00807
O5 0.00410 0.00545 -0.00453
O6 -0.00168 0.00173 0.00199
O7 -0.00320 0.00903 0.00648
O8 -0.00070 0.00200 -0.01978
O9 -0.00270 0.00596 0.00700
O10 -0.00212 0.00043 -0.00088
O11 0.00475 0.00506 -0.00595
O12 0.00190 0.02095 0.00513
O13 -0.00609 -0.00685 0.00339
O14 0.00140 0.02933 0.00893
O15 0.00411 -0.00542 -0.00433
O16 -0.00171 -0.00172 0.00181
O17 -0.00917 0.00412 0.00881
O18 -0.00329 -0.00098 0.00182
O19 0.00053 -0.00054 0.00062
O20 -0.00016 0.00001 0.00114
O21 0.00061 0.00267 -0.00256
O22 0.00126 0.00346 0.01936
O23 -0.00199 -0.00049 0.00018
O24 0.00068 0.00151 -0.00106
O25 -0.00100 -0.00167 -0.00248
O26 -0.00045 0.01704 -0.00613
O27 -0.00009 -0.00006 0.00116
O28 0.00048 0.00043 0.00063
O29 -0.00200 0.00074 0.00040
O30 0.00067 -0.00142 -0.00096
O31 0.00329 -0.00022 0.00119
O32 0.00187 0.02899 -0.00962
Cr1 -0.00056 -0.00063 -0.00111
Cr2 -0.00074 -0.00073 0.00004
Nb1 -0.00204 0.04864 0.02555
Nb2 -0.00863 -0.03069 0.01104
Nb3 -0.00137 -0.00336 -0.00267
Nb4 -0.00142 0.00345 -0.00241
Nb5 0.00064 -0.00232 -0.00119
Nb6 0.00073 0.00241 -0.00126
Nb7 0.00190 0.05118 -0.02031
Nb8 0.01112 -0.02834 -0.00500
Eu1 -0.00002 0.01164 0.00034
Eu2 -0.00311 -0.20021 -0.00403
Eu3 0.00010 -0.01200 0.00000
Eu4 -0.00153 0.05316 -0.00093
Eu5 0.00096 -0.00020 0.00030
Eu6 0.00118 0.00032 0.00059

Eu2 moved by -0.01500 0.00000 -0.00005
O1 0.00960 0.00030 -0.00327
O2 0.00896 -0.00519 0.00476
O3 -0.02482 -0.00323 0.00376
O4 0.01271 -0.00982 -0.00860
O5 0.01692 -0.00013 0.00065
O6 0.01107 -0.00375 0.00713
O7 0.00789 0.01075 0.00880
O8 -0.03020 -0.00721 -0.00138
O9 0.00904 0.00516 0.00470
O10 0.00961 -0.00043 -0.00319
O11 0.01280 0.00670 -0.00981
O12 -0.03647 0.01266 0.01563
O13 0.00828 -0.00950 0.00908
O14 -0.03553 -0.00657 -0.02342
O15 0.01692 -0.00003 0.00086
O16 0.01104 0.00375 0.00694
O17 -0.02839 0.00107 0.00184
O18 0.01045 0.00153 -0.00173
O19 0.01207 -0.00055 -0.00114
O20 0.00983 0.00319 -0.00237
O21 0.01249 -0.00651 0.00353
O22 -0.03340 0.01558 0.00176
O23 0.00934 0.00547 0.00609
O24 0.01338 0.00728 0.00319
O25 0.00788 0.00238 -0.00442
O26 -0.04040 -0.01185 0.01641
O27 0.00987 -0.00309 -0.00214
O28 0.01201 0.00047 -0.00117
O29 0.00922 -0.00581 0.00581
O30 0.01339 -0.00722 0.00332
O31 0.01276 0.00603 0.00567
O32 -0.03587 -0.00095 -0.01941
Cr1 -0.01666 0.00038 -0.00060
Cr2 -0.01958 0.00129 0.00075
Nb1 -0.02835 0.00263 -0.00188
Nb2 -0.03420 0.00723 -0.00521
Nb3 -0.02833 -0.00337 -0.00600
Nb4 -0.02834 0.00348 -0.00581
Nb5 -0.02504 -0.00251 -0.00493
Nb6 -0.02506 0.00245 -0.00511
Nb7 -0.02950 -0.01253 -0.00374
Nb8 -0.03380 -0.00220 -0.01218
Eu1 -0.02210 0.01128 -0.00288
Eu2 0.25637 0.00244 0.01134
Eu3 -0.02365 -0.01116 -0.00208
Eu4 0.09768 -0.00003 0.01412
Eu5 -0.02105 -0.00024 -0.00200
Eu6 -0.02084 0.00036 -0.00171

Eu2 moved by 0.01500 0.00000 0.00005
O1 -0.01397 -0.00143 0.00134
O2 -0.01459 -0.00686 0.00937
O3 0.02981 0.00153 -0.00154
O4 -0.00708 -0.00216 -0.00558
O5 -0.00879 0.01096 -0.00962
O6 -0.01452 0.00725 -0.00319
O7 -0.01598 0.00010 0.00021
O8 0.03447 0.01186 -0.00307
O9 -0.01470 0.00689 0.00939
O10 -0.01397 0.00129 0.00142
O11 -0.00711 0.00536 -0.00426
O12 0.04216 -0.01293 -0.01528
O13 -0.01641 -0.00155 -0.00044
O14 0.03978 0.00350 0.02115
O15 -0.00876 -0.01097 -0.00950
O16 -0.01455 -0.00724 -0.00338
O17 0.02681 -0.00276 -0.00346
O18 -0.00991 -0.00139 -0.00030
O19 -0.01110 -0.00054 0.00245
O20 -0.01026 -0.00316 0.00452
O21 -0.00855 0.00550 -0.00405
O22 0.03144 -0.01142 0.00086
O23 -0.01330 -0.00649 -0.00562
O24 -0.01219 -0.00436 -0.00535
O25 -0.00749 -0.00238 0.00227
O26 0.03827 0.01168 -0.01626
O27 -0.01030 0.00309 0.00428
O28 -0.01114 0.00044 0.00247
O29 -0.01318 0.00681 -0.00536
O30 -0.01222 0.00445 -0.00527
O31 -0.00883 -0.00506 -0.00613
O32 0.03408 -0.00156 0.02021
Cr1 0.01668 -0.00094 0.00059
Cr2 0.01953 -0.00068 -0.00073
Nb1 0.03095 -0.00962 0.00727
Nb2 0.03683 -0.00029 0.01023
Nb3 0.02574 -0.00342 0.00064
Nb4 0.02575 0.00350 0.00096
Nb5 0.02670 -0.00221 0.00251
Nb6 0.02672 0.00226 0.00259
Nb7 0.02779 0.00750 0.00614
Nb8 0.03211 0.00687 0.01432
Eu1 0.02210 0.01136 0.00289
Eu2 -0.25885 -0.00188 -0.01202
Eu3 0.02371 -0.01152 0.00207
Eu4 -0.10028 0.00052 -0.01530
Eu5 0.02322 -0.00009 0.00261
Eu6 0.02345 0.00021 0.00291

Eu3 moved by 0.00082 -0.01087 -0.01031
O1 -0.00704 0.00058 0.00002
O2 0.00384 -0.03664 -0.00557
O3 0.00001 -0.00027 0.00353
O4 0.00699 -0.00661 -0.01141
O5 0.00312 -0.03658 -0.02125
O6 -0.00168 0.00501 0.00038
O7 -0.00726 0.00318 0.00182
O8 -0.00115 0.00042 -0.00494
O9 -0.00277 -0.00082 0.00284
O10 -0.00282 0.00053 -0.00255
O11 0.01481 0.00777 -0.02653
O12 0.00747 0.00135 -0.00227
O13 -0.00965 -0.00416 -0.02002
O14 0.00460 -0.00545 0.00195
O15 0.00386 -0.00548 -0.00393
O16 -0.00014 -0.00322 0.00268
O17 -0.00018 -0.00042 -0.00069
O18 0.00039 -0.00004 -0.00113
O19 0.00066 -0.00056 0.00061
O20 -0.00006 0.00007 0.00103
O21 0.00217 -0.00061 -0.00013
O22 -0.00044 0.00128 0.00117
O23 -0.00179 -0.00040 0.00033
O24 0.00087 0.00165 -0.00098
O25 0.00040 0.00005 -0.00114
O26 -0.00026 0.00054 -0.00064
O27 -0.00005 -0.00005 0.00102
O28 0.00052 0.00039 0.00063
O29 -0.00179 0.00040 0.00032
O30 0.00086 -0.00148 -0.00087
O31 0.00218 0.00061 -0.00014
O32 -0.00041 -0.00145 0.00101
Cr1 -0.00030 -0.00029 0.00000
Cr2 -0.00030 0.00029 0.00000
Nb1 0.00504 -0.04338 0.04211
Nb2 -0.01629 0.00758 -0.02882
Nb3 0.00768 -0.03826 0.00398
Nb4 -0.00472 0.04841 -0.04617
Nb5 0.00039 -0.00240 -0.00128
Nb6 0.00036 0.00239 -0.00137
Nb7 -0.00121 -0.00238 0.00118
Nb8 -0.00132 0.00238 0.00120
Eu1 0.00473 -0.02699 -0.03559
Eu2 -0.00106 0.00027 -0.00038
Eu3 -0.00756 0.13235 0.15020
Eu4 -0.00201 0.00032 -0.00062
Eu5 0.00083 0.00025 0.00032
Eu6 0.00050 -0.00013 0.00013

Eu3 moved by -0.00082 0.01087 0.01031
O1 0.00266 -0.00158 -0.00200
O2 -0.00732 0.02306 0.01773
O3 0.00431 -0.00095 -0.00172
O4 -0.00150 -0.00568 -0.00255
O5 0.00679 0.04877 0.01482
O6 -0.00177 -0.00155 0.00361
O7 -0.00114 0.00762 0.00672
O8 0.00467 0.00311 0.00105
O9 -0.00262 0.01256 0.01138
O10 -0.00154 0.00043 0.00087
O11 -0.00997 0.00286 0.01140
O12 -0.00310 -0.00056 0.00413
O13 0.00014 -0.00506 0.02971
O14 -0.00114 0.00205 -0.00559
O15 0.00464 -0.00512 -0.00482
O16 -0.00342 -0.00029 0.00087
O17 -0.00082 -0.00065 -0.00058
O18 0.00003 0.00009 -0.00101
O19 0.00029 -0.00051 0.00066
O20 -0.00041 -0.00005 0.00114
O21 0.00177 -0.00038 -0.00035
O22 -0.00081 0.00171 0.00099
O23 -0.00221 -0.00064 0.00012
O24 0.00033 0.00130 -0.00120
O25 0.00001 -0.00006 -0.00100
O26 -0.00063 0.00036 -0.00062
O27 -0.00041 0.00005 0.00114
O28 0.00032 0.00051 0.00064
O29 -0.00222 0.00063 0.00012
O30 0.00032 -0.00131 -0.00110
O31 0.00176 0.00038 -0.00034
O32 -0.00082 -0.00137 0.00094
Cr1 0.00033 -0.00028 -0.00001
Cr2 0.00033 0.00028 -0.00001
Nb1 -0.00300 0.03693 -0.03670
Nb2 0.01901 -0.00040 0.03346
Nb3 -0.01027 0.03119 -0.00917
Nb4 0.00265 -0.04176 0.04118
Nb5 0.00132 -0.00231 -0.00114
Nb6 0.00133 0.00232 -0.00114
Nb7 -0.00040 -0.00233 0.00126
Nb8 -0.00028 0.00233 0.00134
Eu1 -0.00488 0.04979 0.03575
Eu2 -0.00106 -0.00066 -0.00026
Eu3 0.00573 -0.15525 -0.15055
Eu4 -0.00055 0.00028 -0.00064
Eu5 0.00136 -0.00062 0.00036
Eu6 0.00213 0.00075 0.00111

Eu3 moved by -0.01500 0.00000 -0.00005
O1 0.00780 0.00013 -0.00372
O2 -0.04150 0.00623 0.02176
O3 0.01212 -0.00124 -0.00182
O4 -0.03723 -0.01939 0.00902
O5 -0.03296 0.00111 -0.02584
O6 0.01062 -0.00225 0.00678
O7 -0.04180 0.01013 -0.01817
O8 0.01404 0.00569 0.00281
O9 -0.02971 0.00319 0.01009
O10 0.00773 -0.00338 -0.00244
O11 -0.02471 0.00830 -0.00431
O12 0.01208 0.00430 -0.00062
O13 -0.03659 0.00439 0.00498
O14 0.01368 -0.00708 0.00250
O15 -0.02763 -0.01425 -0.00413
O16 0.01019 0.00362 0.00612
O17 0.01118 -0.00052 -0.00247
O18 0.01026 -0.00317 -0.00442
O19 0.01215 -0.00055 -0.00120
O20 0.00983 0.00321 -0.00227
O21 0.01334 -0.00676 0.00549
O22 0.01226 -0.00437 0.00542
O23 0.00937 0.00575 0.00596
O24 0.01345 0.00731 0.00325
O25 0.01025 0.00318 -0.00441
O26 0.01113 0.00046 -0.00243
O27 0.00982 -0.00319 -0.00227
O28 0.01200 0.00045 -0.00116
O29 0.00937 -0.00575 0.00595
O30 0.01347 -0.00729 0.00332
O31 0.01334 0.00676 0.00549
O32 0.01229 0.00451 0.00528
Cr1 -0.01756 -0.00028 0.00025
Cr2 -0.01756 0.00029 0.00025
Nb1 -0.02845 -0.00982 -0.00193
Nb2 -0.03436 -0.00001 -0.00519
Nb3 -0.03102 0.00281 -0.00726
Nb4 -0.03690 0.00695 -0.00986
Nb5 -0.02511 -0.00244 -0.00501
Nb6 -0.02513 0.00245 -0.00513
Nb7 -0.02678 -0.00227 -0.00259
Nb8 -0.02679 0.00226 -0.00261
Eu1 0.10046 0.01124 0.01481
Eu2 -0.02478 -0.00028 -0.00241
Eu3 0.26108 -0.01090 0.01169
Eu4 -0.02340 0.00027 -0.00352
Eu5 -0.02255 -0.00009 -0.00177
Eu6 -0.02078 0.00033 -0.00227

Eu4 moved by 0.00118 0.00000 -0.01495
O1 -0.00188 -0.00055 -0.00101
O2 -0.00244 -0.00590 0.00699
O3 0.00977 0.02105 -0.01113
O4 -0.00229 -0.00657 -0.00444
O5 0.00442 0.00513 -0.00433
O6 -0.00139 0.00160 0.00211
O7 -0.00621 0.00205 0.00115
O8 -0.00115 0.03057 -0.01566
O9 -0.00260 0.00612 0.00701
O10 -0.00187 0.00040 -0.00094
O11 0.00622 0.00671 -0.01063
O12 0.01093 0.00701 -0.01610
O13 -0.00074 -0.00714 0.00770
O14 -0.00153 -0.00157 -0.01968
O15 0.00443 -0.00549 -0.00418
O16 -0.00141 -0.00160 0.00192
O17 0.00731 -0.01968 -0.01347
O18 -0.00386 0.00027 0.00341
O19 0.00075 -0.00056 0.00062
O20 -0.00011 -0.00007 0.00110
O21 0.00031 0.00233 -0.00546
O22 -0.00149 -0.02597 -0.01299
O23 -0.00154 -0.00005 0.00000
O24 0.00092 0.00160 -0.00097
O25 0.00344 -0.00147 -0.00634
O26 0.00776 -0.00643 -0.01742
O27 0.00022 -0.00024 0.00095
O28 0.00075 0.00044 0.00061
O29 -0.00193 0.00077 0.00075
O30 0.00091 -0.00152 -0.00086
O31 0.00434 0.00213 0.00465
O32 -0.00358 -0.00038 -0.01554
Cr1 -0.00050 -0.00100 -0.00077
Cr2 -0.00082 -0.00056 0.00043
Nb1 -0.01393 -0.03343 -0.05179
Nb2 0.01075 -0.00026 0.03591
Nb3 -0.00205 -0.00341 -0.00279
Nb4 -0.00198 0.00350 -0.00250
Nb5 0.00011 -0.00234 -0.00113
Nb6 0.00018 0.00240 -0.00149
Nb7 -0.02467 0.02818 -0.05461
Nb8 0.01130 0.00668 0.03699
Eu1 -0.00024 0.01137 -0.00007
Eu2 0.00593 0.00000 -0.05233
Eu3 -0.00114 -0.01099 -0.00035
Eu4 -0.01064 -0.00323 0.21593
Eu5 0.00051 -0.00017 0.00024
Eu6 0.00073 0.00029 0.00052

Eu4 moved by -0.00118 0.00000 0.01495
O1 -0.00249 -0.00058 -0.00090
O2 -0.00318 -0.00614 0.00715
O3 -0.00403 -0.02116 0.01182
O4 0.00791 -0.00555 -0.00973
O5 0.00371 0.00571 -0.00465
O6 -0.00207 0.00191 0.00183
O7 -0.00191 0.00883 0.00786
O8 0.00601 -0.02819 0.01376
O9 -0.00305 0.00592 0.00708
O10 -0.00250 0.00046 -0.00080
O11 -0.00057 0.00525 -0.00340
O12 -0.00612 -0.00563 0.01845
O13 -0.00742 -0.00385 0.00093
O14 0.00562 -0.00271 0.01581
O15 0.00374 -0.00553 -0.00444
O16 -0.00211 -0.00190 0.00165
O17 -0.00969 0.01964 0.01347
O18 0.00428 -0.00031 -0.00554
O19 0.00020 -0.00052 0.00070
O20 -0.00034 0.00010 0.00107
O21 0.00367 -0.00331 0.00498
O22 -0.00088 0.02776 0.01309
O23 -0.00244 -0.00097 0.00046
O24 0.00025 0.00131 -0.00119
O25 -0.00296 0.00139 0.00408
O26 -0.00903 0.00780 0.01547
O27 -0.00067 0.00025 0.00121
O28 0.00010 0.00047 0.00070
O29 -0.00204 0.00025 -0.00030
O30 0.00025 -0.00123 -0.00109
O31 -0.00033 -0.00108 -0.00507
O32 0.00189 -0.00321 0.01773
Cr1 0.00051 0.00041 0.00074
Cr2 0.00081 0.00111 -0.00041
Nb1 0.01740 0.02706 0.05724
Nb2 -0.00847 0.00737 -0.03100
Nb3 -0.00055 -0.00338 -0.00256
Nb4 -0.00062 0.00348 -0.00235
Nb5 0.00156 -0.00238 -0.00129
Nb6 0.00149 0.00232 -0.00102
Nb7 0.02205 -0.03234 0.05695
Nb8 -0.01267 -0.00178 -0.03465
Eu1 0.00021 0.01126 0.00006
Eu2 -0.00813 -0.00062 0.05173
Eu3 0.00114 -0.01167 0.00035
Eu4 0.00790 0.00384 -0.21698
Eu5 0.00168 -0.00018 0.00035
Eu6 0.00191 0.00030 0.00066

Eu4 moved by 0.00000 -0.01500 0.00000
O1 -0.00214 -0.00056 -0.00095
O2 -0.00268 -0.00596 0.00703
O3 0.00193 -0.02109 0.00520
O4 0.00476 -0.00507 -0.00598
O5 0.00407 0.00534 -0.00449
O6 -0.00170 0.00175 0.00199
O7 -0.00604 0.00679 0.00357
O8 0.00141 -0.02931 0.00878
O9 -0.00274 0.00604 0.00702
O10 -0.00213 0.00042 -0.00087
O11 0.00699 0.00668 -0.00807
O12 0.01141 -0.00158 -0.00879
O13 -0.00318 -0.00912 0.00633
O14 -0.00064 -0.00202 -0.01958
O15 0.00409 -0.00555 -0.00435
O16 -0.00174 -0.00175 0.00180
O17 -0.00048 -0.01714 -0.00614
O18 -0.00098 0.00168 -0.00249
O19 0.00052 -0.00053 0.00065
O20 -0.00010 0.00007 0.00117
O21 0.00331 0.00021 0.00119
O22 0.00189 -0.02892 -0.00950
O23 -0.00200 -0.00075 0.00040
O24 0.00065 0.00148 -0.00106
O25 -0.00327 0.00100 0.00182
O26 -0.00910 -0.00420 0.00882
O27 -0.00017 0.00001 0.00114
O28 0.00046 0.00046 0.00064
O29 -0.00200 0.00049 0.00017
O30 0.00065 -0.00141 -0.00096
O31 0.00062 -0.00267 -0.00255
O32 0.00130 -0.00336 0.01925
Cr1 -0.00074 0.00073 0.00004
Cr2 -0.00056 0.00063 -0.00111
Nb1 -0.00867 0.03079 0.01128
Nb2 -0.00207 -0.04855 0.02529
Nb3 -0.00140 -0.00335 -0.00266
Nb4 -0.00135 0.00345 -0.00241
Nb5 0.00074 -0.00241 -0.00121
Nb6 0.00064 0.00232 -0.00123
Nb7 0.01109 0.02834 -0.00506
Nb8 0.00188 -0.05118 -0.02027
Eu1 0.00008 0.01197 -0.00002
Eu2 -0.00136 -0.05303 -0.00063
Eu3 -0.00005 -0.01162 0.00033
Eu4 -0.00342 0.20034 -0.00435
Eu5 0.00103 -0.00019 0.00028
Eu6 0.00125 0.00032 0.00057

Eu4 moved by 0.00000 0.01500 0.00000
O1 -0.00222 -0.00056 -0.00093
O2 -0.00295 -0.00610 0.00710
O3 0.00333 0.02073 -0.00419
O4 0.00088 -0.00696 -0.00806
O5 0.00404 0.00548 -0.00449
O6 -0.00177 0.00179 0.00196
O7 -0.00214 0.00400 0.00535
O8 0.00274 0.03259 -0.01175
O9 -0.00295 0.00601 0.00708
O10 -0.00223 0.00042 -0.00085
O11 -0.00133 0.00539 -0.00611
O12 -0.00637 0.00364 0.01111
O13 -0.00495 -0.00194 0.00235
O14 0.00522 -0.00282 0.01516
O15 0.00407 -0.00545 -0.00429
O16 -0.00180 -0.00178 0.00178
O17 -0.00133 0.01678 0.00571
O18 0.00139 -0.00157 0.00023
O19 0.00046 -0.00055 0.00065
O20 -0.00033 -0.00003 0.00098
O21 0.00073 -0.00126 -0.00160
O22 -0.00373 0.03166 0.01074
O23 -0.00194 -0.00025 0.00009
O24 0.00058 0.00147 -0.00108
O25 0.00374 -0.00091 -0.00392
O26 0.00753 0.00634 -0.01066
O27 -0.00026 -0.00002 0.00100
O28 0.00041 0.00045 0.00066
O29 -0.00195 0.00049 0.00030
O30 0.00057 -0.00138 -0.00098
O31 0.00333 0.00364 0.00206
O32 -0.00362 -0.00088 -0.01638
Cr1 0.00075 -0.00128 -0.00002
Cr2 0.00056 -0.00003 0.00108
Nb1 0.01085 -0.03778 -0.00597
Nb2 0.00548 0.05530 -0.02035
Nb3 -0.00117 -0.00344 -0.00269
Nb4 -0.00123 0.00354 -0.00243
Nb5 0.00090 -0.00232 -0.00122
Nb6 0.00099 0.00241 -0.00129
Nb7 -0.01234 -0.03337 0.00747
Nb8 -0.00448 0.05555 0.02276
Eu1 -0.00007 0.01073 0.00003
Eu2 -0.00078 0.05266 0.00005
Eu3 0.00005 -0.01102 -0.00032
Eu4 0.00088 -0.19948 0.00304
Eu5 0.00114 -0.00019 0.00028
Eu6 0.00135 0.00030 0.00056

Eu4 moved by -0.01500 0.00000 -0.00005
O1 0.00961 0.00030 -0.00325
O2 0.00905 -0.00517 0.00472
O3 -0.03648 -0.01280 0.01570
O4 0.01277 -0.00670 -0.00982
O5 0.01689 -0.00006 0.00068
O6 0.01108 -0.00374 0.00713
O7 0.00830 0.00941 0.00926
O8 -0.03558 0.00659 -0.02363
O9 0.00893 0.00518 0.00475
O10 0.00961 -0.00044 -0.00317
O11 0.01273 0.00981 -0.00859
O12 -0.02483 0.00308 0.00366
O13 0.00786 -0.01085 0.00863
O14 -0.03018 0.00722 -0.00119
O15 0.01694 0.00002 0.00082
O16 0.01105 0.00374 0.00695
O17 -0.04045 0.01176 0.01639
O18 0.00788 -0.00237 -0.00443
O19 0.01207 -0.00056 -0.00116
O20 0.00987 0.00311 -0.00213
O21 0.01276 -0.00604 0.00567
O22 -0.03589 0.00102 -0.01932
O23 0.00922 0.00581 0.00582
O24 0.01341 0.00729 0.00323
O25 0.01045 -0.00152 -0.00173
O26 -0.02834 -0.00115 0.00183
O27 0.00983 -0.00318 -0.00238
O28 0.01203 0.00046 -0.00113
O29 0.00934 -0.00548 0.00609
O30 0.01338 -0.00720 0.00331
O31 0.01249 0.00651 0.00354
O32 -0.03340 -0.01549 0.00165
Cr1 -0.01958 -0.00129 0.00075
Cr2 -0.01666 -0.00038 -0.00060
Nb1 -0.03419 -0.00712 -0.00496
Nb2 -0.02834 -0.00254 -0.00214
Nb3 -0.02833 -0.00337 -0.00606
Nb4 -0.02833 0.00346 -0.00574
Nb5 -0.02506 -0.00245 -0.00506
Nb6 -0.02505 0.00251 -0.00498
Nb7 -0.03381 0.00220 -0.01223
Nb8 -0.02950 0.01254 -0.00370
Eu1 -0.02363 0.01115 -0.00209
Eu2 0.09791 0.00016 0.01445
Eu3 -0.02209 -0.01126 -0.00288
Eu4 0.25620 -0.00232 0.01112
Eu5 -0.02109 -0.00025 -0.00205
Eu6 -0.02085 0.00036 -0.00176

Eu4 moved by 0.01500 0.00000 0.00005
O1 -0.01397 -0.00143 0.00131
O2 -0.01471 -0.00689 0.00938
O3 0.04218 0.01276 -0.01516
O4 -0.00709 -0.00537 -0.00426
O5 -0.00873 0.01088 -0.00966
O6 -0.01452 0.00722 -0.00319
O7 -0.01642 0.00145 -0.00027
O8 0.03976 -0.00350 0.02095
O9 -0.01459 0.00688 0.00932
O10 -0.01396 0.00129 0.00139
O11 -0.00707 0.00218 -0.00553
O12 0.02982 -0.00168 -0.00160
O13 -0.01599 -0.00015 0.00007
O14 0.03452 -0.01182 -0.00285
O15 -0.00877 -0.01100 -0.00949
O16 -0.01456 -0.00722 -0.00338
O17 0.03823 -0.01174 -0.01622
O18 -0.00750 0.00240 0.00227
O19 -0.01109 -0.00052 0.00246
O20 -0.01030 -0.00308 0.00428
O21 -0.00884 0.00506 -0.00614
O22 0.03406 0.00165 0.02030
O23 -0.01318 -0.00681 -0.00535
O24 -0.01222 -0.00436 -0.00538
O25 -0.00993 0.00140 -0.00029
O26 0.02686 0.00268 -0.00343
O27 -0.01026 0.00317 0.00451
O28 -0.01114 0.00044 0.00242
O29 -0.01330 0.00649 -0.00563
O30 -0.01221 0.00443 -0.00525
O31 -0.00856 -0.00551 -0.00405
O32 0.03145 0.01145 0.00079
Cr1 0.01953 0.00068 -0.00073
Cr2 0.01668 0.00094 0.00059
Nb1 0.03683 0.00036 0.01051
Nb2 0.03094 0.00975 0.00703
Nb3 0.02573 -0.00343 0.00068
Nb4 0.02573 0.00353 0.00088
Nb5 0.02672 -0.00225 0.00264
Nb6 0.02670 0.00220 0.00246
Nb7 0.03212 -0.00686 0.01428
Nb8 0.02780 -0.00751 0.00620
Eu1 0.02369 0.01152 0.00207
Eu2 -0.10014 -0.00040 -0.01513
Eu3 0.02208 -0.01146 0.00288
Eu4 -0.25905 0.00202 -0.01238
Eu5 0.02324 -0.00008 0.00270
Eu6 0.02347 0.00021 0.00299
```

### The stretched cell

Its vectors, as rows in Å, are:

```
  0.4199    0.0000   -5.2502
  0.0000   -5.5695    0.0000
-20.0847    0.0000   -0.0459
```

It returned this stress in GPa, positive in tension:

```
 2.0155   0.0000  -0.0019
 0.0000   2.0071   0.0000
-0.0019   0.0000   1.9564
```

So its pressure is -1.9923 GPa from the relaxed cell's -0.0007, at a volume +1.20% from it. The largest force left on an atom is 11.1 meV/Å. Its displaced cells returned these forces in eV/Å, with the shifts in Å:

```
at rest
O1 -0.00212 -0.00053 -0.00050
O2 0.00636 0.00692 -0.00590
O3 0.00212 -0.00053 0.00050
O4 -0.00636 0.00692 0.00590
O5 0.00072 -0.00899 0.00296
O6 -0.00214 0.00140 0.00212
O7 -0.00072 -0.00899 -0.00296
O8 0.00214 0.00140 -0.00212
O9 0.00635 -0.00691 -0.00590
O10 -0.00213 0.00041 -0.00042
O11 -0.00635 -0.00691 0.00590
O12 0.00213 0.00041 0.00042
O13 -0.00072 0.00891 -0.00312
O14 0.00216 -0.00138 -0.00196
O15 0.00072 0.00891 0.00312
O16 -0.00216 -0.00138 0.00196
O17 -0.00047 -0.00054 -0.00060
O18 0.00007 0.00002 -0.00104
O19 0.00047 -0.00054 0.00060
O20 -0.00007 0.00002 0.00104
O21 0.00205 -0.00053 -0.00020
O22 -0.00062 0.00144 0.00099
O23 -0.00205 -0.00053 0.00020
O24 0.00062 0.00144 -0.00099
O25 0.00007 -0.00001 -0.00104
O26 -0.00041 0.00046 -0.00060
O27 -0.00007 -0.00001 0.00104
O28 0.00041 0.00046 0.00060
O29 -0.00205 0.00052 0.00019
O30 0.00062 -0.00135 -0.00088
O31 0.00205 0.00052 -0.00019
O32 -0.00062 -0.00135 0.00088
Cr1 0.00000 -0.00020 0.00000
Cr2 0.00000 0.00020 0.00000
Nb1 -0.00165 0.00174 -0.00020
Nb2 -0.00164 -0.00167 -0.00046
Nb3 0.00165 0.00174 0.00020
Nb4 0.00164 -0.00167 0.00046
Nb5 0.00077 -0.00249 -0.00114
Nb6 0.00076 0.00250 -0.00119
Nb7 -0.00077 -0.00249 0.00114
Nb8 -0.00076 0.00250 0.00119
Eu1 0.00000 -0.00713 0.00000
Eu2 -0.00090 -0.00032 -0.00010
Eu3 0.00000 0.00708 0.00000
Eu4 -0.00109 0.00043 -0.00040
Eu5 0.00090 -0.00032 0.00010
Eu6 0.00109 0.00043 0.00040

O1 moved by 0.00120 0.00000 -0.01495
O1 -0.10586 -0.04551 0.19638
O2 0.00587 0.00475 0.01116
O3 0.00384 -0.00062 0.00015
O4 -0.00447 0.00640 0.00566
O5 -0.02105 0.00580 -0.00511
O6 -0.01840 0.02393 -0.02509
O7 0.00118 -0.00772 -0.00212
O8 0.00399 0.00221 -0.00135
O9 0.01486 -0.02153 -0.02368
O10 0.00173 0.00313 -0.07444
O11 -0.00457 -0.00704 0.00556
O12 0.00386 0.00054 0.00004
O13 0.00081 0.00887 -0.00261
O14 0.00403 -0.00218 -0.00120
O15 0.01679 0.02353 0.02256
O16 -0.00774 0.00272 0.00394
O17 0.00122 -0.00056 -0.00087
O18 0.00151 -0.00043 -0.00154
O19 0.00220 0.00288 -0.00508
O20 0.00158 0.00027 0.00061
O21 0.00372 -0.00146 0.00062
O22 0.00125 0.00059 0.00163
O23 -0.00042 0.00058 0.00101
O24 0.00001 -0.00118 0.00327
O25 0.00152 0.00045 -0.00155
O26 0.00128 0.00047 -0.00087
O27 0.00138 -0.00084 0.00050
O28 0.00609 0.00355 0.00426
O29 -0.00043 -0.00038 0.00102
O30 0.00251 -0.00820 -0.00585
O31 0.00369 0.00145 0.00064
O32 0.00125 -0.00050 0.00152
Cr1 -0.00258 -0.00022 0.00009
Cr2 -0.00249 0.00014 0.00002
Nb1 -0.00575 0.00167 -0.00048
Nb2 -0.00543 -0.00158 -0.00100
Nb3 0.05072 0.03607 -0.08032
Nb4 0.04491 -0.01806 -0.00057
Nb5 -0.00183 -0.00052 -0.00202
Nb6 -0.00340 0.00186 -0.00045
Nb7 -0.00453 -0.00249 0.00061
Nb8 -0.00454 0.00250 0.00064
Eu1 -0.00234 -0.00863 -0.00414
Eu2 -0.00414 -0.00031 -0.00047
Eu3 -0.00339 0.00620 0.00293
Eu4 -0.00433 0.00042 -0.00076
Eu5 0.00788 -0.00774 -0.01490
Eu6 0.01803 -0.00328 -0.00835

O1 moved by -0.00120 0.00000 0.01495
O1 0.10551 0.04708 -0.19982
O2 0.00767 0.00890 -0.02303
O3 0.00040 -0.00046 0.00086
O4 -0.00829 0.00746 0.00613
O5 0.02233 -0.02372 0.01086
O6 0.01439 -0.02171 0.02963
O7 -0.00263 -0.01028 -0.00385
O8 0.00026 0.00058 -0.00291
O9 -0.00224 0.00774 0.01202
O10 -0.00599 -0.00176 0.07342
O11 -0.00813 -0.00678 0.00623
O12 0.00040 0.00027 0.00081
O13 -0.00228 0.00895 -0.00366
O14 0.00027 -0.00056 -0.00272
O15 -0.01566 -0.00608 -0.01684
O16 0.00347 -0.00549 0.00035
O17 -0.00215 -0.00052 -0.00032
O18 -0.00137 0.00048 -0.00055
O19 -0.00123 -0.00395 0.00620
O20 -0.00174 -0.00021 0.00148
O21 0.00037 0.00042 -0.00102
O22 -0.00249 0.00230 0.00035
O23 -0.00369 -0.00162 -0.00061
O24 0.00119 0.00408 -0.00521
O25 -0.00139 -0.00048 -0.00054
O26 -0.00210 0.00044 -0.00032
O27 -0.00153 0.00083 0.00159
O28 -0.00543 -0.00266 -0.00295
O29 -0.00369 0.00143 -0.00064
O30 -0.00120 0.00534 0.00400
O31 0.00042 -0.00040 -0.00104
O32 -0.00249 -0.00223 0.00026
Cr1 0.00259 -0.00018 -0.00010
Cr2 0.00250 0.00026 -0.00001
Nb1 0.00248 0.00180 0.00008
Nb2 0.00217 -0.00175 0.00009
Nb3 -0.05273 -0.03545 0.08540
Nb4 -0.04249 0.01577 0.00009
Nb5 0.00343 -0.00448 -0.00021
Nb6 0.00494 0.00316 -0.00200
Nb7 0.00300 -0.00249 0.00168
Nb8 0.00302 0.00248 0.00175
Eu1 0.00243 -0.00573 0.00414
Eu2 0.00231 -0.00034 0.00022
Eu3 0.00341 0.00810 -0.00285
Eu4 0.00215 0.00045 -0.00007
Eu5 -0.00563 0.00783 0.01570
Eu6 -0.01451 0.00315 0.00791

O1 moved by 0.00000 -0.01500 0.00000
O1 0.01086 0.14672 -0.04591
O2 0.03295 0.01671 -0.00585
O3 0.00173 -0.00058 0.00056
O4 -0.00734 0.00724 0.00621
O5 0.01913 -0.02416 0.00927
O6 0.00163 -0.01726 0.01987
O7 -0.00106 -0.00948 -0.00345
O8 0.00177 0.00123 -0.00230
O9 -0.00612 0.01167 0.00790
O10 0.00193 0.00801 -0.00264
O11 -0.00600 -0.00653 0.00559
O12 0.00180 0.00032 0.00053
O13 -0.00108 0.00881 -0.00291
O14 0.00176 -0.00122 -0.00210
O15 -0.01086 -0.00073 -0.00088
O16 -0.00644 -0.06163 0.01037
O17 -0.00082 -0.00053 -0.00053
O18 -0.00022 0.00011 -0.00095
O19 0.00229 0.00431 -0.00262
O20 -0.00005 0.00041 0.00148
O21 0.00170 -0.00030 -0.00034
O22 -0.00099 0.00161 0.00087
O23 -0.00251 -0.00090 -0.00002
O24 0.00236 -0.00298 0.00234
O25 -0.00024 -0.00012 -0.00092
O26 -0.00076 0.00045 -0.00053
O27 -0.00084 0.00058 0.00099
O28 -0.00672 0.00308 0.00327
O29 -0.00229 0.00064 0.00009
O30 -0.00028 -0.00616 -0.00576
O31 0.00172 0.00035 -0.00040
O32 -0.00100 -0.00153 0.00076
Cr1 0.00051 -0.00017 -0.00012
Cr2 0.00052 0.00027 0.00011
Nb1 -0.00066 0.00162 0.00013
Nb2 -0.00101 -0.00172 -0.00061
Nb3 -0.01938 -0.06278 0.02832
Nb4 -0.03152 0.00298 -0.01225
Nb5 -0.00043 -0.00413 0.00061
Nb6 0.00312 0.00251 -0.00368
Nb7 0.00000 -0.00249 0.00124
Nb8 0.00001 0.00248 0.00132
Eu1 0.00383 -0.00642 0.00099
Eu2 -0.00026 -0.00033 -0.00006
Eu3 0.00041 0.00812 0.00059
Eu4 -0.00045 0.00044 -0.00037
Eu5 0.00682 0.00115 0.00948
Eu6 0.01248 -0.01969 -0.01768

O1 moved by 0.00000 0.01500 0.00000
O1 -0.01451 -0.14962 0.04491
O2 -0.01995 -0.00330 -0.00594
O3 0.00252 -0.00050 0.00046
O4 -0.00537 0.00661 0.00558
O5 -0.01793 0.00647 -0.00335
O6 -0.00603 0.02002 -0.01538
O7 -0.00034 -0.00847 -0.00251
O8 0.00252 0.00157 -0.00193
O9 0.01867 -0.02537 -0.01955
O10 -0.00613 -0.00753 0.00161
O11 -0.00671 -0.00730 0.00622
O12 0.00247 0.00050 0.00033
O13 -0.00031 0.00901 -0.00331
O14 0.00259 -0.00154 -0.00180
O15 0.01224 0.01856 0.00729
O16 0.00231 0.05978 -0.00697
O17 -0.00011 -0.00054 -0.00065
O18 0.00037 -0.00006 -0.00114
O19 -0.00133 -0.00536 0.00376
O20 -0.00008 -0.00036 0.00061
O21 0.00242 -0.00075 -0.00005
O22 -0.00021 0.00127 0.00114
O23 -0.00158 -0.00014 0.00043
O24 -0.00110 0.00593 -0.00433
O25 0.00040 0.00010 -0.00117
O26 -0.00004 0.00045 -0.00065
O27 0.00071 -0.00060 0.00109
O28 0.00749 -0.00225 -0.00208
O29 -0.00180 0.00039 0.00031
O30 0.00157 0.00347 0.00407
O31 0.00240 0.00070 0.00001
O32 -0.00021 -0.00118 0.00103
Cr1 -0.00053 -0.00024 0.00012
Cr2 -0.00054 0.00014 -0.00010
Nb1 -0.00269 0.00185 -0.00054
Nb2 -0.00233 -0.00162 -0.00031
Nb3 0.02130 0.06585 -0.02657
Nb4 0.03428 -0.00524 0.01210
Nb5 0.00196 -0.00086 -0.00290
Nb6 -0.00163 0.00249 0.00125
Nb7 -0.00158 -0.00248 0.00104
Nb8 -0.00159 0.00249 0.00107
Eu1 -0.00388 -0.00793 -0.00107
Eu2 -0.00162 -0.00031 -0.00024
Eu3 -0.00042 0.00608 -0.00052
Eu4 -0.00181 0.00043 -0.00053
Eu5 -0.00434 -0.00080 -0.00870
Eu6 -0.00953 0.02019 0.01785

O1 moved by -0.01500 0.00000 -0.00003
O1 0.22770 0.01299 -0.08934
O2 -0.05668 0.03383 -0.01183
O3 -0.00404 -0.00014 0.00172
O4 -0.01250 0.00702 0.00712
O5 0.00139 -0.00708 0.00364
O6 0.04001 -0.01782 0.02077
O7 -0.00740 -0.01153 -0.00568
O8 -0.00453 -0.00145 -0.00486
O9 0.00126 0.00547 0.00232
O10 0.02640 -0.00368 0.00554
O11 -0.01322 -0.00780 0.00739
O12 -0.00402 0.00007 0.00165
O13 -0.00687 0.01179 -0.00548
O14 -0.00450 0.00150 -0.00473
O15 -0.00705 0.00046 -0.00165
O16 0.02661 0.00434 0.01338
O17 -0.00648 -0.00049 0.00035
O18 -0.00507 0.00165 0.00073
O19 -0.00366 -0.00299 0.00204
O20 -0.00538 -0.00109 0.00297
O21 -0.00389 0.00282 -0.00314
O22 -0.00727 0.00446 -0.00131
O23 -0.00795 -0.00392 -0.00249
O24 -0.00431 0.00176 -0.00266
O25 -0.00510 -0.00167 0.00075
O26 -0.00643 0.00043 0.00035
O27 -0.00557 0.00220 0.00300
O28 -0.02166 -0.00528 0.00362
O29 -0.00789 0.00399 -0.00306
O30 -0.00224 0.00313 -0.00162
O31 -0.00383 -0.00278 -0.00319
O32 -0.00726 -0.00439 -0.00140
Cr1 0.00907 -0.00021 -0.00018
Cr2 0.00907 0.00029 -0.00010
Nb1 0.01232 0.00213 0.00111
Nb2 0.01262 -0.00188 0.00142
Nb3 -0.11504 -0.03282 0.05260
Nb4 -0.06238 -0.00614 -0.00615
Nb5 0.01537 -0.00550 0.00348
Nb6 0.01322 0.00524 -0.00436
Nb7 0.01265 -0.00251 0.00306
Nb8 0.01267 0.00249 0.00315
Eu1 0.00966 -0.00315 0.00412
Eu2 0.01057 -0.00036 0.00121
Eu3 0.00972 0.00525 -0.00434
Eu4 0.01043 0.00047 0.00093
Eu5 -0.02347 0.01163 0.00835
Eu6 -0.03505 -0.00070 0.00076

O1 moved by 0.01500 0.00000 0.00003
O1 -0.22767 -0.01217 0.08535
O2 0.06734 -0.01910 -0.00016
O3 0.00830 -0.00093 -0.00073
O4 -0.00018 0.00681 0.00468
O5 0.00029 -0.01113 0.00242
O6 -0.04409 0.02047 -0.01645
O7 0.00601 -0.00644 -0.00023
O8 0.00880 0.00426 0.00061
O9 0.01138 -0.01925 -0.01404
O10 -0.03069 0.00436 -0.00644
O11 0.00055 -0.00602 0.00444
O12 0.00829 0.00074 -0.00082
O13 0.00549 0.00601 -0.00072
O14 0.00883 -0.00426 0.00081
O15 0.00842 0.01727 0.00790
O16 -0.03111 -0.00736 -0.00927
O17 0.00555 -0.00058 -0.00156
O18 0.00523 -0.00160 -0.00282
O19 0.00461 0.00192 -0.00083
O20 0.00526 0.00112 -0.00089
O21 0.00800 -0.00387 0.00274
O22 0.00602 -0.00158 0.00328
O23 0.00386 0.00288 0.00289
O24 0.00561 0.00103 0.00075
O25 0.00526 0.00165 -0.00283
O26 0.00562 0.00049 -0.00156
O27 0.00546 -0.00222 -0.00093
O28 0.02303 0.00636 -0.00247
O29 0.00379 -0.00295 0.00346
O30 0.00345 -0.00588 -0.00019
O31 0.00793 0.00382 0.00280
O32 0.00603 0.00167 0.00317
Cr1 -0.00911 -0.00020 0.00017
Cr2 -0.00910 0.00012 0.00009
Nb1 -0.01569 0.00138 -0.00153
Nb2 -0.01596 -0.00148 -0.00233
Nb3 0.11474 0.03322 -0.04721
Nb4 0.06452 0.00416 0.00576
Nb5 -0.01389 0.00052 -0.00580
Nb6 -0.01172 -0.00027 0.00204
Nb7 -0.01423 -0.00249 -0.00078
Nb8 -0.01424 0.00250 -0.00077
Eu1 -0.00983 -0.01100 -0.00412
Eu2 -0.01241 -0.00028 -0.00142
Eu3 -0.00985 0.00889 0.00420
Eu4 -0.01261 0.00040 -0.00171
Eu5 0.02611 -0.01165 -0.00769
Eu6 0.03858 0.00063 -0.00130

O2 moved by 0.00120 0.00000 -0.01495
O1 -0.00344 -0.00252 0.01664
O2 -0.10119 -0.04016 0.19385
O3 0.00382 -0.00093 0.00024
O4 -0.00436 0.01022 0.00036
O5 -0.01559 0.01410 -0.02443
O6 -0.02372 0.01614 -0.00587
O7 -0.00085 -0.01129 0.00147
O8 0.00390 0.00230 -0.00140
O9 0.01023 -0.00471 -0.07987
O10 0.00651 -0.01429 -0.01832
O11 -0.00088 -0.00350 0.00914
O12 0.00413 0.00008 0.00010
O13 0.00098 0.00251 -0.00826
O14 0.00401 -0.00220 -0.00117
O15 -0.00485 0.01310 0.00471
O16 0.01414 0.01349 0.02190
O17 0.00122 -0.00055 -0.00087
O18 0.00153 -0.00044 -0.00154
O19 0.00239 -0.00093 0.00043
O20 0.00139 0.00048 0.00052
O21 0.00371 -0.00146 0.00064
O22 0.00124 0.00060 0.00163
O23 -0.00039 0.00042 0.00104
O24 0.00249 0.00276 -0.00022
O25 0.00153 0.00045 -0.00154
O26 0.00128 0.00047 -0.00087
O27 0.00142 -0.00046 0.00051
O28 0.00219 0.00020 0.00034
O29 -0.00038 -0.00042 0.00104
O30 0.00229 -0.00151 -0.00050
O31 0.00372 0.00145 0.00064
O32 0.00124 -0.00051 0.00151
Cr1 -0.00256 -0.00020 0.00003
Cr2 -0.00257 0.00019 0.00003
Nb1 -0.00615 0.00089 0.00056
Nb2 -0.00446 -0.00006 -0.00109
Nb3 0.04564 -0.01569 0.00057
Nb4 0.05564 0.03573 -0.08447
Nb5 -0.00283 -0.00240 -0.00176
Nb6 -0.00327 0.00247 -0.00155
Nb7 -0.00455 -0.00250 0.00060
Nb8 -0.00455 0.00250 0.00065
Eu1 0.00661 -0.01557 -0.01537
Eu2 -0.00407 -0.00028 -0.00039
Eu3 0.01565 0.00383 -0.00803
Eu4 -0.00431 0.00039 -0.00078
Eu5 -0.00156 -0.00172 -0.00409
Eu6 -0.00234 -0.00048 0.00328

O2 moved by -0.00120 0.00000 0.01495
O1 -0.00161 0.00163 -0.01757
O2 0.11006 0.05134 -0.20326
O3 0.00042 -0.00014 0.00077
O4 -0.00839 0.00361 0.01151
O5 0.01678 -0.03149 0.03008
O6 0.01960 -0.01341 0.01031
O7 -0.00055 -0.00670 -0.00744
O8 0.00036 0.00048 -0.00286
O9 0.00246 -0.00966 0.06825
O10 -0.01068 0.01505 0.01736
O11 -0.01165 -0.01028 0.00256
O12 0.00014 0.00074 0.00074
O13 -0.00249 0.01544 0.00208
O14 0.00030 -0.00056 -0.00276
O15 0.00624 0.00476 0.00114
O16 -0.01814 -0.01590 -0.01743
O17 -0.00216 -0.00054 -0.00033
O18 -0.00138 0.00048 -0.00055
O19 -0.00142 -0.00017 0.00077
O20 -0.00151 -0.00043 0.00155
O21 0.00040 0.00040 -0.00103
O22 -0.00248 0.00230 0.00035
O23 -0.00370 -0.00145 -0.00063
O24 -0.00123 0.00016 -0.00175
O25 -0.00138 -0.00047 -0.00054
O26 -0.00210 0.00044 -0.00033
O27 -0.00154 0.00044 0.00156
O28 -0.00135 0.00070 0.00086
O29 -0.00371 0.00144 -0.00064
O30 -0.00101 -0.00122 -0.00124
O31 0.00040 -0.00041 -0.00103
O32 -0.00248 -0.00220 0.00024
Cr1 0.00255 -0.00020 -0.00003
Cr2 0.00256 0.00021 -0.00003
Nb1 0.00285 0.00255 -0.00089
Nb2 0.00114 -0.00328 0.00014
Nb3 -0.04145 0.01811 0.00121
Nb4 -0.04705 -0.03623 0.08073
Nb5 0.00434 -0.00260 -0.00053
Nb6 0.00476 0.00253 -0.00085
Nb7 0.00299 -0.00249 0.00168
Nb8 0.00300 0.00249 0.00174
Eu1 -0.00703 0.00058 0.01482
Eu2 0.00229 -0.00035 0.00022
Eu3 -0.01701 0.01135 0.00929
Eu4 0.00214 0.00048 -0.00003
Eu5 0.00329 0.00116 0.00429
Eu6 0.00446 0.00125 -0.00253

O2 moved by 0.00000 -0.01500 0.00000
O1 0.02420 0.00969 -0.00045
O2 0.01877 0.15691 -0.05077
O3 0.00201 -0.00022 0.00102
O4 -0.00436 0.01171 0.00276
O5 0.00452 -0.02771 0.02050
O6 0.01653 -0.01410 0.00854
O7 0.00091 -0.01331 0.00031
O8 0.00156 0.00101 -0.00251
O9 0.01031 0.00114 -0.00797
O10 -0.01443 0.01886 0.01321
O11 -0.01336 -0.00445 0.00875
O12 0.00123 0.00079 0.00021
O13 -0.00183 0.00389 -0.00846
O14 0.00199 -0.00134 -0.00187
O15 -0.00378 -0.05202 0.01212
O16 -0.01367 -0.01103 -0.00223
O17 -0.00084 -0.00054 -0.00055
O18 -0.00024 0.00012 -0.00095
O19 -0.00052 -0.00029 0.00090
O20 -0.00040 -0.00012 0.00116
O21 0.00171 -0.00033 -0.00039
O22 -0.00102 0.00162 0.00085
O23 -0.00240 -0.00073 0.00000
O24 0.00032 0.00094 -0.00144
O25 -0.00024 -0.00010 -0.00094
O26 -0.00077 0.00045 -0.00055
O27 -0.00036 0.00004 0.00118
O28 0.00079 0.00081 0.00030
O29 -0.00242 0.00071 0.00005
O30 0.00015 -0.00141 -0.00060
O31 0.00170 0.00032 -0.00038
O32 -0.00102 -0.00154 0.00074
Cr1 0.00054 -0.00020 0.00000
Cr2 0.00055 0.00021 -0.00001
Nb1 0.00082 0.00211 -0.00237
Nb2 -0.00295 -0.00291 0.00071
Nb3 -0.03091 0.00525 -0.01155
Nb4 -0.01787 -0.06587 0.02733
Nb5 0.00133 -0.00251 -0.00130
Nb6 0.00184 0.00240 -0.00082
Nb7 0.00003 -0.00250 0.00125
Nb8 0.00004 0.00250 0.00131
Eu1 0.00516 -0.00743 0.00891
Eu2 -0.00024 -0.00030 -0.00013
Eu3 0.01078 -0.01287 -0.01768
Eu4 -0.00040 0.00051 -0.00019
Eu5 0.00474 0.00044 0.00115
Eu6 0.00151 0.00141 0.00085

O2 moved by 0.00000 0.01500 0.00000
O1 -0.02872 -0.01032 -0.00053
O2 -0.00662 -0.14125 0.03896
O3 0.00222 -0.00085 -0.00001
O4 -0.00837 0.00211 0.00905
O5 -0.00294 0.00976 -0.01482
O6 -0.02055 0.01661 -0.00427
O7 -0.00237 -0.00472 -0.00627
O8 0.00269 0.00179 -0.00175
O9 0.00234 -0.01463 -0.00365
O10 0.01033 -0.01816 -0.01419
O11 0.00068 -0.00928 0.00306
O12 0.00302 0.00003 0.00062
O13 0.00037 0.01388 0.00212
O14 0.00231 -0.00141 -0.00206
O15 0.00500 0.06894 -0.00540
O16 0.00940 0.00825 0.00600
O17 -0.00011 -0.00054 -0.00066
O18 0.00037 -0.00007 -0.00115
O19 0.00145 -0.00080 0.00031
O20 0.00024 0.00016 0.00095
O21 0.00239 -0.00071 -0.00002
O22 -0.00024 0.00128 0.00112
O23 -0.00172 -0.00032 0.00040
O24 0.00091 0.00195 -0.00054
O25 0.00037 0.00008 -0.00114
O26 -0.00007 0.00046 -0.00065
O27 0.00021 -0.00006 0.00092
O28 0.00002 0.00009 0.00090
O29 -0.00170 0.00034 0.00034
O30 0.00108 -0.00129 -0.00115
O31 0.00240 0.00071 -0.00003
O32 -0.00024 -0.00118 0.00101
Cr1 -0.00053 -0.00021 0.00000
Cr2 -0.00053 0.00020 0.00001
Nb1 -0.00410 0.00137 0.00197
Nb2 -0.00034 -0.00043 -0.00161
Nb3 0.03477 -0.00281 0.01303
Nb4 0.02254 0.06290 -0.02776
Nb5 0.00025 -0.00248 -0.00097
Nb6 -0.00028 0.00259 -0.00157
Nb7 -0.00155 -0.00249 0.00104
Nb8 -0.00154 0.00249 0.00108
Eu1 -0.00576 -0.00785 -0.00940
Eu2 -0.00156 -0.00034 -0.00005
Eu3 -0.01154 0.02743 0.01844
Eu4 -0.00178 0.00037 -0.00060
Eu5 -0.00290 -0.00105 -0.00094
Eu6 0.00071 -0.00055 -0.00013

O2 moved by -0.01500 0.00000 -0.00003
O1 -0.06308 0.02546 -0.00625
O2 0.23200 0.01857 -0.09172
O3 -0.00405 0.00045 0.00194
O4 -0.01070 0.00490 0.00758
O5 0.04276 -0.02806 0.02132
O6 -0.00175 0.00360 0.00263
O7 -0.00560 -0.00867 -0.00502
O8 -0.00453 -0.00162 -0.00475
O9 0.03505 -0.01084 0.00013
O10 -0.00715 0.01276 0.00767
O11 -0.02855 -0.01401 0.00960
O12 -0.00475 0.00078 0.00167
O13 -0.00397 0.01315 -0.00400
O14 -0.00438 0.00167 -0.00481
O15 0.02973 0.01489 0.01433
O16 -0.00981 -0.00969 -0.00279
O17 -0.00653 -0.00050 0.00039
O18 -0.00514 0.00167 0.00074
O19 -0.00560 -0.00085 0.00154
O20 -0.00532 -0.00161 0.00284
O21 -0.00388 0.00280 -0.00319
O22 -0.00729 0.00451 -0.00129
O23 -0.00797 -0.00384 -0.00276
O24 -0.00611 -0.00124 -0.00333
O25 -0.00514 -0.00165 0.00075
O26 -0.00648 0.00039 0.00039
O27 -0.00529 0.00165 0.00284
O28 -0.00640 0.00001 0.00175
O29 -0.00797 0.00386 -0.00283
O30 -0.00557 0.00172 -0.00287
O31 -0.00388 -0.00281 -0.00318
O32 -0.00730 -0.00441 -0.00140
Cr1 0.00915 -0.00020 -0.00011
Cr2 0.00916 0.00021 -0.00012
Nb1 0.01208 0.00499 -0.00353
Nb2 0.01304 -0.00428 0.00316
Nb3 -0.06132 -0.00414 -0.00496
Nb4 -0.11120 -0.03307 0.04746
Nb5 0.01454 -0.00266 0.00102
Nb6 0.01416 0.00281 0.00036
Nb7 0.01275 -0.00248 0.00309
Nb8 0.01276 0.00248 0.00315
Eu1 -0.02543 0.00366 0.00798
Eu2 0.01059 -0.00041 0.00106
Eu3 -0.03774 0.00734 0.00214
Eu4 0.01051 0.00055 0.00090
Eu5 0.01070 0.00357 0.00424
Eu6 0.01091 -0.00142 -0.00376

O2 moved by 0.01500 0.00000 0.00003
O1 0.06089 -0.02744 0.00540
O2 -0.22352 -0.00661 0.08286
O3 0.00827 -0.00150 -0.00089
O4 -0.00202 0.00890 0.00424
O5 -0.04151 0.01022 -0.01545
O6 -0.00274 -0.00062 0.00147
O7 0.00412 -0.00924 -0.00093
O8 0.00876 0.00439 0.00050
O9 -0.02231 -0.00286 -0.01189
O10 0.00294 -0.01198 -0.00862
O11 0.01536 0.00001 0.00227
O12 0.00899 0.00005 -0.00079
O13 0.00253 0.00471 -0.00217
O14 0.00868 -0.00439 0.00090
O15 -0.02808 0.00318 -0.00826
O16 0.00557 0.00704 0.00670
O17 0.00555 -0.00060 -0.00160
O18 0.00526 -0.00162 -0.00283
O19 0.00652 -0.00021 -0.00035
O20 0.00516 0.00166 -0.00074
O21 0.00798 -0.00385 0.00279
O22 0.00607 -0.00163 0.00325
O23 0.00386 0.00279 0.00314
O24 0.00731 0.00413 0.00132
O25 0.00526 0.00164 -0.00282
O26 0.00562 0.00052 -0.00160
O27 0.00513 -0.00167 -0.00076
O28 0.00720 0.00090 -0.00055
O29 0.00386 -0.00282 0.00321
O30 0.00675 -0.00443 0.00109
O31 0.00798 0.00385 0.00279
O32 0.00609 0.00170 0.00316
Cr1 -0.00912 -0.00020 0.00012
Cr2 -0.00913 0.00019 0.00013
Nb1 -0.01536 -0.00144 0.00306
Nb2 -0.01629 0.00092 -0.00402
Nb3 0.06577 0.00626 0.00665
Nb4 0.11808 0.03282 -0.05154
Nb5 -0.01295 -0.00232 -0.00330
Nb6 -0.01256 0.00216 -0.00274
Nb7 -0.01425 -0.00251 -0.00081
Nb8 -0.01425 0.00250 -0.00076
Eu1 0.02460 -0.01849 -0.00847
Eu2 -0.01242 -0.00018 -0.00133
Eu3 0.03638 0.00779 -0.00083
Eu4 -0.01269 0.00027 -0.00173
Eu5 -0.00870 -0.00429 -0.00402
Eu6 -0.00858 0.00230 0.00475

O5 moved by 0.00120 0.00000 -0.01495
O1 -0.00155 0.00441 -0.00686
O2 0.02153 0.02413 -0.03066
O3 -0.00008 -0.00010 0.00102
O4 -0.00805 0.00378 0.01025
O5 0.08174 -0.05082 0.15822
O6 0.00668 0.00537 0.00025
O7 -0.00074 -0.00529 -0.01081
O8 -0.00039 0.00024 -0.00327
O9 0.01533 -0.01594 -0.00283
O10 -0.00624 0.00356 0.01758
O11 -0.00703 -0.01215 0.00048
O12 0.00023 0.00065 0.00066
O13 -0.00762 0.01529 -0.00198
O14 -0.00032 -0.00052 -0.00288
O15 0.01159 0.01510 -0.03729
O16 -0.01903 -0.00709 -0.00672
O17 -0.00263 -0.00052 -0.00026
O18 -0.00179 0.00062 -0.00041
O19 -0.00159 -0.00037 0.00094
O20 -0.00192 -0.00054 0.00170
O21 -0.00008 0.00067 -0.00127
O22 -0.00303 0.00254 0.00016
O23 -0.00418 -0.00174 -0.00088
O24 -0.00163 -0.00003 -0.00195
O25 -0.00179 -0.00060 -0.00040
O26 -0.00258 0.00044 -0.00026
O27 -0.00196 0.00062 0.00167
O28 -0.00186 0.00071 0.00096
O29 -0.00418 0.00170 -0.00087
O30 -0.00190 -0.00060 -0.00160
O31 -0.00008 -0.00067 -0.00126
O32 -0.00303 -0.00246 0.00005
Cr1 0.00329 -0.00019 -0.00005
Cr2 0.00329 0.00021 -0.00003
Nb1 0.00407 -0.00014 0.00167
Nb2 0.00222 -0.00180 -0.00026
Nb3 -0.01724 -0.01423 0.01273
Nb4 -0.06461 0.05636 -0.07028
Nb5 0.00540 -0.00260 -0.00029
Nb6 0.00584 0.00241 -0.00065
Nb7 0.00407 -0.00250 0.00184
Nb8 0.00408 0.00250 0.00189
Eu1 -0.00001 -0.02057 -0.01570
Eu2 0.00324 -0.00029 0.00039
Eu3 -0.01770 -0.00269 -0.01401
Eu4 0.00309 0.00043 0.00011
Eu5 0.00435 0.00138 0.00354
Eu6 0.00483 0.00132 -0.00240

O5 moved by -0.00120 0.00000 0.01495
O1 -0.00273 -0.00519 0.00553
O2 -0.00852 -0.01051 0.01883
O3 0.00428 -0.00097 -0.00002
O4 -0.00472 0.01005 0.00161
O5 -0.08012 0.03467 -0.15015
O6 -0.01083 -0.00261 0.00407
O7 -0.00078 -0.01263 0.00472
O8 0.00461 0.00255 -0.00100
O9 -0.00257 0.00221 -0.00872
O10 0.00213 -0.00273 -0.01860
O11 -0.00573 -0.00180 0.01121
O12 0.00399 0.00015 0.00019
O13 0.00623 0.00257 -0.00417
O14 0.00458 -0.00222 -0.00107
O15 -0.00997 0.00342 0.04341
O16 0.01471 0.00427 0.01054
O17 0.00166 -0.00056 -0.00094
O18 0.00191 -0.00056 -0.00168
O19 0.00249 -0.00072 0.00027
O20 0.00174 0.00057 0.00040
O21 0.00415 -0.00170 0.00086
O22 0.00175 0.00037 0.00181
O23 0.00005 0.00067 0.00126
O24 0.00283 0.00290 -0.00004
O25 0.00191 0.00058 -0.00167
O26 0.00172 0.00047 -0.00094
O27 0.00179 -0.00062 0.00043
O28 0.00265 0.00020 0.00024
O29 0.00004 -0.00064 0.00124
O30 0.00311 -0.00210 -0.00016
O31 0.00415 0.00170 0.00086
O32 0.00175 -0.00027 0.00170
Cr1 -0.00323 -0.00021 0.00005
Cr2 -0.00323 0.00019 0.00003
Nb1 -0.00731 0.00365 -0.00208
Nb2 -0.00541 -0.00155 -0.00064
Nb3 0.02012 0.01753 -0.01237
Nb4 0.06941 -0.06156 0.07119
Nb5 -0.00377 -0.00239 -0.00198
Nb6 -0.00423 0.00258 -0.00173
Nb7 -0.00554 -0.00249 0.00045
Nb8 -0.00554 0.00249 0.00051
Eu1 -0.00051 0.00672 0.01584
Eu2 -0.00499 -0.00035 -0.00057
Eu3 0.01627 0.01591 0.01237
Eu4 -0.00522 0.00044 -0.00089
Eu5 -0.00249 -0.00203 -0.00331
Eu6 -0.00255 -0.00042 0.00314

O5 moved by 0.00000 -0.01500 0.00000
O1 -0.00012 -0.01587 0.01447
O2 -0.01284 -0.01175 0.01554
O3 0.00465 -0.00104 -0.00057
O4 -0.00666 0.00270 0.00813
O5 -0.12851 0.22586 -0.05240
O6 -0.01378 -0.00023 0.00517
O7 0.00052 -0.00410 -0.00655
O8 0.00568 0.00296 -0.00041
O9 0.00054 -0.06752 -0.01076
O10 0.00632 -0.00924 -0.01460
O11 -0.00217 -0.01185 -0.00019
O12 0.00502 0.00032 0.00058
O13 0.00915 0.00733 0.00400
O14 0.00483 -0.00234 -0.00109
O15 -0.01520 -0.00629 -0.00399
O16 0.00629 0.01876 0.00835
O17 0.00235 -0.00057 -0.00105
O18 0.00249 -0.00074 -0.00188
O19 0.00342 -0.00073 0.00004
O20 0.00233 0.00077 0.00021
O21 0.00481 -0.00207 0.00119
O22 0.00247 0.00004 0.00205
O23 0.00071 0.00104 0.00160
O24 0.00349 0.00306 0.00022
O25 0.00249 0.00076 -0.00187
O26 0.00240 0.00047 -0.00104
O27 0.00236 -0.00079 0.00022
O28 0.00338 0.00030 0.00015
O29 0.00071 -0.00101 0.00157
O30 0.00374 -0.00242 0.00002
O31 0.00481 0.00207 0.00120
O32 0.00249 0.00007 0.00196
Cr1 -0.00425 -0.00021 0.00006
Cr2 -0.00425 0.00020 0.00005
Nb1 -0.00974 0.00428 -0.00255
Nb2 -0.00591 -0.00159 -0.00138
Nb3 0.03195 0.03677 -0.00780
Nb4 0.12831 -0.14072 0.07021
Nb5 -0.00536 -0.00230 -0.00208
Nb6 -0.00574 0.00245 -0.00198
Nb7 -0.00705 -0.00250 0.00025
Nb8 -0.00704 0.00250 0.00028
Eu1 0.00479 -0.00198 0.00350
Eu2 -0.00634 -0.00038 -0.00057
Eu3 -0.00394 -0.02289 -0.02846
Eu4 -0.00647 0.00038 -0.00114
Eu5 -0.00438 -0.00370 -0.00204
Eu6 -0.00276 0.00171 0.00340

O5 moved by 0.00000 0.01500 0.00000
O1 -0.00411 0.01479 -0.01547
O2 0.02552 0.02569 -0.02716
O3 -0.00044 -0.00002 0.00159
O4 -0.00605 0.01128 0.00360
O5 0.12359 -0.23917 0.05360
O6 0.00959 0.00289 -0.00090
O7 -0.00188 -0.01391 0.00063
O8 -0.00143 -0.00015 -0.00386
O9 0.01225 0.05345 -0.00147
O10 -0.01052 0.01005 0.01373
O11 -0.01063 -0.00183 0.01214
O12 -0.00078 0.00050 0.00023
O13 -0.01061 0.01037 -0.01034
O14 -0.00051 -0.00043 -0.00284
O15 0.01664 0.02383 0.01028
O16 -0.01063 -0.02116 -0.00444
O17 -0.00330 -0.00052 -0.00015
O18 -0.00235 0.00079 -0.00022
O19 -0.00248 -0.00037 0.00117
O20 -0.00248 -0.00072 0.00189
O21 -0.00071 0.00102 -0.00159
O22 -0.00373 0.00283 -0.00009
O23 -0.00481 -0.00210 -0.00121
O24 -0.00225 -0.00019 -0.00219
O25 -0.00235 -0.00077 -0.00021
O26 -0.00322 0.00045 -0.00016
O27 -0.00251 0.00077 0.00186
O28 -0.00256 0.00062 0.00107
O29 -0.00481 0.00206 -0.00118
O30 -0.00249 -0.00028 -0.00177
O31 -0.00071 -0.00102 -0.00158
O32 -0.00373 -0.00277 -0.00020
Cr1 0.00425 -0.00019 -0.00006
Cr2 0.00426 0.00021 -0.00005
Nb1 0.00648 -0.00079 0.00213
Nb2 0.00258 -0.00181 0.00044
Nb3 -0.02893 -0.03338 0.00852
Nb4 -0.11680 0.13191 -0.06406
Nb5 0.00691 -0.00269 -0.00020
Nb6 0.00728 0.00254 -0.00040
Nb7 0.00552 -0.00250 0.00204
Nb8 0.00551 0.00249 0.00211
Eu1 -0.00566 -0.01123 -0.00303
Eu2 0.00451 -0.00027 0.00040
Eu3 0.00315 0.03703 0.02745
Eu4 0.00428 0.00050 0.00037
Eu5 0.00623 0.00306 0.00219
Eu6 0.00494 -0.00085 -0.00262

O5 moved by -0.01500 0.00000 -0.00003
O1 -0.00147 0.01790 -0.02210
O2 0.04852 0.01077 -0.01887
O3 -0.00461 -0.00017 0.00189
O4 -0.01124 0.00526 0.00536
O5 0.21089 -0.13165 0.09935
O6 -0.00109 -0.01024 0.01097
O7 -0.01164 -0.01018 -0.00378
O8 -0.00533 -0.00155 -0.00506
O9 0.03526 -0.00237 -0.00910
O10 -0.00985 0.01187 0.01523
O11 -0.00958 -0.00799 0.00737
O12 -0.00407 0.00002 0.00149
O13 -0.01613 0.01888 -0.01140
O14 -0.00504 0.00170 -0.00503
O15 0.03102 0.02472 0.01625
O16 -0.02879 -0.00983 -0.01698
O17 -0.00705 -0.00049 0.00045
O18 -0.00559 0.00182 0.00090
O19 -0.00607 -0.00043 0.00157
O20 -0.00571 -0.00177 0.00297
O21 -0.00440 0.00309 -0.00345
O22 -0.00790 0.00476 -0.00152
O23 -0.00852 -0.00415 -0.00306
O24 -0.00678 -0.00228 -0.00363
O25 -0.00559 -0.00180 0.00090
O26 -0.00700 0.00041 0.00045
O27 -0.00573 0.00178 0.00298
O28 -0.00600 0.00072 0.00167
O29 -0.00852 0.00414 -0.00306
O30 -0.00660 0.00155 -0.00342
O31 -0.00440 -0.00309 -0.00345
O32 -0.00790 -0.00468 -0.00163
Cr1 0.00997 -0.00019 -0.00013
Cr2 0.00997 0.00020 -0.00012
Nb1 0.01196 -0.00105 0.00470
Nb2 0.01462 0.00113 0.00109
Nb3 -0.05407 -0.00739 -0.00466
Nb4 -0.14872 0.09273 -0.05738
Nb5 0.01541 -0.00241 0.00110
Nb6 0.01561 0.00245 0.00087
Nb7 0.01393 -0.00250 0.00327
Nb8 0.01393 0.00250 0.00332
Eu1 -0.02908 -0.01406 -0.00804
Eu2 0.01171 -0.00032 0.00133
Eu3 -0.03577 0.00878 -0.00434
Eu4 0.01150 0.00042 0.00101
Eu5 0.01280 0.00070 0.00462
Eu6 0.01319 0.00233 -0.00087

O5 moved by 0.01500 0.00000 0.00003
O1 -0.00269 -0.01920 0.02139
O2 -0.03590 0.00324 0.00698
O3 0.00881 -0.00090 -0.00088
O4 -0.00152 0.00855 0.00643
O5 -0.21350 0.12067 -0.09776
O6 -0.00316 0.01314 -0.00682
O7 0.01009 -0.00781 -0.00205
O8 0.00956 0.00434 0.00080
O9 -0.02260 -0.01113 -0.00261
O10 0.00570 -0.01120 -0.01616
O11 -0.00307 -0.00582 0.00442
O12 0.00831 0.00079 -0.00065
O13 0.01438 -0.00088 0.00498
O14 0.00933 -0.00444 0.00109
O15 -0.02953 -0.00712 -0.01007
O16 0.02498 0.00723 0.02131
O17 0.00608 -0.00059 -0.00165
O18 0.00571 -0.00176 -0.00298
O19 0.00699 -0.00067 -0.00036
O20 0.00555 0.00181 -0.00088
O21 0.00848 -0.00413 0.00304
O22 0.00663 -0.00186 0.00349
O23 0.00440 0.00309 0.00344
O24 0.00798 0.00517 0.00165
O25 0.00571 0.00178 -0.00297
O26 0.00615 0.00050 -0.00165
O27 0.00558 -0.00179 -0.00089
O28 0.00680 0.00019 -0.00046
O29 0.00439 -0.00308 0.00344
O30 0.00780 -0.00424 0.00166
O31 0.00848 0.00413 0.00304
O32 0.00663 0.00195 0.00337
Cr1 -0.00993 -0.00021 0.00013
Cr2 -0.00993 0.00020 0.00012
Nb1 -0.01524 0.00449 -0.00504
Nb2 -0.01786 -0.00446 -0.00201
Nb3 0.05794 0.01115 0.00492
Nb4 0.15684 -0.10400 0.06314
Nb5 -0.01381 -0.00258 -0.00337
Nb6 -0.01402 0.00254 -0.00325
Nb7 -0.01542 -0.00249 -0.00098
Nb8 -0.01542 0.00249 -0.00092
Eu1 0.02822 0.00063 0.00833
Eu2 -0.01347 -0.00031 -0.00153
Eu3 0.03502 0.00499 0.00330
Eu4 -0.01364 0.00044 -0.00182
Eu5 -0.01091 -0.00135 -0.00445
Eu6 -0.01091 -0.00148 0.00173

O6 moved by 0.00120 0.00000 -0.01495
O1 0.01301 0.01684 -0.02532
O2 0.00694 0.01170 -0.01203
O3 -0.00005 -0.00039 0.00096
O4 -0.00844 0.00726 0.00631
O5 0.00944 -0.00499 0.00104
O6 0.07860 -0.04225 0.15589
O7 -0.00301 -0.01040 -0.00409
O8 -0.00025 0.00037 -0.00312
O9 0.00212 -0.00374 0.01224
O10 0.00683 -0.00861 0.00241
O11 -0.00866 -0.00681 0.00635
O12 -0.00010 0.00029 0.00086
O13 -0.00316 0.00956 -0.00402
O14 -0.00022 -0.00037 -0.00291
O15 -0.01622 0.00324 -0.00546
O16 0.00857 0.00419 -0.03844
O17 -0.00263 -0.00053 -0.00025
O18 -0.00178 0.00062 -0.00041
O19 -0.00097 -0.00376 0.00505
O20 -0.00203 -0.00031 0.00178
O21 -0.00006 0.00064 -0.00128
O22 -0.00299 0.00252 0.00018
O23 -0.00431 -0.00189 -0.00109
O24 0.00135 0.00489 -0.00855
O25 -0.00178 -0.00060 -0.00042
O26 -0.00256 0.00044 -0.00025
O27 -0.00139 0.00084 0.00120
O28 -0.00042 -0.00454 -0.00495
O29 -0.00420 0.00157 -0.00075
O30 -0.00664 0.00529 0.00008
O31 -0.00005 -0.00067 -0.00125
O32 -0.00300 -0.00244 0.00006
Cr1 0.00330 -0.00010 -0.00005
Cr2 0.00328 0.00025 0.00004
Nb1 0.00359 0.00168 0.00028
Nb2 0.00319 -0.00174 0.00027
Nb3 -0.06610 0.06146 -0.07027
Nb4 -0.01700 -0.01756 0.01306
Nb5 0.00402 -0.00294 -0.00071
Nb6 0.00633 0.00044 0.00068
Nb7 0.00403 -0.00249 0.00183
Nb8 0.00405 0.00249 0.00189
Eu1 0.00343 -0.00546 0.00341
Eu2 0.00319 -0.00033 0.00034
Eu3 0.00370 0.00798 -0.00271
Eu4 0.00301 0.00045 0.00005
Eu5 0.00166 -0.01407 -0.01578
Eu6 -0.01561 -0.00804 -0.01210

O6 moved by -0.00120 0.00000 0.01495
O1 -0.01752 -0.01769 0.02434
O2 0.00583 0.00188 0.00058
O3 0.00432 -0.00069 0.00006
O4 -0.00426 0.00659 0.00548
O5 -0.00810 -0.01295 0.00484
O6 -0.08308 0.04321 -0.15381
O7 0.00165 -0.00753 -0.00185
O8 0.00456 0.00244 -0.00110
O9 0.01044 -0.01009 -0.02385
O10 -0.01114 0.00935 -0.00351
O11 -0.00402 -0.00704 0.00544
O12 0.00438 0.00053 -0.00001
O13 0.00178 0.00824 -0.00222
O14 0.00458 -0.00239 -0.00097
O15 0.01765 0.01465 0.01180
O16 -0.01309 -0.00765 0.04248
O17 0.00172 -0.00056 -0.00095
O18 0.00196 -0.00057 -0.00169
O19 0.00195 0.00269 -0.00392
O20 0.00192 0.00037 0.00032
O21 0.00420 -0.00170 0.00089
O22 0.00180 0.00035 0.00183
O23 0.00023 0.00086 0.00151
O24 -0.00003 -0.00203 0.00668
O25 0.00195 0.00059 -0.00168
O26 0.00178 0.00047 -0.00095
O27 0.00129 -0.00085 0.00087
O28 0.00129 0.00558 0.00624
O29 0.00013 -0.00055 0.00117
O30 0.00785 -0.00803 -0.00193
O31 0.00419 0.00172 0.00087
O32 0.00181 -0.00026 0.00172
Cr1 -0.00334 -0.00031 0.00005
Cr2 -0.00333 0.00016 -0.00003
Nb1 -0.00697 0.00178 -0.00069
Nb2 -0.00657 -0.00161 -0.00121
Nb3 0.06789 -0.05612 0.07068
Nb4 0.02072 0.01441 -0.01210
Nb5 -0.00257 -0.00204 -0.00159
Nb6 -0.00487 0.00449 -0.00306
Nb7 -0.00566 -0.00248 0.00044
Nb8 -0.00566 0.00249 0.00049
Eu1 -0.00349 -0.00884 -0.00345
Eu2 -0.00509 -0.00030 -0.00061
Eu3 -0.00377 0.00619 0.00276
Eu4 -0.00528 0.00041 -0.00092
Eu5 0.00068 0.01297 0.01589
Eu6 0.01930 0.00986 0.01463

O6 moved by 0.00000 -0.01500 0.00000
O1 -0.02129 -0.01923 0.02077
O2 0.00844 -0.00842 0.00912
O3 0.00498 -0.00072 -0.00008
O4 -0.00335 0.00655 0.00519
O5 -0.01102 -0.01044 0.00605
O6 -0.12423 0.23110 -0.04844
O7 0.00223 -0.00740 -0.00159
O8 0.00527 0.00276 -0.00081
O9 0.01476 -0.01656 -0.01992
O10 -0.00802 -0.06015 -0.00480
O11 -0.00333 -0.00687 0.00529
O12 0.00501 0.00058 -0.00016
O13 0.00238 0.00795 -0.00202
O14 0.00529 -0.00270 -0.00068
O15 0.00922 0.02867 0.00950
O16 -0.01805 -0.01621 -0.00527
O17 0.00236 -0.00056 -0.00104
O18 0.00250 -0.00074 -0.00186
O19 0.00015 -0.00498 0.00305
O20 0.00201 0.00024 -0.00029
O21 0.00481 -0.00208 0.00118
O22 0.00250 0.00003 0.00208
O23 0.00095 0.00117 0.00190
O24 0.00196 0.00642 -0.00483
O25 0.00250 0.00076 -0.00189
O26 0.00242 0.00047 -0.00104
O27 0.00267 -0.00136 0.00088
O28 0.00432 -0.00470 -0.00569
O29 0.00039 -0.00072 0.00115
O30 0.01034 -0.00287 0.00609
O31 0.00482 0.00206 0.00121
O32 0.00249 0.00006 0.00196
Cr1 -0.00433 -0.00025 0.00026
Cr2 -0.00426 0.00014 -0.00013
Nb1 -0.00845 0.00166 -0.00090
Nb2 -0.00813 -0.00150 -0.00129
Nb3 0.11961 -0.13148 0.06472
Nb4 0.03224 0.03354 -0.00787
Nb5 -0.00327 -0.00197 -0.00220
Nb6 -0.00711 0.00535 -0.00306
Nb7 -0.00707 -0.00248 0.00024
Nb8 -0.00708 0.00250 0.00029
Eu1 -0.00534 -0.01058 -0.00211
Eu2 -0.00631 -0.00032 -0.00074
Eu3 -0.00389 0.00835 0.00295
Eu4 -0.00650 0.00043 -0.00105
Eu5 0.00689 0.00390 0.00314
Eu6 -0.00248 -0.02939 -0.02726

O6 moved by 0.00000 0.01500 0.00000
O1 0.01711 0.01807 -0.02195
O2 0.00428 0.02229 -0.02088
O3 -0.00075 -0.00036 0.00109
O4 -0.00937 0.00732 0.00658
O5 0.01237 -0.00735 -0.00010
O6 0.12625 -0.23296 0.05744
O7 -0.00365 -0.01055 -0.00437
O8 -0.00099 0.00004 -0.00343
O9 -0.00206 0.00274 0.00818
O10 0.00368 0.06122 0.00439
O11 -0.00939 -0.00694 0.00649
O12 -0.00076 0.00024 0.00100
O13 -0.00377 0.00987 -0.00423
O14 -0.00096 -0.00006 -0.00323
O15 -0.00781 -0.01123 -0.00324
O16 0.01372 0.01373 0.00916
O17 -0.00329 -0.00052 -0.00015
O18 -0.00235 0.00079 -0.00023
O19 0.00077 0.00378 -0.00181
O20 -0.00216 -0.00021 0.00237
O21 -0.00071 0.00103 -0.00158
O22 -0.00372 0.00286 -0.00008
O23 -0.00505 -0.00222 -0.00149
O24 -0.00079 -0.00346 0.00280
O25 -0.00235 -0.00078 -0.00019
O26 -0.00323 0.00043 -0.00014
O27 -0.00280 0.00134 0.00120
O28 -0.00342 0.00545 0.00670
O29 -0.00449 0.00177 -0.00077
O30 -0.00906 0.00026 -0.00778
O31 -0.00071 -0.00101 -0.00160
O32 -0.00373 -0.00277 -0.00019
Cr1 0.00433 -0.00015 -0.00026
Cr2 0.00425 0.00026 0.00013
Nb1 0.00513 0.00181 0.00048
Nb2 0.00482 -0.00185 0.00036
Nb3 -0.12448 0.14040 -0.06954
Nb4 -0.02865 -0.03680 0.00849
Nb5 0.00485 -0.00296 -0.00009
Nb6 0.00860 -0.00037 0.00068
Nb7 0.00551 -0.00249 0.00205
Nb8 0.00554 0.00248 0.00210
Eu1 0.00532 -0.00380 0.00213
Eu2 0.00446 -0.00034 0.00049
Eu3 0.00390 0.00586 -0.00296
Eu4 0.00428 0.00045 0.00019
Eu5 -0.00417 -0.00566 -0.00336
Eu6 0.00552 0.03032 0.02914

O6 moved by -0.01500 0.00000 -0.00003
O1 0.04006 0.00326 -0.01360
O2 0.00687 0.02559 -0.02776
O3 -0.00454 -0.00015 0.00183
O4 -0.01301 0.00749 0.00716
O5 0.00175 -0.02071 0.01189
O6 0.21180 -0.12743 0.10273
O7 -0.00815 -0.01254 -0.00607
O8 -0.00516 -0.00172 -0.00512
O9 -0.00145 0.00472 0.00976
O10 0.02678 0.00459 -0.00378
O11 -0.01288 -0.00706 0.00726
O12 -0.00453 -0.00001 0.00177
O13 -0.00790 0.01157 -0.00616
O14 -0.00513 0.00174 -0.00495
O15 -0.02642 0.00035 -0.01617
O16 0.02812 0.01464 0.01519
O17 -0.00703 -0.00050 0.00045
O18 -0.00558 0.00181 0.00088
O19 -0.00424 -0.00220 -0.00022
O20 -0.00575 -0.00200 0.00301
O21 -0.00437 0.00306 -0.00345
O22 -0.00786 0.00474 -0.00150
O23 -0.00857 -0.00392 -0.00302
O24 -0.01119 -0.00026 -0.00114
O25 -0.00556 -0.00179 0.00088
O26 -0.00697 0.00041 0.00045
O27 -0.00541 0.00171 0.00274
O28 -0.00259 -0.00043 0.00201
O29 -0.00836 0.00406 -0.00299
O30 -0.01374 0.00826 -0.00848
O31 -0.00439 -0.00308 -0.00342
O32 -0.00786 -0.00465 -0.00161
Cr1 0.01002 -0.00022 -0.00012
Cr2 0.00997 0.00015 -0.00013
Nb1 0.01383 0.00172 0.00162
Nb2 0.01367 -0.00161 0.00154
Nb3 -0.15273 0.10338 -0.06226
Nb4 -0.05457 -0.01108 -0.00434
Nb5 0.01669 0.00073 0.00026
Nb6 0.01337 -0.00008 0.00378
Nb7 0.01389 -0.00249 0.00326
Nb8 0.01389 0.00249 0.00330
Eu1 0.01185 -0.00609 0.00449
Eu2 0.01162 -0.00034 0.00131
Eu3 0.01203 0.00906 -0.00131
Eu4 0.01143 0.00046 0.00101
Eu5 -0.02751 -0.00799 -0.00802
Eu6 -0.03421 0.00238 -0.00297

O6 moved by 0.01500 0.00000 0.00003
O1 -0.04419 -0.00450 0.01268
O2 0.00579 -0.01152 0.01566
O3 0.00880 -0.00092 -0.00084
O4 0.00032 0.00635 0.00465
O5 -0.00032 0.00262 -0.00586
O6 -0.21205 0.12327 -0.09415
O7 0.00673 -0.00544 0.00015
O8 0.00945 0.00454 0.00089
O9 0.01404 -0.01838 -0.02149
O10 -0.03099 -0.00410 0.00285
O11 0.00022 -0.00675 0.00455
O12 0.00881 0.00083 -0.00094
O13 0.00648 0.00623 -0.00007
O14 0.00947 -0.00452 0.00104
O15 0.02738 0.01732 0.02200
O16 -0.03248 -0.01716 -0.01120
O17 0.00612 -0.00060 -0.00167
O18 0.00574 -0.00178 -0.00298
O19 0.00521 0.00114 0.00146
O20 0.00563 0.00206 -0.00093
O21 0.00850 -0.00412 0.00307
O22 0.00665 -0.00188 0.00349
O23 0.00449 0.00287 0.00343
O24 0.01257 0.00315 -0.00093
O25 0.00573 0.00178 -0.00298
O26 0.00618 0.00051 -0.00166
O27 0.00529 -0.00173 -0.00066
O28 0.00337 0.00135 -0.00077
O29 0.00426 -0.00302 0.00338
O30 0.01525 -0.01113 0.00692
O31 0.00853 0.00415 0.00305
O32 0.00665 0.00197 0.00337
Cr1 -0.01006 -0.00018 0.00012
Cr2 -0.01001 0.00025 0.00013
Nb1 -0.01720 0.00177 -0.00204
Nb2 -0.01702 -0.00174 -0.00245
Nb3 0.15124 -0.09202 0.05783
Nb4 0.05729 0.00745 0.00538
Nb5 -0.01519 -0.00575 -0.00251
Nb6 -0.01185 0.00512 -0.00623
Nb7 -0.01549 -0.00251 -0.00099
Nb8 -0.01548 0.00250 -0.00092
Eu1 -0.01193 -0.00812 -0.00445
Eu2 -0.01349 -0.00029 -0.00149
Eu3 -0.01213 0.00512 0.00126
Eu4 -0.01368 0.00040 -0.00179
Eu5 0.03019 0.00653 0.00787
Eu6 0.03718 -0.00113 0.00478

O9 moved by 0.00120 0.00000 -0.01495
O1 0.00651 0.01414 -0.01840
O2 0.01025 0.00473 -0.07986
O3 0.00414 -0.00021 0.00017
O4 -0.00088 0.00351 0.00912
O5 -0.00486 -0.01318 0.00455
O6 0.01416 -0.01347 0.02205
O7 0.00100 -0.00257 -0.00810
O8 0.00402 0.00223 -0.00131
O9 -0.10120 0.04017 0.19385
O10 -0.00345 0.00240 0.01672
O11 -0.00434 -0.01022 0.00035
O12 0.00385 0.00082 0.00015
O13 -0.00083 0.01120 0.00132
O14 0.00396 -0.00230 -0.00121
O15 -0.01559 -0.01418 -0.02427
O16 -0.02376 -0.01611 -0.00605
O17 0.00125 -0.00054 -0.00085
O18 0.00153 -0.00043 -0.00155
O19 0.00220 -0.00027 0.00032
O20 0.00140 0.00047 0.00053
O21 0.00371 -0.00145 0.00063
O22 0.00124 0.00062 0.00166
O23 -0.00039 0.00040 0.00103
O24 0.00229 0.00161 -0.00064
O25 0.00153 0.00045 -0.00154
O26 0.00131 0.00045 -0.00084
O27 0.00138 -0.00046 0.00053
O28 0.00229 0.00082 0.00040
O29 -0.00040 -0.00041 0.00103
O30 0.00249 -0.00268 -0.00014
O31 0.00371 0.00145 0.00064
O32 0.00123 -0.00052 0.00154
Cr1 -0.00258 -0.00020 0.00003
Cr2 -0.00256 0.00021 0.00003
Nb1 -0.00450 0.00010 -0.00085
Nb2 -0.00618 -0.00080 0.00029
Nb3 0.05566 -0.03568 -0.08472
Nb4 0.04564 0.01578 0.00083
Nb5 -0.00325 -0.00246 -0.00150
Nb6 -0.00282 0.00239 -0.00181
Nb7 -0.00456 -0.00249 0.00061
Nb8 -0.00455 0.00249 0.00066
Eu1 0.01563 -0.00389 -0.00802
Eu2 -0.00420 -0.00031 -0.00055
Eu3 0.00662 0.01554 -0.01537
Eu4 -0.00434 0.00044 -0.00079
Eu5 -0.00246 0.00056 0.00304
Eu6 -0.00130 0.00186 -0.00373

O9 moved by -0.00120 0.00000 0.01495
O1 -0.01067 -0.01517 0.01727
O2 0.00248 0.00968 0.06825
O3 0.00012 -0.00086 0.00083
O4 -0.01167 0.01029 0.00256
O5 0.00624 -0.00483 0.00099
O6 -0.01812 0.01592 -0.01726
O7 -0.00249 -0.01552 0.00224
O8 0.00026 0.00057 -0.00292
O9 0.11006 -0.05132 -0.20326
O10 -0.00162 -0.00176 -0.01749
O11 -0.00838 -0.00360 0.01152
O12 0.00042 0.00001 0.00069
O13 -0.00056 0.00662 -0.00760
O14 0.00038 -0.00046 -0.00270
O15 0.01678 0.03141 0.03023
O16 0.01958 0.01343 0.01014
O17 -0.00217 -0.00053 -0.00033
O18 -0.00138 0.00048 -0.00055
O19 -0.00129 -0.00079 0.00086
O20 -0.00154 -0.00042 0.00157
O21 0.00040 0.00040 -0.00103
O22 -0.00248 0.00229 0.00035
O23 -0.00370 -0.00145 -0.00063
O24 -0.00101 0.00131 -0.00135
O25 -0.00138 -0.00047 -0.00054
O26 -0.00211 0.00045 -0.00033
O27 -0.00151 0.00044 0.00155
O28 -0.00147 0.00008 0.00077
O29 -0.00370 0.00145 -0.00063
O30 -0.00122 -0.00007 -0.00163
O31 0.00040 -0.00041 -0.00103
O32 -0.00248 -0.00221 0.00024
Cr1 0.00256 -0.00021 -0.00003
Cr2 0.00255 0.00020 -0.00003
Nb1 0.00114 0.00335 0.00039
Nb2 0.00286 -0.00249 -0.00114
Nb3 -0.04705 0.03629 0.08048
Nb4 -0.04146 -0.01805 0.00146
Nb5 0.00477 -0.00253 -0.00080
Nb6 0.00434 0.00260 -0.00058
Nb7 0.00300 -0.00249 0.00168
Nb8 0.00300 0.00249 0.00174
Eu1 -0.01703 -0.01140 0.00929
Eu2 0.00234 -0.00036 0.00028
Eu3 -0.00704 -0.00063 0.01483
Eu4 0.00211 0.00046 -0.00008
Eu5 0.00428 -0.00113 -0.00283
Eu6 0.00347 -0.00105 0.00460

O9 moved by 0.00000 -0.01500 0.00000
O1 0.01035 0.01804 -0.01428
O2 0.00234 0.01464 -0.00365
O3 0.00301 -0.00015 0.00071
O4 0.00069 0.00929 0.00306
O5 0.00503 -0.06903 -0.00554
O6 0.00943 -0.00824 0.00616
O7 0.00034 -0.01397 0.00226
O8 0.00228 0.00143 -0.00222
O9 -0.00662 0.14126 0.03894
O10 -0.02872 0.01018 -0.00044
O11 -0.00836 -0.00209 0.00908
O12 0.00222 0.00072 -0.00010
O13 -0.00238 0.00465 -0.00640
O14 0.00271 -0.00177 -0.00159
O15 -0.00293 -0.00984 -0.01467
O16 -0.02057 -0.01659 -0.00443
O17 -0.00013 -0.00055 -0.00066
O18 0.00037 -0.00007 -0.00115
O19 0.00008 -0.00018 0.00091
O20 0.00021 0.00007 0.00092
O21 0.00240 -0.00072 -0.00003
O22 -0.00023 0.00127 0.00112
O23 -0.00170 -0.00034 0.00034
O24 0.00108 0.00138 -0.00126
O25 0.00037 0.00009 -0.00114
O26 -0.00006 0.00046 -0.00066
O27 0.00024 -0.00014 0.00094
O28 0.00139 0.00071 0.00031
O29 -0.00172 0.00032 0.00039
O30 0.00091 -0.00186 -0.00043
O31 0.00239 0.00071 -0.00002
O32 -0.00024 -0.00118 0.00101
Cr1 -0.00053 -0.00020 0.00001
Cr2 -0.00052 0.00021 0.00000
Nb1 -0.00034 0.00050 -0.00136
Nb2 -0.00408 -0.00129 0.00173
Nb3 0.02253 -0.06285 -0.02800
Nb4 0.03473 0.00289 0.01326
Nb5 -0.00027 -0.00259 -0.00151
Nb6 0.00024 0.00248 -0.00102
Nb7 -0.00155 -0.00250 0.00103
Nb8 -0.00155 0.00250 0.00109
Eu1 -0.01153 -0.02746 0.01841
Eu2 -0.00158 -0.00025 -0.00029
Eu3 -0.00578 0.00779 -0.00941
Eu4 -0.00173 0.00045 -0.00035
Eu5 0.00051 0.00067 -0.00044
Eu6 -0.00273 0.00116 -0.00064

O9 moved by 0.00000 0.01500 0.00000
O1 -0.01444 -0.01901 0.01313
O2 0.01032 -0.00112 -0.00796
O3 0.00122 -0.00092 0.00030
O4 -0.01336 0.00446 0.00872
O5 -0.00379 0.05194 0.01196
O6 -0.01367 0.01106 -0.00209
O7 -0.00180 -0.00395 -0.00830
O8 0.00198 0.00137 -0.00202
O9 0.01874 -0.15689 -0.05077
O10 0.02417 -0.00980 -0.00038
O11 -0.00435 -0.01172 0.00275
O12 0.00202 0.00011 0.00094
O13 0.00093 0.01323 0.00016
O14 0.00160 -0.00099 -0.00233
O15 0.00449 0.02761 0.02066
O16 0.01647 0.01412 0.00836
O17 -0.00082 -0.00053 -0.00052
O18 -0.00023 0.00012 -0.00095
O19 0.00083 -0.00088 0.00027
O20 -0.00037 -0.00002 0.00117
O21 0.00170 -0.00032 -0.00037
O22 -0.00103 0.00164 0.00087
O23 -0.00241 -0.00070 0.00005
O24 0.00016 0.00151 -0.00074
O25 -0.00023 -0.00011 -0.00094
O26 -0.00077 0.00044 -0.00051
O27 -0.00039 0.00013 0.00115
O28 -0.00059 0.00019 0.00087
O29 -0.00239 0.00072 -0.00001
O30 0.00033 -0.00086 -0.00136
O31 0.00171 0.00033 -0.00037
O32 -0.00103 -0.00155 0.00076
Cr1 0.00055 -0.00021 -0.00001
Cr2 0.00055 0.00021 0.00000
Nb1 -0.00297 0.00294 0.00096
Nb2 0.00081 -0.00202 -0.00263
Nb3 -0.01783 0.06593 0.02708
Nb4 -0.03090 -0.00515 -0.01129
Nb5 0.00184 -0.00239 -0.00078
Nb6 0.00132 0.00250 -0.00137
Nb7 0.00003 -0.00249 0.00127
Nb8 0.00004 0.00249 0.00131
Eu1 0.01076 0.01281 -0.01768
Eu2 -0.00022 -0.00042 0.00004
Eu3 0.00516 0.00740 0.00892
Eu4 -0.00044 0.00044 -0.00050
Eu5 0.00137 -0.00132 0.00063
Eu6 0.00497 -0.00030 0.00154

O9 moved by -0.01500 0.00000 -0.00003
O1 -0.00714 -0.01289 0.00759
O2 0.03507 0.01084 0.00014
O3 -0.00477 -0.00090 0.00175
O4 -0.02859 0.01403 0.00959
O5 0.02971 -0.01499 0.01416
O6 -0.00978 0.00972 -0.00263
O7 -0.00395 -0.01322 -0.00385
O8 -0.00442 -0.00164 -0.00498
O9 0.23198 -0.01856 -0.09172
O10 -0.06309 -0.02559 -0.00615
O11 -0.01070 -0.00490 0.00757
O12 -0.00404 -0.00058 0.00185
O13 -0.00560 0.00856 -0.00519
O14 -0.00451 0.00163 -0.00460
O15 0.04278 0.02796 0.02149
O16 -0.00178 -0.00358 0.00247
O17 -0.00654 -0.00050 0.00037
O18 -0.00514 0.00167 0.00074
O19 -0.00634 -0.00011 0.00176
O20 -0.00529 -0.00165 0.00285
O21 -0.00389 0.00281 -0.00319
O22 -0.00731 0.00449 -0.00131
O23 -0.00798 -0.00387 -0.00283
O24 -0.00557 -0.00165 -0.00297
O25 -0.00514 -0.00166 0.00075
O26 -0.00649 0.00042 0.00037
O27 -0.00532 0.00163 0.00283
O28 -0.00566 0.00078 0.00156
O29 -0.00798 0.00384 -0.00276
O30 -0.00611 0.00135 -0.00320
O31 -0.00389 -0.00281 -0.00319
O32 -0.00730 -0.00441 -0.00142
Cr1 0.00917 -0.00021 -0.00013
Cr2 0.00916 0.00020 -0.00012
Nb1 0.01305 0.00437 0.00340
Nb2 0.01211 -0.00492 -0.00378
Nb3 -0.11119 0.03315 0.04722
Nb4 -0.06133 0.00418 -0.00471
Nb5 0.01417 -0.00281 0.00042
Nb6 0.01454 0.00267 0.00097
Nb7 0.01276 -0.00249 0.00309
Nb8 0.01276 0.00249 0.00314
Eu1 -0.03774 -0.00737 0.00214
Eu2 0.01073 -0.00042 0.00125
Eu3 -0.02542 -0.00365 0.00802
Eu4 0.01043 0.00051 0.00082
Eu5 0.01070 0.00154 -0.00411
Eu6 0.01087 -0.00347 0.00450

O9 moved by 0.01500 0.00000 0.00003
O1 0.00296 0.01185 -0.00869
O2 -0.02229 0.00286 -0.01189
O3 0.00898 -0.00018 -0.00074
O4 0.01534 -0.00001 0.00227
O5 -0.02808 -0.00326 -0.00841
O6 0.00562 -0.00702 0.00688
O7 0.00254 -0.00479 -0.00202
O8 0.00866 0.00443 0.00072
O9 -0.22353 0.00661 0.08287
O10 0.06090 0.02731 0.00548
O11 -0.00200 -0.00890 0.00424
O12 0.00828 0.00138 -0.00100
O13 0.00412 0.00917 -0.00108
O14 0.00880 -0.00438 0.00067
O15 -0.04150 -0.01029 -0.01529
O16 -0.00276 0.00064 0.00131
O17 0.00558 -0.00059 -0.00157
O18 0.00526 -0.00162 -0.00282
O19 0.00727 -0.00099 -0.00056
O20 0.00512 0.00169 -0.00075
O21 0.00797 -0.00384 0.00278
O22 0.00605 -0.00159 0.00328
O23 0.00386 0.00281 0.00321
O24 0.00676 0.00452 0.00097
O25 0.00526 0.00164 -0.00282
O26 0.00564 0.00049 -0.00157
O27 0.00516 -0.00164 -0.00075
O28 0.00646 0.00013 -0.00036
O29 0.00386 -0.00278 0.00314
O30 0.00732 -0.00404 0.00144
O31 0.00797 0.00384 0.00278
O32 0.00604 0.00169 0.00316
Cr1 -0.00914 -0.00019 0.00013
Cr2 -0.00913 0.00020 0.00011
Nb1 -0.01630 -0.00087 -0.00377
Nb2 -0.01537 0.00153 0.00279
Nb3 0.11808 -0.03275 -0.05179
Nb4 0.06575 -0.00618 0.00691
Nb5 -0.01256 -0.00217 -0.00269
Nb6 -0.01296 0.00232 -0.00335
Nb7 -0.01425 -0.00250 -0.00080
Nb8 -0.01424 0.00250 -0.00074
Eu1 0.03636 -0.00783 -0.00084
Eu2 -0.01250 -0.00021 -0.00145
Eu3 0.02461 0.01845 -0.00847
Eu4 -0.01258 0.00035 -0.00162
Eu5 -0.00881 -0.00221 0.00444
Eu6 -0.00854 0.00441 -0.00373

O10 moved by 0.00120 0.00000 -0.01495
O1 0.00174 -0.00326 -0.07453
O2 0.01489 0.02153 -0.02371
O3 0.00385 -0.00067 0.00012
O4 -0.00458 0.00704 0.00557
O5 0.01676 -0.02359 0.02240
O6 -0.00771 -0.00270 0.00411
O7 0.00084 -0.00895 -0.00241
O8 0.00399 0.00220 -0.00136
O9 0.00584 -0.00473 0.01116
O10 -0.10588 0.04537 0.19648
O11 -0.00443 -0.00637 0.00565
O12 0.00385 0.00049 0.00006
O13 0.00117 0.00764 -0.00229
O14 0.00401 -0.00219 -0.00118
O15 -0.02106 -0.00586 -0.00497
O16 -0.01842 -0.02391 -0.02525
O17 0.00122 -0.00055 -0.00088
O18 0.00152 -0.00043 -0.00155
O19 0.00614 -0.00364 0.00427
O20 0.00138 0.00085 0.00050
O21 0.00368 -0.00145 0.00063
O22 0.00123 0.00060 0.00163
O23 -0.00043 0.00037 0.00102
O24 0.00250 0.00827 -0.00596
O25 0.00151 0.00044 -0.00154
O26 0.00127 0.00046 -0.00088
O27 0.00159 -0.00025 0.00061
O28 0.00214 -0.00296 -0.00507
O29 -0.00042 -0.00058 0.00101
O30 0.00000 0.00127 0.00338
O31 0.00371 0.00146 0.00062
O32 0.00123 -0.00051 0.00152
Cr1 -0.00249 -0.00014 0.00001
Cr2 -0.00257 0.00022 0.00009
Nb1 -0.00544 0.00164 -0.00073
Nb2 -0.00576 -0.00161 -0.00075
Nb3 0.04492 0.01813 -0.00084
Nb4 0.05072 -0.03603 -0.08006
Nb5 -0.00339 -0.00186 -0.00040
Nb6 -0.00183 0.00052 -0.00207
Nb7 -0.00454 -0.00250 0.00059
Nb8 -0.00452 0.00249 0.00066
Eu1 -0.00336 -0.00625 0.00296
Eu2 -0.00413 -0.00031 -0.00045
Eu3 -0.00239 0.00857 -0.00415
Eu4 -0.00432 0.00042 -0.00076
Eu5 0.01786 0.00340 -0.00867
Eu6 0.00808 0.00785 -0.01462

O10 moved by -0.00120 0.00000 0.01495
O1 -0.00598 0.00163 0.07334
O2 -0.00223 -0.00775 0.01200
O3 0.00038 -0.00040 0.00089
O4 -0.00815 0.00678 0.00624
O5 -0.01566 0.00597 -0.01702
O6 0.00350 0.00552 0.00054
O7 -0.00229 -0.00905 -0.00349
O8 0.00025 0.00059 -0.00289
O9 0.00766 -0.00889 -0.02305
O10 0.10550 -0.04722 -0.19973
O11 -0.00826 -0.00744 0.00616
O12 0.00040 0.00033 0.00077
O13 -0.00264 0.01020 -0.00398
O14 0.00029 -0.00057 -0.00274
O15 0.02236 0.02364 0.01102
O16 0.01435 0.02173 0.02946
O17 -0.00217 -0.00053 -0.00033
O18 -0.00139 0.00049 -0.00054
O19 -0.00537 0.00258 -0.00295
O20 -0.00153 -0.00082 0.00160
O21 0.00040 0.00041 -0.00104
O22 -0.00250 0.00230 0.00034
O23 -0.00369 -0.00143 -0.00064
O24 -0.00120 -0.00526 0.00391
O25 -0.00138 -0.00047 -0.00054
O26 -0.00211 0.00044 -0.00033
O27 -0.00173 0.00023 0.00148
O28 -0.00129 0.00387 0.00621
O29 -0.00370 0.00163 -0.00062
O30 0.00118 -0.00399 -0.00511
O31 0.00037 -0.00042 -0.00102
O32 -0.00250 -0.00221 0.00023
Cr1 0.00251 -0.00026 -0.00002
Cr2 0.00259 0.00018 -0.00009
Nb1 0.00215 0.00183 0.00034
Nb2 0.00249 -0.00174 -0.00016
Nb3 -0.04248 -0.01570 -0.00016
Nb4 -0.05273 0.03552 0.08564
Nb5 0.00494 -0.00317 -0.00195
Nb6 0.00342 0.00448 -0.00026
Nb7 0.00302 -0.00249 0.00170
Nb8 0.00302 0.00250 0.00173
Eu1 0.00341 -0.00809 -0.00287
Eu2 0.00233 -0.00033 0.00026
Eu3 0.00240 0.00567 0.00414
Eu4 0.00214 0.00044 -0.00004
Eu5 -0.01463 -0.00305 0.00761
Eu6 -0.00546 -0.00771 0.01595

O10 moved by 0.00000 -0.01500 0.00000
O1 -0.00611 0.00740 0.00153
O2 0.01869 0.02538 -0.01955
O3 0.00246 -0.00062 0.00040
O4 -0.00671 0.00730 0.00621
O5 0.01223 -0.01865 0.00712
O6 0.00234 -0.05974 -0.00678
O7 -0.00033 -0.00907 -0.00318
O8 0.00255 0.00157 -0.00197
O9 -0.01995 0.00331 -0.00595
O10 -0.01452 0.14948 0.04501
O11 -0.00536 -0.00660 0.00558
O12 0.00252 0.00037 0.00037
O13 -0.00035 0.00840 -0.00264
O14 0.00254 -0.00155 -0.00178
O15 -0.01793 -0.00657 -0.00318
O16 -0.00605 -0.02000 -0.01554
O17 -0.00011 -0.00055 -0.00066
O18 0.00039 -0.00009 -0.00117
O19 0.00755 0.00216 -0.00207
O20 0.00071 0.00061 0.00109
O21 0.00239 -0.00070 0.00000
O22 -0.00023 0.00127 0.00112
O23 -0.00180 -0.00040 0.00031
O24 0.00158 -0.00339 0.00398
O25 0.00037 0.00008 -0.00113
O26 -0.00006 0.00046 -0.00066
O27 -0.00008 0.00038 0.00060
O28 -0.00139 0.00528 0.00377
O29 -0.00158 0.00014 0.00042
O30 -0.00109 -0.00584 -0.00421
O31 0.00241 0.00075 -0.00005
O32 -0.00022 -0.00118 0.00101
Cr1 -0.00054 -0.00013 -0.00011
Cr2 -0.00053 0.00023 0.00012
Nb1 -0.00233 0.00169 -0.00006
Nb2 -0.00267 -0.00178 -0.00079
Nb3 0.03429 0.00533 0.01184
Nb4 0.02129 -0.06580 -0.02632
Nb5 -0.00162 -0.00250 0.00131
Nb6 0.00196 0.00087 -0.00295
Nb7 -0.00158 -0.00250 0.00101
Nb8 -0.00157 0.00249 0.00109
Eu1 -0.00046 -0.00613 -0.00052
Eu2 -0.00159 -0.00032 -0.00017
Eu3 -0.00386 0.00789 -0.00101
Eu4 -0.00178 0.00043 -0.00049
Eu5 -0.00973 -0.02008 0.01750
Eu6 -0.00418 0.00092 -0.00846

O10 moved by 0.00000 0.01500 0.00000
O1 0.00192 -0.00814 -0.00268
O2 -0.00613 -0.01165 0.00790
O3 0.00180 -0.00044 0.00057
O4 -0.00599 0.00654 0.00560
O5 -0.01084 0.00066 -0.00104
O6 -0.00641 0.06167 0.01055
O7 -0.00110 -0.00889 -0.00275
O8 0.00172 0.00125 -0.00228
O9 0.03292 -0.01669 -0.00587
O10 0.01083 -0.14686 -0.04578
O11 -0.00732 -0.00723 0.00622
O12 0.00175 0.00044 0.00044
O13 -0.00108 0.00941 -0.00359
O14 0.00178 -0.00122 -0.00215
O15 0.01913 0.02409 0.00940
O16 0.00160 0.01727 0.01971
O17 -0.00081 -0.00054 -0.00055
O18 -0.00024 0.00013 -0.00093
O19 -0.00666 -0.00317 0.00329
O20 -0.00083 -0.00056 0.00099
O21 0.00172 -0.00036 -0.00040
O22 -0.00102 0.00163 0.00086
O23 -0.00227 -0.00063 0.00011
O24 -0.00026 0.00625 -0.00584
O25 -0.00021 -0.00009 -0.00096
O26 -0.00075 0.00045 -0.00055
O27 -0.00003 -0.00040 0.00147
O28 0.00223 -0.00438 -0.00260
O29 -0.00249 0.00089 -0.00001
O30 0.00240 0.00305 0.00246
O31 0.00170 0.00031 -0.00034
O32 -0.00102 -0.00154 0.00074
Cr1 0.00052 -0.00027 0.00011
Cr2 0.00051 0.00017 -0.00012
Nb1 -0.00101 0.00179 -0.00035
Nb2 -0.00065 -0.00158 -0.00013
Nb3 -0.03151 -0.00291 -0.01249
Nb4 -0.01937 0.06283 0.02857
Nb5 0.00312 -0.00253 -0.00363
Nb6 -0.00044 0.00415 0.00056
Nb7 0.00001 -0.00250 0.00127
Nb8 0.00000 0.00251 0.00129
Eu1 0.00043 -0.00815 0.00059
Eu2 -0.00024 -0.00035 0.00003
Eu3 0.00384 0.00632 0.00098
Eu4 -0.00042 0.00047 -0.00026
Eu5 0.01229 0.01979 -0.01807
Eu6 0.00697 -0.00102 0.00967

O10 moved by -0.01500 0.00000 -0.00003
O1 0.02638 0.00354 0.00546
O2 0.00127 -0.00544 0.00234
O3 -0.00400 -0.00022 0.00174
O4 -0.01322 0.00783 0.00734
O5 -0.00707 -0.00053 -0.00181
O6 0.02664 -0.00428 0.01357
O7 -0.00686 -0.01186 -0.00534
O8 -0.00452 -0.00143 -0.00495
O9 -0.05668 -0.03382 -0.01182
O10 0.22769 -0.01313 -0.08925
O11 -0.01250 -0.00701 0.00712
O12 -0.00403 -0.00001 0.00163
O13 -0.00739 0.01143 -0.00585
O14 -0.00445 0.00149 -0.00463
O15 0.00137 0.00696 0.00381
O16 0.03996 0.01785 0.02058
O17 -0.00648 -0.00047 0.00038
O18 -0.00510 0.00167 0.00073
O19 -0.02158 0.00521 0.00362
O20 -0.00556 -0.00218 0.00300
O21 -0.00380 0.00276 -0.00318
O22 -0.00726 0.00445 -0.00133
O23 -0.00787 -0.00398 -0.00305
O24 -0.00225 -0.00306 -0.00170
O25 -0.00507 -0.00162 0.00073
O26 -0.00640 0.00044 0.00035
O27 -0.00537 0.00110 0.00296
O28 -0.00371 0.00294 0.00207
O29 -0.00793 0.00391 -0.00249
O30 -0.00431 -0.00167 -0.00255
O31 -0.00386 -0.00281 -0.00312
O32 -0.00724 -0.00441 -0.00136
Cr1 0.00906 -0.00028 -0.00009
Cr2 0.00906 0.00020 -0.00017
Nb1 0.01259 0.00194 0.00167
Nb2 0.01230 -0.00205 0.00085
Nb3 -0.06237 0.00624 -0.00639
Nb4 -0.11505 0.03287 0.05286
Nb5 0.01321 -0.00524 -0.00430
Nb6 0.01536 0.00551 0.00343
Nb7 0.01265 -0.00250 0.00310
Nb8 0.01263 0.00250 0.00311
Eu1 0.00973 -0.00533 -0.00433
Eu2 0.01046 -0.00039 0.00113
Eu3 0.00967 0.00315 0.00414
Eu4 0.01044 0.00048 0.00098
Eu5 -0.03517 0.00081 0.00045
Eu6 -0.02332 -0.01155 0.00859

O10 moved by 0.01500 0.00000 0.00003
O1 -0.03070 -0.00449 -0.00651
O2 0.01138 0.01927 -0.01401
O3 0.00827 -0.00086 -0.00074
O4 0.00052 0.00604 0.00442
O5 0.00839 -0.01731 0.00776
O6 -0.03109 0.00739 -0.00912
O7 0.00550 -0.00606 -0.00060
O8 0.00882 0.00429 0.00066
O9 0.06732 0.01910 -0.00013
O10 -0.22770 0.01206 0.08544
O11 -0.00020 -0.00681 0.00466
O12 0.00831 0.00080 -0.00081
O13 0.00602 0.00636 -0.00040
O14 0.00884 -0.00426 0.00077
O15 0.00024 0.01103 0.00256
O16 -0.04414 -0.02045 -0.01664
O17 0.00557 -0.00059 -0.00155
O18 0.00527 -0.00164 -0.00284
O19 0.02308 -0.00645 -0.00246
O20 0.00546 0.00224 -0.00093
O21 0.00794 -0.00383 0.00281
O22 0.00605 -0.00159 0.00330
O23 0.00380 0.00296 0.00347
O24 0.00346 0.00597 -0.00030
O25 0.00524 0.00162 -0.00282
O26 0.00562 0.00049 -0.00155
O27 0.00527 -0.00111 -0.00090
O28 0.00454 -0.00203 -0.00084
O29 0.00386 -0.00289 0.00289
O30 0.00561 -0.00095 0.00084
O31 0.00800 0.00388 0.00275
O32 0.00605 0.00169 0.00317
Cr1 -0.00910 -0.00011 0.00009
Cr2 -0.00911 0.00020 0.00017
Nb1 -0.01596 0.00154 -0.00209
Nb2 -0.01568 -0.00131 -0.00180
Nb3 0.06455 -0.00407 0.00552
Nb4 0.11475 -0.03316 -0.04694
Nb5 -0.01171 0.00027 0.00209
Nb6 -0.01389 -0.00054 -0.00586
Nb7 -0.01426 -0.00250 -0.00083
Nb8 -0.01424 0.00248 -0.00073
Eu1 -0.00979 -0.00899 0.00424
Eu2 -0.01244 -0.00029 -0.00141
Eu3 -0.00978 0.01098 -0.00409
Eu4 -0.01266 0.00041 -0.00174
Eu5 0.03840 -0.00053 -0.00157
Eu6 0.02632 0.01177 -0.00739

O13 moved by 0.00120 0.00000 -0.01495
O1 -0.00399 -0.00029 -0.00028
O2 0.00574 0.00181 -0.01122
O3 -0.00213 0.00259 0.01868
O4 0.00256 -0.00220 0.00872
O5 -0.00625 -0.00263 0.00403
O6 -0.00456 0.00224 0.00123
O7 0.00997 -0.00351 -0.04325
O8 -0.01473 -0.00425 -0.01069
O9 0.00471 -0.01004 -0.00162
O10 -0.00430 0.00085 0.00010
O11 0.00855 0.01053 -0.01883
O12 0.00275 0.00507 -0.00560
O13 0.08012 -0.03475 0.14999
O14 0.01086 0.00263 -0.00390
O15 0.00077 0.01256 -0.00459
O16 -0.00465 -0.00253 0.00083
O17 -0.00271 -0.00029 -0.00023
O18 -0.00179 0.00064 -0.00043
O19 -0.00167 -0.00056 0.00093
O20 -0.00191 -0.00056 0.00168
O21 -0.00004 0.00064 -0.00125
O22 -0.00310 0.00219 0.00028
O23 -0.00415 -0.00169 -0.00085
O24 -0.00175 0.00037 -0.00182
O25 -0.00175 -0.00056 -0.00040
O26 -0.00244 0.00063 -0.00026
O27 -0.00191 0.00057 0.00167
O28 -0.00172 0.00047 0.00093
O29 -0.00415 0.00169 -0.00085
O30 -0.00175 -0.00028 -0.00170
O31 -0.00005 -0.00067 -0.00126
O32 -0.00283 -0.00282 -0.00006
Cr1 0.00323 -0.00020 -0.00003
Cr2 0.00323 0.00021 -0.00005
Nb1 -0.06943 0.06162 -0.07094
Nb2 -0.02011 -0.01745 0.01212
Nb3 0.00544 0.00161 0.00038
Nb4 0.00732 -0.00358 0.00234
Nb5 0.00555 -0.00249 -0.00045
Nb6 0.00554 0.00249 -0.00051
Nb7 0.00422 -0.00258 0.00168
Nb8 0.00377 0.00238 0.00204
Eu1 -0.01625 -0.01596 -0.01234
Eu2 0.00273 0.00054 -0.00288
Eu3 0.00050 -0.00677 -0.01583
Eu4 0.00229 0.00214 0.00297
Eu5 0.00504 -0.00033 0.00062
Eu6 0.00519 0.00047 0.00091

O13 moved by -0.00120 0.00000 0.01495
O1 -0.00022 -0.00078 -0.00074
O2 0.00704 0.01218 -0.00049
O3 0.00624 -0.00369 -0.01750
O4 -0.01532 0.01595 0.00283
O5 0.00764 -0.01537 0.00182
O6 0.00035 0.00054 0.00304
O7 -0.01161 -0.01517 0.03744
O8 0.01900 0.00711 0.00656
O9 0.00805 -0.00376 -0.01026
O10 0.00007 -0.00003 -0.00093
O11 -0.02152 -0.02410 0.03068
O12 0.00157 -0.00453 0.00676
O13 -0.08174 0.05077 -0.15836
O14 -0.00666 -0.00534 -0.00008
O15 0.00074 0.00521 0.01098
O16 0.00036 -0.00022 0.00310
O17 0.00182 -0.00078 -0.00095
O18 0.00196 -0.00059 -0.00167
O19 0.00262 -0.00051 0.00024
O20 0.00179 0.00062 0.00041
O21 0.00417 -0.00170 0.00086
O22 0.00188 0.00071 0.00174
O23 0.00007 0.00067 0.00127
O24 0.00304 0.00256 -0.00017
O25 0.00191 0.00055 -0.00170
O26 0.00166 0.00026 -0.00092
O27 0.00179 -0.00060 0.00041
O28 0.00255 0.00042 0.00024
O29 0.00008 -0.00067 0.00126
O30 0.00304 -0.00247 -0.00007
O31 0.00418 0.00173 0.00088
O32 0.00161 0.00009 0.00185
Cr1 -0.00328 -0.00021 0.00003
Cr2 -0.00328 0.00020 0.00005
Nb1 0.06461 -0.05632 0.07055
Nb2 0.01725 0.01430 -0.01299
Nb3 -0.00223 0.00184 0.00000
Nb4 -0.00409 0.00022 -0.00141
Nb5 -0.00407 -0.00250 -0.00185
Nb6 -0.00408 0.00250 -0.00190
Nb7 -0.00584 -0.00241 0.00061
Nb8 -0.00538 0.00260 0.00035
Eu1 0.01768 0.00265 0.01398
Eu2 -0.00463 -0.00123 0.00268
Eu3 0.00002 0.02048 0.01571
Eu4 -0.00453 -0.00124 -0.00387
Eu5 -0.00328 -0.00034 -0.00039
Eu6 -0.00305 0.00043 -0.00007

O13 moved by 0.00000 -0.01500 0.00000
O1 0.00078 -0.00063 -0.00033
O2 0.01063 0.00185 -0.01213
O3 0.01053 -0.01018 -0.01364
O4 -0.01226 -0.05343 0.00147
O5 0.01061 -0.01045 0.01018
O6 0.00054 0.00044 0.00300
O7 -0.01663 -0.02390 -0.01012
O8 0.01062 0.02117 0.00428
O9 0.00603 -0.01127 -0.00360
O10 0.00041 -0.00010 -0.00151
O11 -0.02550 -0.02568 0.02715
O12 0.00413 -0.01492 0.01539
O13 -0.12359 0.23908 -0.05376
O14 -0.00955 -0.00286 0.00107
O15 0.00188 0.01384 -0.00048
O16 0.00139 0.00018 0.00369
O17 0.00250 -0.00071 -0.00106
O18 0.00251 -0.00076 -0.00187
O19 0.00328 -0.00053 0.00016
O20 0.00235 0.00079 0.00021
O21 0.00481 -0.00206 0.00118
O22 0.00249 0.00038 0.00188
O23 0.00071 0.00102 0.00159
O24 0.00372 0.00287 0.00008
O25 0.00248 0.00074 -0.00188
O26 0.00254 0.00027 -0.00116
O27 0.00235 -0.00077 0.00021
O28 0.00323 0.00043 0.00015
O29 0.00070 -0.00102 0.00158
O30 0.00372 -0.00276 0.00019
O31 0.00481 0.00209 0.00121
O32 0.00225 0.00026 0.00208
Cr1 -0.00426 -0.00021 0.00005
Cr2 -0.00426 0.00020 0.00006
Nb1 0.11677 -0.13185 0.06430
Nb2 0.02893 0.03344 -0.00878
Nb3 -0.00256 0.00187 -0.00070
Nb4 -0.00647 0.00087 -0.00188
Nb5 -0.00550 -0.00249 -0.00206
Nb6 -0.00552 0.00250 -0.00209
Nb7 -0.00728 -0.00254 0.00035
Nb8 -0.00690 0.00270 0.00025
Eu1 -0.00315 -0.03709 -0.02744
Eu2 -0.00476 0.00096 0.00290
Eu3 0.00566 0.01119 0.00303
Eu4 -0.00643 -0.00294 -0.00251
Eu5 -0.00446 -0.00038 -0.00064
Eu6 -0.00432 0.00038 -0.00007

O13 moved by 0.00000 0.01500 0.00000
O1 -0.00501 -0.00045 -0.00068
O2 0.00220 0.01184 0.00017
O3 -0.00633 0.00911 0.01468
O4 -0.00058 0.06753 0.01077
O5 -0.00915 -0.00742 -0.00416
O6 -0.00480 0.00236 0.00125
O7 0.01521 0.00622 0.00415
O8 -0.00634 -0.01874 -0.00852
O9 0.00664 -0.00269 -0.00813
O10 -0.00467 0.00091 0.00066
O11 0.01285 0.01177 -0.01553
O12 0.00013 0.01576 -0.01455
O13 0.12849 -0.22592 0.05226
O14 0.01380 0.00027 -0.00500
O15 -0.00050 0.00403 0.00671
O16 -0.00570 -0.00293 0.00024
O17 -0.00343 -0.00038 -0.00014
O18 -0.00237 0.00081 -0.00022
O19 -0.00234 -0.00055 0.00105
O20 -0.00248 -0.00074 0.00187
O21 -0.00071 0.00101 -0.00157
O22 -0.00374 0.00252 0.00011
O23 -0.00480 -0.00207 -0.00120
O24 -0.00248 0.00002 -0.00207
O25 -0.00234 -0.00075 -0.00019
O26 -0.00335 0.00063 -0.00004
O27 -0.00248 0.00076 0.00186
O28 -0.00241 0.00048 0.00105
O29 -0.00480 0.00207 -0.00120
O30 -0.00248 0.00004 -0.00195
O31 -0.00071 -0.00104 -0.00159
O32 -0.00349 -0.00298 -0.00031
Cr1 0.00425 -0.00019 -0.00005
Cr2 0.00425 0.00020 -0.00006
Nb1 -0.12830 0.14078 -0.06994
Nb2 -0.03193 -0.03671 0.00755
Nb3 0.00590 0.00165 0.00111
Nb4 0.00972 -0.00422 0.00280
Nb5 0.00704 -0.00250 -0.00023
Nb6 0.00705 0.00249 -0.00030
Nb7 0.00573 -0.00245 0.00193
Nb8 0.00535 0.00229 0.00213
Eu1 0.00395 0.02286 0.02844
Eu2 0.00294 -0.00161 -0.00313
Eu3 -0.00479 0.00191 -0.00350
Eu4 0.00419 0.00380 0.00171
Eu5 0.00629 -0.00026 0.00085
Eu6 0.00653 0.00049 0.00089

O13 moved by -0.01500 0.00000 -0.00003
O1 -0.00830 -0.00092 0.00057
O2 0.00309 0.00582 -0.00443
O3 -0.00570 0.01108 0.01625
O4 0.02258 0.01113 0.00261
O5 -0.01439 0.00082 -0.00513
O6 -0.00931 0.00446 -0.00093
O7 0.02953 0.00706 0.01022
O8 -0.02501 -0.00721 -0.02148
O9 0.00150 -0.00854 -0.00642
O10 -0.00883 0.00077 0.00096
O11 0.03592 -0.00323 -0.00698
O12 0.00270 0.01908 -0.02147
O13 0.21350 -0.12074 0.09761
O14 0.00319 -0.01312 0.00699
O15 -0.01009 0.00774 0.00219
O16 -0.00959 -0.00432 -0.00096
O17 -0.00686 -0.00028 0.00046
O18 -0.00557 0.00180 0.00089
O19 -0.00609 -0.00059 0.00165
O20 -0.00571 -0.00177 0.00298
O21 -0.00439 0.00308 -0.00344
O22 -0.00780 0.00433 -0.00155
O23 -0.00848 -0.00413 -0.00304
O24 -0.00663 -0.00186 -0.00349
O25 -0.00554 -0.00179 0.00088
O26 -0.00692 0.00058 0.00036
O27 -0.00571 0.00178 0.00297
O28 -0.00614 0.00051 0.00164
O29 -0.00848 0.00413 -0.00304
O30 -0.00663 0.00195 -0.00337
O31 -0.00439 -0.00309 -0.00344
O32 -0.00798 -0.00507 -0.00176
Cr1 0.00993 -0.00020 -0.00012
Cr2 0.00993 0.00021 -0.00013
Nb1 -0.15686 0.10406 -0.06289
Nb2 -0.05794 -0.01109 -0.00518
Nb3 0.01788 0.00453 0.00176
Nb4 0.01523 -0.00442 0.00530
Nb5 0.01542 -0.00249 0.00097
Nb6 0.01542 0.00249 0.00092
Nb7 0.01401 -0.00254 0.00320
Nb8 0.01381 0.00258 0.00343
Eu1 -0.03502 -0.00503 -0.00331
Eu2 0.01109 0.00160 -0.00142
Eu3 -0.02822 -0.00067 -0.00833
Eu4 0.01072 0.00147 0.00415
Eu5 0.01347 -0.00033 0.00151
Eu6 0.01369 0.00043 0.00183

O13 moved by 0.01500 0.00000 0.00003
O1 0.00408 -0.00015 -0.00157
O2 0.00963 0.00801 -0.00735
O3 0.00986 -0.01200 -0.01516
O4 -0.03527 0.00238 0.00907
O5 0.01611 -0.01897 0.01124
O6 0.00507 -0.00167 0.00519
O7 -0.03096 -0.02478 -0.01607
O8 0.02879 0.00988 0.01683
O9 0.01123 -0.00525 -0.00535
O10 0.00459 0.00004 -0.00180
O11 -0.04848 -0.01077 0.01883
O12 0.00151 -0.01802 0.02200
O13 -0.21086 0.13153 -0.09952
O14 0.00114 0.01024 -0.01079
O15 0.01166 0.01008 0.00398
O16 0.00530 0.00156 0.00490
O17 0.00594 -0.00080 -0.00167
O18 0.00572 -0.00175 -0.00298
O19 0.00704 -0.00050 -0.00043
O20 0.00558 0.00181 -0.00089
O21 0.00850 -0.00413 0.00304
O22 0.00659 -0.00146 0.00353
O23 0.00439 0.00308 0.00344
O24 0.00788 0.00475 0.00152
O25 0.00569 0.00178 -0.00296
O26 0.00612 0.00034 -0.00157
O27 0.00558 -0.00180 -0.00089
O28 0.00698 0.00041 -0.00043
O29 0.00439 -0.00308 0.00343
O30 0.00788 -0.00465 0.00163
O31 0.00850 0.00413 0.00305
O32 0.00676 0.00237 0.00352
Cr1 -0.00997 -0.00020 0.00012
Cr2 -0.00997 0.00020 0.00012
Nb1 0.14869 -0.09265 0.05762
Nb2 0.05406 0.00745 0.00439
Nb3 -0.01461 -0.00105 -0.00133
Nb4 -0.01196 0.00110 -0.00444
Nb5 -0.01392 -0.00250 -0.00325
Nb6 -0.01393 0.00250 -0.00331
Nb7 -0.01560 -0.00245 -0.00092
Nb8 -0.01539 0.00241 -0.00104
Eu1 0.03574 -0.00885 0.00435
Eu2 -0.01302 -0.00222 0.00120
Eu3 0.02902 0.01409 0.00803
Eu4 -0.01301 -0.00058 -0.00490
Eu5 -0.01166 -0.00030 -0.00134
Eu6 -0.01149 0.00044 -0.00105

O14 moved by 0.00120 0.00000 -0.01495
O1 -0.00436 -0.00066 -0.00007
O2 0.00402 0.00704 -0.00541
O3 0.01111 -0.00948 0.00358
O4 -0.01047 0.01014 0.02381
O5 -0.00179 -0.00831 0.00208
O6 -0.00457 0.00243 0.00114
O7 -0.01763 -0.01470 -0.01166
O8 0.01307 0.00768 -0.04264
O9 0.00426 -0.00659 -0.00546
O10 -0.00432 0.00056 0.00003
O11 -0.00585 -0.00186 -0.00059
O12 0.01752 0.01756 -0.02442
O13 0.00814 0.01284 -0.00502
O14 0.08312 -0.04322 0.15393
O15 -0.00165 0.00746 0.00200
O16 -0.00460 -0.00244 0.00094
O17 -0.00134 -0.00567 -0.00623
O18 -0.00128 0.00086 -0.00087
O19 -0.00172 -0.00055 0.00093
O20 -0.00196 -0.00057 0.00168
O21 -0.00013 0.00054 -0.00117
O22 -0.00785 0.00813 0.00206
O23 -0.00419 -0.00173 -0.00087
O24 -0.00180 0.00034 -0.00184
O25 -0.00192 -0.00035 -0.00032
O26 -0.00188 -0.00279 0.00394
O27 -0.00196 0.00059 0.00168
O28 -0.00179 0.00047 0.00093
O29 -0.00419 0.00170 -0.00090
O30 -0.00180 -0.00026 -0.00172
O31 -0.00022 -0.00086 -0.00151
O32 0.00002 0.00213 -0.00680
Cr1 0.00332 -0.00016 0.00003
Cr2 0.00333 0.00031 -0.00005
Nb1 -0.02074 -0.01434 0.01233
Nb2 -0.06788 0.05620 -0.07094
Nb3 0.00658 0.00167 0.00096
Nb4 0.00698 -0.00172 0.00096
Nb5 0.00567 -0.00249 -0.00044
Nb6 0.00565 0.00248 -0.00049
Nb7 0.00486 -0.00449 0.00300
Nb8 0.00258 0.00204 0.00164
Eu1 0.00380 -0.00630 -0.00275
Eu2 -0.01910 -0.00976 -0.01431
Eu3 0.00346 0.00882 0.00346
Eu4 -0.00091 -0.01283 -0.01620
Eu5 0.00512 -0.00032 0.00063
Eu6 0.00531 0.00044 0.00092

O14 moved by -0.00120 0.00000 0.01495
O1 0.00008 -0.00042 -0.00091
O2 0.00866 0.00681 -0.00636
O3 -0.00683 0.00849 -0.00236
O4 -0.00213 0.00374 -0.01223
O5 0.00316 -0.00963 0.00385
O6 0.00023 0.00041 0.00308
O7 0.01621 -0.00332 0.00562
O8 -0.00859 -0.00416 0.03827
O9 0.00842 -0.00724 -0.00632
O10 0.00003 0.00026 -0.00084
O11 -0.00693 -0.01167 0.01204
O12 -0.01298 -0.01697 0.02519
O13 -0.00945 0.00492 -0.00118
O14 -0.07858 0.04227 -0.15572
O15 0.00301 0.01033 0.00423
O16 0.00022 -0.00036 0.00296
O17 0.00040 0.00446 0.00495
O18 0.00141 -0.00082 -0.00121
O19 0.00259 -0.00052 0.00025
O20 0.00178 0.00061 0.00042
O21 0.00421 -0.00158 0.00075
O22 0.00662 -0.00518 0.00005
O23 0.00005 0.00066 0.00125
O24 0.00301 0.00254 -0.00019
O25 0.00204 0.00032 -0.00178
O26 0.00106 0.00365 -0.00504
O27 0.00178 -0.00060 0.00041
O28 0.00254 0.00043 0.00025
O29 0.00005 -0.00064 0.00127
O30 0.00301 -0.00245 -0.00008
O31 0.00431 0.00190 0.00111
O32 -0.00136 -0.00481 0.00845
Cr1 -0.00327 -0.00025 -0.00003
Cr2 -0.00328 0.00010 0.00005
Nb1 0.01699 0.01762 -0.01280
Nb2 0.06610 -0.06140 0.07001
Nb3 -0.00317 0.00180 -0.00053
Nb4 -0.00358 -0.00162 -0.00002
Nb5 -0.00403 -0.00249 -0.00184
Nb6 -0.00403 0.00250 -0.00189
Nb7 -0.00635 -0.00046 -0.00072
Nb8 -0.00402 0.00295 0.00077
Eu1 -0.00368 -0.00801 0.00272
Eu2 0.01579 0.00811 0.01243
Eu3 -0.00342 0.00538 -0.00341
Eu4 -0.00187 0.01421 0.01549
Eu5 -0.00318 -0.00037 -0.00038
Eu6 -0.00299 0.00049 -0.00006

O14 moved by 0.00000 -0.01500 0.00000
O1 0.00077 -0.00037 -0.00108
O2 0.00940 0.00696 -0.00649
O3 -0.00368 -0.06135 -0.00432
O4 0.00206 -0.00271 -0.00818
O5 0.00378 -0.00995 0.00407
O6 0.00100 0.00007 0.00340
O7 0.00780 0.01115 0.00340
O8 -0.01376 -0.01372 -0.00933
O9 0.00936 -0.00730 -0.00659
O10 0.00074 0.00023 -0.00101
O11 -0.00427 -0.02227 0.02090
O12 -0.01710 -0.01820 0.02186
O13 -0.01238 0.00727 -0.00006
O14 -0.12624 0.23300 -0.05728
O15 0.00366 0.01047 0.00452
O16 0.00098 -0.00001 0.00327
O17 0.00336 -0.00554 -0.00671
O18 0.00279 -0.00132 -0.00120
O19 0.00329 -0.00052 0.00015
O20 0.00235 0.00079 0.00020
O21 0.00449 -0.00177 0.00076
O22 0.00906 -0.00017 0.00788
O23 0.00071 0.00101 0.00159
O24 0.00373 0.00286 0.00008
O25 0.00216 0.00022 -0.00236
O26 -0.00071 -0.00386 0.00180
O27 0.00235 -0.00077 0.00023
O28 0.00323 0.00043 0.00015
O29 0.00070 -0.00103 0.00157
O30 0.00373 -0.00277 0.00019
O31 0.00505 0.00221 0.00150
O32 0.00078 0.00354 -0.00292
Cr1 -0.00425 -0.00026 -0.00013
Cr2 -0.00433 0.00015 0.00026
Nb1 0.02864 0.03687 -0.00822
Nb2 0.12449 -0.14034 0.06930
Nb3 -0.00482 0.00192 -0.00062
Nb4 -0.00514 -0.00175 -0.00024
Nb5 -0.00553 -0.00249 -0.00205
Nb6 -0.00551 0.00250 -0.00210
Nb7 -0.00860 0.00037 -0.00073
Nb8 -0.00485 0.00297 0.00015
Eu1 -0.00393 -0.00588 0.00296
Eu2 -0.00532 -0.03020 -0.02883
Eu3 -0.00533 0.00371 -0.00213
Eu4 0.00400 0.00576 0.00309
Eu5 -0.00449 -0.00033 -0.00051
Eu6 -0.00430 0.00044 -0.00020

O14 moved by 0.00000 0.01500 0.00000
O1 -0.00501 -0.00070 0.00009
O2 0.00333 0.00688 -0.00531
O3 0.00801 0.06003 0.00487
O4 -0.01474 0.01656 0.01994
O5 -0.00236 -0.00803 0.00186
O6 -0.00527 0.00274 0.00086
O7 -0.00924 -0.02875 -0.00934
O8 0.01802 0.01624 0.00510
O9 0.00334 -0.00652 -0.00522
O10 -0.00499 0.00058 0.00018
O11 -0.00843 0.00844 -0.00909
O12 0.02130 0.01910 -0.02086
O13 0.01101 0.01039 -0.00617
O14 0.12425 -0.23109 0.04861
O15 -0.00222 0.00735 0.00172
O16 -0.00529 -0.00275 0.00066
O17 -0.00437 0.00462 0.00569
O18 -0.00266 0.00138 -0.00090
O19 -0.00238 -0.00055 0.00103
O20 -0.00250 -0.00074 0.00190
O21 -0.00039 0.00072 -0.00115
O22 -0.01035 0.00296 -0.00597
O23 -0.00482 -0.00206 -0.00120
O24 -0.00248 0.00004 -0.00208
O25 -0.00201 -0.00023 0.00029
O26 -0.00008 0.00488 -0.00304
O27 -0.00250 0.00075 0.00186
O28 -0.00243 0.00046 0.00103
O29 -0.00481 0.00208 -0.00118
O30 -0.00248 0.00005 -0.00197
O31 -0.00095 -0.00118 -0.00189
O32 -0.00197 -0.00633 0.00472
Cr1 0.00425 -0.00015 0.00013
Cr2 0.00433 0.00026 -0.00026
Nb1 -0.03224 -0.03348 0.00813
Nb2 -0.11960 0.13156 -0.06498
Nb3 0.00813 0.00155 0.00103
Nb4 0.00844 -0.00159 0.00116
Nb5 0.00708 -0.00250 -0.00024
Nb6 0.00706 0.00249 -0.00030
Nb7 0.00710 -0.00536 0.00301
Nb8 0.00328 0.00197 0.00225
Eu1 0.00388 -0.00837 -0.00296
Eu2 0.00268 0.02949 0.02757
Eu3 0.00534 0.01046 0.00210
Eu4 -0.00708 -0.00376 -0.00343
Eu5 0.00631 -0.00034 0.00072
Eu6 0.00650 0.00046 0.00102

O14 moved by -0.01500 0.00000 -0.00003
O1 -0.00880 -0.00095 0.00084
O2 -0.00020 0.00677 -0.00452
O3 0.03099 0.00397 -0.00275
O4 -0.01405 0.01840 0.02145
O5 -0.00650 -0.00629 -0.00006
O6 -0.00946 0.00453 -0.00089
O7 -0.02735 -0.01738 -0.02187
O8 0.03247 0.01718 0.01106
O9 -0.00031 -0.00635 -0.00463
O10 -0.00881 0.00079 0.00091
O11 -0.00579 0.01152 -0.01568
O12 0.04420 0.00437 -0.01275
O13 0.00035 -0.00270 0.00570
O14 0.21208 -0.12325 0.09432
O15 -0.00676 0.00535 0.00002
O16 -0.00949 -0.00453 -0.00105
O17 -0.00342 -0.00142 0.00081
O18 -0.00529 0.00175 0.00066
O19 -0.00612 -0.00059 0.00163
O20 -0.00573 -0.00176 0.00298
O21 -0.00426 0.00302 -0.00339
O22 -0.01524 0.01123 -0.00678
O23 -0.00852 -0.00415 -0.00304
O24 -0.00665 -0.00187 -0.00351
O25 -0.00564 -0.00204 0.00093
O26 -0.00515 -0.00124 -0.00142
O27 -0.00574 0.00179 0.00297
O28 -0.00618 0.00049 0.00163
O29 -0.00850 0.00412 -0.00307
O30 -0.00666 0.00196 -0.00339
O31 -0.00448 -0.00288 -0.00342
O32 -0.01256 -0.00307 0.00085
Cr1 0.01000 -0.00025 -0.00012
Cr2 0.01005 0.00019 -0.00012
Nb1 -0.05732 -0.00740 -0.00514
Nb2 -0.15125 0.09209 -0.05809
Nb3 0.01704 0.00180 0.00221
Nb4 0.01720 -0.00169 0.00230
Nb5 0.01549 -0.00249 0.00097
Nb6 0.01549 0.00249 0.00094
Nb7 0.01184 -0.00510 0.00618
Nb8 0.01519 0.00573 0.00257
Eu1 0.01212 -0.00523 -0.00127
Eu2 -0.03701 0.00123 -0.00457
Eu3 0.01193 0.00812 0.00446
Eu4 -0.03042 -0.00640 -0.00827
Eu5 0.01351 -0.00030 0.00156
Eu6 0.01371 0.00042 0.00187

O14 moved by 0.01500 0.00000 0.00003
O1 0.00454 -0.00012 -0.00183
O2 0.01289 0.00707 -0.00726
O3 -0.02679 -0.00472 0.00384
O4 0.00143 -0.00470 -0.00975
O5 0.00789 -0.01165 0.00599
O6 0.00515 -0.00171 0.00512
O7 0.02641 -0.00044 0.01633
O8 -0.02814 -0.01461 -0.01537
O9 0.01300 -0.00747 -0.00716
O10 0.00452 0.00003 -0.00173
O11 -0.00687 -0.02557 0.02777
O12 -0.04005 -0.00338 0.01350
O13 -0.00177 0.02063 -0.01205
O14 -0.21176 0.12745 -0.10256
O15 0.00815 0.01245 0.00622
O16 0.00513 0.00174 0.00496
O17 0.00255 0.00034 -0.00201
O18 0.00543 -0.00170 -0.00276
O19 0.00702 -0.00049 -0.00044
O20 0.00556 0.00181 -0.00088
O21 0.00836 -0.00407 0.00298
O22 0.01372 -0.00816 0.00859
O23 0.00440 0.00308 0.00343
O24 0.00787 0.00475 0.00150
O25 0.00576 0.00202 -0.00301
O26 0.00432 0.00211 0.00022
O27 0.00557 -0.00180 -0.00088
O28 0.00696 0.00041 -0.00045
O29 0.00437 -0.00306 0.00345
O30 0.00788 -0.00467 0.00162
O31 0.00858 0.00392 0.00303
O32 0.01117 0.00034 0.00103
Cr1 -0.00997 -0.00015 0.00013
Cr2 -0.01002 0.00022 0.00012
Nb1 0.05456 0.01114 0.00459
Nb2 0.15273 -0.10330 0.06200
Nb3 -0.01366 0.00167 -0.00178
Nb4 -0.01383 -0.00165 -0.00136
Nb5 -0.01388 -0.00250 -0.00325
Nb6 -0.01389 0.00249 -0.00332
Nb7 -0.01338 0.00007 -0.00383
Nb8 -0.01668 -0.00072 -0.00020
Eu1 -0.01202 -0.00909 0.00131
Eu2 0.03440 -0.00230 0.00329
Eu3 -0.01184 0.00604 -0.00448
Eu4 0.02734 0.00812 0.00776
Eu5 -0.01163 -0.00036 -0.00134
Eu6 -0.01144 0.00048 -0.00104

O17 moved by 0.00120 0.00000 -0.01495
O1 -0.00068 -0.00045 -0.00080
O2 0.00781 0.00702 -0.00616
O3 0.00390 0.00278 -0.00516
O4 -0.00492 0.00657 0.00568
O5 0.00227 -0.00964 0.00363
O6 -0.00058 0.00074 0.00276
O7 0.00077 -0.00818 -0.00237
O8 0.00166 -0.00104 0.00246
O9 0.00781 -0.00699 -0.00618
O10 -0.00068 0.00033 -0.00072
O11 -0.00468 -0.00724 0.00562
O12 0.00683 0.00362 0.00400
O13 0.00087 0.00821 -0.00246
O14 0.00385 -0.00791 -0.00737
O15 0.00226 0.00957 0.00376
O16 -0.00061 -0.00071 0.00260
O17 -0.09000 -0.04001 0.19209
O18 0.01346 -0.01278 0.01002
O19 0.00193 -0.00057 0.00035
O20 0.00103 0.00058 0.00010
O21 -0.01584 0.01097 -0.01956
O22 -0.01404 0.02540 -0.02610
O23 -0.00055 0.00051 0.00026
O24 0.00217 0.00217 -0.00049
O25 0.00224 -0.01647 -0.03959
O26 0.00390 -0.00045 -0.07975
O27 0.00132 -0.00017 0.00092
O28 0.00179 0.00043 0.00031
O29 -0.00094 0.00022 0.00029
O30 0.00218 -0.00206 -0.00033
O31 0.01358 0.01202 0.01058
O32 -0.00485 0.00653 0.00218
Cr1 -0.00214 -0.00412 -0.00483
Cr2 -0.00206 -0.00146 0.00946
Nb1 -0.00373 0.00329 -0.00063
Nb2 -0.00554 -0.00236 0.00011
Nb3 -0.00165 0.00174 -0.00019
Nb4 -0.00165 -0.00167 0.00007
Nb5 -0.00271 -0.00236 -0.00144
Nb6 -0.00218 0.00282 -0.00175
Nb7 0.03174 0.03374 -0.02978
Nb8 0.03357 -0.00018 0.00505
Eu1 -0.00270 -0.00718 -0.00027
Eu2 0.00554 -0.00798 -0.01480
Eu3 -0.00274 0.00708 -0.00032
Eu4 0.01634 -0.00444 -0.01124
Eu5 -0.00176 -0.00034 -0.00015
Eu6 -0.00160 0.00045 0.00015

O17 moved by -0.00120 0.00000 0.01495
O1 -0.00356 -0.00062 -0.00021
O2 0.00491 0.00683 -0.00561
O3 0.00035 -0.00386 0.00612
O4 -0.00781 0.00729 0.00611
O5 -0.00086 -0.00831 0.00232
O6 -0.00371 0.00207 0.00148
O7 -0.00221 -0.00979 -0.00358
O8 0.00257 0.00385 -0.00668
O9 0.00489 -0.00683 -0.00561
O10 -0.00358 0.00049 -0.00013
O11 -0.00806 -0.00657 0.00617
O12 -0.00277 -0.00285 -0.00305
O13 -0.00231 0.00962 -0.00380
O14 0.00054 0.00505 0.00340
O15 -0.00086 0.00824 0.00247
O16 -0.00373 -0.00205 0.00131
O17 0.09290 0.04091 -0.19529
O18 -0.01291 0.01263 -0.01248
O19 -0.00098 -0.00051 0.00083
O20 -0.00117 -0.00053 0.00198
O21 0.01999 -0.01208 0.01895
O22 0.01313 -0.02329 0.02850
O23 -0.00356 -0.00158 0.00015
O24 -0.00093 0.00073 -0.00150
O25 -0.00224 0.01642 0.03768
O26 -0.00469 0.00179 0.07822
O27 -0.00146 0.00015 0.00115
O28 -0.00096 0.00047 0.00087
O29 -0.00315 0.00079 0.00008
O30 -0.00093 -0.00066 -0.00143
O31 -0.00967 -0.01119 -0.01138
O32 0.00372 -0.00926 -0.00005
Cr1 0.00224 0.00375 0.00491
Cr2 0.00208 0.00200 -0.00943
Nb1 0.00047 0.00016 0.00027
Nb2 0.00226 -0.00094 -0.00110
Nb3 0.00498 0.00173 0.00061
Nb4 0.00497 -0.00167 0.00086
Nb5 0.00427 -0.00262 -0.00085
Nb6 0.00373 0.00216 -0.00063
Nb7 -0.03810 -0.04098 0.03637
Nb8 -0.03655 0.00658 -0.00383
Eu1 0.00273 -0.00715 0.00027
Eu2 -0.00695 0.00813 0.01514
Eu3 0.00277 0.00711 0.00031
Eu4 -0.01713 0.00424 0.00902
Eu5 0.00358 -0.00031 0.00041
Eu6 0.00380 0.00043 0.00071

O17 moved by 0.00000 -0.01500 0.00000
O1 -0.00210 -0.00054 -0.00053
O2 0.00639 0.00692 -0.00590
O3 0.00461 0.00430 -0.00274
O4 -0.00603 0.00718 0.00630
O5 0.00076 -0.00902 0.00298
O6 -0.00207 0.00135 0.00211
O7 -0.00084 -0.00915 -0.00318
O8 0.00383 -0.00297 0.00126
O9 0.00640 -0.00691 -0.00591
O10 -0.00209 0.00046 -0.00047
O11 -0.00680 -0.00655 0.00561
O12 -0.00372 0.00305 0.00309
O13 -0.00044 0.00876 -0.00283
O14 0.00130 -0.00643 -0.00706
O15 0.00077 0.00892 0.00315
O16 -0.00211 -0.00133 0.00195
O17 -0.01705 0.16583 -0.04207
O18 0.03417 -0.00382 -0.01046
O19 0.00050 -0.00047 0.00064
O20 0.00007 0.00001 0.00089
O21 0.01923 -0.01611 0.01329
O22 -0.00110 -0.01813 0.02140
O23 -0.00179 -0.00204 0.00144
O24 0.00062 0.00145 -0.00104
O25 -0.01202 0.01048 0.01922
O26 0.00165 0.00953 0.00054
O27 -0.00043 0.00020 0.00119
O28 0.00039 0.00049 0.00058
O29 -0.00174 -0.00157 -0.00052
O30 0.00073 -0.00142 -0.00081
O31 -0.01159 -0.01096 -0.00241
O32 -0.00518 -0.05564 0.01056
Cr1 0.00441 0.00711 0.00489
Cr2 -0.00077 0.00807 -0.00206
Nb1 -0.00385 0.00082 0.00083
Nb2 -0.00013 -0.00154 -0.00248
Nb3 0.00155 0.00172 0.00019
Nb4 0.00154 -0.00166 0.00043
Nb5 0.00109 -0.00269 -0.00138
Nb6 0.00040 0.00201 -0.00125
Nb7 -0.00597 -0.05293 0.00694
Nb8 -0.01744 -0.01871 -0.00920
Eu1 -0.00013 -0.00712 -0.00015
Eu2 0.00390 -0.00212 0.00943
Eu3 -0.00005 0.00715 0.00013
Eu4 0.00924 -0.01608 -0.01726
Eu5 0.00081 -0.00031 0.00015
Eu6 0.00108 0.00041 0.00051

O17 moved by 0.00000 0.01500 0.00000
O1 -0.00216 -0.00054 -0.00050
O2 0.00633 0.00692 -0.00590
O3 -0.00034 -0.00535 0.00372
O4 -0.00668 0.00667 0.00550
O5 0.00067 -0.00897 0.00294
O6 -0.00217 0.00142 0.00211
O7 -0.00059 -0.00881 -0.00277
O8 0.00049 0.00580 -0.00549
O9 0.00630 -0.00690 -0.00589
O10 -0.00217 0.00041 -0.00041
O11 -0.00590 -0.00726 0.00619
O12 0.00793 -0.00229 -0.00223
O13 -0.00097 0.00907 -0.00339
O14 0.00305 0.00370 0.00323
O15 0.00068 0.00890 0.00310
O16 -0.00220 -0.00140 0.00194
O17 0.01719 -0.16972 0.04181
O18 -0.03429 0.00351 0.00848
O19 0.00044 -0.00061 0.00056
O20 -0.00020 0.00004 0.00120
O21 -0.01535 0.01539 -0.01376
O22 -0.00027 0.02091 -0.01903
O23 -0.00231 0.00100 -0.00103
O24 0.00062 0.00147 -0.00097
O25 0.01210 -0.01064 -0.02113
O26 -0.00244 -0.00887 -0.00203
O27 0.00029 -0.00022 0.00090
O28 0.00042 0.00041 0.00061
O29 -0.00236 0.00261 0.00091
O30 0.00053 -0.00130 -0.00094
O31 0.01559 0.01198 0.00208
O32 0.00407 0.05387 -0.00932
Cr1 -0.00441 -0.00755 -0.00489
Cr2 0.00072 -0.00767 0.00208
Nb1 0.00052 0.00263 -0.00124
Nb2 -0.00318 -0.00178 0.00155
Nb3 0.00174 0.00174 0.00021
Nb4 0.00173 -0.00167 0.00047
Nb5 0.00044 -0.00229 -0.00093
Nb6 0.00112 0.00296 -0.00114
Nb7 0.00366 0.04819 -0.00369
Nb8 0.01487 0.02510 0.00994
Eu1 0.00009 -0.00716 0.00013
Eu2 -0.00505 0.00253 -0.00916
Eu3 0.00007 0.00703 -0.00010
Eu4 -0.01077 0.01664 0.01575
Eu5 0.00099 -0.00033 0.00013
Eu6 0.00117 0.00042 0.00040

O17 moved by -0.01500 0.00000 -0.00003
O1 -0.00813 -0.00089 0.00071
O2 0.00031 0.00656 -0.00469
O3 -0.00202 -0.00232 0.00187
O4 -0.01242 0.00791 0.00731
O5 -0.00584 -0.00617 0.00029
O6 -0.00869 0.00422 -0.00058
O7 -0.00722 -0.01192 -0.00553
O8 -0.00257 0.00166 -0.00393
O9 0.00029 -0.00656 -0.00468
O10 -0.00815 0.00077 0.00079
O11 -0.01313 -0.00653 0.00711
O12 -0.01997 -0.00659 0.00440
O13 -0.00711 0.01188 -0.00590
O14 -0.00082 0.00246 -0.00309
O15 -0.00583 0.00611 0.00046
O16 -0.00872 -0.00420 -0.00074
O17 0.22259 -0.01761 -0.07540
O18 -0.05233 0.03921 0.00943
O19 -0.00556 -0.00058 0.00159
O20 -0.00558 -0.00191 0.00336
O21 -0.00093 0.00270 -0.00317
O22 0.03946 -0.01568 0.01546
O23 -0.00741 -0.00305 -0.00341
O24 -0.00592 -0.00156 -0.00325
O25 -0.00829 0.01119 0.00954
O26 0.02851 -0.00163 0.00578
O27 -0.00449 0.00095 0.00246
O28 -0.00540 0.00046 0.00153
O29 -0.00873 0.00548 -0.00130
O30 -0.00591 0.00163 -0.00312
O31 -0.00516 -0.00752 0.00027
O32 0.03061 0.00819 0.01191
Cr1 0.00615 0.00207 0.00040
Cr2 0.00873 -0.00294 -0.00603
Nb1 0.01277 -0.00086 0.00337
Nb2 0.01176 0.00161 -0.00390
Nb3 0.01551 0.00170 0.00189
Nb4 0.01550 -0.00165 0.00214
Nb5 0.01414 -0.00260 0.00149
Nb6 0.01381 0.00239 0.00021
Nb7 -0.10461 -0.03220 0.02648
Nb8 -0.07333 0.00610 -0.00609
Eu1 0.01131 -0.00720 0.00116
Eu2 -0.02604 0.01061 0.00766
Eu3 0.01141 0.00717 0.00131
Eu4 -0.03718 -0.00095 0.00136
Eu5 0.01223 -0.00030 0.00140
Eu6 0.01242 0.00040 0.00165

O17 moved by 0.01500 0.00000 0.00003
O1 0.00392 -0.00018 -0.00172
O2 0.01243 0.00728 -0.00712
O3 0.00625 0.00128 -0.00087
O4 -0.00029 0.00593 0.00448
O5 0.00728 -0.01181 0.00564
O6 0.00446 -0.00143 0.00484
O7 0.00581 -0.00603 -0.00039
O8 0.00687 0.00105 -0.00028
O9 0.01241 -0.00726 -0.00712
O10 0.00392 0.00005 -0.00164
O11 0.00047 -0.00730 0.00468
O12 0.02474 0.00759 -0.00360
O13 0.00568 0.00594 -0.00034
O14 0.00511 -0.00525 -0.00088
O15 0.00729 0.01172 0.00581
O16 0.00443 0.00145 0.00467
O17 -0.22015 0.01683 0.07179
O18 0.05086 -0.03785 -0.01112
O19 0.00652 -0.00051 -0.00039
O20 0.00544 0.00194 -0.00126
O21 0.00519 -0.00387 0.00301
O22 -0.04057 0.01848 -0.01352
O23 0.00332 0.00201 0.00380
O24 0.00717 0.00446 0.00128
O25 0.00822 -0.01109 -0.01146
O26 -0.02936 0.00246 -0.00709
O27 0.00438 -0.00098 -0.00040
O28 0.00625 0.00045 -0.00033
O29 0.00462 -0.00439 0.00173
O30 0.00717 -0.00435 0.00137
O31 0.00914 0.00845 -0.00067
O32 -0.03198 -0.01119 -0.01002
Cr1 -0.00625 -0.00244 -0.00035
Cr2 -0.00872 0.00325 0.00587
Nb1 -0.01609 0.00436 -0.00380
Nb2 -0.01506 -0.00499 0.00305
Nb3 -0.01224 0.00177 -0.00149
Nb4 -0.01224 -0.00171 -0.00123
Nb5 -0.01263 -0.00240 -0.00376
Nb6 -0.01232 0.00259 -0.00262
Nb7 0.10015 0.02464 -0.01983
Nb8 0.07056 0.00064 0.00662
Eu1 -0.01134 -0.00707 -0.00117
Eu2 0.02505 -0.01060 -0.00738
Eu3 -0.01145 0.00700 -0.00132
Eu4 0.03625 0.00092 -0.00343
Eu5 -0.01047 -0.00035 -0.00120
Eu6 -0.01026 0.00048 -0.00085

O18 moved by 0.00120 0.00000 -0.01495
O1 0.00009 -0.00042 -0.00094
O2 0.00857 0.00705 -0.00635
O3 0.00449 -0.00098 0.00012
O4 -0.00413 0.00679 0.00545
O5 0.00311 -0.01001 0.00395
O6 0.00027 0.00040 0.00312
O7 0.00168 -0.00794 -0.00197
O8 0.00457 0.00293 -0.00104
O9 0.00856 -0.00704 -0.00635
O10 0.00010 0.00026 -0.00087
O11 -0.00411 -0.00676 0.00543
O12 0.00454 0.00041 -0.00006
O13 0.00169 0.00789 -0.00214
O14 0.00431 -0.00177 -0.00151
O15 0.00312 0.00994 0.00410
O16 0.00024 -0.00034 0.00295
O17 0.01364 -0.01262 0.01100
O18 -0.11431 -0.00738 0.19245
O19 0.00324 -0.00038 -0.00021
O20 0.00713 0.00014 -0.00495
O21 -0.01554 0.01530 -0.03819
O22 -0.02639 0.01544 -0.00926
O23 -0.00866 0.00187 0.00323
O24 0.00308 0.00281 0.00018
O25 -0.00267 -0.00621 -0.03046
O26 0.01108 -0.02086 -0.03881
O27 -0.00349 0.00028 0.00350
O28 0.00221 0.00062 0.00050
O29 0.00682 -0.01208 -0.00221
O30 0.00256 -0.00223 -0.00053
O31 -0.00501 0.00403 0.00611
O32 0.01960 0.01746 0.01398
Cr1 0.00872 -0.00352 -0.00254
Cr2 0.01411 -0.00046 -0.02169
Nb1 -0.00656 0.00185 -0.00096
Nb2 -0.00694 -0.00173 -0.00082
Nb3 -0.00343 0.00174 -0.00041
Nb4 -0.00342 -0.00167 -0.00015
Nb5 -0.00649 -0.00158 -0.00782
Nb6 -0.00071 0.00385 0.00439
Nb7 0.05156 -0.01932 0.00276
Nb8 0.04476 0.02849 -0.08010
Eu1 -0.00416 -0.00713 -0.00047
Eu2 -0.00244 -0.00339 -0.00564
Eu3 -0.00417 0.00708 -0.00046
Eu4 -0.00494 -0.00090 0.00410
Eu5 -0.00335 -0.00027 -0.00044
Eu6 -0.00294 0.00035 0.00004

O18 moved by -0.00120 0.00000 0.01495
O1 -0.00428 -0.00065 -0.00007
O2 0.00419 0.00679 -0.00547
O3 -0.00020 -0.00011 0.00088
O4 -0.00854 0.00704 0.00635
O5 -0.00164 -0.00798 0.00200
O6 -0.00448 0.00239 0.00116
O7 -0.00306 -0.01001 -0.00394
O8 -0.00026 -0.00007 -0.00319
O9 0.00418 -0.00678 -0.00547
O10 -0.00431 0.00055 0.00002
O11 -0.00853 -0.00705 0.00637
O12 -0.00025 0.00039 0.00089
O13 -0.00307 0.00991 -0.00407
O14 0.00006 -0.00101 -0.00239
O15 -0.00163 0.00790 0.00216
O16 -0.00451 -0.00241 0.00100
O17 -0.01499 0.01172 -0.01170
O18 0.10833 0.00514 -0.18734
O19 -0.00224 -0.00072 0.00141
O20 -0.00730 -0.00005 0.00700
O21 0.01904 -0.01562 0.03720
O22 0.02489 -0.01245 0.01139
O23 0.00462 -0.00305 -0.00274
O24 -0.00180 0.00009 -0.00215
O25 0.00268 0.00574 0.02851
O26 -0.01135 0.02129 0.03701
O27 0.00338 -0.00021 -0.00135
O28 -0.00135 0.00028 0.00069
O29 -0.01089 0.01304 0.00246
O30 -0.00126 -0.00050 -0.00120
O31 0.00895 -0.00318 -0.00669
O32 -0.02044 -0.01970 -0.01161
Cr1 -0.00839 0.00301 0.00231
Cr2 -0.01535 0.00214 0.02279
Nb1 0.00315 0.00164 0.00053
Nb2 0.00353 -0.00161 -0.00010
Nb3 0.00664 0.00174 0.00081
Nb4 0.00661 -0.00167 0.00106
Nb5 0.00793 -0.00341 0.00552
Nb6 0.00214 0.00115 -0.00683
Nb7 -0.05188 0.01354 0.00019
Nb8 -0.03983 -0.02182 0.07385
Eu1 0.00408 -0.00713 0.00045
Eu2 0.00058 0.00274 0.00543
Eu3 0.00409 0.00709 0.00045
Eu4 0.00265 0.00174 -0.00491
Eu5 0.00510 -0.00037 0.00063
Eu6 0.00506 0.00052 0.00075

O18 moved by 0.00000 -0.01500 0.00000
O1 -0.00050 -0.00046 -0.00084
O2 0.00801 0.00702 -0.00624
O3 0.00323 -0.00015 0.00037
O4 -0.00474 0.00679 0.00558
O5 0.00251 -0.00976 0.00369
O6 -0.00033 0.00063 0.00286
O7 0.00109 -0.00824 -0.00226
O8 0.00415 0.00161 -0.00162
O9 0.00799 -0.00699 -0.00623
O10 -0.00048 0.00030 -0.00076
O11 -0.00467 -0.00688 0.00558
O12 0.00435 0.00100 -0.00023
O13 0.00106 0.00812 -0.00237
O14 0.00387 -0.00272 -0.00097
O15 0.00253 0.00969 0.00386
O16 -0.00037 -0.00060 0.00269
O17 0.03832 -0.00402 -0.01036
O18 -0.06473 0.17458 -0.01450
O19 0.00239 -0.00055 0.00019
O20 0.00001 0.00419 0.00096
O21 -0.00370 -0.00206 -0.00557
O22 0.02677 -0.01987 0.00665
O23 0.00345 -0.00329 0.00626
O24 0.00229 0.00200 -0.00031
O25 -0.00262 -0.00118 0.00491
O26 -0.01169 0.01124 0.01503
O27 -0.00533 -0.00083 0.00085
O28 0.00138 0.00066 0.00051
O29 0.00733 -0.01025 -0.00531
O30 0.00249 -0.00202 -0.00014
O31 -0.00956 -0.06205 -0.01016
O32 -0.01503 -0.00940 0.00532
Cr1 0.00887 0.01017 0.00501
Cr2 0.03147 -0.04600 -0.01284
Nb1 -0.00575 0.00160 -0.00087
Nb2 -0.00510 -0.00181 -0.00075
Nb3 -0.00214 0.00175 -0.00028
Nb4 -0.00213 -0.00168 0.00000
Nb5 -0.00113 0.00059 -0.00721
Nb6 -0.00253 -0.00040 -0.00144
Nb7 -0.01816 -0.00171 0.00624
Nb8 0.01021 -0.04193 0.01436
Eu1 -0.00310 -0.00713 -0.00032
Eu2 0.00077 0.00063 0.00148
Eu3 -0.00310 0.00709 -0.00035
Eu4 -0.00355 0.00212 -0.00035
Eu5 -0.00218 -0.00029 -0.00038
Eu6 -0.00190 0.00047 0.00027

O18 moved by 0.00000 0.01500 0.00000
O1 -0.00374 -0.00061 -0.00015
O2 0.00471 0.00682 -0.00558
O3 0.00100 -0.00091 0.00064
O4 -0.00799 0.00705 0.00624
O5 -0.00107 -0.00823 0.00222
O6 -0.00391 0.00218 0.00140
O7 -0.00251 -0.00974 -0.00365
O8 0.00010 0.00119 -0.00264
O9 0.00469 -0.00681 -0.00558
O10 -0.00378 0.00051 -0.00006
O11 -0.00800 -0.00695 0.00623
O12 -0.00008 -0.00019 0.00105
O13 -0.00251 0.00970 -0.00387
O14 0.00043 -0.00004 -0.00295
O15 -0.00106 0.00815 0.00238
O16 -0.00393 -0.00216 0.00124
O17 -0.03877 0.00330 0.00895
O18 0.06624 -0.17330 0.00848
O19 -0.00145 -0.00053 0.00103
O20 -0.00012 -0.00420 0.00113
O21 0.00795 0.00086 0.00529
O22 -0.02733 0.02210 -0.00459
O23 -0.00757 0.00217 -0.00590
O24 -0.00105 0.00089 -0.00167
O25 0.00268 0.00134 -0.00666
O26 0.01066 -0.00988 -0.01620
O27 0.00520 0.00084 0.00121
O28 -0.00054 0.00026 0.00070
O29 -0.01156 0.01139 0.00575
O30 -0.00124 -0.00070 -0.00160
O31 0.01330 0.06276 0.00969
O32 0.01373 0.00650 -0.00374
Cr1 -0.00880 -0.01054 -0.00487
Cr2 -0.03443 0.04859 0.01449
Nb1 0.00244 0.00187 0.00047
Nb2 0.00182 -0.00154 -0.00017
Nb3 0.00543 0.00174 0.00067
Nb4 0.00542 -0.00168 0.00091
Nb5 0.00269 -0.00563 0.00497
Nb6 0.00402 0.00539 -0.00096
Nb7 0.01729 -0.00535 -0.00228
Nb8 -0.01152 0.04585 -0.01169
Eu1 0.00309 -0.00711 0.00034
Eu2 -0.00248 -0.00119 -0.00158
Eu3 0.00310 0.00706 0.00035
Eu4 0.00140 -0.00127 -0.00044
Eu5 0.00397 -0.00035 0.00054
Eu6 0.00408 0.00040 0.00049

O18 moved by -0.01500 0.00000 -0.00003
O1 -0.00729 -0.00083 0.00053
O2 0.00115 0.00661 -0.00486
O3 -0.00322 -0.00055 0.00174
O4 -0.01161 0.00724 0.00694
O5 -0.00494 -0.00656 0.00065
O6 -0.00780 0.00383 -0.00021
O7 -0.00635 -0.01140 -0.00526
O8 -0.00356 -0.00070 -0.00456
O9 0.00113 -0.00661 -0.00486
O10 -0.00733 0.00072 0.00063
O11 -0.01156 -0.00720 0.00697
O12 -0.00340 -0.00036 0.00144
O13 -0.00638 0.01135 -0.00545
O14 -0.00321 0.00136 -0.00375
O15 -0.00493 0.00649 0.00081
O16 -0.00781 -0.00381 -0.00037
O17 -0.05127 0.03312 0.00837
O18 0.21962 -0.06669 -0.09356
O19 -0.00505 -0.00068 0.00127
O20 -0.00825 -0.00004 0.00769
O21 0.03199 -0.01577 0.02279
O22 -0.00129 0.00070 0.00320
O23 -0.00861 0.00791 -0.00817
O24 -0.00497 -0.00115 -0.00271
O25 0.01849 0.00270 -0.00226
O26 -0.00864 0.01248 0.00096
O27 -0.00352 -0.00532 -0.00272
O28 -0.00403 0.00009 0.00165
O29 -0.00772 0.01455 0.00799
O30 -0.00528 0.00136 -0.00302
O31 0.02691 0.01149 0.00784
O32 -0.00999 -0.01011 0.00448
Cr1 -0.02010 0.00117 0.00308
Cr2 -0.05639 0.01648 0.00500
Nb1 0.01044 0.00164 0.00132
Nb2 0.01020 -0.00146 0.00079
Nb3 0.01360 0.00172 0.00167
Nb4 0.01359 -0.00166 0.00190
Nb5 0.01289 -0.00186 0.00269
Nb6 0.01200 0.00240 -0.00124
Nb7 -0.05604 0.00330 -0.01067
Nb8 -0.08839 -0.00832 0.04625
Eu1 0.00978 -0.00714 0.00109
Eu2 0.00922 0.00302 0.00389
Eu3 0.00980 0.00709 0.00107
Eu4 0.00647 -0.00067 -0.00382
Eu5 0.01071 -0.00027 0.00140
Eu6 0.01093 0.00032 0.00137

O18 moved by 0.01500 0.00000 0.00003
O1 0.00302 -0.00025 -0.00151
O2 0.01153 0.00722 -0.00695
O3 0.00743 -0.00052 -0.00075
O4 -0.00112 0.00660 0.00488
O5 0.00635 -0.01140 0.00526
O6 0.00349 -0.00101 0.00444
O7 0.00487 -0.00659 -0.00068
O8 0.00782 0.00348 0.00032
O9 0.01153 -0.00720 -0.00695
O10 0.00303 0.00009 -0.00144
O11 -0.00116 -0.00661 0.00485
O12 0.00765 0.00119 -0.00061
O13 0.00491 0.00649 -0.00079
O14 0.00748 -0.00412 -0.00020
O15 0.00634 0.01133 0.00541
O16 0.00345 0.00103 0.00428
O17 0.05195 -0.03531 -0.00990
O18 -0.21981 0.06431 0.09368
O19 0.00593 -0.00040 -0.00009
O20 0.00795 0.00008 -0.00546
O21 -0.02786 0.01476 -0.02323
O22 -0.00017 0.00244 -0.00134
O23 0.00435 -0.00875 0.00838
O24 0.00620 0.00405 0.00070
O25 -0.01834 -0.00258 0.00029
O26 0.00784 -0.01156 -0.00202
O27 0.00334 0.00521 0.00471
O28 0.00481 0.00079 -0.00046
O29 0.00357 -0.01327 -0.00744
O30 0.00651 -0.00408 0.00123
O31 -0.02248 -0.01026 -0.00829
O32 0.00890 0.00751 -0.00286
Cr1 0.01976 -0.00169 -0.00321
Cr2 0.05354 -0.01307 -0.00325
Nb1 -0.01369 0.00183 -0.00171
Nb2 -0.01343 -0.00188 -0.00169
Nb3 -0.01022 0.00174 -0.00125
Nb4 -0.01022 -0.00167 -0.00098
Nb5 -0.01132 -0.00312 -0.00492
Nb6 -0.01042 0.00262 -0.00120
Nb7 0.05484 -0.00967 0.01370
Nb8 0.08836 0.01422 -0.04804
Eu1 -0.00973 -0.00712 -0.00109
Eu2 -0.01093 -0.00369 -0.00417
Eu3 -0.00974 0.00705 -0.00107
Eu4 -0.00862 0.00158 0.00309
Eu5 -0.00882 -0.00041 -0.00117
Eu6 -0.00866 0.00060 -0.00054

O21 moved by 0.00120 0.00000 -0.01495
O1 -0.00458 -0.00065 0.00001
O2 0.00384 0.00677 -0.00540
O3 -0.00010 -0.00034 0.00099
O4 -0.00881 0.00710 0.00641
O5 -0.00198 -0.00783 0.00186
O6 -0.00485 0.00256 0.00100
O7 -0.00346 -0.01017 -0.00409
O8 -0.00057 -0.00005 -0.00347
O9 0.00385 -0.00676 -0.00542
O10 -0.00465 0.00057 0.00011
O11 -0.00889 -0.00702 0.00642
O12 -0.00066 0.00031 0.00088
O13 -0.00344 0.01007 -0.00420
O14 -0.00052 -0.00063 -0.00297
O15 -0.00200 0.00775 0.00199
O16 -0.00486 -0.00256 0.00087
O17 -0.00332 0.01167 -0.01870
O18 0.02070 -0.00507 -0.03566
O19 -0.00269 -0.00176 0.00029
O20 -0.00779 -0.00561 0.00404
O21 0.08387 -0.03973 0.21147
O22 0.00981 0.00584 -0.00052
O23 0.00019 -0.00090 -0.02674
O24 -0.00180 0.00022 -0.00218
O25 0.00606 0.00894 0.00645
O26 0.00066 0.00158 0.00942
O27 0.00810 -0.00628 -0.00138
O28 -0.00056 -0.00028 0.00056
O29 -0.01335 0.01141 -0.00117
O30 -0.00240 -0.00010 -0.00186
O31 0.01211 0.00652 -0.02202
O32 -0.01742 -0.00932 -0.00849
Cr1 0.00986 -0.02530 -0.03336
Cr2 -0.02045 0.00381 -0.03152
Nb1 0.00397 0.00172 0.00075
Nb2 0.00427 -0.00168 -0.00002
Nb3 0.00740 0.00173 0.00092
Nb4 0.00737 -0.00167 0.00113
Nb5 0.00379 -0.00355 0.00789
Nb6 0.00660 0.00655 -0.00541
Nb7 -0.02395 -0.02044 0.00975
Nb8 -0.07602 0.05931 -0.06111
Eu1 0.00470 -0.00712 0.00051
Eu2 0.00206 0.00169 0.00479
Eu3 0.00471 0.00705 0.00053
Eu4 0.00380 0.00175 -0.00482
Eu5 0.00574 -0.00038 0.00098
Eu6 0.00567 0.00029 0.00049

O21 moved by -0.00120 0.00000 0.01495
O1 0.00034 -0.00043 -0.00099
O2 0.00887 0.00707 -0.00639
O3 0.00434 -0.00074 -0.00001
O4 -0.00390 0.00674 0.00539
O5 0.00342 -0.01015 0.00408
O6 0.00059 0.00025 0.00325
O7 0.00201 -0.00781 -0.00185
O8 0.00483 0.00286 -0.00078
O9 0.00886 -0.00705 -0.00640
O10 0.00039 0.00024 -0.00092
O11 -0.00381 -0.00679 0.00539
O12 0.00491 0.00051 -0.00007
O13 0.00201 0.00776 -0.00202
O14 0.00484 -0.00215 -0.00096
O15 0.00343 0.01007 0.00424
O16 0.00054 -0.00021 0.00306
O17 0.00229 -0.01252 0.01741
O18 -0.02055 0.00483 0.03366
O19 0.00360 0.00067 0.00090
O20 0.00767 0.00563 -0.00175
O21 -0.07885 0.04139 -0.20734
O22 -0.01100 -0.00296 0.00255
O23 -0.00463 -0.00007 0.02677
O24 0.00307 0.00268 0.00021
O25 -0.00605 -0.00902 -0.00844
O26 -0.00134 -0.00074 -0.01083
O27 -0.00820 0.00626 0.00341
O28 0.00137 0.00117 0.00066
O29 0.00929 -0.01036 0.00176
O30 0.00365 -0.00260 0.00010
O31 -0.00803 -0.00504 0.02149
O32 0.01629 0.00671 0.01018
Cr1 -0.01109 0.02624 0.03377
Cr2 0.01752 -0.00411 0.02566
Nb1 -0.00727 0.00176 -0.00116
Nb2 -0.00756 -0.00166 -0.00090
Nb3 -0.00408 0.00175 -0.00051
Nb4 -0.00408 -0.00167 -0.00021
Nb5 -0.00226 -0.00145 -0.01013
Nb6 -0.00509 -0.00152 0.00302
Nb7 0.02221 0.01540 -0.00761
Nb8 0.07808 -0.05799 0.06483
Eu1 -0.00470 -0.00715 -0.00051
Eu2 -0.00387 -0.00236 -0.00493
Eu3 -0.00470 0.00710 -0.00053
Eu4 -0.00596 -0.00084 0.00401
Eu5 -0.00394 -0.00029 -0.00082
Eu6 -0.00349 0.00061 0.00027

O21 moved by 0.00000 -0.01500 0.00000
O1 0.00124 -0.00031 -0.00117
O2 0.00969 0.00713 -0.00656
O3 0.00552 -0.00092 -0.00034
O4 -0.00305 0.00673 0.00521
O5 0.00432 -0.01051 0.00446
O6 0.00146 -0.00015 0.00359
O7 0.00292 -0.00739 -0.00148
O8 0.00553 0.00311 -0.00048
O9 0.00968 -0.00711 -0.00655
O10 0.00119 0.00023 -0.00108
O11 -0.00300 -0.00673 0.00522
O12 0.00561 0.00053 -0.00022
O13 0.00291 0.00737 -0.00167
O14 0.00571 -0.00263 -0.00061
O15 0.00433 0.01045 0.00461
O16 0.00146 0.00015 0.00345
O17 0.00277 -0.01628 0.01119
O18 -0.01530 -0.00141 0.01331
O19 0.00301 -0.00205 -0.00024
O20 -0.00840 -0.00268 -0.00211
O21 -0.10630 0.19693 -0.05254
O22 -0.01075 -0.00137 0.00240
O23 -0.00215 0.00786 0.00060
O24 0.00428 0.00357 0.00059
O25 -0.01076 -0.06232 -0.00549
O26 0.00766 -0.01102 -0.01165
O27 0.01372 -0.01076 -0.01036
O28 0.00534 -0.00162 0.00070
O29 0.01299 -0.00649 0.01227
O30 0.00354 -0.00256 0.00010
O31 -0.00993 -0.00981 -0.00701
O32 0.00807 0.01533 0.00497
Cr1 0.01933 -0.02761 0.00033
Cr2 0.00626 -0.03317 -0.01592
Nb1 -0.00915 0.00189 -0.00115
Nb2 -0.00948 -0.00173 -0.00129
Nb3 -0.00597 0.00173 -0.00071
Nb4 -0.00599 -0.00169 -0.00047
Nb5 -0.00740 0.00026 0.00333
Nb6 -0.00083 0.00540 -0.00711
Nb7 0.02780 0.03039 -0.00179
Nb8 0.06853 -0.06831 0.06416
Eu1 -0.00626 -0.00718 -0.00069
Eu2 -0.00699 -0.00333 -0.00225
Eu3 -0.00626 0.00710 -0.00070
Eu4 -0.00660 0.00110 0.00194
Eu5 -0.00508 -0.00033 -0.00017
Eu6 -0.00521 0.00020 -0.00062

O21 moved by 0.00000 0.01500 0.00000
O1 -0.00546 -0.00076 0.00017
O2 0.00304 0.00674 -0.00521
O3 -0.00129 -0.00015 0.00133
O4 -0.00967 0.00714 0.00654
O5 -0.00289 -0.00743 0.00152
O6 -0.00572 0.00296 0.00067
O7 -0.00432 -0.01054 -0.00448
O8 -0.00125 -0.00028 -0.00378
O9 0.00305 -0.00671 -0.00522
O10 -0.00541 0.00059 0.00024
O11 -0.00971 -0.00709 0.00655
O12 -0.00135 0.00029 0.00105
O13 -0.00429 0.01043 -0.00459
O14 -0.00136 -0.00014 -0.00330
O15 -0.00291 0.00736 0.00166
O16 -0.00577 -0.00291 0.00047
O17 -0.00375 0.01522 -0.01244
O18 0.01529 0.00151 -0.01527
O19 -0.00205 0.00099 0.00144
O20 0.00824 0.00278 0.00416
O21 0.10951 -0.19952 0.04608
O22 0.00961 0.00416 -0.00044
O23 -0.00169 -0.00903 -0.00020
O24 -0.00304 -0.00069 -0.00259
O25 0.01097 0.06248 0.00348
O26 -0.00836 0.01191 0.01037
O27 -0.01415 0.01087 0.01262
O28 -0.00452 0.00256 0.00048
O29 -0.01728 0.00745 -0.01200
O30 -0.00226 -0.00017 -0.00184
O31 0.01400 0.01073 0.00650
O32 -0.00917 -0.01767 -0.00326
Cr1 -0.02193 0.03086 0.00154
Cr2 -0.00624 0.03372 0.01608
Nb1 0.00582 0.00159 0.00073
Nb2 0.00614 -0.00162 0.00034
Nb3 0.00926 0.00174 0.00112
Nb4 0.00927 -0.00167 0.00141
Nb5 0.00899 -0.00526 -0.00570
Nb6 0.00222 -0.00052 0.00474
Nb7 -0.02957 -0.03555 0.00438
Nb8 -0.06626 0.07092 -0.05782
Eu1 0.00624 -0.00720 0.00069
Eu2 0.00517 0.00268 0.00202
Eu3 0.00623 0.00711 0.00070
Eu4 0.00438 -0.00024 -0.00274
Eu5 0.00687 -0.00034 0.00037
Eu6 0.00739 0.00069 0.00144

O21 moved by -0.01500 0.00000 -0.00003
O1 -0.00805 -0.00090 0.00070
O2 0.00042 0.00658 -0.00469
O3 -0.00380 -0.00008 0.00167
O4 -0.01228 0.00727 0.00707
O5 -0.00573 -0.00622 0.00034
O6 -0.00857 0.00416 -0.00053
O7 -0.00716 -0.01174 -0.00562
O8 -0.00438 -0.00159 -0.00491
O9 0.00043 -0.00656 -0.00471
O10 -0.00800 0.00075 0.00075
O11 -0.01229 -0.00727 0.00709
O12 -0.00373 0.00017 0.00159
O13 -0.00715 0.01166 -0.00575
O14 -0.00414 0.00106 -0.00463
O15 -0.00574 0.00615 0.00048
O16 -0.00862 -0.00415 -0.00069
O17 -0.00344 0.01666 -0.01874
O18 0.02994 -0.00577 -0.01598
O19 -0.00491 -0.00082 0.00169
O20 -0.00665 -0.00559 -0.00622
O21 0.22847 -0.10758 0.09810
O22 -0.00023 -0.00734 0.00598
O23 -0.01595 -0.00028 0.00162
O24 -0.00597 -0.00120 -0.00319
O25 0.02469 0.01143 -0.00603
O26 -0.00748 0.01391 0.01043
O27 -0.00571 0.00946 0.00949
O28 -0.00627 0.00078 0.00116
O29 -0.01773 0.01592 -0.01256
O30 -0.00548 0.00163 -0.00313
O31 0.02717 0.01243 0.01181
O32 -0.02069 -0.00805 -0.01371
Cr1 -0.05226 0.00193 -0.00300
Cr2 -0.05602 0.00512 -0.00262
Nb1 0.01193 0.00178 0.00152
Nb2 0.01206 -0.00168 0.00113
Nb3 0.01525 0.00173 0.00185
Nb4 0.01526 -0.00165 0.00214
Nb5 0.00984 -0.00142 -0.00166
Nb6 0.01422 0.00543 0.00379
Nb7 -0.04606 -0.01179 -0.00507
Nb8 -0.10069 0.05286 -0.05434
Eu1 0.01116 -0.00716 0.00124
Eu2 0.00955 0.00110 0.00327
Eu3 0.01115 0.00710 0.00124
Eu4 0.00953 0.00172 -0.00134
Eu5 0.01204 -0.00036 0.00113
Eu6 0.01209 0.00047 0.00181

O21 moved by 0.01500 0.00000 0.00003
O1 0.00385 -0.00016 -0.00170
O2 0.01231 0.00727 -0.00710
O3 0.00804 -0.00102 -0.00066
O4 -0.00043 0.00658 0.00473
O5 0.00717 -0.01176 0.00560
O6 0.00432 -0.00136 0.00478
O7 0.00576 -0.00622 -0.00031
O8 0.00867 0.00443 0.00066
O9 0.01229 -0.00725 -0.00710
O10 0.00377 0.00006 -0.00159
O11 -0.00040 -0.00655 0.00471
O12 0.00799 0.00063 -0.00076
O13 0.00575 0.00614 -0.00048
O14 0.00848 -0.00382 0.00074
O15 0.00718 0.01169 0.00576
O16 0.00432 0.00137 0.00463
O17 0.00262 -0.01797 0.01778
O18 -0.03009 0.00591 0.01408
O19 0.00586 -0.00029 -0.00047
O20 0.00633 0.00547 0.00812
O21 -0.22466 0.10842 -0.10229
O22 -0.00098 0.01032 -0.00408
O23 0.01158 -0.00073 -0.00087
O24 0.00720 0.00408 0.00121
O25 -0.02476 -0.01146 0.00399
O26 0.00687 -0.01326 -0.01181
O27 0.00559 -0.00942 -0.00737
O28 0.00710 0.00014 0.00002
O29 0.01326 -0.01442 0.01265
O30 0.00675 -0.00433 0.00139
O31 -0.02306 -0.01151 -0.01231
O32 0.01990 0.00543 0.01584
Cr1 0.05083 -0.00031 0.00388
Cr2 0.05537 -0.00472 0.00108
Nb1 -0.01527 0.00170 -0.00194
Nb2 -0.01539 -0.00167 -0.00206
Nb3 -0.01198 0.00175 -0.00144
Nb4 -0.01200 -0.00170 -0.00122
Nb5 -0.00834 -0.00356 -0.00061
Nb6 -0.01276 -0.00043 -0.00617
Nb7 0.04502 0.00701 0.00724
Nb8 0.10163 -0.05196 0.06090
Eu1 -0.01118 -0.00713 -0.00124
Eu2 -0.01141 -0.00177 -0.00354
Eu3 -0.01118 0.00708 -0.00125
Eu4 -0.01168 -0.00086 0.00056
Eu5 -0.01027 -0.00029 -0.00097
Eu6 -0.00992 0.00041 -0.00102

O22 moved by 0.00120 0.00000 -0.01495
O1 -0.00386 -0.00064 -0.00016
O2 0.00463 0.00683 -0.00554
O3 0.00084 -0.00372 0.00466
O4 -0.00812 0.00736 0.00636
O5 -0.00118 -0.00816 0.00221
O6 -0.00403 0.00220 0.00134
O7 -0.00273 -0.00994 -0.00391
O8 0.00307 0.00527 -0.00965
O9 0.00462 -0.00681 -0.00554
O10 -0.00387 0.00052 -0.00008
O11 -0.00782 -0.00660 0.00600
O12 0.00168 -0.00434 -0.00465
O13 -0.00263 0.00954 -0.00379
O14 -0.00436 0.00475 -0.00094
O15 -0.00120 0.00810 0.00234
O16 -0.00406 -0.00218 0.00117
O17 0.01070 0.01982 -0.02589
O18 0.00243 0.00324 -0.00896
O19 -0.00126 -0.00052 0.00083
O20 -0.00132 -0.00053 0.00191
O21 0.00700 0.00174 -0.00221
O22 0.05467 -0.03056 0.13193
O23 -0.00369 -0.00180 -0.00093
O24 -0.00125 0.00059 -0.00165
O25 0.00442 -0.00568 0.01049
O26 0.00797 -0.00986 0.00145
O27 -0.00171 0.00058 0.00108
O28 -0.00129 0.00050 0.00087
O29 -0.00379 0.00124 -0.00069
O30 -0.00127 -0.00054 -0.00156
O31 -0.01106 -0.00285 -0.00919
O32 0.00862 0.00462 -0.03168
Cr1 0.00093 0.00137 0.00511
Cr2 0.00313 0.00271 -0.00349
Nb1 0.00105 0.00146 -0.00020
Nb2 0.00309 -0.00356 0.00124
Nb3 0.00564 0.00173 0.00069
Nb4 0.00564 -0.00167 0.00095
Nb5 0.00486 -0.00275 -0.00073
Nb6 0.00423 0.00237 -0.00048
Nb7 -0.05704 0.04410 -0.04818
Nb8 -0.01098 -0.00539 0.01356
Eu1 0.00326 -0.00713 0.00036
Eu2 -0.00026 -0.01458 -0.01525
Eu3 0.00330 0.00708 0.00039
Eu4 -0.01557 -0.00806 -0.01095
Eu5 0.00418 -0.00032 0.00054
Eu6 0.00439 0.00044 0.00083

O22 moved by -0.00120 0.00000 0.01495
O1 -0.00035 -0.00044 -0.00087
O2 0.00813 0.00703 -0.00623
O3 0.00346 0.00265 -0.00370
O4 -0.00457 0.00651 0.00540
O5 0.00265 -0.00980 0.00378
O6 -0.00021 0.00057 0.00291
O7 0.00136 -0.00799 -0.00204
O8 0.00134 -0.00253 0.00557
O9 0.00814 -0.00702 -0.00624
O10 -0.00035 0.00030 -0.00078
O11 -0.00487 -0.00721 0.00575
O12 0.00262 0.00531 0.00560
O13 0.00129 0.00824 -0.00244
O14 0.00867 -0.00753 -0.00306
O15 0.00263 0.00974 0.00392
O16 -0.00023 -0.00054 0.00274
O17 -0.01191 -0.02052 0.02474
O18 -0.00223 -0.00362 0.00722
O19 0.00222 -0.00055 0.00033
O20 0.00122 0.00058 0.00016
O21 -0.00297 -0.00273 0.00172
O22 -0.05728 0.03295 -0.13250
O23 -0.00037 0.00077 0.00135
O24 0.00253 0.00234 -0.00034
O25 -0.00436 0.00561 -0.01260
O26 -0.00890 0.01070 -0.00282
O27 0.00161 -0.00060 0.00099
O28 0.00214 0.00040 0.00029
O29 -0.00028 -0.00022 0.00109
O30 0.00255 -0.00222 -0.00021
O31 0.01509 0.00398 0.00886
O32 -0.01015 -0.00805 0.03356
Cr1 -0.00095 -0.00176 -0.00515
Cr2 -0.00323 -0.00231 0.00357
Nb1 -0.00449 0.00197 -0.00024
Nb2 -0.00647 0.00020 -0.00216
Nb3 -0.00242 0.00174 -0.00029
Nb4 -0.00243 -0.00168 -0.00004
Nb5 -0.00340 -0.00223 -0.00157
Nb6 -0.00279 0.00260 -0.00193
Nb7 0.05548 -0.04858 0.05123
Nb8 0.00991 0.01052 -0.01116
Eu1 -0.00333 -0.00724 -0.00036
Eu2 -0.00117 0.01358 0.01486
Eu3 -0.00339 0.00713 -0.00040
Eu4 0.01468 0.00984 0.01165
Eu5 -0.00238 -0.00034 -0.00023
Eu6 -0.00224 0.00044 0.00007

O22 moved by 0.00000 -0.01500 0.00000
O1 0.00091 -0.00036 -0.00111
O2 0.00942 0.00710 -0.00652
O3 0.00174 -0.00506 0.00315
O4 -0.00366 0.00641 0.00482
O5 0.00403 -0.01039 0.00432
O6 0.00120 -0.00003 0.00350
O7 0.00301 -0.00737 -0.00119
O8 0.00381 0.00636 -0.00548
O9 0.00939 -0.00709 -0.00651
O10 0.00090 0.00023 -0.00103
O11 -0.00325 -0.00697 0.00601
O12 0.00670 -0.00448 -0.00609
O13 0.00217 0.00785 -0.00214
O14 0.01185 -0.00287 0.00555
O15 0.00404 0.01034 0.00448
O16 0.00117 0.00005 0.00334
O17 -0.01756 -0.02010 0.02232
O18 -0.00080 -0.02097 0.01291
O19 0.00348 -0.00057 0.00012
O20 0.00251 0.00057 -0.00013
O21 -0.00682 -0.00324 0.00350
O22 -0.14761 0.25747 -0.04083
O23 0.00060 0.00160 0.00163
O24 0.00393 0.00299 0.00017
O25 0.00891 -0.00799 -0.01889
O26 -0.01011 -0.05411 -0.00907
O27 0.00264 -0.00067 0.00038
O28 0.00339 0.00039 0.00014
O29 0.00093 -0.00067 0.00167
O30 0.00390 -0.00284 0.00025
O31 0.00877 0.01683 0.00836
O32 -0.01913 -0.01879 -0.00700
Cr1 -0.00429 -0.00551 -0.00331
Cr2 -0.00288 -0.00115 0.00561
Nb1 -0.00650 0.00166 -0.00131
Nb2 -0.00997 0.00076 -0.00273
Nb3 -0.00534 0.00177 -0.00067
Nb4 -0.00535 -0.00170 -0.00040
Nb5 -0.00626 -0.00237 -0.00211
Nb6 -0.00552 0.00287 -0.00203
Nb7 0.14328 -0.14778 0.05369
Nb8 0.02485 0.03435 -0.00150
Eu1 -0.00578 -0.00720 -0.00051
Eu2 0.00882 0.00251 0.00146
Eu3 -0.00573 0.00704 -0.00077
Eu4 -0.00035 -0.02899 -0.02520
Eu5 -0.00479 -0.00033 -0.00058
Eu6 -0.00461 0.00043 -0.00028

O22 moved by 0.00000 0.01500 0.00000
O1 -0.00516 -0.00071 0.00011
O2 0.00331 0.00674 -0.00529
O3 0.00249 0.00385 -0.00207
O4 -0.00906 0.00742 0.00698
O5 -0.00259 -0.00759 0.00161
O6 -0.00544 0.00282 0.00076
O7 -0.00443 -0.01060 -0.00472
O8 0.00040 -0.00348 0.00120
O9 0.00331 -0.00673 -0.00530
O10 -0.00517 0.00059 0.00019
O11 -0.00942 -0.00685 0.00580
O12 -0.00234 0.00514 0.00676
O13 -0.00361 0.00998 -0.00411
O14 -0.00749 0.00024 -0.00936
O15 -0.00259 0.00749 0.00177
O16 -0.00547 -0.00280 0.00060
O17 0.01667 0.01895 -0.02377
O18 0.00100 0.02100 -0.01494
O19 -0.00253 -0.00052 0.00109
O20 -0.00266 -0.00052 0.00221
O21 0.01087 0.00229 -0.00393
O22 0.15454 -0.26045 0.04713
O23 -0.00468 -0.00266 -0.00124
O24 -0.00268 -0.00010 -0.00214
O25 -0.00880 0.00790 0.01696
O26 0.00921 0.05538 0.00833
O27 -0.00278 0.00065 0.00169
O28 -0.00257 0.00052 0.00107
O29 -0.00502 0.00172 -0.00129
O30 -0.00266 0.00012 -0.00199
O31 -0.00468 -0.01617 -0.00882
O32 0.01786 0.01632 0.00869
Cr1 0.00425 0.00512 0.00333
Cr2 0.00288 0.00156 -0.00563
Nb1 0.00321 0.00186 0.00090
Nb2 0.00663 -0.00412 0.00183
Nb3 0.00863 0.00173 0.00106
Nb4 0.00863 -0.00166 0.00130
Nb5 0.00780 -0.00264 -0.00018
Nb6 0.00704 0.00213 -0.00037
Nb7 -0.15484 0.14973 -0.05618
Nb8 -0.02620 -0.02934 0.00368
Eu1 0.00578 -0.00706 0.00051
Eu2 -0.00967 -0.00437 -0.00218
Eu3 0.00572 0.00713 0.00077
Eu4 -0.00114 0.02988 0.02535
Eu5 0.00661 -0.00030 0.00075
Eu6 0.00682 0.00043 0.00105

O22 moved by -0.01500 0.00000 -0.00003
O1 -0.00876 -0.00093 0.00084
O2 -0.00031 0.00653 -0.00456
O3 -0.00283 -0.00225 -0.00046
O4 -0.01307 0.00723 0.00721
O5 -0.00653 -0.00589 0.00000
O6 -0.00938 0.00453 -0.00085
O7 -0.00807 -0.01184 -0.00580
O8 -0.00966 0.00007 -0.00247
O9 -0.00032 -0.00652 -0.00456
O10 -0.00877 0.00080 0.00092
O11 -0.01252 -0.00737 0.00706
O12 -0.00077 -0.00054 0.00204
O13 -0.00790 0.01201 -0.00621
O14 -0.01217 0.00823 -0.01030
O15 -0.00653 0.00581 0.00016
O16 -0.00941 -0.00450 -0.00102
O17 0.03962 -0.00107 -0.01099
O18 -0.00053 0.02730 -0.02702
O19 -0.00606 -0.00055 0.00164
O20 -0.00565 -0.00165 0.00305
O21 0.00244 -0.01076 0.01031
O22 0.22819 -0.15402 0.07744
O23 -0.00862 -0.00418 -0.00276
O24 -0.00662 -0.00186 -0.00346
O25 -0.00949 0.01447 0.01844
O26 0.03094 0.00487 -0.00245
O27 -0.00596 0.00186 0.00248
O28 -0.00612 0.00056 0.00165
O29 -0.00815 0.00341 -0.00333
O30 -0.00663 0.00193 -0.00337
O31 -0.01839 -0.00818 -0.01892
O32 0.03033 0.01728 0.01270
Cr1 0.00969 0.00336 0.00624
Cr2 0.01100 0.00380 -0.00588
Nb1 0.01493 0.00490 0.00140
Nb2 0.01148 -0.00435 0.00434
Nb3 0.01696 0.00171 0.00207
Nb4 0.01695 -0.00165 0.00233
Nb5 0.01572 -0.00273 0.00082
Nb6 0.01523 0.00228 0.00100
Nb7 -0.17641 0.11391 -0.04865
Nb8 -0.05658 -0.01274 0.00058
Eu1 0.01258 -0.00712 0.00141
Eu2 -0.02963 -0.00753 -0.00732
Eu3 0.01255 0.00704 0.00137
Eu4 -0.03377 0.00425 -0.00043
Eu5 0.01339 -0.00028 0.00150
Eu6 0.01361 0.00040 0.00180

O22 moved by 0.01500 0.00000 0.00003
O1 0.00455 -0.00014 -0.00186
O2 0.01307 0.00730 -0.00725
O3 0.00712 0.00122 0.00150
O4 0.00039 0.00662 0.00458
O5 0.00798 -0.01211 0.00595
O6 0.00516 -0.00173 0.00511
O7 0.00667 -0.00612 -0.00012
O8 0.01406 0.00277 -0.00190
O9 0.01304 -0.00732 -0.00724
O10 0.00454 0.00002 -0.00178
O11 -0.00017 -0.00642 0.00476
O12 0.00497 0.00135 -0.00118
O13 0.00648 0.00581 -0.00001
O14 0.01677 -0.01117 0.00657
O15 0.00799 0.01202 0.00611
O16 0.00513 0.00175 0.00495
O17 -0.04050 -0.00032 0.00998
O18 0.00049 -0.02679 0.02455
O19 0.00703 -0.00053 -0.00045
O20 0.00552 0.00171 -0.00096
O21 0.00169 0.00959 -0.01061
O22 -0.22422 0.14833 -0.07171
O23 0.00454 0.00314 0.00317
O24 0.00786 0.00475 0.00148
O25 0.00947 -0.01431 -0.02027
O26 -0.03170 -0.00433 0.00113
O27 0.00583 -0.00189 -0.00041
O28 0.00697 0.00035 -0.00046
O29 0.00407 -0.00238 0.00372
O30 0.00787 -0.00464 0.00161
O31 0.02214 0.00909 0.01819
O32 -0.03158 -0.01976 -0.01091
Cr1 -0.00975 -0.00370 -0.00614
Cr2 -0.01106 -0.00337 0.00577
Nb1 -0.01828 -0.00143 -0.00180
Nb2 -0.01479 0.00104 -0.00531
Nb3 -0.01371 0.00175 -0.00168
Nb4 -0.01372 -0.00168 -0.00143
Nb5 -0.01421 -0.00225 -0.00310
Nb6 -0.01374 0.00269 -0.00340
Nb7 0.16892 -0.10943 0.04658
Nb8 0.05449 0.01746 0.00196
Eu1 -0.01261 -0.00714 -0.00146
Eu2 0.02859 0.00609 0.00684
Eu3 -0.01259 0.00714 -0.00138
Eu4 0.03231 -0.00313 0.00052
Eu5 -0.01162 -0.00035 -0.00127
Eu6 -0.01145 0.00046 -0.00097

O25 moved by 0.00120 0.00000 -0.01495
O1 0.00009 -0.00038 -0.00096
O2 0.00857 0.00705 -0.00634
O3 0.00454 -0.00054 0.00003
O4 -0.00413 0.00677 0.00543
O5 0.00311 -0.01001 0.00394
O6 0.00026 0.00035 0.00310
O7 0.00168 -0.00797 -0.00200
O8 0.00428 0.00177 -0.00168
O9 0.00855 -0.00704 -0.00635
O10 0.00007 0.00029 -0.00086
O11 -0.00413 -0.00678 0.00545
O12 0.00450 0.00085 0.00004
O13 0.00166 0.00787 -0.00213
O14 0.00459 -0.00288 -0.00088
O15 0.00311 0.00993 0.00410
O16 0.00023 -0.00037 0.00295
O17 0.01103 0.02077 -0.03882
O18 -0.00266 0.00622 -0.03047
O19 0.00228 -0.00071 0.00050
O20 -0.00348 -0.00026 0.00351
O21 -0.00500 -0.00404 0.00611
O22 0.01961 -0.01737 0.01410
O23 0.00682 0.01208 -0.00220
O24 0.00256 0.00233 -0.00065
O25 -0.11430 0.00740 0.19245
O26 0.01371 0.01253 0.01099
O27 0.00713 -0.00012 -0.00496
O28 0.00319 0.00029 -0.00022
O29 -0.00866 -0.00188 0.00323
O30 0.00309 -0.00274 0.00030
O31 -0.01554 -0.01530 -0.03818
O32 -0.02638 -0.01535 -0.00937
Cr1 0.01411 0.00046 -0.02169
Cr2 0.00872 0.00353 -0.00254
Nb1 -0.00694 0.00180 -0.00056
Nb2 -0.00654 -0.00178 -0.00120
Nb3 -0.00341 0.00174 -0.00041
Nb4 -0.00343 -0.00168 -0.00016
Nb5 -0.00071 -0.00385 0.00444
Nb6 -0.00651 0.00159 -0.00787
Nb7 0.04475 -0.02850 -0.08015
Nb8 0.05156 0.01932 0.00281
Eu1 -0.00414 -0.00712 -0.00045
Eu2 -0.00476 0.00102 0.00439
Eu3 -0.00412 0.00708 -0.00046
Eu4 -0.00264 0.00350 -0.00595
Eu5 -0.00312 -0.00023 -0.00025
Eu6 -0.00313 0.00038 -0.00011

O25 moved by -0.00120 0.00000 0.01495
O1 -0.00429 -0.00068 -0.00006
O2 0.00420 0.00677 -0.00549
O3 -0.00026 -0.00052 0.00097
O4 -0.00854 0.00705 0.00638
O5 -0.00164 -0.00800 0.00199
O6 -0.00448 0.00243 0.00117
O7 -0.00308 -0.01002 -0.00390
O8 0.00003 0.00103 -0.00256
O9 0.00417 -0.00679 -0.00548
O10 -0.00429 0.00052 0.00002
O11 -0.00852 -0.00702 0.00637
O12 -0.00019 -0.00002 0.00079
O13 -0.00308 0.00994 -0.00408
O14 -0.00024 0.00009 -0.00303
O15 -0.00162 0.00790 0.00215
O16 -0.00450 -0.00237 0.00099
O17 -0.01140 -0.02138 0.03701
O18 0.00268 -0.00573 0.02850
O19 -0.00130 -0.00037 0.00069
O20 0.00338 0.00023 -0.00135
O21 0.00895 0.00318 -0.00670
O22 -0.02045 0.01980 -0.01151
O23 -0.01089 -0.01305 0.00246
O24 -0.00126 0.00059 -0.00130
O25 0.10832 -0.00513 -0.18733
O26 -0.01493 -0.01181 -0.01170
O27 -0.00730 0.00006 0.00699
O28 -0.00231 0.00063 0.00142
O29 0.00461 0.00305 -0.00274
O30 -0.00180 0.00000 -0.00204
O31 0.01903 0.01562 0.03720
O32 0.02488 0.01254 0.01127
Cr1 -0.01535 -0.00213 0.02279
Cr2 -0.00839 -0.00300 0.00231
Nb1 0.00353 0.00169 0.00014
Nb2 0.00316 -0.00156 0.00030
Nb3 0.00662 0.00174 0.00081
Nb4 0.00662 -0.00167 0.00105
Nb5 0.00215 -0.00115 -0.00678
Nb6 0.00793 0.00341 0.00547
Nb7 -0.03983 0.02181 0.07380
Nb8 -0.05187 -0.01354 0.00024
Eu1 0.00409 -0.00708 0.00044
Eu2 0.00285 -0.00163 -0.00460
Eu3 0.00407 0.00708 0.00046
Eu4 0.00040 -0.00262 0.00515
Eu5 0.00486 -0.00041 0.00044
Eu6 0.00527 0.00049 0.00091

O25 moved by 0.00000 -0.01500 0.00000
O1 -0.00378 -0.00065 -0.00020
O2 0.00471 0.00684 -0.00556
O3 -0.00008 0.00005 0.00118
O4 -0.00802 0.00698 0.00621
O5 -0.00108 -0.00821 0.00224
O6 -0.00391 0.00216 0.00138
O7 -0.00249 -0.00976 -0.00374
O8 0.00040 0.00004 -0.00309
O9 0.00470 -0.00682 -0.00556
O10 -0.00375 0.00050 -0.00012
O11 -0.00799 -0.00706 0.00622
O12 0.00101 0.00080 0.00061
O13 -0.00250 0.00965 -0.00383
O14 0.00014 -0.00114 -0.00245
O15 -0.00107 0.00814 0.00240
O16 -0.00396 -0.00212 0.00120
O17 0.01060 0.00979 -0.01619
O18 0.00269 -0.00132 -0.00666
O19 -0.00047 -0.00034 0.00069
O20 0.00520 -0.00082 0.00121
O21 0.01331 -0.06276 0.00968
O22 0.01377 -0.00642 -0.00361
O23 -0.01156 -0.01139 0.00575
O24 -0.00126 0.00078 -0.00172
O25 0.06624 0.17331 0.00849
O26 -0.03872 -0.00339 0.00896
O27 -0.00012 0.00421 0.00112
O28 -0.00150 0.00044 0.00101
O29 -0.00758 -0.00218 -0.00590
O30 -0.00107 -0.00081 -0.00158
O31 0.00796 -0.00086 0.00530
O32 -0.02730 -0.02201 -0.00468
Cr1 -0.03444 -0.04859 0.01449
Cr2 -0.00880 0.01054 -0.00487
Nb1 0.00182 0.00160 0.00009
Nb2 0.00245 -0.00179 0.00022
Nb3 0.00542 0.00173 0.00064
Nb4 0.00542 -0.00166 0.00093
Nb5 0.00403 -0.00537 -0.00091
Nb6 0.00269 0.00561 0.00492
Nb7 -0.01153 -0.04583 -0.01175
Nb8 0.01730 0.00533 -0.00223
Eu1 0.00310 -0.00714 0.00035
Eu2 0.00156 0.00141 -0.00027
Eu3 0.00309 0.00709 0.00034
Eu4 -0.00268 0.00127 -0.00199
Eu5 0.00391 -0.00026 0.00032
Eu6 0.00417 0.00043 0.00094

O25 moved by 0.00000 0.01500 0.00000
O1 -0.00047 -0.00043 -0.00085
O2 0.00802 0.00701 -0.00624
O3 0.00433 -0.00114 -0.00015
O4 -0.00469 0.00688 0.00558
O5 0.00249 -0.00975 0.00371
O6 -0.00034 0.00062 0.00285
O7 0.00106 -0.00821 -0.00220
O8 0.00385 0.00274 -0.00113
O9 0.00799 -0.00703 -0.00622
O10 -0.00051 0.00033 -0.00076
O11 -0.00470 -0.00675 0.00558
O12 0.00324 0.00003 0.00028
O13 0.00106 0.00817 -0.00243
O14 0.00418 -0.00159 -0.00145
O15 0.00251 0.00968 0.00387
O16 -0.00036 -0.00060 0.00269
O17 -0.01175 -0.01133 0.01503
O18 -0.00262 0.00120 0.00490
O19 0.00144 -0.00075 0.00051
O20 -0.00533 0.00084 0.00086
O21 -0.00956 0.06205 -0.01016
O22 -0.01503 0.00949 0.00543
O23 0.00733 0.01025 -0.00531
O24 0.00249 0.00211 -0.00026
O25 -0.06473 -0.17457 -0.01449
O26 0.03838 0.00393 -0.01035
O27 0.00001 -0.00417 0.00095
O28 0.00233 0.00046 0.00019
O29 0.00345 0.00329 0.00626
O30 0.00229 -0.00191 -0.00020
O31 -0.00370 0.00206 -0.00557
O32 0.02677 0.01996 0.00654
Cr1 0.03147 0.04600 -0.01285
Cr2 0.00887 -0.01017 0.00501
Nb1 -0.00511 0.00188 -0.00048
Nb2 -0.00574 -0.00155 -0.00113
Nb3 -0.00213 0.00173 -0.00026
Nb4 -0.00214 -0.00168 -0.00001
Nb5 -0.00253 0.00040 -0.00139
Nb6 -0.00114 -0.00059 -0.00726
Nb7 0.01021 0.04193 0.01431
Nb8 -0.01815 0.00171 0.00630
Eu1 -0.00308 -0.00714 -0.00036
Eu2 -0.00336 -0.00200 -0.00006
Eu3 -0.00310 0.00709 -0.00034
Eu4 0.00058 -0.00052 0.00116
Eu5 -0.00209 -0.00035 -0.00002
Eu6 -0.00198 0.00040 -0.00007

O25 moved by -0.01500 0.00000 -0.00003
O1 -0.00731 -0.00085 0.00055
O2 0.00114 0.00661 -0.00486
O3 -0.00343 0.00024 0.00152
O4 -0.01158 0.00721 0.00697
O5 -0.00494 -0.00657 0.00065
O6 -0.00779 0.00384 -0.00020
O7 -0.00637 -0.01143 -0.00530
O8 -0.00324 -0.00132 -0.00392
O9 0.00112 -0.00660 -0.00485
O10 -0.00730 0.00070 0.00062
O11 -0.01161 -0.00723 0.00695
O12 -0.00323 0.00041 0.00166
O13 -0.00635 0.01132 -0.00541
O14 -0.00354 0.00070 -0.00440
O15 -0.00494 0.00649 0.00081
O16 -0.00783 -0.00382 -0.00037
O17 -0.00870 -0.01258 0.00096
O18 0.01849 -0.00269 -0.00228
O19 -0.00396 -0.00018 0.00165
O20 -0.00352 0.00534 -0.00271
O21 0.02692 -0.01149 0.00783
O22 -0.00999 0.01017 0.00458
O23 -0.00772 -0.01455 0.00800
O24 -0.00528 -0.00128 -0.00313
O25 0.21961 0.06671 -0.09357
O26 -0.05122 -0.03320 0.00837
O27 -0.00826 0.00005 0.00769
O28 -0.00510 0.00059 0.00127
O29 -0.00862 -0.00792 -0.00816
O30 -0.00497 0.00124 -0.00259
O31 0.03200 0.01577 0.02279
O32 -0.00129 -0.00059 0.00309
Cr1 -0.05639 -0.01648 0.00500
Cr2 -0.02010 -0.00116 0.00308
Nb1 0.01021 0.00152 0.00104
Nb2 0.01046 -0.00157 0.00106
Nb3 0.01360 0.00172 0.00165
Nb4 0.01360 -0.00165 0.00193
Nb5 0.01201 -0.00240 -0.00118
Nb6 0.01289 0.00186 0.00264
Nb7 -0.08839 0.00832 0.04619
Nb8 -0.05603 -0.00331 -0.01063
Eu1 0.00981 -0.00713 0.00107
Eu2 0.00668 0.00078 -0.00349
Eu3 0.00980 0.00709 0.00109
Eu4 0.00905 -0.00291 0.00363
Eu5 0.01073 -0.00021 0.00105
Eu6 0.01090 0.00039 0.00168

O25 moved by 0.01500 0.00000 0.00003
O1 0.00305 -0.00022 -0.00155
O2 0.01155 0.00723 -0.00691
O3 0.00761 -0.00132 -0.00051
O4 -0.00118 0.00665 0.00482
O5 0.00632 -0.01137 0.00529
O6 0.00347 -0.00102 0.00443
O7 0.00492 -0.00654 -0.00066
O8 0.00746 0.00413 -0.00036
O9 0.01155 -0.00722 -0.00692
O10 0.00302 0.00012 -0.00146
O11 -0.00114 -0.00660 0.00485
O12 0.00743 0.00039 -0.00082
O13 0.00491 0.00651 -0.00085
O14 0.00784 -0.00346 0.00048
O15 0.00632 0.01131 0.00543
O16 0.00346 0.00103 0.00427
O17 0.00779 0.01146 -0.00202
O18 -0.01834 0.00259 0.00029
O19 0.00489 -0.00089 -0.00045
O20 0.00334 -0.00519 0.00471
O21 -0.02248 0.01025 -0.00829
O22 0.00890 -0.00743 -0.00275
O23 0.00357 0.01327 -0.00743
O24 0.00648 0.00415 0.00113
O25 -0.21981 -0.06429 0.09369
O26 0.05199 0.03522 -0.00989
O27 0.00795 -0.00007 -0.00547
O28 0.00589 0.00032 -0.00009
O29 0.00435 0.00874 0.00838
O30 0.00618 -0.00394 0.00082
O31 -0.02786 -0.01476 -0.02322
O32 -0.00015 -0.00235 -0.00145
Cr1 0.05354 0.01307 -0.00325
Cr2 0.01976 0.00169 -0.00321
Nb1 -0.01343 0.00196 -0.00144
Nb2 -0.01368 -0.00177 -0.00198
Nb3 -0.01021 0.00175 -0.00123
Nb4 -0.01022 -0.00170 -0.00099
Nb5 -0.01041 -0.00261 -0.00114
Nb6 -0.01132 0.00312 -0.00497
Nb7 0.08835 -0.01422 -0.04810
Nb8 0.05484 0.00966 0.01375
Eu1 -0.00974 -0.00720 -0.00107
Eu2 -0.00843 -0.00144 0.00338
Eu3 -0.00974 0.00711 -0.00110
Eu4 -0.01113 0.00382 -0.00449
Eu5 -0.00884 -0.00044 -0.00083
Eu6 -0.00862 0.00049 -0.00085

O26 moved by 0.00120 0.00000 -0.01495
O1 -0.00068 -0.00046 -0.00080
O2 0.00780 0.00702 -0.00617
O3 0.00682 -0.00375 0.00409
O4 -0.00467 0.00727 0.00561
O5 0.00227 -0.00963 0.00363
O6 -0.00058 0.00073 0.00276
O7 0.00086 -0.00828 -0.00232
O8 0.00382 0.00793 -0.00753
O9 0.00781 -0.00700 -0.00618
O10 -0.00069 0.00033 -0.00071
O11 -0.00494 -0.00655 0.00568
O12 0.00391 -0.00291 -0.00524
O13 0.00078 0.00811 -0.00252
O14 0.00169 0.00106 0.00262
O15 0.00225 0.00958 0.00376
O16 -0.00060 -0.00070 0.00259
O17 0.00385 0.00036 -0.07975
O18 0.00225 0.01650 -0.03959
O19 0.00185 -0.00052 0.00032
O20 0.00132 0.00018 0.00092
O21 0.01357 -0.01203 0.01058
O22 -0.00485 -0.00644 0.00230
O23 -0.00095 -0.00022 0.00029
O24 0.00218 0.00216 -0.00044
O25 0.01346 0.01279 0.01003
O26 -0.08995 0.03992 0.19209
O27 0.00104 -0.00056 0.00009
O28 0.00186 0.00049 0.00035
O29 -0.00056 -0.00051 0.00025
O30 0.00218 -0.00209 -0.00037
O31 -0.01585 -0.01097 -0.01955
O32 -0.01404 -0.02532 -0.02621
Cr1 -0.00205 0.00146 0.00946
Cr2 -0.00213 0.00412 -0.00484
Nb1 -0.00554 0.00243 0.00037
Nb2 -0.00373 -0.00323 -0.00089
Nb3 -0.00164 0.00175 -0.00019
Nb4 -0.00165 -0.00168 0.00006
Nb5 -0.00218 -0.00283 -0.00170
Nb6 -0.00272 0.00237 -0.00149
Nb7 0.03357 0.00018 0.00500
Nb8 0.03175 -0.03374 -0.02973
Eu1 -0.00272 -0.00717 -0.00030
Eu2 0.01653 0.00456 -0.01093
Eu3 -0.00269 0.00709 -0.00026
Eu4 0.00535 0.00810 -0.01510
Eu5 -0.00179 -0.00033 -0.00016
Eu6 -0.00157 0.00045 0.00013

O26 moved by -0.00120 0.00000 0.01495
O1 -0.00357 -0.00063 -0.00020
O2 0.00491 0.00683 -0.00562
O3 -0.00278 0.00272 -0.00298
O4 -0.00808 0.00658 0.00618
O5 -0.00085 -0.00833 0.00231
O6 -0.00370 0.00207 0.00148
O7 -0.00230 -0.00970 -0.00362
O8 0.00052 -0.00501 0.00324
O9 0.00488 -0.00682 -0.00562
O10 -0.00358 0.00050 -0.00012
O11 -0.00779 -0.00728 0.00612
O12 0.00037 0.00373 0.00603
O13 -0.00222 0.00971 -0.00373
O14 0.00261 -0.00385 -0.00652
O15 -0.00083 0.00824 0.00248
O16 -0.00373 -0.00206 0.00132
O17 -0.00475 -0.00188 0.07821
O18 -0.00223 -0.01640 0.03767
O19 -0.00092 -0.00057 0.00089
O20 -0.00147 -0.00015 0.00117
O21 -0.00968 0.01118 -0.01138
O22 0.00372 0.00933 0.00006
O23 -0.00316 -0.00080 0.00008
O24 -0.00094 0.00073 -0.00154
O25 -0.01291 -0.01262 -0.01248
O26 0.09296 -0.04099 -0.19530
O27 -0.00118 0.00056 0.00199
O28 -0.00107 0.00042 0.00085
O29 -0.00358 0.00158 0.00013
O30 -0.00093 -0.00062 -0.00138
O31 0.01999 0.01208 0.01896
O32 0.01313 0.02340 0.02838
Cr1 0.00208 -0.00200 -0.00944
Cr2 0.00225 -0.00375 0.00490
Nb1 0.00225 0.00100 -0.00085
Nb2 0.00047 -0.00009 0.00001
Nb3 0.00498 0.00174 0.00060
Nb4 0.00497 -0.00167 0.00086
Nb5 0.00374 -0.00217 -0.00058
Nb6 0.00427 0.00263 -0.00090
Nb7 -0.03656 -0.00658 -0.00389
Nb8 -0.03809 0.04098 0.03642
Eu1 0.00276 -0.00713 0.00031
Eu2 -0.01694 -0.00413 0.00935
Eu3 0.00271 0.00709 0.00027
Eu4 -0.00715 -0.00801 0.01486
Eu5 0.00363 -0.00031 0.00035
Eu6 0.00380 0.00043 0.00067

O26 moved by 0.00000 -0.01500 0.00000
O1 -0.00216 -0.00054 -0.00050
O2 0.00632 0.00692 -0.00589
O3 0.00793 0.00216 -0.00215
O4 -0.00592 0.00727 0.00619
O5 0.00068 -0.00898 0.00295
O6 -0.00218 0.00142 0.00211
O7 -0.00097 -0.00915 -0.00324
O8 0.00303 -0.00368 0.00307
O9 0.00632 -0.00691 -0.00590
O10 -0.00217 0.00041 -0.00041
O11 -0.00667 -0.00666 0.00550
O12 -0.00033 0.00522 0.00363
O13 -0.00060 0.00873 -0.00293
O14 0.00052 -0.00578 -0.00532
O15 0.00068 0.00889 0.00310
O16 -0.00220 -0.00140 0.00194
O17 -0.00250 0.00878 -0.00203
O18 0.01210 0.01066 -0.02113
O19 0.00048 -0.00049 0.00062
O20 0.00029 0.00023 0.00090
O21 0.01558 -0.01199 0.00208
O22 0.00407 -0.05378 -0.00921
O23 -0.00236 -0.00261 0.00091
O24 0.00053 0.00139 -0.00105
O25 -0.03429 -0.00349 0.00849
O26 0.01725 0.16963 0.04181
O27 -0.00020 -0.00003 0.00120
O28 0.00038 0.00052 0.00056
O29 -0.00231 -0.00100 -0.00104
O30 0.00062 -0.00138 -0.00086
O31 -0.01535 -0.01540 -0.01376
O32 -0.00027 -0.02082 -0.01914
Cr1 0.00072 0.00767 0.00208
Cr2 -0.00441 0.00755 -0.00489
Nb1 -0.00318 0.00185 0.00180
Nb2 0.00054 -0.00256 -0.00149
Nb3 0.00173 0.00174 0.00022
Nb4 0.00173 -0.00167 0.00046
Nb5 0.00112 -0.00296 -0.00109
Nb6 0.00044 0.00229 -0.00098
Nb7 0.01487 -0.02510 0.00989
Nb8 0.00367 -0.04819 -0.00363
Eu1 0.00007 -0.00707 -0.00010
Eu2 -0.01059 -0.01653 0.01606
Eu3 0.00009 0.00712 0.00013
Eu4 -0.00524 -0.00241 -0.00946
Eu5 0.00097 -0.00030 0.00009
Eu6 0.00117 0.00044 0.00043

O26 moved by 0.00000 0.01500 0.00000
O1 -0.00207 -0.00054 -0.00051
O2 0.00642 0.00693 -0.00591
O3 -0.00373 -0.00317 0.00316
O4 -0.00680 0.00657 0.00561
O5 0.00076 -0.00900 0.00299
O6 -0.00208 0.00138 0.00214
O7 -0.00044 -0.00881 -0.00269
O8 0.00127 0.00646 -0.00723
O9 0.00639 -0.00691 -0.00590
O10 -0.00208 0.00041 -0.00043
O11 -0.00602 -0.00717 0.00630
O12 0.00461 -0.00442 -0.00282
O13 -0.00083 0.00909 -0.00331
O14 0.00385 0.00298 0.00142
O15 0.00078 0.00894 0.00315
O16 -0.00211 -0.00136 0.00198
O17 0.00159 -0.00963 0.00053
O18 -0.01202 -0.01048 0.01922
O19 0.00048 -0.00059 0.00059
O20 -0.00043 -0.00018 0.00118
O21 -0.01159 0.01095 -0.00241
O22 -0.00518 0.05571 0.01065
O23 -0.00171 0.00157 -0.00052
O24 0.00073 0.00151 -0.00092
O25 0.03417 0.00384 -0.01045
O26 -0.01699 -0.16590 -0.04209
O27 0.00007 0.00000 0.00087
O28 0.00045 0.00039 0.00064
O29 -0.00177 0.00204 0.00143
O30 0.00064 -0.00133 -0.00089
O31 0.01923 0.01611 0.01330
O32 -0.00111 0.01823 0.02127
Cr1 -0.00078 -0.00806 -0.00206
Cr2 0.00439 -0.00712 0.00489
Nb1 -0.00014 0.00162 -0.00223
Nb2 -0.00384 -0.00077 0.00057
Nb3 0.00154 0.00174 0.00018
Nb4 0.00154 -0.00168 0.00046
Nb5 0.00039 -0.00203 -0.00120
Nb6 0.00107 0.00270 -0.00142
Nb7 -0.01745 0.01871 -0.00926
Nb8 -0.00597 0.05293 0.00699
Eu1 -0.00009 -0.00721 0.00010
Eu2 0.00945 0.01620 -0.01691
Eu3 -0.00011 0.00706 -0.00013
Eu4 0.00372 0.00222 0.00918
Eu5 0.00083 -0.00033 0.00011
Eu6 0.00100 0.00043 0.00037

O26 moved by -0.01500 0.00000 -0.00003
O1 -0.00814 -0.00090 0.00071
O2 0.00031 0.00658 -0.00466
O3 -0.01997 0.00647 0.00447
O4 -0.01315 0.00657 0.00709
O5 -0.00585 -0.00616 0.00031
O6 -0.00870 0.00422 -0.00058
O7 -0.00709 -0.01193 -0.00576
O8 -0.00084 -0.00245 -0.00325
O9 0.00031 -0.00655 -0.00467
O10 -0.00814 0.00076 0.00079
O11 -0.01242 -0.00788 0.00730
O12 -0.00201 0.00220 0.00180
O13 -0.00720 0.01185 -0.00569
O14 -0.00253 -0.00164 -0.00378
O15 -0.00586 0.00610 0.00046
O16 -0.00873 -0.00419 -0.00074
O17 0.02846 0.00155 0.00580
O18 -0.00829 -0.01118 0.00954
O19 -0.00535 -0.00054 0.00151
O20 -0.00448 -0.00094 0.00246
O21 -0.00516 0.00752 0.00026
O22 0.03062 -0.00809 0.01205
O23 -0.00873 -0.00548 -0.00129
O24 -0.00591 -0.00153 -0.00324
O25 -0.05233 -0.03920 0.00944
O26 0.22265 0.01750 -0.07537
O27 -0.00557 0.00192 0.00335
O28 -0.00562 0.00049 0.00157
O29 -0.00740 0.00304 -0.00341
O30 -0.00591 0.00164 -0.00315
O31 -0.00093 -0.00270 -0.00317
O32 0.03946 0.01576 0.01535
Cr1 0.00873 0.00294 -0.00603
Cr2 0.00615 -0.00207 0.00040
Nb1 0.01174 -0.00154 -0.00364
Nb2 0.01276 0.00093 0.00310
Nb3 0.01550 0.00171 0.00189
Nb4 0.01550 -0.00165 0.00216
Nb5 0.01381 -0.00239 0.00026
Nb6 0.01413 0.00260 0.00144
Nb7 -0.07334 -0.00609 -0.00614
Nb8 -0.10461 0.03220 0.02654
Eu1 0.01142 -0.00728 0.00131
Eu2 -0.03699 0.00105 0.00162
Eu3 0.01130 0.00716 0.00117
Eu4 -0.02628 -0.01048 0.00730
Eu5 0.01223 -0.00030 0.00137
Eu6 0.01243 0.00042 0.00173

O26 moved by 0.01500 0.00000 0.00003
O1 0.00392 -0.00017 -0.00172
O2 0.01243 0.00727 -0.00712
O3 0.02473 -0.00772 -0.00352
O4 0.00046 0.00731 0.00468
O5 0.00729 -0.01180 0.00565
O6 0.00445 -0.00143 0.00483
O7 0.00569 -0.00601 -0.00018
O8 0.00509 0.00527 -0.00105
O9 0.01241 -0.00727 -0.00712
O10 0.00391 0.00005 -0.00164
O11 -0.00027 -0.00592 0.00448
O12 0.00626 -0.00141 -0.00095
O13 0.00581 0.00595 -0.00055
O14 0.00690 -0.00104 -0.00012
O15 0.00729 0.01173 0.00580
O16 0.00442 0.00145 0.00467
O17 -0.02942 -0.00254 -0.00709
O18 0.00822 0.01110 -0.01147
O19 0.00631 -0.00054 -0.00033
O20 0.00439 0.00100 -0.00040
O21 0.00914 -0.00845 -0.00067
O22 -0.03198 0.01128 -0.00991
O23 0.00462 0.00439 0.00174
O24 0.00717 0.00444 0.00126
O25 0.05086 0.03787 -0.01111
O26 -0.22009 -0.01692 0.07179
O27 0.00544 -0.00193 -0.00127
O28 0.00646 0.00042 -0.00039
O29 0.00333 -0.00202 0.00380
O30 0.00718 -0.00437 0.00139
O31 0.00519 0.00387 0.00301
O32 -0.04057 -0.01839 -0.01363
Cr1 -0.00872 -0.00325 0.00587
Cr2 -0.00625 0.00244 -0.00035
Nb1 -0.01507 0.00506 0.00330
Nb2 -0.01609 -0.00430 -0.00405
Nb3 -0.01223 0.00177 -0.00149
Nb4 -0.01225 -0.00170 -0.00124
Nb5 -0.01232 -0.00259 -0.00256
Nb6 -0.01264 0.00240 -0.00381
Nb7 0.07056 -0.00064 0.00657
Nb8 0.10015 -0.02464 -0.01978
Eu1 -0.01145 -0.00705 -0.00132
Eu2 0.03645 -0.00080 -0.00312
Eu3 -0.01134 0.00703 -0.00118
Eu4 0.02487 0.01071 -0.00769
Eu5 -0.01043 -0.00035 -0.00115
Eu6 -0.01025 0.00046 -0.00090

O29 moved by 0.00120 0.00000 -0.01495
O1 -0.00491 -0.00062 -0.00003
O2 0.00383 0.00682 -0.00538
O3 -0.00039 -0.00036 0.00101
O4 -0.00886 0.00708 0.00639
O5 -0.00201 -0.00782 0.00188
O6 -0.00480 0.00216 0.00113
O7 -0.00343 -0.01013 -0.00409
O8 -0.00058 0.00022 -0.00323
O9 0.00389 -0.00674 -0.00538
O10 -0.00435 0.00060 0.00008
O11 -0.00886 -0.00706 0.00639
O12 -0.00033 0.00029 0.00091
O13 -0.00343 0.01007 -0.00424
O14 -0.00057 -0.00022 -0.00310
O15 -0.00201 0.00773 0.00201
O16 -0.00484 -0.00283 0.00062
O17 -0.00144 -0.00125 -0.00067
O18 0.00820 -0.00624 -0.00340
O19 0.00141 0.00066 0.01084
O20 0.00605 0.00904 0.00844
O21 -0.00930 0.01037 -0.00177
O22 -0.00363 0.00269 0.00002
O23 0.00802 0.00504 -0.02149
O24 -0.01631 -0.00662 -0.01029
O25 -0.00768 -0.00562 0.00176
O26 -0.00356 -0.00076 -0.00090
O27 0.02056 -0.00481 -0.03366
O28 -0.00234 0.01243 -0.01740
O29 0.07885 -0.04139 0.20733
O30 0.01098 0.00305 -0.00244
O31 0.00462 0.00007 -0.02677
O32 -0.00305 -0.00259 -0.00032
Cr1 -0.01752 0.00411 -0.02566
Cr2 0.01109 -0.02624 -0.03377
Nb1 0.00408 0.00175 0.00048
Nb2 0.00409 -0.00170 0.00026
Nb3 0.00756 0.00174 0.00063
Nb4 0.00726 -0.00171 0.00141
Nb5 -0.07807 0.05799 -0.06478
Nb6 -0.02221 -0.01540 0.00757
Nb7 0.00509 0.00153 -0.00307
Nb8 0.00226 0.00144 0.01019
Eu1 0.00471 -0.00718 0.00053
Eu2 0.00366 -0.00047 0.00003
Eu3 0.00470 0.00710 0.00051
Eu4 0.00373 0.00039 0.00052
Eu5 0.00578 0.00098 -0.00431
Eu6 0.00408 0.00245 0.00523

O29 moved by -0.00120 0.00000 0.01495
O1 0.00067 -0.00044 -0.00098
O2 0.00890 0.00704 -0.00640
O3 0.00464 -0.00071 0.00000
O4 -0.00386 0.00678 0.00540
O5 0.00344 -0.01014 0.00406
O6 0.00054 0.00064 0.00313
O7 0.00200 -0.00782 -0.00185
O8 0.00484 0.00257 -0.00101
O9 0.00881 -0.00708 -0.00641
O10 0.00009 0.00022 -0.00092
O11 -0.00384 -0.00676 0.00540
O12 0.00459 0.00053 -0.00007
O13 0.00199 0.00775 -0.00201
O14 0.00489 -0.00253 -0.00083
O15 0.00344 0.01009 0.00424
O16 0.00054 0.00007 0.00330
O17 0.00050 0.00020 -0.00055
O18 -0.00809 0.00630 0.00137
O19 -0.00059 -0.00167 -0.00942
O20 -0.00606 -0.00892 -0.00645
O21 0.01335 -0.01141 0.00116
O22 0.00241 0.00019 0.00198
O23 -0.01211 -0.00652 0.02203
O24 0.01741 0.00941 0.00837
O25 0.00780 0.00562 -0.00404
O26 0.00275 0.00167 -0.00028
O27 -0.02070 0.00509 0.03566
O28 0.00326 -0.01176 0.01869
O29 -0.08387 0.03972 -0.21147
O30 -0.00981 -0.00575 0.00063
O31 -0.00018 0.00090 0.02674
O32 0.00181 -0.00013 0.00208
Cr1 0.02045 -0.00381 0.03152
Cr2 -0.00986 0.02530 0.03336
Nb1 -0.00739 0.00173 -0.00088
Nb2 -0.00739 -0.00166 -0.00118
Nb3 -0.00426 0.00175 -0.00023
Nb4 -0.00398 -0.00165 -0.00049
Nb5 0.07603 -0.05930 0.06116
Nb6 0.02394 0.02044 -0.00981
Nb7 -0.00661 -0.00654 0.00536
Nb8 -0.00379 0.00354 -0.00784
Eu1 -0.00470 -0.00713 -0.00053
Eu2 -0.00549 -0.00017 -0.00024
Eu3 -0.00470 0.00708 -0.00052
Eu4 -0.00595 0.00049 -0.00134
Eu5 -0.00399 -0.00163 0.00456
Eu6 -0.00185 -0.00158 -0.00443

O29 moved by 0.00000 -0.01500 0.00000
O1 0.00134 -0.00042 -0.00114
O2 0.00969 0.00711 -0.00654
O3 0.00543 -0.00072 -0.00015
O4 -0.00304 0.00673 0.00522
O5 0.00431 -0.01051 0.00444
O6 0.00140 0.00014 0.00345
O7 0.00289 -0.00744 -0.00151
O8 0.00573 0.00292 -0.00063
O9 0.00965 -0.00713 -0.00656
O10 0.00126 0.00004 -0.00126
O11 -0.00303 -0.00674 0.00522
O12 0.00547 0.00064 -0.00024
O13 0.00289 0.00735 -0.00166
O14 0.00574 -0.00292 -0.00048
O15 0.00432 0.01046 0.00462
O16 0.00123 0.00033 0.00360
O17 0.00447 -0.00265 -0.00049
O18 0.01416 -0.01086 -0.01262
O19 0.00842 -0.01200 -0.01035
O20 -0.01097 -0.06246 -0.00349
O21 0.01728 -0.00746 0.01200
O22 0.00227 0.00025 0.00195
O23 -0.01399 -0.01073 -0.00650
O24 0.00917 0.01776 0.00316
O25 -0.00824 -0.00277 -0.00415
O26 0.00212 -0.00108 -0.00146
O27 -0.01529 -0.00150 0.01526
O28 0.00369 -0.01531 0.01246
O29 -0.10950 0.19952 -0.04609
O30 -0.00961 -0.00407 0.00057
O31 0.00169 0.00903 0.00021
O32 0.00304 0.00078 0.00247
Cr1 0.00623 -0.03371 -0.01608
Cr2 0.02193 -0.03087 -0.00154
Nb1 -0.00927 0.00174 -0.00115
Nb2 -0.00925 -0.00167 -0.00136
Nb3 -0.00613 0.00170 -0.00061
Nb4 -0.00583 -0.00152 -0.00050
Nb5 0.06628 -0.07093 0.05787
Nb6 0.02957 0.03555 -0.00444
Nb7 -0.00223 0.00052 -0.00479
Nb8 -0.00899 0.00526 0.00576
Eu1 -0.00623 -0.00715 -0.00069
Eu2 -0.00722 -0.00056 -0.00115
Eu3 -0.00623 0.00712 -0.00069
Eu4 -0.00707 0.00042 -0.00067
Eu5 -0.00455 0.00038 0.00244
Eu6 -0.00496 -0.00260 -0.00172

O29 moved by 0.00000 0.01500 0.00000
O1 -0.00560 -0.00066 0.00012
O2 0.00301 0.00675 -0.00520
O3 -0.00119 -0.00036 0.00117
O4 -0.00969 0.00713 0.00654
O5 -0.00291 -0.00743 0.00152
O6 -0.00568 0.00265 0.00078
O7 -0.00432 -0.01051 -0.00447
O8 -0.00147 -0.00014 -0.00361
O9 0.00305 -0.00671 -0.00521
O10 -0.00554 0.00079 0.00041
O11 -0.00971 -0.00711 0.00655
O12 -0.00123 0.00018 0.00110
O13 -0.00430 0.01045 -0.00460
O14 -0.00142 0.00018 -0.00343
O15 -0.00293 0.00733 0.00163
O16 -0.00557 -0.00307 0.00030
O17 -0.00539 0.00154 -0.00068
O18 -0.01372 0.01078 0.01036
O19 -0.00761 0.01095 0.01163
O20 0.01077 0.06233 0.00550
O21 -0.01300 0.00649 -0.01228
O22 -0.00353 0.00266 0.00003
O23 0.00991 0.00980 0.00701
O24 -0.00808 -0.01523 -0.00508
O25 0.00840 0.00269 0.00212
O26 -0.00294 0.00195 0.00026
O27 0.01531 0.00143 -0.01331
O28 -0.00284 0.01619 -0.01120
O29 0.10629 -0.19693 0.05253
O30 0.01074 0.00145 -0.00231
O31 0.00214 -0.00787 -0.00060
O32 -0.00428 -0.00349 -0.00069
Cr1 -0.00624 0.03317 0.01592
Cr2 -0.01933 0.02761 -0.00033
Nb1 0.00598 0.00175 0.00074
Nb2 0.00597 -0.00167 0.00044
Nb3 0.00948 0.00179 0.00103
Nb4 0.00916 -0.00183 0.00142
Nb5 -0.06852 0.06832 -0.06411
Nb6 -0.02780 -0.03041 0.00174
Nb7 0.00082 -0.00539 0.00706
Nb8 0.00740 -0.00026 -0.00328
Eu1 0.00625 -0.00721 0.00069
Eu2 0.00539 -0.00009 0.00088
Eu3 0.00627 0.00711 0.00069
Eu4 0.00487 0.00045 -0.00018
Eu5 0.00644 -0.00100 -0.00219
Eu6 0.00719 0.00345 0.00259

O29 moved by -0.01500 0.00000 -0.00003
O1 -0.00797 -0.00078 0.00068
O2 0.00044 0.00656 -0.00471
O3 -0.00378 -0.00020 0.00166
O4 -0.01230 0.00727 0.00709
O5 -0.00574 -0.00623 0.00033
O6 -0.00844 0.00384 -0.00055
O7 -0.00715 -0.01175 -0.00560
O8 -0.00433 -0.00137 -0.00478
O9 0.00042 -0.00657 -0.00471
O10 -0.00804 0.00087 0.00076
O11 -0.01228 -0.00726 0.00709
O12 -0.00383 0.00005 0.00161
O13 -0.00716 0.01167 -0.00576
O14 -0.00428 0.00138 -0.00462
O15 -0.00573 0.00615 0.00049
O16 -0.00869 -0.00439 -0.00084
O17 -0.00714 -0.00021 0.00000
O18 -0.00559 0.00944 0.00736
O19 -0.00683 0.01320 0.01179
O20 0.02475 0.01148 -0.00398
O21 -0.01326 0.01442 -0.01266
O22 -0.00677 0.00445 -0.00125
O23 0.02307 0.01151 0.01231
O24 -0.01987 -0.00533 -0.01594
O25 -0.00633 -0.00545 -0.00812
O26 -0.00578 0.00018 0.00050
O27 0.03008 -0.00590 -0.01408
O28 -0.00269 0.01789 -0.01778
O29 0.22466 -0.10842 0.10228
O30 0.00100 -0.01026 0.00417
O31 -0.01157 0.00073 0.00087
O32 -0.00723 -0.00402 -0.00131
Cr1 -0.05538 0.00471 -0.00108
Cr2 -0.05084 0.00031 -0.00388
Nb1 0.01197 0.00175 0.00147
Nb2 0.01196 -0.00168 0.00118
Nb3 0.01538 0.00172 0.00180
Nb4 0.01525 -0.00163 0.00220
Nb5 -0.10163 0.05196 -0.06086
Nb6 -0.04503 -0.00701 -0.00730
Nb7 0.01275 0.00043 0.00613
Nb8 0.00834 0.00356 0.00067
Eu1 0.01114 -0.00714 0.00123
Eu2 0.01012 -0.00033 0.00129
Eu3 0.01115 0.00710 0.00124
Eu4 0.01006 0.00043 0.00062
Eu5 0.01150 0.00095 -0.00084
Eu6 0.01155 0.00191 0.00382

O29 moved by 0.01500 0.00000 0.00003
O1 0.00373 -0.00029 -0.00167
O2 0.01229 0.00728 -0.00710
O3 0.00800 -0.00087 -0.00067
O4 -0.00043 0.00657 0.00471
O5 0.00716 -0.01175 0.00560
O6 0.00417 -0.00105 0.00480
O7 0.00573 -0.00623 -0.00033
O8 0.00859 0.00417 0.00052
O9 0.01227 -0.00725 -0.00709
O10 0.00378 -0.00006 -0.00159
O11 -0.00041 -0.00656 0.00471
O12 0.00807 0.00077 -0.00078
O13 0.00572 0.00615 -0.00048
O14 0.00859 -0.00414 0.00069
O15 0.00717 0.01167 0.00576
O16 0.00437 0.00162 0.00476
O17 0.00620 -0.00086 -0.00117
O18 0.00570 -0.00944 -0.00949
O19 0.00754 -0.01400 -0.01042
O20 -0.02468 -0.01141 0.00603
O21 0.01773 -0.01592 0.01255
O22 0.00548 -0.00152 0.00324
O23 -0.02717 -0.01243 -0.01180
O24 0.02068 0.00815 0.01360
O25 0.00664 0.00561 0.00623
O26 0.00495 0.00072 -0.00169
O27 -0.02993 0.00578 0.01597
O28 0.00339 -0.01675 0.01874
O29 -0.22847 0.10758 -0.09811
O30 0.00022 0.00742 -0.00586
O31 0.01595 0.00027 -0.00162
O32 0.00597 0.00128 0.00307
Cr1 0.05602 -0.00512 0.00262
Cr2 0.05226 -0.00193 0.00300
Nb1 -0.01527 0.00172 -0.00188
Nb2 -0.01525 -0.00166 -0.00209
Nb3 -0.01206 0.00176 -0.00139
Nb4 -0.01194 -0.00172 -0.00128
Nb5 0.10070 -0.05286 0.05439
Nb6 0.04606 0.01180 0.00502
Nb7 -0.01422 -0.00543 -0.00384
Nb8 -0.00983 0.00142 0.00171
Eu1 -0.01115 -0.00712 -0.00123
Eu2 -0.01190 -0.00035 -0.00150
Eu3 -0.01116 0.00708 -0.00124
Eu4 -0.01223 0.00047 -0.00143
Eu5 -0.00971 -0.00160 0.00103
Eu6 -0.00936 -0.00099 -0.00299

O30 moved by 0.00120 0.00000 -0.01495
O1 -0.00261 -0.00544 -0.00567
O2 0.00486 0.00722 -0.00577
O3 0.00034 -0.00043 0.00086
O4 -0.00814 0.00703 0.00625
O5 -0.00127 -0.00833 0.00228
O6 -0.00863 0.00756 0.00323
O7 -0.00265 -0.00982 -0.00377
O8 0.00020 0.00057 -0.00292
O9 0.00455 -0.00648 -0.00543
O10 -0.00346 -0.00279 0.00379
O11 -0.00813 -0.00701 0.00626
O12 0.00035 0.00031 0.00078
O13 -0.00265 0.00974 -0.00391
O14 0.00022 -0.00055 -0.00276
O15 -0.00135 0.00793 0.00217
O16 -0.00136 0.00255 -0.00572
O17 -0.00220 -0.00049 -0.00031
O18 -0.00160 0.00062 -0.00100
O19 0.00897 -0.01080 0.00284
O20 0.00436 -0.00560 0.01261
O21 0.00028 0.00022 -0.00109
O22 -0.00257 0.00230 0.00030
O23 -0.01509 -0.00398 -0.00886
O24 0.01014 0.00813 -0.03365
O25 -0.00121 -0.00057 -0.00016
O26 -0.00217 0.00048 -0.00035
O27 0.00223 0.00364 -0.00722
O28 0.01186 0.02046 -0.02472
O29 0.00296 0.00274 -0.00172
O30 0.05730 -0.03285 0.13265
O31 0.00037 -0.00077 -0.00135
O32 -0.00255 -0.00224 0.00021
Cr1 0.00324 0.00231 -0.00357
Cr2 0.00095 0.00176 0.00514
Nb1 0.00243 0.00174 0.00029
Nb2 0.00244 -0.00168 0.00004
Nb3 0.00647 -0.00013 0.00190
Nb4 0.00448 -0.00193 0.00049
Nb5 -0.00991 -0.01053 0.01122
Nb6 -0.05549 0.04860 -0.05128
Nb7 0.00279 -0.00261 0.00187
Nb8 0.00341 0.00224 0.00162
Eu1 0.00339 -0.00715 0.00040
Eu2 0.00245 -0.00033 0.00029
Eu3 0.00334 0.00713 0.00037
Eu4 0.00223 0.00045 -0.00001
Eu5 -0.01489 -0.00973 -0.01203
Eu6 0.00133 -0.01348 -0.01462

O30 moved by -0.00120 0.00000 0.01495
O1 -0.00166 0.00422 0.00457
O2 0.00781 0.00661 -0.00601
O3 0.00385 -0.00064 0.00016
O4 -0.00462 0.00682 0.00555
O5 0.00263 -0.00961 0.00362
O6 0.00439 -0.00472 0.00111
O7 0.00118 -0.00818 -0.00218
O8 0.00402 0.00221 -0.00135
O9 0.00810 -0.00734 -0.00637
O10 -0.00084 0.00358 -0.00457
O11 -0.00461 -0.00681 0.00556
O12 0.00386 0.00051 0.00007
O13 0.00117 0.00810 -0.00235
O14 0.00405 -0.00219 -0.00119
O15 0.00273 0.00986 0.00405
O16 -0.00309 -0.00527 0.00950
O17 0.00122 -0.00060 -0.00089
O18 0.00172 -0.00057 -0.00109
O19 -0.00790 0.00975 -0.00142
O20 -0.00442 0.00570 -0.01049
O21 0.00379 -0.00124 0.00068
O22 0.00127 0.00061 0.00165
O23 0.01106 0.00285 0.00919
O24 -0.00862 -0.00455 0.03160
O25 0.00132 0.00054 -0.00191
O26 0.00130 0.00044 -0.00085
O27 -0.00243 -0.00323 0.00896
O28 -0.01074 -0.01990 0.02591
O29 -0.00699 -0.00175 0.00220
O30 -0.05468 0.03066 -0.13180
O31 0.00369 0.00180 0.00094
O32 0.00125 -0.00049 0.00152
Cr1 -0.00313 -0.00271 0.00349
Cr2 -0.00093 -0.00136 -0.00511
Nb1 -0.00564 0.00174 -0.00069
Nb2 -0.00563 -0.00167 -0.00094
Nb3 -0.00309 0.00364 -0.00150
Nb4 -0.00106 -0.00141 0.00046
Nb5 0.01099 0.00538 -0.01351
Nb6 0.05704 -0.04409 0.04813
Nb7 -0.00424 -0.00238 0.00042
Nb8 -0.00485 0.00276 0.00078
Eu1 -0.00330 -0.00711 -0.00039
Eu2 -0.00419 -0.00031 -0.00047
Eu3 -0.00325 0.00704 -0.00036
Eu4 -0.00436 0.00042 -0.00077
Eu5 0.01537 0.00822 0.01059
Eu6 0.00047 0.01467 0.01549

O30 moved by 0.00000 -0.01500 0.00000
O1 0.00236 -0.00527 -0.00685
O2 0.00945 0.00686 -0.00581
O3 0.00515 -0.00072 -0.00011
O4 -0.00332 0.00674 0.00529
O5 0.00362 -0.01006 0.00396
O6 0.00753 -0.00023 0.00953
O7 0.00260 -0.00755 -0.00160
O8 0.00544 0.00282 -0.00077
O9 0.00905 -0.00741 -0.00699
O10 -0.00249 -0.00398 0.00215
O11 -0.00329 -0.00673 0.00529
O12 0.00516 0.00059 -0.00019
O13 0.00259 0.00750 -0.00176
O14 0.00546 -0.00280 -0.00060
O15 0.00444 0.01053 0.00489
O16 -0.00041 0.00352 -0.00135
O17 0.00249 -0.00061 -0.00107
O18 0.00277 -0.00063 -0.00169
O19 -0.00914 -0.05547 -0.00833
O20 0.00881 -0.00788 -0.01696
O21 0.00501 -0.00171 0.00128
O22 0.00263 -0.00001 0.00209
O23 0.00468 0.01617 0.00883
O24 -0.01785 -0.01622 -0.00880
O25 0.00264 0.00053 -0.00220
O26 0.00257 0.00043 -0.00109
O27 -0.00100 -0.02099 0.01493
O28 -0.01672 -0.01904 0.02377
O29 -0.01086 -0.00230 0.00393
O30 -0.15452 0.26053 -0.04701
O31 0.00467 0.00264 0.00123
O32 0.00265 0.00016 0.00201
Cr1 -0.00288 -0.00156 0.00563
Cr2 -0.00425 -0.00512 -0.00333
Nb1 -0.00864 0.00173 -0.00104
Nb2 -0.00863 -0.00167 -0.00132
Nb3 -0.00663 0.00419 -0.00208
Nb4 -0.00323 -0.00179 -0.00065
Nb5 0.02619 0.02934 -0.00362
Nb6 0.15482 -0.14972 0.05612
Nb7 -0.00703 -0.00214 0.00032
Nb8 -0.00778 0.00264 0.00023
Eu1 -0.00576 -0.00717 -0.00077
Eu2 -0.00656 -0.00032 -0.00074
Eu3 -0.00580 0.00701 -0.00051
Eu4 -0.00674 0.00042 -0.00104
Eu5 0.00092 -0.02976 -0.02566
Eu6 0.00983 0.00449 0.00248

O30 moved by 0.00000 0.01500 0.00000
O1 -0.00670 0.00435 0.00601
O2 0.00327 0.00700 -0.00598
O3 -0.00092 -0.00036 0.00112
O4 -0.00941 0.00712 0.00648
O5 -0.00219 -0.00790 0.00200
O6 -0.01183 0.00290 -0.00538
O7 -0.00402 -0.01040 -0.00434
O8 -0.00117 -0.00002 -0.00348
O9 0.00367 -0.00640 -0.00480
O10 -0.00175 0.00493 -0.00306
O11 -0.00942 -0.00709 0.00650
O12 -0.00091 0.00023 0.00103
O13 -0.00400 0.01030 -0.00448
O14 -0.00115 0.00005 -0.00332
O15 -0.00303 0.00728 0.00135
O16 -0.00385 -0.00633 0.00531
O17 -0.00345 -0.00047 -0.00011
O18 -0.00264 0.00068 -0.00039
O19 0.01017 0.05404 0.00905
O20 -0.00891 0.00801 0.01891
O21 -0.00092 0.00067 -0.00169
O22 -0.00390 0.00293 -0.00011
O23 -0.00877 -0.01683 -0.00834
O24 0.01913 0.01890 0.00687
O25 -0.00252 -0.00055 0.00012
O26 -0.00341 0.00048 -0.00010
O27 0.00080 0.02098 -0.01290
O28 0.01750 0.02000 -0.02234
O29 0.00682 0.00323 -0.00350
O30 0.14761 -0.25739 0.04093
O31 -0.00058 -0.00161 -0.00164
O32 -0.00392 -0.00291 -0.00026
Cr1 0.00287 0.00115 -0.00561
Cr2 0.00428 0.00551 0.00331
Nb1 0.00533 0.00175 0.00064
Nb2 0.00533 -0.00169 0.00040
Nb3 0.00999 -0.00070 0.00249
Nb4 0.00649 -0.00161 0.00157
Nb5 -0.02484 -0.03435 0.00155
Nb6 -0.14329 0.14778 -0.05374
Nb7 0.00552 -0.00285 0.00198
Nb8 0.00627 0.00235 0.00216
Eu1 0.00573 -0.00715 0.00078
Eu2 0.00479 -0.00034 0.00051
Eu3 0.00578 0.00718 0.00052
Eu4 0.00460 0.00046 0.00021
Eu5 0.00018 0.02908 0.02494
Eu6 -0.00861 -0.00239 -0.00112

O30 moved by -0.01500 0.00000 -0.00003
O1 -0.00497 -0.00147 0.00110
O2 0.00017 0.00644 -0.00476
O3 -0.00456 -0.00013 0.00181
O4 -0.01305 0.00732 0.00725
O5 -0.00650 -0.00587 -0.00014
O6 -0.01675 0.01120 -0.00639
O7 -0.00800 -0.01211 -0.00593
O8 -0.00512 -0.00170 -0.00514
O9 -0.00041 -0.00662 -0.00459
O10 -0.00713 -0.00135 -0.00142
O11 -0.01303 -0.00728 0.00726
O12 -0.00455 0.00000 0.00173
O13 -0.00800 0.01203 -0.00609
O14 -0.00510 0.00172 -0.00498
O15 -0.00667 0.00604 0.00028
O16 -0.01411 -0.00275 0.00173
O17 -0.00702 -0.00045 0.00047
O18 -0.00582 0.00190 0.00040
O19 0.03177 0.00423 -0.00112
O20 -0.00948 0.01432 0.02028
O21 -0.00408 0.00238 -0.00372
O22 -0.00791 0.00474 -0.00152
O23 -0.02215 -0.00910 -0.01819
O24 0.03156 0.01983 0.01081
O25 -0.00552 -0.00169 0.00096
O26 -0.00697 0.00045 0.00046
O27 -0.00050 0.02682 -0.02456
O28 0.04045 0.00025 -0.00996
O29 -0.00170 -0.00958 0.01060
O30 0.22422 -0.14822 0.07185
O31 -0.00455 -0.00315 -0.00317
O32 -0.00790 -0.00467 -0.00161
Cr1 0.01107 0.00337 -0.00577
Cr2 0.00976 0.00370 0.00614
Nb1 0.01370 0.00176 0.00166
Nb2 0.01371 -0.00169 0.00141
Nb3 0.01481 -0.00098 0.00506
Nb4 0.01828 0.00150 0.00205
Nb5 -0.05448 -0.01748 -0.00191
Nb6 -0.16892 0.10944 -0.04663
Nb7 0.01376 -0.00272 0.00335
Nb8 0.01424 0.00228 0.00316
Eu1 0.01261 -0.00716 0.00137
Eu2 0.01165 -0.00040 0.00136
Eu3 0.01262 0.00709 0.00143
Eu4 0.01144 0.00052 0.00106
Eu5 -0.03248 0.00325 -0.00086
Eu6 -0.02840 -0.00600 -0.00658

O30 moved by 0.01500 0.00000 0.00003
O1 0.00076 0.00041 -0.00212
O2 0.01253 0.00739 -0.00706
O3 0.00877 -0.00093 -0.00083
O4 0.00031 0.00653 0.00457
O5 0.00790 -0.01209 0.00605
O6 0.01220 -0.00823 0.01045
O7 0.00653 -0.00588 0.00000
O8 0.00938 0.00451 0.00086
O9 0.01305 -0.00720 -0.00722
O10 0.00281 0.00213 0.00055
O11 0.00032 -0.00652 0.00457
O12 0.00878 0.00080 -0.00092
O13 0.00653 0.00581 -0.00015
O14 0.00941 -0.00449 0.00102
O15 0.00808 0.01177 0.00595
O16 0.00963 -0.00003 0.00230
O17 0.00606 -0.00064 -0.00165
O18 0.00595 -0.00185 -0.00248
O19 -0.03089 -0.00495 0.00245
O20 0.00949 -0.01445 -0.01844
O21 0.00815 -0.00341 0.00332
O22 0.00662 -0.00183 0.00349
O23 0.01840 0.00818 0.01893
O24 -0.03033 -0.01717 -0.01282
O25 0.00564 0.00167 -0.00304
O26 0.00612 0.00046 -0.00164
O27 0.00053 -0.02729 0.02701
O28 -0.03968 0.00097 0.01100
O29 -0.00243 0.01075 -0.01031
O30 -0.22820 0.15409 -0.07733
O31 0.00862 0.00418 0.00277
O32 0.00661 0.00194 0.00335
Cr1 -0.01101 -0.00380 0.00588
Cr2 -0.00971 -0.00336 -0.00624
Nb1 -0.01695 0.00172 -0.00207
Nb2 -0.01695 -0.00166 -0.00232
Nb3 -0.01148 0.00442 -0.00461
Nb4 -0.01493 -0.00483 -0.00116
Nb5 0.05659 0.01273 -0.00053
Nb6 0.17641 -0.11391 0.04859
Nb7 -0.01523 -0.00228 -0.00105
Nb8 -0.01571 0.00273 -0.00076
Eu1 -0.01254 -0.00708 -0.00137
Eu2 -0.01342 -0.00028 -0.00151
Eu3 -0.01260 0.00707 -0.00142
Eu4 -0.01359 0.00039 -0.00181
Eu5 0.03360 -0.00412 0.00014
Eu6 0.02984 0.00764 0.00764

Cr1 moved by 0.00082 -0.01090 -0.01027
O1 -0.00274 -0.00062 -0.00036
O2 0.00577 0.00689 -0.00579
O3 0.00150 -0.00040 0.00068
O4 -0.00694 0.00695 0.00602
O5 0.00008 -0.00872 0.00270
O6 -0.00277 0.00177 0.00193
O7 -0.00135 -0.00927 -0.00324
O8 0.00151 0.00094 -0.00247
O9 0.00574 -0.00687 -0.00578
O10 -0.00276 0.00041 -0.00028
O11 -0.00693 -0.00695 0.00602
O12 0.00163 0.00050 0.00049
O13 -0.00135 0.00918 -0.00337
O14 0.00148 -0.00127 -0.00214
O15 0.00009 0.00864 0.00286
O16 -0.00276 -0.00157 0.00172
O17 0.00108 0.00790 -0.00660
O18 0.00428 0.01042 -0.00520
O19 -0.00124 0.00167 0.00013
O20 0.00220 0.00468 0.00146
O21 0.00519 -0.02579 -0.04393
O22 0.00563 -0.00447 0.00610
O23 -0.00248 -0.02035 -0.00468
O24 0.00175 -0.00039 0.00141
O25 -0.00482 -0.02337 -0.01667
O26 -0.00266 0.00760 0.00709
O27 0.01443 -0.04377 -0.01361
O28 -0.00642 0.00476 0.00539
O29 0.00261 -0.03527 -0.01677
O30 -0.00136 0.00168 -0.00180
O31 0.00084 -0.01267 -0.02069
O32 -0.00782 -0.00634 -0.00413
Cr1 -0.03020 0.21408 0.20552
Cr2 0.00917 -0.00767 -0.04686
Nb1 -0.00042 0.00172 -0.00001
Nb2 -0.00019 -0.00172 -0.00030
Nb3 0.00298 0.00176 0.00036
Nb4 0.00298 -0.00171 0.00059
Nb5 0.01018 0.02205 -0.06486
Nb6 -0.00301 -0.03966 0.00799
Nb7 -0.02862 -0.01640 -0.02416
Nb8 0.02954 -0.04057 0.03498
Eu1 0.00111 -0.00712 0.00012
Eu2 0.00010 0.00066 0.00100
Eu3 0.00111 0.00708 0.00012
Eu4 -0.00034 0.00126 -0.00143
Eu5 0.00090 -0.00075 -0.00020
Eu6 0.00333 0.00107 0.00062

Cr1 moved by -0.00082 0.01090 0.01027
O1 -0.00150 -0.00045 -0.00066
O2 0.00694 0.00697 -0.00601
O3 0.00274 -0.00067 0.00034
O4 -0.00579 0.00688 0.00580
O5 0.00134 -0.00926 0.00320
O6 -0.00148 0.00102 0.00230
O7 -0.00008 -0.00870 -0.00271
O8 0.00275 0.00185 -0.00177
O9 0.00694 -0.00692 -0.00603
O10 -0.00150 0.00041 -0.00057
O11 -0.00575 -0.00690 0.00578
O12 0.00263 0.00032 0.00037
O13 -0.00008 0.00867 -0.00287
O14 0.00283 -0.00147 -0.00177
O15 0.00137 0.00917 0.00341
O16 -0.00156 -0.00119 0.00219
O17 -0.00206 -0.00896 0.00536
O18 -0.00431 -0.01042 0.00314
O19 0.00220 -0.00276 0.00110
O20 -0.00221 -0.00456 0.00062
O21 0.00236 0.01982 0.04075
O22 -0.00687 0.00733 -0.00411
O23 -0.00183 0.01904 0.00509
O24 -0.00054 0.00326 -0.00344
O25 0.00488 0.02303 0.01440
O26 0.00198 -0.00660 -0.00825
O27 -0.01880 0.04732 0.01784
O28 0.00720 -0.00393 -0.00422
O29 -0.00816 0.03591 0.01377
O30 0.00261 -0.00438 0.00004
O31 0.00433 0.01330 0.02251
O32 0.00657 0.00364 0.00589
Cr1 0.03159 -0.21160 -0.20318
Cr2 -0.00905 0.00762 0.04577
Nb1 -0.00289 0.00175 -0.00037
Nb2 -0.00309 -0.00162 -0.00061
Nb3 0.00033 0.00171 0.00003
Nb4 0.00032 -0.00163 0.00032
Nb5 -0.00901 -0.02695 0.06280
Nb6 0.00435 0.04489 -0.01021
Nb7 0.02722 0.01165 0.02694
Nb8 -0.03069 0.04529 -0.03272
Eu1 -0.00116 -0.00714 -0.00014
Eu2 -0.00192 -0.00130 -0.00124
Eu3 -0.00106 0.00709 -0.00012
Eu4 -0.00187 -0.00038 0.00054
Eu5 0.00093 0.00012 0.00046
Eu6 -0.00113 -0.00021 0.00025

Cr1 moved by -0.01500 0.00000 -0.00003
O1 0.00699 0.00001 -0.00234
O2 0.01552 0.00746 -0.00774
O3 0.01122 -0.00104 -0.00137
O4 0.00280 0.00638 0.00407
O5 0.01067 -0.01325 0.00703
O6 0.00792 -0.00293 0.00626
O7 0.00924 -0.00472 0.00111
O8 0.01217 0.00572 0.00203
O9 0.01552 -0.00745 -0.00775
O10 0.00697 -0.00012 -0.00218
O11 0.00283 -0.00637 0.00406
O12 0.01123 0.00096 -0.00135
O13 0.00924 0.00465 0.00095
O14 0.01214 -0.00565 0.00213
O15 0.01068 0.01317 0.00719
O16 0.00785 0.00285 0.00611
O17 0.00574 0.00383 -0.00234
O18 -0.01985 0.00885 0.00593
O19 0.00668 -0.00500 -0.00106
O20 -0.02000 -0.00884 0.00803
O21 -0.04883 0.01900 0.00556
O22 0.00916 -0.00283 0.00279
O23 -0.05429 -0.02222 0.00708
O24 0.01036 0.00572 0.00071
O25 -0.05339 -0.03129 0.00831
O26 0.00839 0.00120 -0.00194
O27 -0.05655 0.03455 0.01238
O28 0.00905 -0.00029 -0.00075
O29 -0.05796 0.00667 -0.02414
O30 0.01167 -0.00417 0.00324
O31 -0.05331 -0.00573 -0.02289
O32 0.01041 0.00157 0.00492
Cr1 0.33431 -0.00145 -0.01762
Cr2 0.07297 0.00031 0.01897
Nb1 -0.02266 0.00166 -0.00279
Nb2 -0.02266 -0.00162 -0.00302
Nb3 -0.01936 0.00184 -0.00238
Nb4 -0.01937 -0.00176 -0.00211
Nb5 -0.02047 0.00397 0.02082
Nb6 -0.01694 -0.00031 -0.02421
Nb7 -0.02199 -0.00880 0.02295
Nb8 -0.01847 0.00528 -0.02184
Eu1 -0.01723 -0.00713 -0.00191
Eu2 -0.01721 0.00022 -0.00229
Eu3 -0.01723 0.00708 -0.00192
Eu4 -0.02033 -0.00030 -0.00261
Eu5 -0.01548 -0.00088 -0.00226
Eu6 -0.01812 0.00118 -0.00181

Cr2 moved by 0.00082 -0.01090 -0.01027
O1 -0.00261 -0.00045 -0.00043
O2 0.00579 0.00689 -0.00578
O3 0.00149 -0.00054 0.00063
O4 -0.00695 0.00696 0.00601
O5 0.00009 -0.00873 0.00273
O6 -0.00279 0.00150 0.00195
O7 -0.00132 -0.00925 -0.00322
O8 0.00154 0.00122 -0.00236
O9 0.00578 -0.00688 -0.00578
O10 -0.00274 0.00055 -0.00023
O11 -0.00693 -0.00694 0.00600
O12 0.00151 0.00033 0.00054
O13 -0.00133 0.00917 -0.00338
O14 0.00152 -0.00101 -0.00215
O15 0.00009 0.00863 0.00286
O16 -0.00277 -0.00183 0.00162
O17 -0.00724 0.00384 0.00422
O18 0.01881 -0.04730 -0.01784
O19 -0.00195 0.00651 0.00826
O20 -0.00489 -0.02302 -0.01440
O21 0.00815 -0.03592 -0.01377
O22 -0.00264 0.00448 0.00007
O23 -0.00433 -0.01331 -0.02251
O24 -0.00654 -0.00354 -0.00600
O25 0.00220 0.00458 -0.00062
O26 -0.00212 0.00267 -0.00110
O27 0.00430 0.01044 -0.00314
O28 0.00198 0.00887 -0.00535
O29 -0.00237 -0.01981 -0.04076
O30 0.00691 -0.00725 0.00422
O31 0.00183 -0.01904 -0.00508
O32 0.00050 -0.00319 0.00332
Cr1 0.00904 -0.00761 -0.04578
Cr2 -0.03159 0.21159 0.20318
Nb1 -0.00034 0.00170 -0.00007
Nb2 -0.00034 -0.00164 -0.00031
Nb3 0.00310 0.00169 0.00036
Nb4 0.00287 -0.00169 0.00065
Nb5 0.03069 -0.04530 0.03278
Nb6 -0.02723 -0.01164 -0.02700
Nb7 -0.00435 -0.04490 0.01016
Nb8 0.00902 0.02696 -0.06275
Eu1 0.00107 -0.00715 0.00012
Eu2 0.00135 0.00028 0.00012
Eu3 0.00107 0.00710 0.00012
Eu4 -0.00110 0.00004 -0.00070
Eu5 0.00165 0.00046 -0.00091
Eu6 0.00208 0.00145 0.00148

Cr2 moved by -0.00082 0.01090 0.01027
O1 -0.00162 -0.00063 -0.00057
O2 0.00695 0.00697 -0.00599
O3 0.00275 -0.00055 0.00036
O4 -0.00577 0.00690 0.00575
O5 0.00134 -0.00923 0.00323
O6 -0.00146 0.00129 0.00230
O7 -0.00008 -0.00870 -0.00272
O8 0.00273 0.00158 -0.00188
O9 0.00695 -0.00695 -0.00600
O10 -0.00151 0.00028 -0.00059
O11 -0.00578 -0.00688 0.00577
O12 0.00275 0.00050 0.00028
O13 -0.00007 0.00863 -0.00287
O14 0.00280 -0.00175 -0.00176
O15 0.00133 0.00918 0.00339
O16 -0.00154 -0.00092 0.00230
O17 0.00637 -0.00484 -0.00539
O18 -0.01443 0.04378 0.01361
O19 0.00271 -0.00768 -0.00710
O20 0.00483 0.02339 0.01667
O21 -0.00261 0.03527 0.01676
O22 0.00136 -0.00158 0.00192
O23 -0.00084 0.01267 0.02070
O24 0.00783 0.00644 0.00401
O25 -0.00221 -0.00467 -0.00146
O26 0.00131 -0.00176 -0.00012
O27 -0.00427 -0.01041 0.00520
O28 -0.00114 -0.00799 0.00659
O29 -0.00519 0.02578 0.04393
O30 -0.00562 0.00455 -0.00600
O31 0.00248 0.02035 0.00468
O32 -0.00175 0.00047 -0.00152
Cr1 -0.00917 0.00767 0.04686
Cr2 0.03021 -0.21408 -0.20552
Nb1 -0.00299 0.00178 -0.00035
Nb2 -0.00297 -0.00170 -0.00063
Nb3 0.00021 0.00179 0.00005
Nb4 0.00041 -0.00165 0.00028
Nb5 -0.02954 0.04057 -0.03493
Nb6 0.02861 0.01640 0.02410
Nb7 0.00301 0.03966 -0.00804
Nb8 -0.01018 -0.02205 0.06492
Eu1 -0.00109 -0.00719 -0.00011
Eu2 -0.00315 -0.00097 -0.00034
Eu3 -0.00110 0.00711 -0.00012
Eu4 -0.00109 0.00088 -0.00012
Eu5 0.00016 -0.00116 0.00114
Eu6 0.00009 -0.00053 -0.00068

Cr2 moved by -0.01500 0.00000 -0.00003
O1 0.00697 0.00000 -0.00228
O2 0.01551 0.00746 -0.00773
O3 0.01120 -0.00107 -0.00128
O4 0.00280 0.00639 0.00403
O5 0.01065 -0.01324 0.00705
O6 0.00784 -0.00285 0.00623
O7 0.00923 -0.00473 0.00108
O8 0.01211 0.00565 0.00199
O9 0.01552 -0.00745 -0.00773
O10 0.00697 -0.00011 -0.00229
O11 0.00278 -0.00637 0.00407
O12 0.01122 0.00093 -0.00145
O13 0.00925 0.00464 0.00095
O14 0.01219 -0.00571 0.00217
O15 0.01063 0.01316 0.00718
O16 0.00786 0.00294 0.00609
O17 0.00832 -0.00131 -0.00195
O18 -0.05340 0.03130 0.00832
O19 0.00910 0.00019 -0.00076
O20 -0.05656 -0.03453 0.01238
O21 -0.05332 0.00573 -0.02289
O22 0.01039 -0.00145 0.00505
O23 -0.05796 -0.00668 -0.02415
O24 0.01164 0.00427 0.00309
O25 -0.01986 -0.00883 0.00594
O26 0.00579 -0.00394 -0.00233
O27 -0.02001 0.00886 0.00802
O28 0.00661 0.00489 -0.00110
O29 -0.05429 0.02223 0.00706
O30 0.01035 -0.00561 0.00082
O31 -0.04884 -0.01900 0.00556
O32 0.00913 0.00294 0.00265
Cr1 0.07298 -0.00030 0.01898
Cr2 0.33431 0.00145 -0.01761
Nb1 -0.02265 0.00169 -0.00278
Nb2 -0.02263 -0.00159 -0.00305
Nb3 -0.01933 0.00181 -0.00234
Nb4 -0.01933 -0.00176 -0.00213
Nb5 -0.01690 0.00032 -0.02416
Nb6 -0.02045 -0.00399 0.02077
Nb7 -0.01845 -0.00528 -0.02189
Nb8 -0.02195 0.00879 0.02301
Eu1 -0.01720 -0.00717 -0.00192
Eu2 -0.02007 0.00039 -0.00227
Eu3 -0.01722 0.00711 -0.00190
Eu4 -0.01743 -0.00009 -0.00263
Eu5 -0.01830 -0.00107 -0.00204
Eu6 -0.01521 0.00098 -0.00184

Nb1 moved by 0.00120 0.00000 -0.01495
O1 -0.00192 -0.00028 -0.00044
O2 0.00195 0.00457 -0.00515
O3 0.05838 -0.02797 -0.07893
O4 -0.00697 0.01674 0.00225
O5 0.00447 -0.01069 0.00468
O6 -0.00155 0.00125 0.00224
O7 -0.00116 0.00170 0.01110
O8 -0.04651 -0.05672 -0.07176
O9 0.00872 -0.00815 -0.00610
O10 -0.00140 0.00060 -0.00060
O11 0.05520 0.02375 -0.07896
O12 0.00118 -0.00893 -0.00368
O13 -0.04733 0.06507 -0.07163
O14 0.00185 -0.01185 0.01204
O15 0.00097 0.00945 0.00303
O16 -0.00140 -0.00108 0.00237
O17 0.00195 0.00067 -0.00069
O18 0.00061 -0.00032 -0.00135
O19 0.00107 -0.00054 0.00050
O20 0.00045 0.00020 0.00087
O21 0.00269 -0.00086 0.00034
O22 -0.00037 0.00074 0.00079
O23 -0.00149 -0.00022 0.00051
O24 0.00128 0.00176 -0.00076
O25 0.00036 0.00000 -0.00095
O26 -0.00493 0.00259 -0.00005
O27 0.00043 -0.00016 0.00087
O28 0.00101 0.00045 0.00050
O29 -0.00146 0.00018 0.00047
O30 0.00129 -0.00166 -0.00064
O31 0.00254 0.00070 -0.00021
O32 0.00312 0.00022 0.00248
Cr1 -0.00091 -0.00018 0.00003
Cr2 -0.00088 0.00020 -0.00002
Nb1 -0.00151 -0.00063 0.44884
Nb2 -0.01054 -0.00112 -0.12673
Nb3 0.00101 0.00120 0.00213
Nb4 -0.00006 0.00021 -0.00300
Nb5 -0.00054 -0.00250 -0.00134
Nb6 -0.00055 0.00250 -0.00137
Nb7 -0.00102 -0.00180 0.00339
Nb8 -0.00269 0.00081 -0.00233
Eu1 -0.00373 -0.01680 -0.05255
Eu2 -0.00327 -0.02248 0.03103
Eu3 -0.00235 0.02950 0.03136
Eu4 -0.00568 0.00981 -0.05284
Eu5 -0.00021 -0.00031 -0.00001
Eu6 -0.00009 0.00041 0.00025

Nb1 moved by -0.00120 0.00000 0.01495
O1 -0.00233 -0.00080 -0.00057
O2 0.01071 0.00928 -0.00662
O3 -0.05984 0.03003 0.08564
O4 -0.00557 -0.00254 0.00996
O5 -0.00303 -0.00733 0.00124
O6 -0.00270 0.00154 0.00199
O7 -0.00048 -0.01945 -0.01693
O8 0.04857 0.05760 0.06612
O9 0.00392 -0.00563 -0.00570
O10 -0.00287 0.00023 -0.00025
O11 -0.06220 -0.03444 0.08510
O12 0.00291 0.01012 0.00413
O13 0.04807 -0.04916 0.06677
O14 0.00267 0.00933 -0.01603
O15 0.00049 0.00835 0.00321
O16 -0.00291 -0.00167 0.00153
O17 -0.00288 -0.00174 -0.00053
O18 -0.00049 0.00038 -0.00074
O19 -0.00011 -0.00054 0.00070
O20 -0.00058 -0.00014 0.00122
O21 0.00140 -0.00017 -0.00075
O22 -0.00091 0.00215 0.00118
O23 -0.00260 -0.00082 -0.00010
O24 -0.00002 0.00115 -0.00122
O25 -0.00023 -0.00002 -0.00113
O26 0.00413 -0.00166 -0.00119
O27 -0.00056 0.00014 0.00121
O28 -0.00016 0.00046 0.00070
O29 -0.00264 0.00085 -0.00007
O30 -0.00003 -0.00107 -0.00111
O31 0.00156 0.00033 -0.00020
O32 -0.00440 -0.00298 -0.00074
Cr1 0.00091 -0.00022 -0.00003
Cr2 0.00088 0.00021 0.00002
Nb1 -0.00176 -0.00096 -0.44925
Nb2 0.00724 -0.00095 0.12583
Nb3 0.00231 0.00226 -0.00173
Nb4 0.00339 -0.00353 0.00387
Nb5 0.00207 -0.00249 -0.00094
Nb6 0.00207 0.00249 -0.00102
Nb7 -0.00051 -0.00322 -0.00111
Nb8 0.00114 0.00419 0.00475
Eu1 0.00449 0.00220 0.05230
Eu2 0.00147 0.02234 -0.03142
Eu3 0.00240 -0.01485 -0.03119
Eu4 0.00278 -0.00934 0.05229
Eu5 0.00198 -0.00031 0.00023
Eu6 0.00223 0.00044 0.00057

Nb1 moved by 0.00000 -0.01500 0.00000
O1 -0.00176 -0.00063 -0.00053
O2 0.00960 0.00732 -0.00647
O3 0.03421 -0.06441 -0.03170
O4 -0.00096 0.01122 0.02338
O5 -0.00207 -0.00646 0.00083
O6 -0.00216 0.00134 0.00208
O7 0.00839 0.02622 0.01389
O8 -0.09947 -0.13796 -0.07162
O9 0.00896 -0.00812 -0.00731
O10 -0.00194 0.00036 -0.00047
O11 -0.03833 -0.07086 0.03831
O12 -0.00320 0.00478 -0.01710
O13 0.10158 -0.13085 0.06661
O14 -0.00691 0.03389 -0.01890
O15 -0.00207 0.00900 0.00304
O16 -0.00224 -0.00123 0.00202
O17 -0.00308 -0.00143 0.00077
O18 -0.00003 -0.00009 -0.00095
O19 0.00049 -0.00055 0.00061
O20 -0.00005 0.00003 0.00105
O21 0.00209 -0.00036 -0.00023
O22 0.00253 0.00132 0.00095
O23 -0.00204 -0.00053 0.00022
O24 0.00064 0.00144 -0.00098
O25 -0.00015 -0.00016 -0.00099
O26 -0.00372 0.00060 -0.00017
O27 -0.00005 -0.00002 0.00104
O28 0.00043 0.00046 0.00061
O29 -0.00203 0.00052 0.00020
O30 0.00064 -0.00135 -0.00087
O31 0.00206 0.00046 -0.00020
O32 0.00209 0.00108 0.00298
Cr1 -0.00009 -0.00021 -0.00004
Cr2 -0.00007 0.00015 0.00000
Nb1 -0.00220 0.48034 -0.00008
Nb2 -0.00164 -0.12236 -0.00039
Nb3 0.00206 0.00462 0.00077
Nb4 0.00050 -0.00420 0.00226
Nb5 0.00072 -0.00249 -0.00115
Nb6 0.00072 0.00250 -0.00119
Nb7 -0.00132 0.00053 0.00095
Nb8 0.00040 0.00012 -0.00052
Eu1 0.00368 0.02530 0.03009
Eu2 0.00537 -0.05003 0.00354
Eu3 -0.00653 -0.04251 -0.00376
Eu4 -0.00506 0.03311 -0.03101
Eu5 0.00089 -0.00038 0.00005
Eu6 0.00110 0.00048 0.00037

Nb1 moved by 0.00000 0.01500 0.00000
O1 -0.00249 -0.00043 -0.00047
O2 0.00314 0.00657 -0.00532
O3 -0.03198 0.06421 0.03474
O4 -0.01127 0.00315 -0.01135
O5 0.00346 -0.01154 0.00508
O6 -0.00211 0.00148 0.00218
O7 -0.01010 -0.04394 -0.01948
O8 0.09564 0.13395 0.06203
O9 0.00372 -0.00566 -0.00451
O10 -0.00233 0.00045 -0.00034
O11 0.02768 0.05792 -0.02855
O12 0.00700 -0.00345 0.01768
O13 -0.09487 0.14183 -0.06752
O14 0.01154 -0.03642 0.01465
O15 0.00352 0.00878 0.00324
O16 -0.00210 -0.00156 0.00190
O17 0.00215 0.00038 -0.00197
O18 0.00017 0.00014 -0.00115
O19 0.00044 -0.00054 0.00061
O20 -0.00010 0.00001 0.00105
O21 0.00201 -0.00068 -0.00017
O22 -0.00379 0.00151 0.00098
O23 -0.00207 -0.00052 0.00018
O24 0.00059 0.00143 -0.00100
O25 0.00029 0.00014 -0.00108
O26 0.00288 0.00037 -0.00107
O27 -0.00009 0.00000 0.00104
O28 0.00038 0.00046 0.00061
O29 -0.00208 0.00053 0.00018
O30 0.00059 -0.00135 -0.00088
O31 0.00204 0.00057 -0.00020
O32 -0.00328 -0.00381 -0.00122
Cr1 0.00009 -0.00020 0.00004
Cr2 0.00007 0.00026 0.00000
Nb1 -0.00115 -0.46671 -0.00031
Nb2 -0.00166 0.11865 -0.00054
Nb3 0.00123 -0.00114 -0.00036
Nb4 0.00284 0.00083 -0.00133
Nb5 0.00083 -0.00250 -0.00113
Nb6 0.00082 0.00250 -0.00119
Nb7 -0.00020 -0.00553 0.00133
Nb8 -0.00197 0.00485 0.00291
Eu1 -0.00375 -0.03943 -0.03014
Eu2 -0.00787 0.04956 -0.00366
Eu3 0.00718 0.05686 0.00372
Eu4 0.00290 -0.03209 0.03030
Eu5 0.00096 -0.00027 0.00010
Eu6 0.00114 0.00039 0.00039

Nb1 moved by -0.01500 0.00000 -0.00003
O1 0.01189 0.00049 -0.00352
O2 0.02008 0.00936 -0.00932
O3 -0.11487 0.02129 0.04560
O4 -0.06975 0.03978 0.04453
O5 0.01431 -0.01710 0.00977
O6 0.01338 -0.00540 0.00867
O7 -0.05638 -0.03912 -0.02595
O8 -0.15253 -0.12493 -0.08427
O9 0.02102 -0.00561 -0.00757
O10 0.01217 -0.00026 -0.00309
O11 -0.11890 -0.02556 0.04550
O12 -0.06169 -0.03254 0.03914
O13 -0.15073 0.12745 -0.08020
O14 -0.05404 0.02933 -0.02554
O15 0.01698 0.01315 0.00829
O16 0.01319 0.00509 0.00809
O17 0.01398 -0.00274 -0.00153
O18 0.01214 -0.00407 -0.00495
O19 0.01435 -0.00044 -0.00162
O20 0.01186 0.00381 -0.00305
O21 0.01564 -0.00802 0.00653
O22 0.01597 -0.00340 0.00508
O23 0.01154 0.00709 0.00705
O24 0.01593 0.00842 0.00428
O25 0.01189 0.00345 -0.00535
O26 0.01301 -0.00107 -0.00344
O27 0.01185 -0.00379 -0.00304
O28 0.01429 0.00036 -0.00161
O29 0.01155 -0.00711 0.00703
O30 0.01593 -0.00834 0.00439
O31 0.01576 0.00833 0.00683
O32 0.01253 0.00695 0.00673
Cr1 -0.02099 -0.00026 0.00018
Cr2 -0.02099 0.00012 0.00035
Nb1 0.59339 0.00602 0.04861
Nb2 0.25347 -0.00197 0.01076
Nb3 -0.03340 0.00132 -0.00327
Nb4 -0.02912 -0.00283 -0.00376
Nb5 -0.03020 -0.00248 -0.00561
Nb6 -0.03019 0.00249 -0.00566
Nb7 -0.03455 -0.00171 -0.00256
Nb8 -0.02979 0.00392 -0.00382
Eu1 -0.03515 0.00231 -0.01851
Eu2 -0.02917 0.00322 0.00739
Eu3 -0.02835 0.00402 0.00724
Eu4 -0.03631 -0.00921 -0.01934
Eu5 -0.02559 -0.00035 -0.00283
Eu6 -0.02543 0.00052 -0.00263

Nb1 moved by 0.01500 0.00000 0.00003
O1 -0.01614 -0.00156 0.00250
O2 -0.00740 0.00445 -0.00248
O3 0.11494 -0.01935 -0.03942
O4 0.05753 -0.02596 -0.03266
O5 -0.01287 -0.00087 -0.00384
O6 -0.01761 0.00818 -0.00443
O7 0.05557 0.02172 0.02043
O8 0.15135 0.11946 0.07487
O9 -0.00835 -0.00821 -0.00428
O10 -0.01644 0.00108 0.00224
O11 0.11036 0.01473 -0.03884
O12 0.06544 0.03334 -0.03835
O13 0.15477 -0.11794 0.07911
O14 0.05773 -0.03150 0.02122
O15 -0.01550 0.00472 -0.00203
O16 -0.01748 -0.00784 -0.00418
O17 -0.01490 0.00163 0.00035
O18 -0.01201 0.00412 0.00285
O19 -0.01341 -0.00063 0.00283
O20 -0.01199 -0.00375 0.00514
O21 -0.01152 0.00696 -0.00692
O22 -0.01723 0.00632 -0.00312
O23 -0.01564 -0.00814 -0.00665
O24 -0.01471 -0.00554 -0.00627
O25 -0.01176 -0.00347 0.00327
O26 -0.01380 0.00195 0.00222
O27 -0.01199 0.00376 0.00512
O28 -0.01347 0.00055 0.00282
O29 -0.01566 0.00815 -0.00664
O30 -0.01471 0.00563 -0.00616
O31 -0.01165 -0.00729 -0.00723
O32 -0.01375 -0.00966 -0.00497
Cr1 0.02098 -0.00014 -0.00018
Cr2 0.02099 0.00028 -0.00035
Nb1 -0.59673 0.00704 -0.04905
Nb2 -0.25676 -0.00192 -0.01166
Nb3 0.03673 0.00216 0.00365
Nb4 0.03242 -0.00050 0.00465
Nb5 0.03175 -0.00249 0.00333
Nb6 0.03173 0.00248 0.00327
Nb7 0.03297 -0.00328 0.00486
Nb8 0.02825 0.00108 0.00620
Eu1 0.03531 -0.01674 0.01875
Eu2 0.02730 -0.00346 -0.00751
Eu3 0.02841 0.01053 -0.00736
Eu4 0.03397 0.00988 0.01833
Eu5 0.02740 -0.00027 0.00306
Eu6 0.02760 0.00033 0.00346

Nb2 moved by 0.00120 0.00000 -0.01495
O1 -0.00139 -0.00073 -0.00068
O2 0.00875 0.00817 -0.00610
O3 0.00117 0.00881 -0.00359
O4 0.05517 -0.02374 -0.07896
O5 0.00098 -0.00954 0.00288
O6 -0.00137 0.00110 0.00254
O7 -0.04733 -0.06517 -0.07147
O8 0.00182 0.01187 0.01187
O9 0.00195 -0.00456 -0.00516
O10 -0.00193 0.00015 -0.00036
O11 -0.00697 -0.01673 0.00225
O12 0.05839 0.02785 -0.07901
O13 -0.00117 -0.00177 0.01094
O14 -0.04650 0.05675 -0.07160
O15 0.00450 0.01062 0.00485
O16 -0.00158 -0.00123 0.00208
O17 -0.00498 -0.00268 -0.00006
O18 0.00037 0.00001 -0.00096
O19 0.00104 -0.00053 0.00051
O20 0.00042 0.00017 0.00088
O21 0.00255 -0.00071 -0.00020
O22 0.00314 -0.00015 0.00260
O23 -0.00146 -0.00019 0.00047
O24 0.00126 0.00173 -0.00077
O25 0.00062 0.00034 -0.00135
O26 0.00202 -0.00076 -0.00069
O27 0.00044 -0.00018 0.00087
O28 0.00099 0.00046 0.00051
O29 -0.00150 0.00022 0.00050
O30 0.00126 -0.00166 -0.00065
O31 0.00270 0.00087 0.00036
O32 -0.00036 -0.00063 0.00069
Cr1 -0.00088 -0.00020 -0.00002
Cr2 -0.00091 0.00018 0.00003
Nb1 -0.01053 0.00119 -0.12648
Nb2 -0.00150 0.00070 0.44858
Nb3 -0.00007 -0.00015 -0.00326
Nb4 0.00098 -0.00113 0.00238
Nb5 -0.00053 -0.00250 -0.00132
Nb6 -0.00053 0.00249 -0.00139
Nb7 -0.00271 -0.00081 -0.00239
Nb8 -0.00103 0.00180 0.00344
Eu1 -0.00240 -0.02954 0.03135
Eu2 -0.00549 -0.00969 -0.05254
Eu3 -0.00377 0.01677 -0.05256
Eu4 -0.00347 0.02258 0.03073
Eu5 -0.00022 -0.00029 -0.00004
Eu6 0.00004 0.00042 0.00029

Nb2 moved by -0.00120 0.00000 0.01495
O1 -0.00286 -0.00035 -0.00033
O2 0.00394 0.00564 -0.00570
O3 0.00288 -0.01024 0.00420
O4 -0.06221 0.03445 0.08509
O5 0.00049 -0.00842 0.00306
O6 -0.00290 0.00170 0.00170
O7 0.04808 0.04908 0.06694
O8 0.00264 -0.00931 -0.01622
O9 0.01070 -0.00928 -0.00662
O10 -0.00234 0.00066 -0.00048
O11 -0.00553 0.00255 0.00995
O12 -0.05984 -0.03017 0.08555
O13 -0.00048 0.01937 -0.01709
O14 0.04861 -0.05760 0.06625
O15 -0.00302 0.00725 0.00140
O16 -0.00274 -0.00153 0.00185
O17 0.00407 0.00158 -0.00117
O18 -0.00022 0.00003 -0.00113
O19 -0.00010 -0.00055 0.00069
O20 -0.00056 -0.00012 0.00121
O21 0.00155 -0.00033 -0.00020
O22 -0.00440 0.00308 -0.00064
O23 -0.00264 -0.00086 -0.00007
O24 -0.00002 0.00117 -0.00121
O25 -0.00049 -0.00036 -0.00073
O26 -0.00282 0.00165 -0.00052
O27 -0.00058 0.00016 0.00121
O28 -0.00017 0.00046 0.00069
O29 -0.00260 0.00082 -0.00011
O30 -0.00002 -0.00106 -0.00109
O31 0.00140 0.00017 -0.00075
O32 -0.00092 -0.00207 0.00106
Cr1 0.00088 -0.00020 0.00002
Cr2 0.00091 0.00022 -0.00003
Nb1 0.00723 0.00102 0.12608
Nb2 -0.00175 0.00102 -0.44949
Nb3 0.00340 0.00361 0.00363
Nb4 0.00230 -0.00218 -0.00148
Nb5 0.00207 -0.00249 -0.00097
Nb6 0.00206 0.00250 -0.00100
Nb7 0.00114 -0.00420 0.00470
Nb8 -0.00050 0.00323 -0.00106
Eu1 0.00236 0.01480 -0.03120
Eu2 0.00297 0.00944 0.05262
Eu3 0.00445 -0.00221 0.05229
Eu4 0.00129 -0.02219 -0.03170
Eu5 0.00205 -0.00034 0.00025
Eu6 0.00218 0.00044 0.00052

Nb2 moved by 0.00000 -0.01500 0.00000
O1 -0.00231 -0.00058 -0.00043
O2 0.00374 0.00567 -0.00450
O3 0.00699 0.00332 0.01777
O4 0.02766 -0.05790 -0.02856
O5 0.00353 -0.00886 0.00309
O6 -0.00206 0.00158 0.00207
O7 -0.09487 -0.14191 -0.06736
O8 0.01151 0.03644 0.01448
O9 0.00313 -0.00657 -0.00532
O10 -0.00249 0.00030 -0.00039
O11 -0.01125 -0.00314 -0.01135
O12 -0.03197 -0.06434 0.03466
O13 -0.01011 0.04387 -0.01963
O14 0.09566 -0.13393 0.06220
O15 0.00346 0.01146 0.00524
O16 -0.00213 -0.00145 0.00202
O17 0.00282 -0.00045 -0.00107
O18 0.00029 -0.00012 -0.00109
O19 0.00044 -0.00054 0.00061
O20 -0.00010 0.00002 0.00105
O21 0.00204 -0.00057 -0.00020
O22 -0.00328 0.00390 -0.00110
O23 -0.00208 -0.00053 0.00019
O24 0.00059 0.00143 -0.00100
O25 0.00017 -0.00013 -0.00114
O26 0.00221 -0.00046 -0.00196
O27 -0.00010 0.00000 0.00105
O28 0.00038 0.00045 0.00061
O29 -0.00207 0.00052 0.00017
O30 0.00059 -0.00134 -0.00089
O31 0.00201 0.00068 -0.00017
O32 -0.00379 -0.00142 0.00088
Cr1 0.00007 -0.00026 0.00000
Cr2 0.00009 0.00020 0.00004
Nb1 -0.00167 -0.11858 -0.00028
Nb2 -0.00114 0.46677 -0.00056
Nb3 0.00283 -0.00076 -0.00158
Nb4 0.00121 0.00121 -0.00011
Nb5 0.00083 -0.00250 -0.00114
Nb6 0.00083 0.00250 -0.00118
Nb7 -0.00198 -0.00485 0.00285
Nb8 -0.00020 0.00553 0.00138
Eu1 0.00716 -0.05689 0.00369
Eu2 0.00308 0.03221 0.03059
Eu3 -0.00377 0.03937 -0.03011
Eu4 -0.00808 -0.04945 -0.00397
Eu5 0.00094 -0.00028 0.00008
Eu6 0.00114 0.00038 0.00040

Nb2 moved by 0.00000 0.01500 0.00000
O1 -0.00193 -0.00049 -0.00058
O2 0.00897 0.00813 -0.00732
O3 -0.00322 -0.00491 -0.01700
O4 -0.03837 0.07087 0.03832
O5 -0.00208 -0.00908 0.00288
O6 -0.00220 0.00123 0.00218
O7 0.10157 0.13077 0.06675
O8 -0.00694 -0.03389 -0.01906
O9 0.00958 -0.00730 -0.00647
O10 -0.00176 0.00051 -0.00046
O11 -0.00096 -0.01120 0.02340
O12 0.03422 0.06428 -0.03178
O13 0.00836 -0.02628 0.01372
O14 -0.09945 0.13800 -0.07146
O15 -0.00206 0.00639 0.00099
O16 -0.00218 -0.00130 0.00191
O17 -0.00377 -0.00068 -0.00016
O18 -0.00015 0.00017 -0.00100
O19 0.00050 -0.00054 0.00060
O20 -0.00006 0.00003 0.00105
O21 0.00206 -0.00047 -0.00020
O22 0.00210 -0.00098 0.00310
O23 -0.00203 -0.00052 0.00021
O24 0.00063 0.00145 -0.00099
O25 -0.00003 0.00011 -0.00094
O26 -0.00302 0.00134 0.00077
O27 -0.00005 -0.00002 0.00104
O28 0.00044 0.00046 0.00060
O29 -0.00204 0.00053 0.00021
O30 0.00063 -0.00136 -0.00087
O31 0.00209 0.00037 -0.00022
O32 0.00255 -0.00124 0.00085
Cr1 -0.00006 -0.00015 0.00000
Cr2 -0.00008 0.00020 -0.00004
Nb1 -0.00163 0.12242 -0.00012
Nb2 -0.00218 -0.48026 -0.00033
Nb3 0.00050 0.00426 0.00200
Nb4 0.00205 -0.00455 0.00102
Nb5 0.00073 -0.00249 -0.00114
Nb6 0.00072 0.00249 -0.00120
Nb7 0.00039 -0.00012 -0.00057
Nb8 -0.00132 -0.00053 0.00100
Eu1 -0.00650 0.04246 -0.00376
Eu2 -0.00488 -0.03299 -0.03074
Eu3 0.00371 -0.02535 0.03010
Eu4 0.00518 0.05014 0.00320
Eu5 0.00089 -0.00036 0.00012
Eu6 0.00107 0.00048 0.00041

Nb2 moved by -0.01500 0.00000 -0.00003
O1 0.01217 0.00012 -0.00318
O2 0.02103 0.00563 -0.00755
O3 -0.06170 0.03239 0.03926
O4 -0.11891 0.02558 0.04548
O5 0.01696 -0.01324 0.00811
O6 0.01321 -0.00508 0.00824
O7 -0.15071 -0.12754 -0.08002
O8 -0.05406 -0.02931 -0.02569
O9 0.02006 -0.00934 -0.00932
O10 0.01187 -0.00060 -0.00345
O11 -0.06973 -0.03975 0.04453
O12 -0.11484 -0.02142 0.04555
O13 -0.05638 0.03902 -0.02612
O14 -0.15250 0.12496 -0.08407
O15 0.01431 0.01700 0.00994
O16 0.01335 0.00542 0.00849
O17 0.01293 0.00098 -0.00344
O18 0.01188 -0.00344 -0.00535
O19 0.01434 -0.00044 -0.00161
O20 0.01185 0.00381 -0.00304
O21 0.01576 -0.00834 0.00683
O22 0.01255 -0.00690 0.00683
O23 0.01156 0.00710 0.00704
O24 0.01593 0.00843 0.00428
O25 0.01214 0.00409 -0.00494
O26 0.01401 0.00267 -0.00153
O27 0.01186 -0.00380 -0.00306
O28 0.01430 0.00035 -0.00162
O29 0.01154 -0.00709 0.00705
O30 0.01592 -0.00834 0.00438
O31 0.01564 0.00802 0.00653
O32 0.01601 0.00350 0.00499
Cr1 -0.02100 -0.00012 0.00035
Cr2 -0.02099 0.00026 0.00018
Nb1 0.25346 0.00203 0.01101
Nb2 0.59338 -0.00594 0.04836
Nb3 -0.02912 0.00289 -0.00401
Nb4 -0.03340 -0.00124 -0.00302
Nb5 -0.03018 -0.00249 -0.00560
Nb6 -0.03020 0.00247 -0.00566
Nb7 -0.02980 -0.00390 -0.00388
Nb8 -0.03455 0.00169 -0.00252
Eu1 -0.02835 -0.00405 0.00725
Eu2 -0.03618 0.00937 -0.01913
Eu3 -0.03515 -0.00234 -0.01850
Eu4 -0.02935 -0.00313 0.00705
Eu5 -0.02559 -0.00040 -0.00288
Eu6 -0.02539 0.00046 -0.00250

Nb2 moved by 0.01500 0.00000 0.00003
O1 -0.01641 -0.00122 0.00216
O2 -0.00833 0.00823 -0.00426
O3 0.06539 -0.03347 -0.03828
O4 0.11033 -0.01474 -0.03883
O5 -0.01551 -0.00476 -0.00215
O6 -0.01747 0.00786 -0.00401
O7 0.15477 0.11788 0.07925
O8 0.05771 0.03152 0.02104
O9 -0.00741 -0.00446 -0.00245
O10 -0.01615 0.00142 0.00260
O11 0.05754 0.02595 -0.03267
O12 0.11494 0.01920 -0.03953
O13 0.05555 -0.02179 0.02027
O14 0.15135 -0.11946 0.07499
O15 -0.01289 0.00079 -0.00368
O16 -0.01763 -0.00816 -0.00458
O17 -0.01384 -0.00206 0.00219
O18 -0.01175 0.00348 0.00327
O19 -0.01342 -0.00065 0.00284
O20 -0.01198 -0.00375 0.00512
O21 -0.01166 0.00728 -0.00722
O22 -0.01378 0.00973 -0.00488
O23 -0.01566 -0.00815 -0.00664
O24 -0.01471 -0.00556 -0.00625
O25 -0.01200 -0.00410 0.00286
O26 -0.01486 -0.00171 0.00035
O27 -0.01199 0.00377 0.00513
O28 -0.01346 0.00056 0.00284
O29 -0.01564 0.00814 -0.00666
O30 -0.01472 0.00563 -0.00616
O31 -0.01153 -0.00696 -0.00691
O32 -0.01723 -0.00623 -0.00325
Cr1 0.02100 -0.00028 -0.00035
Cr2 0.02099 0.00014 -0.00018
Nb1 -0.25676 0.00202 -0.01141
Nb2 -0.59671 -0.00700 -0.04930
Nb3 0.03243 0.00058 0.00441
Nb4 0.03672 -0.00210 0.00391
Nb5 0.03174 -0.00249 0.00333
Nb6 0.03175 0.00250 0.00328
Nb7 0.02825 -0.00109 0.00614
Nb8 0.03299 0.00331 0.00491
Eu1 0.02842 -0.01061 -0.00736
Eu2 0.03419 -0.00974 0.01871
Eu3 0.03531 0.01672 0.01870
Eu4 0.02712 0.00362 -0.00773
Eu5 0.02743 -0.00019 0.00311
Eu6 0.02759 0.00040 0.00332

Nb5 moved by 0.00120 0.00000 -0.01495
O1 0.00134 0.00132 -0.00092
O2 0.00741 0.00671 -0.00614
O3 0.00297 -0.00058 0.00033
O4 -0.00551 0.00688 0.00572
O5 0.00176 -0.00943 0.00353
O6 -0.00207 0.00068 0.00229
O7 0.00023 -0.00859 -0.00258
O8 0.00309 0.00180 -0.00173
O9 0.00682 -0.00719 -0.00588
O10 -0.00631 0.00308 0.00035
O11 -0.00549 -0.00686 0.00572
O12 0.00301 0.00048 0.00023
O13 0.00022 0.00850 -0.00274
O14 0.00310 -0.00178 -0.00157
O15 0.00157 0.00917 0.00332
O16 0.00179 -0.00016 0.00366
O17 0.00110 -0.00077 -0.00048
O18 0.00290 -0.00593 -0.00694
O19 0.02950 -0.00502 -0.03009
O20 -0.00770 -0.00561 -0.00262
O21 0.00077 0.00461 0.00847
O22 0.00013 0.00106 0.00116
O23 -0.00464 0.00491 0.01058
O24 -0.03317 -0.04163 -0.04916
O25 -0.00086 -0.00002 0.00461
O26 -0.00003 0.00047 -0.00087
O27 0.05788 0.01293 -0.07993
O28 -0.00023 -0.00770 0.00198
O29 -0.04943 0.05417 -0.05941
O30 0.00444 -0.00597 0.01257
O31 0.00595 0.00633 -0.00456
O32 0.00040 -0.00105 0.00142
Cr1 0.02391 -0.02859 -0.06241
Cr2 -0.02160 0.01558 0.02804
Nb1 -0.00363 0.00172 -0.00046
Nb2 -0.00362 -0.00166 -0.00069
Nb3 0.00069 0.00185 0.00241
Nb4 -0.00101 -0.00345 -0.00313
Nb5 0.02664 -0.00688 0.40298
Nb6 -0.01900 0.02135 -0.15850
Nb7 -0.00410 -0.00366 -0.00011
Nb8 -0.00021 0.00247 0.00225
Eu1 -0.00165 -0.00712 -0.00020
Eu2 -0.00245 -0.00039 -0.00046
Eu3 -0.00158 0.00709 -0.00016
Eu4 -0.00277 0.00048 -0.00045
Eu5 -0.00187 -0.02110 0.03351
Eu6 -0.00869 0.00754 -0.05296

Nb5 moved by -0.00120 0.00000 0.01495
O1 -0.00559 -0.00237 -0.00011
O2 0.00531 0.00713 -0.00566
O3 0.00127 -0.00050 0.00069
O4 -0.00725 0.00696 0.00607
O5 -0.00038 -0.00854 0.00237
O6 -0.00227 0.00212 0.00192
O7 -0.00165 -0.00937 -0.00337
O8 0.00117 0.00099 -0.00250
O9 0.00584 -0.00662 -0.00590
O10 0.00205 -0.00222 -0.00122
O11 -0.00722 -0.00698 0.00605
O12 0.00125 0.00035 0.00062
O13 -0.00167 0.00933 -0.00352
O14 0.00122 -0.00096 -0.00234
O15 -0.00016 0.00863 0.00294
O16 -0.00616 -0.00262 0.00020
O17 -0.00203 -0.00028 -0.00069
O18 -0.00279 0.00590 0.00480
O19 -0.03317 0.00640 0.03667
O20 0.00775 0.00566 0.00431
O21 0.00330 -0.00570 -0.00886
O22 -0.00138 0.00186 0.00085
O23 0.00043 -0.00581 -0.01007
O24 0.03394 0.04406 0.04663
O25 0.00098 0.00002 -0.00668
O26 -0.00079 0.00042 -0.00029
O27 -0.05069 -0.01138 0.07210
O28 0.00100 0.00883 -0.00117
O29 0.04905 -0.05668 0.06213
O30 -0.00299 0.00327 -0.01441
O31 -0.00186 -0.00525 0.00418
O32 -0.00165 -0.00170 0.00037
Cr1 -0.02340 0.02804 0.06175
Cr2 0.02161 -0.01467 -0.02793
Nb1 0.00036 0.00173 0.00006
Nb2 0.00036 -0.00166 -0.00023
Nb3 0.00270 0.00157 -0.00199
Nb4 0.00433 0.00013 0.00407
Nb5 -0.03087 -0.00036 -0.40111
Nb6 0.02024 -0.01491 0.15581
Nb7 0.00259 -0.00134 0.00240
Nb8 -0.00124 0.00249 0.00015
Eu1 0.00166 -0.00717 0.00020
Eu2 0.00062 -0.00028 0.00014
Eu3 0.00164 0.00712 0.00021
Eu4 0.00056 0.00041 -0.00046
Eu5 0.00376 0.02097 -0.03330
Eu6 0.01025 -0.00708 0.05411

Nb5 moved by 0.00000 -0.01500 0.00000
O1 -0.00512 -0.00215 0.00127
O2 0.00619 0.00690 -0.00582
O3 0.00212 -0.00054 0.00048
O4 -0.00637 0.00692 0.00591
O5 0.00079 -0.00879 0.00287
O6 0.00109 0.00188 0.00193
O7 -0.00071 -0.00899 -0.00296
O8 0.00212 0.00141 -0.00213
O9 0.00602 -0.00700 -0.00590
O10 -0.00487 0.00043 0.00003
O11 -0.00636 -0.00691 0.00591
O12 0.00212 0.00040 0.00040
O13 -0.00072 0.00891 -0.00312
O14 0.00216 -0.00138 -0.00197
O15 0.00076 0.00886 0.00321
O16 0.00044 0.00145 0.00421
O17 -0.00055 -0.00074 -0.00049
O18 0.00069 0.00313 -0.00009
O19 0.02844 -0.05130 -0.03384
O20 -0.00595 0.00258 0.01746
O21 0.00311 0.00215 -0.00120
O22 -0.00086 0.00159 0.00072
O23 0.00706 0.03254 0.01918
O24 -0.11613 -0.15162 -0.05890
O25 0.00020 -0.00286 -0.00240
O26 -0.00029 -0.00001 -0.00092
O27 -0.01122 -0.04433 0.02500
O28 0.00270 -0.02109 -0.00287
O29 0.05252 -0.07116 0.06547
O30 -0.01429 0.03045 -0.01011
O31 -0.00086 0.00343 -0.00440
O32 -0.00042 -0.00101 0.00102
Cr1 0.00625 0.00738 0.02847
Cr2 0.00316 -0.05812 -0.00012
Nb1 -0.00164 0.00174 -0.00021
Nb2 -0.00165 -0.00168 -0.00046
Nb3 0.00088 0.00476 -0.00057
Nb4 0.00305 -0.00404 -0.00112
Nb5 0.04075 0.41870 -0.00211
Nb6 0.00261 -0.08389 -0.01920
Nb7 0.00090 0.00103 0.00244
Nb8 -0.00343 0.00258 0.00096
Eu1 0.00000 -0.00710 -0.00002
Eu2 -0.00099 -0.00039 -0.00013
Eu3 0.00001 0.00704 -0.00001
Eu4 -0.00111 0.00041 -0.00036
Eu5 0.01093 -0.05196 0.00466
Eu6 -0.00348 0.03035 -0.03017

Nb5 moved by 0.00000 0.01500 0.00000
O1 0.00090 0.00111 -0.00225
O2 0.00653 0.00695 -0.00597
O3 0.00212 -0.00054 0.00051
O4 -0.00636 0.00693 0.00587
O5 0.00063 -0.00917 0.00308
O6 -0.00539 0.00088 0.00229
O7 -0.00071 -0.00897 -0.00298
O8 0.00215 0.00139 -0.00212
O9 0.00669 -0.00681 -0.00588
O10 0.00064 0.00042 -0.00087
O11 -0.00636 -0.00691 0.00588
O12 0.00214 0.00042 0.00042
O13 -0.00070 0.00890 -0.00313
O14 0.00217 -0.00138 -0.00194
O15 0.00065 0.00895 0.00302
O16 -0.00475 -0.00426 -0.00028
O17 -0.00036 -0.00032 -0.00070
O18 -0.00058 -0.00307 -0.00201
O19 -0.02851 0.04982 0.03648
O20 0.00713 -0.00102 -0.01442
O21 0.00098 -0.00338 0.00073
O22 -0.00039 0.00131 0.00129
O23 -0.01165 -0.03341 -0.01828
O24 0.10698 0.14593 0.05200
O25 -0.00004 0.00290 0.00030
O26 -0.00050 0.00091 -0.00025
O27 0.01142 0.04342 -0.02359
O28 -0.00277 0.02273 0.00346
O29 -0.05203 0.06811 -0.06059
O30 0.01587 -0.03325 0.00826
O31 0.00497 -0.00249 0.00416
O32 -0.00084 -0.00173 0.00076
Cr1 -0.00641 -0.00704 -0.02879
Cr2 -0.00245 0.05915 0.00038
Nb1 -0.00167 0.00172 -0.00021
Nb2 -0.00165 -0.00166 -0.00046
Nb3 0.00247 -0.00131 0.00099
Nb4 0.00021 0.00070 0.00206
Nb5 -0.03271 -0.41290 -0.00151
Nb6 -0.00124 0.08831 0.01685
Nb7 -0.00249 -0.00607 -0.00015
Nb8 0.00195 0.00239 0.00142
Eu1 0.00002 -0.00722 0.00003
Eu2 -0.00085 -0.00030 -0.00009
Eu3 0.00000 0.00716 0.00000
Eu4 -0.00111 0.00051 -0.00048
Eu5 -0.00982 0.05162 -0.00449
Eu6 0.00571 -0.02940 0.03121

Nb5 moved by -0.01500 0.00000 -0.00003
O1 0.01256 -0.00174 -0.00196
O2 0.02013 0.00746 -0.00840
O3 0.01558 -0.00133 -0.00220
O4 0.00716 0.00612 0.00319
O5 0.01533 -0.01513 0.00874
O6 0.01379 -0.00266 0.00669
O7 0.01396 -0.00270 0.00304
O8 0.01682 0.00769 0.00391
O9 0.01973 -0.00797 -0.00886
O10 0.01040 -0.00198 -0.00362
O11 0.00718 -0.00612 0.00319
O12 0.01561 0.00121 -0.00230
O13 0.01396 0.00263 0.00288
O14 0.01685 -0.00769 0.00408
O15 0.01553 0.01542 0.00936
O16 0.01048 0.00650 0.00861
O17 0.01294 -0.00023 -0.00303
O18 0.01221 -0.00196 -0.00733
O19 -0.10342 0.00515 0.02939
O20 -0.05544 0.01786 0.04858
O21 0.01117 -0.00873 0.00361
O22 0.01436 -0.00560 0.00633
O23 -0.04736 -0.02897 -0.02639
O24 -0.17516 -0.15279 -0.07380
O25 0.01130 0.00329 -0.00160
O26 0.01268 0.00082 -0.00253
O27 -0.08744 0.01123 0.03391
O28 -0.07208 -0.01558 0.02983
O29 -0.10174 0.06547 -0.08299
O30 -0.05528 0.02445 -0.01597
O31 0.01551 0.00212 0.00676
O32 0.01388 0.00494 0.00557
Cr1 -0.02126 0.02551 -0.01525
Cr2 -0.01788 0.02350 0.01796
Nb1 -0.03266 0.00169 -0.00398
Nb2 -0.03263 -0.00163 -0.00424
Nb3 -0.03215 0.00229 -0.00275
Nb4 -0.02741 -0.00049 -0.00380
Nb5 0.52131 0.04021 0.07064
Nb6 0.23759 0.00016 -0.00229
Nb7 -0.03708 -0.00417 -0.00509
Nb8 -0.02804 -0.00018 -0.00050
Eu1 -0.02540 -0.00716 -0.00287
Eu2 -0.02624 -0.00016 -0.00293
Eu3 -0.02539 0.00705 -0.00275
Eu4 -0.02647 0.00038 -0.00332
Eu5 -0.02639 0.00289 0.00979
Eu6 -0.03110 -0.01110 -0.02533

Nb5 moved by 0.01500 0.00000 0.00003
O1 -0.01676 0.00064 0.00098
O2 -0.00739 0.00638 -0.00341
O3 -0.01134 0.00025 0.00317
O4 -0.01987 0.00772 0.00861
O5 -0.01388 -0.00286 -0.00280
O6 -0.01807 0.00549 -0.00248
O7 -0.01538 -0.01527 -0.00896
O8 -0.01257 -0.00487 -0.00819
O9 -0.00703 -0.00584 -0.00294
O10 -0.01457 0.00276 0.00276
O11 -0.01986 -0.00770 0.00862
O12 -0.01134 -0.00041 0.00310
O13 -0.01539 0.01518 -0.00911
O14 -0.01254 0.00492 -0.00802
O15 -0.01408 0.00240 -0.00311
O16 -0.01474 -0.00922 -0.00467
O17 -0.01385 -0.00086 0.00181
O18 -0.01205 0.00189 0.00523
O19 0.10135 -0.00451 -0.02413
O20 0.05572 -0.01758 -0.04628
O21 -0.00698 0.00763 -0.00396
O22 -0.01560 0.00846 -0.00439
O23 0.04362 0.02837 0.02714
O24 0.17007 0.14558 0.06702
O25 -0.01112 -0.00327 -0.00057
O26 -0.01348 0.00010 0.00129
O27 0.08925 -0.01055 -0.03637
O28 0.07197 0.01679 -0.02901
O29 0.10048 -0.06963 0.08809
O30 0.05573 -0.02658 0.01382
O31 -0.01146 -0.00095 -0.00712
O32 -0.01511 -0.00763 -0.00381
Cr1 0.02097 -0.02600 0.01519
Cr2 0.01766 -0.02308 -0.01791
Nb1 0.02932 0.00182 0.00357
Nb2 0.02931 -0.00174 0.00331
Nb3 0.03540 0.00116 0.00317
Nb4 0.03066 -0.00285 0.00471
Nb5 -0.51467 -0.03318 -0.07201
Nb6 -0.23524 0.00394 -0.00002
Nb7 0.03568 -0.00078 0.00744
Nb8 0.02644 0.00521 0.00281
Eu1 0.02540 -0.00709 0.00287
Eu2 0.02439 -0.00048 0.00283
Eu3 0.02538 0.00712 0.00276
Eu4 0.02428 0.00050 0.00263
Eu5 0.02815 -0.00306 -0.00944
Eu6 0.03313 0.01167 0.02578

Nb6 moved by 0.00120 0.00000 -0.01495
O1 -0.00630 -0.00320 0.00025
O2 0.00686 0.00721 -0.00588
O3 0.00300 -0.00061 0.00032
O4 -0.00548 0.00686 0.00573
O5 0.00154 -0.00926 0.00315
O6 0.00185 0.00018 0.00384
O7 0.00019 -0.00857 -0.00259
O8 0.00305 0.00179 -0.00173
O9 0.00741 -0.00674 -0.00612
O10 0.00134 -0.00144 -0.00085
O11 -0.00548 -0.00683 0.00575
O12 0.00297 0.00045 0.00026
O13 0.00022 0.00855 -0.00269
O14 0.00309 -0.00177 -0.00157
O15 0.00178 0.00932 0.00375
O16 -0.00207 -0.00064 0.00213
O17 -0.00011 -0.00056 -0.00090
O18 -0.00087 0.00004 0.00461
O19 -0.00014 0.00760 0.00200
O20 0.05790 -0.01291 -0.07994
O21 0.00595 -0.00633 -0.00456
O22 0.00041 0.00112 0.00152
O23 -0.04942 -0.05416 -0.05939
O24 0.00445 0.00605 0.01248
O25 0.00289 0.00594 -0.00694
O26 0.00113 0.00070 -0.00050
O27 -0.00768 0.00562 -0.00263
O28 0.02947 0.00494 -0.03007
O29 -0.00463 -0.00492 0.01059
O30 -0.03316 0.04173 -0.04903
O31 0.00077 -0.00461 0.00847
O32 0.00013 -0.00096 0.00103
Cr1 -0.02161 -0.01558 0.02804
Cr2 0.02390 0.02859 -0.06241
Nb1 -0.00363 0.00178 -0.00043
Nb2 -0.00362 -0.00167 -0.00070
Nb3 -0.00102 0.00350 -0.00340
Nb4 0.00066 -0.00179 0.00266
Nb5 -0.01902 -0.02135 -0.15845
Nb6 0.02662 0.00688 0.40293
Nb7 -0.00022 -0.00247 0.00219
Nb8 -0.00410 0.00366 -0.00006
Eu1 -0.00160 -0.00713 -0.00030
Eu2 -0.00254 -0.00033 -0.00012
Eu3 -0.00162 0.00706 -0.00019
Eu4 -0.00261 0.00047 -0.00073
Eu5 -0.00893 -0.00740 -0.05329
Eu6 -0.00174 0.02118 0.03377

Nb6 moved by -0.00120 0.00000 0.01495
O1 0.00207 0.00210 -0.00128
O2 0.00586 0.00663 -0.00591
O3 0.00123 -0.00047 0.00068
O4 -0.00723 0.00698 0.00608
O5 -0.00016 -0.00871 0.00275
O6 -0.00612 0.00266 0.00038
O7 -0.00167 -0.00941 -0.00335
O8 0.00119 0.00100 -0.00251
O9 0.00528 -0.00712 -0.00566
O10 -0.00558 0.00224 0.00000
O11 -0.00721 -0.00695 0.00608
O12 0.00127 0.00037 0.00058
O13 -0.00168 0.00932 -0.00350
O14 0.00119 -0.00098 -0.00235
O15 -0.00035 0.00846 0.00254
O16 -0.00230 -0.00210 0.00177
O17 -0.00085 -0.00053 -0.00032
O18 0.00099 -0.00001 -0.00668
O19 0.00106 -0.00893 -0.00115
O20 -0.05070 0.01139 0.07211
O21 -0.00186 0.00524 0.00418
O22 -0.00167 0.00178 0.00045
O23 0.04905 0.05668 0.06213
O24 -0.00297 -0.00318 -0.01450
O25 -0.00278 -0.00589 0.00481
O26 -0.00197 0.00021 -0.00071
O27 0.00775 -0.00565 0.00430
O28 -0.03324 -0.00647 0.03670
O29 0.00044 0.00580 -0.01008
O30 0.03396 -0.04397 0.04677
O31 0.00329 0.00570 -0.00886
O32 -0.00140 -0.00176 0.00072
Cr1 0.02161 0.01467 -0.02793
Cr2 -0.02340 -0.02804 0.06176
Nb1 0.00035 0.00173 0.00003
Nb2 0.00037 -0.00168 -0.00020
Nb3 0.00433 -0.00007 0.00381
Nb4 0.00269 -0.00151 -0.00173
Nb5 0.02023 0.01488 0.15586
Nb6 -0.03089 0.00038 -0.40116
Nb7 -0.00124 -0.00251 0.00010
Nb8 0.00260 0.00136 0.00245
Eu1 0.00161 -0.00713 0.00017
Eu2 0.00076 -0.00030 -0.00007
Eu3 0.00167 0.00709 0.00021
Eu4 0.00045 0.00039 -0.00006
Eu5 0.01003 0.00717 0.05372
Eu6 0.00393 -0.02086 -0.03309

Nb6 moved by 0.00000 -0.01500 0.00000
O1 0.00063 -0.00055 -0.00093
O2 0.00668 0.00682 -0.00590
O3 0.00214 -0.00054 0.00048
O4 -0.00635 0.00691 0.00590
O5 0.00066 -0.00903 0.00286
O6 -0.00472 0.00430 -0.00011
O7 -0.00071 -0.00899 -0.00296
O8 0.00215 0.00142 -0.00211
O9 0.00651 -0.00692 -0.00599
O10 0.00089 -0.00124 -0.00214
O11 -0.00633 -0.00691 0.00590
O12 0.00213 0.00041 0.00040
O13 -0.00072 0.00891 -0.00312
O14 0.00218 -0.00139 -0.00196
O15 0.00063 0.00911 0.00321
O16 -0.00542 -0.00087 0.00213
O17 -0.00054 -0.00100 -0.00026
O18 -0.00003 -0.00288 0.00029
O19 -0.00272 -0.02281 0.00347
O20 0.01142 -0.04340 -0.02359
O21 0.00497 0.00248 0.00415
O22 -0.00084 0.00181 0.00087
O23 -0.05203 -0.06811 -0.06058
O24 0.01588 0.03333 0.00815
O25 -0.00057 0.00309 -0.00201
O26 -0.00028 0.00024 -0.00071
O27 0.00714 0.00103 -0.01442
O28 -0.02858 -0.04990 0.03649
O29 -0.01166 0.03341 -0.01828
O30 0.10700 -0.14583 0.05212
O31 0.00098 0.00338 0.00073
O32 -0.00039 -0.00122 0.00117
Cr1 -0.00245 -0.05915 0.00038
Cr2 -0.00641 0.00704 -0.02879
Nb1 -0.00166 0.00172 -0.00021
Nb2 -0.00167 -0.00165 -0.00046
Nb3 0.00023 -0.00064 0.00180
Nb4 0.00246 0.00138 0.00124
Nb5 -0.00124 -0.08831 0.01690
Nb6 -0.03271 0.41291 -0.00156
Nb7 0.00194 -0.00239 0.00137
Nb8 -0.00249 0.00608 -0.00010
Eu1 0.00002 -0.00717 0.00001
Eu2 -0.00094 -0.00041 -0.00013
Eu3 0.00003 0.00712 0.00002
Eu4 -0.00106 0.00043 -0.00035
Eu5 0.00553 0.02949 0.03085
Eu6 -0.00964 -0.05150 -0.00423

Nb6 moved by 0.00000 0.01500 0.00000
O1 -0.00486 -0.00056 -0.00008
O2 0.00602 0.00701 -0.00591
O3 0.00211 -0.00053 0.00049
O4 -0.00637 0.00692 0.00592
O5 0.00076 -0.00895 0.00305
O6 0.00046 -0.00142 0.00438
O7 -0.00074 -0.00900 -0.00296
O8 0.00211 0.00139 -0.00214
O9 0.00616 -0.00689 -0.00584
O10 -0.00515 0.00201 0.00133
O11 -0.00636 -0.00691 0.00592
O12 0.00213 0.00041 0.00040
O13 -0.00074 0.00892 -0.00311
O14 0.00213 -0.00138 -0.00197
O15 0.00081 0.00872 0.00301
O16 0.00105 -0.00184 0.00173
O17 -0.00037 -0.00009 -0.00095
O18 0.00019 0.00288 -0.00240
O19 0.00276 0.02100 -0.00287
O20 -0.01123 0.04434 0.02501
O21 -0.00088 -0.00342 -0.00441
O22 -0.00044 0.00110 0.00110
O23 0.05250 0.07116 0.06546
O24 -0.01431 -0.03038 -0.01021
O25 0.00068 -0.00313 -0.00007
O26 -0.00052 0.00067 -0.00051
O27 -0.00595 -0.00256 0.01746
O28 0.02840 0.05123 -0.03384
O29 0.00705 -0.03254 0.01917
O30 -0.11617 0.15171 -0.05882
O31 0.00310 -0.00216 -0.00121
O32 -0.00087 -0.00150 0.00059
Cr1 0.00318 0.05813 -0.00012
Cr2 0.00626 -0.00738 0.02847
Nb1 -0.00163 0.00175 -0.00020
Nb2 -0.00161 -0.00169 -0.00045
Nb3 0.00307 0.00410 -0.00138
Nb4 0.00088 -0.00468 -0.00034
Nb5 0.00263 0.08390 -0.01915
Nb6 0.04077 -0.41871 -0.00215
Nb7 -0.00341 -0.00259 0.00091
Nb8 0.00093 -0.00102 0.00250
Eu1 0.00001 -0.00706 0.00000
Eu2 -0.00090 -0.00027 -0.00001
Eu3 0.00000 0.00702 -0.00002
Eu4 -0.00115 0.00048 -0.00040
Eu5 -0.00362 -0.03021 -0.03039
Eu6 0.01111 0.05205 0.00498

Nb6 moved by -0.01500 0.00000 -0.00003
O1 0.01038 0.00184 -0.00370
O2 0.01974 0.00798 -0.00885
O3 0.01562 -0.00135 -0.00220
O4 0.00718 0.00613 0.00318
O5 0.01551 -0.01549 0.00920
O6 0.01048 -0.00647 0.00875
O7 0.01398 -0.00269 0.00304
O8 0.01684 0.00771 0.00395
O9 0.02011 -0.00745 -0.00839
O10 0.01252 0.00162 -0.00188
O11 0.00719 -0.00611 0.00319
O12 0.01562 0.00120 -0.00228
O13 0.01398 0.00261 0.00289
O14 0.01686 -0.00768 0.00409
O15 0.01532 0.01504 0.00889
O16 0.01374 0.00267 0.00650
O17 0.01263 -0.00090 -0.00254
O18 0.01132 -0.00327 -0.00161
O19 -0.07204 0.01550 0.02983
O20 -0.08745 -0.01121 0.03392
O21 0.01552 -0.00213 0.00676
O22 0.01391 -0.00487 0.00570
O23 -0.10173 -0.06547 -0.08299
O24 -0.05531 -0.02437 -0.01610
O25 0.01221 0.00197 -0.00733
O26 0.01301 0.00015 -0.00304
O27 -0.05544 -0.01784 0.04857
O28 -0.10350 -0.00525 0.02939
O29 -0.04736 0.02896 -0.02639
O30 -0.17518 0.15288 -0.07371
O31 0.01117 0.00873 0.00362
O32 0.01438 0.00570 0.00623
Cr1 -0.01788 -0.02350 0.01796
Cr2 -0.02126 -0.02550 -0.01525
Nb1 -0.03265 0.00169 -0.00398
Nb2 -0.03266 -0.00163 -0.00423
Nb3 -0.02739 0.00055 -0.00405
Nb4 -0.03214 -0.00221 -0.00250
Nb5 0.23760 -0.00015 -0.00224
Nb6 0.52131 -0.04022 0.07059
Nb7 -0.02806 0.00020 -0.00056
Nb8 -0.03709 0.00416 -0.00503
Eu1 -0.02540 -0.00710 -0.00275
Eu2 -0.02632 -0.00025 -0.00304
Eu3 -0.02542 0.00712 -0.00288
Eu4 -0.02648 0.00027 -0.00328
Eu5 -0.03122 0.01122 -0.02559
Eu6 -0.02613 -0.00278 0.01013

Nb6 moved by 0.01500 0.00000 0.00003
O1 -0.01455 -0.00290 0.00266
O2 -0.00701 0.00586 -0.00294
O3 -0.01134 0.00026 0.00322
O4 -0.01986 0.00771 0.00861
O5 -0.01409 -0.00248 -0.00326
O6 -0.01472 0.00923 -0.00451
O7 -0.01537 -0.01525 -0.00896
O8 -0.01253 -0.00491 -0.00815
O9 -0.00739 -0.00637 -0.00341
O10 -0.01676 -0.00076 0.00106
O11 -0.01985 -0.00770 0.00860
O12 -0.01132 -0.00037 0.00312
O13 -0.01537 0.01519 -0.00911
O14 -0.01251 0.00491 -0.00799
O15 -0.01388 0.00279 -0.00264
O16 -0.01810 -0.00546 -0.00265
O17 -0.01352 -0.00018 0.00132
O18 -0.01110 0.00330 -0.00057
O19 0.07202 -0.01687 -0.02902
O20 0.08927 0.01056 -0.03636
O21 -0.01146 0.00095 -0.00712
O22 -0.01509 0.00771 -0.00368
O23 0.10048 0.06963 0.08810
O24 0.05575 0.02668 0.01371
O25 -0.01203 -0.00189 0.00524
O26 -0.01379 0.00078 0.00184
O27 0.05574 0.01760 -0.04629
O28 0.10130 0.00442 -0.02414
O29 0.04362 -0.02838 0.02714
O30 0.17009 -0.14550 0.06712
O31 -0.00699 -0.00764 -0.00395
O32 -0.01557 -0.00839 -0.00446
Cr1 0.01767 0.02308 -0.01791
Cr2 0.02098 0.02600 0.01519
Nb1 0.02927 0.00178 0.00357
Nb2 0.02930 -0.00172 0.00331
Nb3 0.03065 0.00289 0.00446
Nb4 0.03537 -0.00109 0.00342
Nb5 -0.23526 -0.00393 0.00003
Nb6 -0.51470 0.03317 -0.07206
Nb7 0.02641 -0.00519 0.00276
Nb8 0.03566 0.00076 0.00750
Eu1 0.02536 -0.00718 0.00275
Eu2 0.02440 -0.00038 0.00280
Eu3 0.02539 0.00705 0.00288
Eu4 0.02418 0.00060 0.00241
Eu5 0.03293 -0.01157 0.02552
Eu6 0.02832 0.00318 -0.00910

Eu1 moved by 0.00082 -0.01090 -0.01027
O1 0.00301 0.00055 -0.00393
O2 0.02179 0.01367 -0.02088
O3 0.00158 -0.00051 -0.00123
O4 -0.00748 0.00124 0.00089
O5 -0.00811 -0.00443 -0.01904
O6 0.00107 -0.00224 0.00583
O7 0.00041 -0.00775 -0.00374
O8 0.00381 0.00013 -0.00105
O9 0.00967 -0.00850 -0.00982
O10 -0.00426 0.00084 0.00230
O11 -0.00441 -0.03376 -0.00253
O12 -0.00264 0.00145 0.00157
O13 -0.00080 -0.03242 -0.01912
O14 0.00205 0.00178 -0.00342
O15 -0.00120 0.00606 0.00192
O16 -0.00513 -0.00273 -0.00105
O17 -0.00032 -0.00060 -0.00062
O18 0.00029 -0.00004 -0.00113
O19 0.00071 -0.00044 0.00057
O20 0.00015 0.00009 0.00097
O21 0.00231 -0.00067 -0.00007
O22 -0.00031 0.00136 0.00113
O23 -0.00181 -0.00039 0.00032
O24 0.00090 0.00144 -0.00093
O25 0.00028 0.00006 -0.00111
O26 -0.00018 0.00042 -0.00063
O27 0.00014 -0.00008 0.00097
O28 0.00076 0.00057 0.00054
O29 -0.00181 0.00038 0.00032
O30 0.00085 -0.00161 -0.00078
O31 0.00231 0.00067 -0.00007
O32 -0.00032 -0.00117 0.00100
Cr1 -0.00038 -0.00020 0.00000
Cr2 -0.00038 0.00020 0.00001
Nb1 -0.00572 0.04590 -0.04315
Nb2 0.00724 -0.03548 0.00563
Nb3 -0.01610 0.00472 -0.02998
Nb4 0.00600 -0.04014 0.03855
Nb5 0.00015 -0.00248 -0.00122
Nb6 0.00028 0.00246 -0.00125
Nb7 -0.00135 -0.00246 0.00102
Nb8 -0.00132 0.00245 0.00112
Eu1 -0.00450 0.12076 0.13671
Eu2 -0.00182 -0.00073 -0.00060
Eu3 0.00499 -0.02983 -0.03402
Eu4 -0.00148 0.00082 -0.00048
Eu5 0.00012 -0.00025 0.00017
Eu6 0.00097 0.00088 0.00030

Eu1 moved by -0.00082 0.01090 0.01027
O1 -0.00727 -0.00154 0.00281
O2 -0.00840 0.00142 0.00999
O3 0.00268 -0.00069 0.00217
O4 -0.00550 0.01290 0.01079
O5 0.01056 -0.01509 0.02402
O6 -0.00524 0.00495 -0.00152
O7 -0.00218 -0.01064 -0.00211
O8 0.00049 0.00269 -0.00315
O9 0.00322 -0.00511 -0.00216
O10 0.00005 0.00009 -0.00305
O11 -0.01026 0.02142 0.01619
O12 0.00694 -0.00074 -0.00067
O13 -0.00222 0.04902 0.01058
O14 0.00227 -0.00449 -0.00052
O15 0.00292 0.01176 0.00488
O16 0.00078 -0.00004 0.00489
O17 -0.00060 -0.00048 -0.00058
O18 -0.00012 0.00008 -0.00098
O19 0.00026 -0.00064 0.00062
O20 -0.00028 -0.00004 0.00111
O21 0.00183 -0.00040 -0.00031
O22 -0.00089 0.00153 0.00088
O23 -0.00227 -0.00064 0.00009
O24 0.00035 0.00147 -0.00106
O25 -0.00011 -0.00007 -0.00098
O26 -0.00061 0.00048 -0.00057
O27 -0.00026 0.00005 0.00110
O28 0.00009 0.00034 0.00065
O29 -0.00227 0.00065 0.00008
O30 0.00040 -0.00112 -0.00098
O31 0.00183 0.00039 -0.00031
O32 -0.00088 -0.00153 0.00078
Cr1 0.00034 -0.00020 0.00000
Cr2 0.00034 0.00021 -0.00001
Nb1 0.00187 -0.04202 0.04288
Nb2 -0.01057 0.03236 -0.00671
Nb3 0.01924 -0.00145 0.03060
Nb4 -0.00219 0.03643 -0.03769
Nb5 0.00135 -0.00249 -0.00107
Nb6 0.00121 0.00252 -0.00114
Nb7 -0.00026 -0.00252 0.00125
Nb8 -0.00028 0.00252 0.00127
Eu1 0.00641 -0.13494 -0.13654
Eu2 -0.00007 0.00010 0.00034
Eu3 -0.00479 0.04387 0.03388
Eu4 -0.00079 0.00003 -0.00042
Eu5 0.00167 -0.00037 0.00011
Eu6 0.00119 -0.00002 0.00055

Eu1 moved by -0.01500 0.00000 -0.00003
O1 0.00762 0.00327 -0.00218
O2 -0.01833 0.01263 -0.00097
O3 0.01185 -0.00441 -0.00110
O4 -0.03165 0.00167 0.01061
O5 -0.02756 -0.00425 0.00070
O6 0.00979 -0.00396 0.00657
O7 -0.02976 -0.01471 -0.00485
O8 0.01400 0.00672 0.00227
O9 -0.03007 -0.01749 0.00683
O10 0.00765 -0.00003 -0.00304
O11 -0.04410 0.00475 0.01999
O12 0.01186 0.00083 -0.00222
O13 -0.03645 0.00513 -0.02361
O14 0.01420 -0.00523 0.00273
O15 -0.03429 0.01236 -0.01616
O16 0.00994 0.00254 0.00668
O17 0.01085 -0.00064 -0.00240
O18 0.00984 -0.00307 -0.00439
O19 0.01180 -0.00044 -0.00120
O20 0.00970 0.00312 -0.00230
O21 0.01320 -0.00677 0.00541
O22 0.01198 -0.00433 0.00531
O23 0.00910 0.00572 0.00581
O24 0.01320 0.00722 0.00332
O25 0.00984 0.00309 -0.00439
O26 0.01102 0.00053 -0.00244
O27 0.00971 -0.00311 -0.00231
O28 0.01184 0.00038 -0.00124
O29 0.00909 -0.00572 0.00581
O30 0.01318 -0.00708 0.00348
O31 0.01320 0.00677 0.00542
O32 0.01194 0.00437 0.00523
Cr1 -0.01721 -0.00020 0.00022
Cr2 -0.01721 0.00020 0.00022
Nb1 -0.03692 0.00557 -0.00735
Nb2 -0.02999 0.00527 -0.00506
Nb3 -0.03358 -0.00204 -0.00680
Nb4 -0.02671 -0.00841 -0.00413
Nb5 -0.02462 -0.00251 -0.00484
Nb6 -0.02461 0.00250 -0.00482
Nb7 -0.02616 -0.00248 -0.00256
Nb8 -0.02613 0.00249 -0.00243
Eu1 0.24097 -0.00763 0.01176
Eu2 -0.02251 -0.00033 -0.00307
Eu3 0.09747 0.00713 0.01481
Eu4 -0.02427 0.00055 -0.00261
Eu5 -0.02070 -0.00029 -0.00286
Eu6 -0.02204 0.00032 -0.00182

Eu2 moved by 0.00120 0.00000 -0.01495
O1 -0.00174 -0.00051 -0.00057
O2 0.00667 0.00681 -0.00594
O3 0.01233 -0.00940 -0.01423
O4 -0.00303 0.00620 0.00220
O5 0.00112 -0.00903 0.00314
O6 -0.00171 0.00123 0.00229
O7 0.00285 -0.00730 0.00047
O8 -0.00324 -0.00104 -0.01858
O9 0.00677 -0.00705 -0.00598
O10 -0.00176 0.00040 -0.00049
O11 -0.01139 -0.00641 0.00865
O12 0.00678 -0.01863 -0.00928
O13 -0.00296 0.01219 -0.00635
O14 0.00178 -0.02866 -0.01298
O15 0.00112 0.00921 0.00332
O16 -0.00174 -0.00120 0.00213
O17 0.00891 0.00818 -0.01561
O18 0.00329 0.00152 -0.00626
O19 0.00086 -0.00053 0.00056
O20 0.00044 0.00029 0.00090
O21 0.00461 -0.00219 0.00460
O22 -0.00560 0.00290 -0.01437
O23 -0.00191 -0.00075 0.00077
O24 0.00104 0.00163 -0.00084
O25 -0.00402 -0.00028 0.00346
O26 0.00426 0.01722 -0.01101
O27 0.00011 0.00006 0.00103
O28 0.00075 0.00047 0.00056
O29 -0.00154 0.00001 0.00002
O30 0.00104 -0.00154 -0.00073
O31 0.00027 -0.00226 -0.00519
O32 0.00096 0.02440 -0.01006
Cr1 -0.00092 0.00070 0.00045
Cr2 -0.00061 0.00098 -0.00082
Nb1 0.00778 0.00472 0.03199
Nb2 -0.01709 0.02836 -0.05391
Nb3 0.00084 0.00175 0.00012
Nb4 0.00074 -0.00166 0.00033
Nb5 -0.00003 -0.00255 -0.00140
Nb6 -0.00012 0.00248 -0.00114
Nb7 0.01105 -0.00635 0.03563
Nb8 -0.02401 -0.02796 -0.05344
Eu1 -0.00124 -0.00749 -0.00033
Eu2 -0.00811 0.00363 0.19668
Eu3 -0.00037 0.00706 -0.00012
Eu4 0.00618 0.00027 -0.04994
Eu5 0.00019 -0.00032 -0.00003
Eu6 0.00038 0.00043 0.00029

Eu2 moved by -0.00120 0.00000 0.01495
O1 -0.00250 -0.00058 -0.00043
O2 0.00607 0.00703 -0.00584
O3 -0.00772 0.00786 0.01581
O4 -0.00971 0.00771 0.00966
O5 0.00028 -0.00894 0.00279
O6 -0.00256 0.00157 0.00195
O7 -0.00428 -0.01068 -0.00642
O8 0.00802 0.00456 0.01406
O9 0.00593 -0.00678 -0.00580
O10 -0.00250 0.00044 -0.00035
O11 -0.00130 -0.00735 0.00310
O12 -0.00123 0.01852 0.00894
O13 0.00155 0.00558 0.00013
O14 0.00386 0.02695 0.01108
O15 0.00031 0.00859 0.00294
O16 -0.00258 -0.00155 0.00177
O17 -0.01021 -0.00965 0.01381
O18 -0.00314 -0.00138 0.00407
O19 0.00006 -0.00055 0.00064
O20 -0.00058 -0.00025 0.00120
O21 -0.00049 0.00113 -0.00499
O22 0.00386 0.00077 0.01658
O23 -0.00219 -0.00030 -0.00036
O24 0.00022 0.00127 -0.00115
O25 0.00412 0.00032 -0.00550
O26 -0.00639 -0.01726 0.01107
O27 -0.00025 -0.00008 0.00106
O28 0.00005 0.00043 0.00064
O29 -0.00257 0.00103 0.00038
O30 0.00022 -0.00118 -0.00103
O31 0.00381 0.00325 0.00476
O32 -0.00334 -0.02609 0.00980
Cr1 0.00092 -0.00109 -0.00044
Cr2 0.00062 -0.00055 0.00079
Nb1 -0.01141 -0.00138 -0.03236
Nb2 0.01463 -0.03214 0.05311
Nb3 0.00248 0.00173 0.00030
Nb4 0.00257 -0.00168 0.00059
Nb5 0.00157 -0.00244 -0.00089
Nb6 0.00165 0.00251 -0.00126
Nb7 -0.01229 0.00119 -0.03350
Nb8 0.02159 0.03240 0.05574
Eu1 0.00123 -0.00678 0.00031
Eu2 0.00618 -0.00432 -0.19677
Eu3 0.00037 0.00717 0.00013
Eu4 -0.00838 0.00089 0.04911
Eu5 0.00164 -0.00034 0.00025
Eu6 0.00182 0.00045 0.00053

Eu2 moved by 0.00000 -0.01500 0.00000
O1 -0.00217 -0.00054 -0.00048
O2 0.00627 0.00694 -0.00588
O3 -0.00924 -0.00012 0.00761
O4 -0.01033 0.00765 0.00700
O5 0.00070 -0.00903 0.00299
O6 -0.00215 0.00142 0.00212
O7 -0.00172 -0.01234 -0.00474
O8 0.00976 0.00678 0.01164
O9 0.00623 -0.00684 -0.00587
O10 -0.00217 0.00041 -0.00040
O11 -0.00821 -0.00595 0.00493
O12 0.00191 -0.01992 -0.00328
O13 0.00114 0.01021 -0.00214
O14 0.00425 -0.03113 -0.01032
O15 0.00072 0.00884 0.00313
O16 -0.00219 -0.00139 0.00194
O17 0.00988 -0.00341 -0.00807
O18 0.00345 0.00088 -0.00383
O19 0.00045 -0.00053 0.00061
O20 -0.00010 0.00005 0.00098
O21 0.00348 -0.00352 0.00192
O22 -0.00783 0.00553 -0.01329
O23 -0.00200 -0.00051 0.00027
O24 0.00059 0.00144 -0.00100
O25 0.00116 0.00165 0.00032
O26 0.00013 -0.01627 0.00423
O27 -0.00017 0.00003 0.00094
O28 0.00037 0.00047 0.00061
O29 -0.00201 0.00027 0.00006
O30 0.00060 -0.00136 -0.00088
O31 0.00080 0.00122 -0.00158
O32 -0.00459 -0.03072 0.00917
Cr1 0.00053 0.00017 0.00106
Cr2 0.00073 0.00119 -0.00006
Nb1 0.00214 -0.04792 -0.02235
Nb2 0.00773 0.03103 -0.00930
Nb3 0.00169 0.00170 0.00019
Nb4 0.00174 -0.00164 0.00044
Nb5 0.00091 -0.00254 -0.00118
Nb6 0.00081 0.00244 -0.00121
Nb7 -0.00425 -0.05410 0.02198
Nb8 -0.01198 0.03251 0.00760
Eu1 0.00001 -0.00738 -0.00034
Eu2 0.00167 0.17669 0.00399
Eu3 -0.00008 0.00766 0.00003
Eu4 -0.00071 -0.05011 -0.00006
Eu5 0.00097 -0.00032 0.00009
Eu6 0.00115 0.00043 0.00039

Eu2 moved by 0.00000 0.01500 0.00000
O1 -0.00208 -0.00053 -0.00051
O2 0.00644 0.00691 -0.00590
O3 0.01404 -0.00208 -0.00615
O4 -0.00243 0.00617 0.00470
O5 0.00071 -0.00891 0.00296
O6 -0.00211 0.00138 0.00213
O7 0.00034 -0.00557 -0.00115
O8 -0.00466 -0.00279 -0.01661
O9 0.00648 -0.00699 -0.00592
O10 -0.00209 0.00041 -0.00044
O11 -0.00449 -0.00791 0.00694
O12 0.00323 0.01999 0.00327
O13 -0.00262 0.00764 -0.00418
O14 0.00069 0.02858 0.00732
O15 0.00068 0.00897 0.00311
O16 -0.00214 -0.00136 0.00198
O17 -0.01138 0.00120 0.00640
O18 -0.00329 -0.00093 0.00179
O19 0.00049 -0.00055 0.00059
O20 -0.00003 0.00000 0.00110
O21 0.00061 0.00251 -0.00235
O22 0.00568 -0.00132 0.01608
O23 -0.00209 -0.00053 0.00014
O24 0.00066 0.00147 -0.00099
O25 -0.00105 -0.00175 -0.00250
O26 -0.00175 0.01645 -0.00461
O27 0.00003 -0.00005 0.00113
O28 0.00044 0.00044 0.00059
O29 -0.00208 0.00077 0.00034
O30 0.00065 -0.00136 -0.00088
O31 0.00336 -0.00014 0.00125
O32 0.00278 0.02815 -0.00824
Cr1 -0.00054 -0.00059 -0.00109
Cr2 -0.00073 -0.00082 0.00009
Nb1 -0.00465 0.05166 0.02204
Nb2 -0.01142 -0.03418 0.00835
Nb3 0.00163 0.00179 0.00022
Nb4 0.00156 -0.00172 0.00048
Nb5 0.00062 -0.00245 -0.00111
Nb6 0.00072 0.00255 -0.00118
Nb7 0.00180 0.04948 -0.01972
Nb8 0.01084 -0.02722 -0.00521
Eu1 0.00003 -0.00697 0.00036
Eu2 -0.00343 -0.17747 -0.00433
Eu3 0.00010 0.00652 -0.00004
Eu4 -0.00149 0.05100 -0.00077
Eu5 0.00086 -0.00033 0.00012
Eu6 0.00107 0.00044 0.00043

Eu2 moved by -0.01500 0.00000 -0.00003
O1 0.00940 0.00015 -0.00281
O2 0.01784 0.00758 -0.00821
O3 -0.02237 -0.00635 0.00538
O4 0.00339 0.00312 0.00424
O5 0.01333 -0.01442 0.00810
O6 0.01044 -0.00399 0.00730
O7 0.01114 -0.00366 0.00144
O8 -0.02638 -0.00365 -0.00418
O9 0.01797 -0.00758 -0.00827
O10 0.00940 -0.00028 -0.00273
O11 0.00343 -0.00648 0.00333
O12 -0.03404 0.01084 0.01310
O13 0.01135 0.00504 0.00156
O14 -0.03316 -0.00530 -0.02174
O15 0.01328 0.01430 0.00827
O16 0.01041 0.00401 0.00713
O17 -0.02631 0.00369 0.00347
O18 0.01019 0.00172 -0.00171
O19 0.01181 -0.00046 -0.00118
O20 0.00972 0.00311 -0.00240
O21 0.01250 -0.00660 0.00358
O22 -0.03012 0.01123 -0.00073
O23 0.00908 0.00544 0.00596
O24 0.01313 0.00714 0.00331
O25 0.00757 0.00245 -0.00425
O26 -0.03776 -0.01005 0.01391
O27 0.00975 -0.00301 -0.00217
O28 0.01175 0.00039 -0.00121
O29 0.00894 -0.00579 0.00568
O30 0.01315 -0.00707 0.00345
O31 0.01263 0.00599 0.00552
O32 -0.03395 -0.00158 -0.01752
Cr1 -0.01631 0.00050 -0.00058
Cr2 -0.01921 0.00125 0.00066
Nb1 -0.02986 0.00827 -0.00475
Nb2 -0.03679 0.00236 -0.00755
Nb3 -0.02486 0.00177 -0.00300
Nb4 -0.02487 -0.00169 -0.00282
Nb5 -0.02453 -0.00258 -0.00469
Nb6 -0.02457 0.00251 -0.00487
Nb7 -0.02799 -0.01306 -0.00381
Nb8 -0.03290 -0.00218 -0.01118
Eu1 -0.02160 -0.00721 -0.00292
Eu2 0.23553 0.00278 0.01208
Eu3 -0.02312 0.00720 -0.00219
Eu4 0.09492 0.00001 0.01446
Eu5 -0.02074 -0.00037 -0.00238
Eu6 -0.02057 0.00049 -0.00208

Eu2 moved by 0.01500 0.00000 0.00003
O1 -0.01363 -0.00122 0.00181
O2 -0.00515 0.00627 -0.00360
O3 0.02719 0.00484 -0.00416
O4 -0.01609 0.01079 0.00751
O5 -0.01187 -0.00356 -0.00217
O6 -0.01469 0.00679 -0.00304
O7 -0.01255 -0.01429 -0.00732
O8 0.03138 0.00743 -0.00046
O9 -0.00527 -0.00622 -0.00356
O10 -0.01365 0.00109 0.00190
O11 -0.01608 -0.00731 0.00852
O12 0.03961 -0.01109 -0.01360
O13 -0.01274 0.01273 -0.00777
O14 0.03818 0.00288 0.01904
O15 -0.01183 0.00354 -0.00205
O16 -0.01472 -0.00677 -0.00321
O17 0.02478 -0.00531 -0.00494
O18 -0.00996 -0.00156 -0.00025
O19 -0.01086 -0.00063 0.00239
O20 -0.00984 -0.00306 0.00449
O21 -0.00842 0.00557 -0.00404
O22 0.02815 -0.00724 0.00309
O23 -0.01317 -0.00649 -0.00555
O24 -0.01188 -0.00425 -0.00528
O25 -0.00749 -0.00247 0.00216
O26 0.03570 0.00993 -0.01376
O27 -0.00987 0.00299 0.00426
O28 -0.01091 0.00053 0.00242
O29 -0.01304 0.00682 -0.00528
O30 -0.01190 0.00436 -0.00519
O31 -0.00857 -0.00498 -0.00593
O32 0.03207 -0.00092 0.01815
Cr1 0.01633 -0.00090 0.00058
Cr2 0.01916 -0.00080 -0.00064
Nb1 0.02655 -0.00499 0.00438
Nb2 0.03355 -0.00576 0.00680
Nb3 0.02815 0.00171 0.00340
Nb4 0.02815 -0.00166 0.00372
Nb5 0.02606 -0.00242 0.00241
Nb6 0.02609 0.00248 0.00248
Nb7 0.02644 0.00775 0.00607
Nb8 0.03136 0.00714 0.01323
Eu1 0.02159 -0.00706 0.00294
Eu2 -0.23757 -0.00240 -0.01228
Eu3 0.02317 0.00690 0.00217
Eu4 -0.09712 0.00075 -0.01525
Eu5 0.02254 -0.00026 0.00254
Eu6 0.02274 0.00037 0.00284

Eu3 moved by 0.00082 -0.01090 -0.01027
O1 -0.00692 0.00062 0.00060
O2 0.01028 -0.02143 -0.01619
O3 -0.00006 -0.00021 0.00313
O4 -0.00322 0.00514 0.00214
O5 0.00224 -0.04909 -0.01071
O6 -0.00225 0.00452 0.00069
O7 -0.00291 -0.01183 -0.00472
O8 -0.00081 0.00008 -0.00507
O9 0.00548 -0.01290 -0.01078
O10 -0.00269 0.00056 -0.00207
O11 0.00841 -0.00141 -0.00999
O12 0.00728 0.00141 -0.00290
O13 -0.01056 0.01501 -0.02418
O14 0.00527 -0.00494 0.00167
O15 0.00217 0.01055 0.00225
O16 -0.00053 -0.00269 0.00300
O17 -0.00015 -0.00043 -0.00066
O18 0.00026 -0.00004 -0.00111
O19 0.00068 -0.00057 0.00058
O20 0.00012 0.00009 0.00098
O21 0.00227 -0.00065 -0.00008
O22 -0.00041 0.00121 0.00108
O23 -0.00182 -0.00039 0.00032
O24 0.00090 0.00162 -0.00087
O25 0.00028 0.00005 -0.00111
O26 -0.00020 0.00056 -0.00063
O27 0.00013 -0.00006 0.00097
O28 0.00055 0.00040 0.00059
O29 -0.00182 0.00040 0.00031
O30 0.00091 -0.00144 -0.00075
O31 0.00228 0.00064 -0.00009
O32 -0.00036 -0.00138 0.00093
Cr1 -0.00035 -0.00020 0.00001
Cr2 -0.00034 0.00020 0.00000
Nb1 0.00218 -0.03636 0.03793
Nb2 -0.01924 0.00151 -0.03084
Nb3 0.01058 -0.03228 0.00646
Nb4 -0.00189 0.04209 -0.04263
Nb5 0.00027 -0.00253 -0.00121
Nb6 0.00024 0.00253 -0.00131
Nb7 -0.00121 -0.00253 0.00109
Nb8 -0.00134 0.00250 0.00112
Eu1 0.00481 -0.04392 -0.03387
Eu2 -0.00098 0.00013 -0.00021
Eu3 -0.00645 0.13489 0.13653
Eu4 -0.00185 0.00049 -0.00037
Eu5 0.00058 0.00007 0.00006
Eu6 0.00023 0.00003 -0.00009

Eu3 moved by -0.00082 0.01090 0.01027
O1 0.00266 -0.00157 -0.00165
O2 0.00445 0.03381 0.00253
O3 0.00424 -0.00096 -0.00223
O4 -0.00967 0.00847 0.00984
O5 0.00080 0.03237 0.01901
O6 -0.00202 -0.00175 0.00359
O7 0.00121 -0.00618 -0.00171
O8 0.00512 0.00276 0.00087
O9 0.00749 -0.00123 -0.00090
O10 -0.00158 0.00036 0.00131
O11 -0.02176 -0.01365 0.02089
O12 -0.00301 -0.00067 0.00383
O13 0.00806 0.00435 0.01887
O14 -0.00103 0.00226 -0.00567
O15 -0.00044 0.00767 0.00389
O16 -0.00384 -0.00011 0.00089
O17 -0.00081 -0.00066 -0.00054
O18 -0.00014 0.00009 -0.00097
O19 0.00024 -0.00052 0.00063
O20 -0.00028 -0.00005 0.00111
O21 0.00181 -0.00038 -0.00033
O22 -0.00085 0.00170 0.00089
O23 -0.00230 -0.00066 0.00007
O24 0.00031 0.00126 -0.00112
O25 -0.00016 -0.00008 -0.00096
O26 -0.00064 0.00035 -0.00057
O27 -0.00028 0.00005 0.00112
O28 0.00026 0.00052 0.00061
O29 -0.00230 0.00066 0.00007
O30 0.00031 -0.00126 -0.00101
O31 0.00181 0.00039 -0.00031
O32 -0.00090 -0.00134 0.00082
Cr1 0.00038 -0.00020 -0.00001
Cr2 0.00038 0.00020 0.00000
Nb1 -0.00602 0.04022 -0.03829
Nb2 0.01609 -0.00468 0.02971
Nb3 -0.00724 0.03554 -0.00587
Nb4 0.00570 -0.04581 0.04341
Nb5 0.00132 -0.00246 -0.00107
Nb6 0.00134 0.00246 -0.00108
Nb7 -0.00028 -0.00247 0.00120
Nb8 -0.00014 0.00249 0.00127
Eu1 -0.00496 0.02979 0.03402
Eu2 -0.00079 -0.00078 0.00003
Eu3 0.00449 -0.12080 -0.13681
Eu4 -0.00031 0.00037 -0.00046
Eu5 0.00129 -0.00071 0.00017
Eu6 0.00201 0.00085 0.00089

Eu3 moved by -0.01500 0.00000 -0.00003
O1 0.00767 -0.00010 -0.00312
O2 -0.03006 0.01750 0.00684
O3 0.01185 -0.00095 -0.00213
O4 -0.04411 -0.00473 0.01998
O5 -0.03430 -0.01243 -0.01631
O6 0.00996 -0.00251 0.00684
O7 -0.03643 -0.00520 -0.02346
O8 0.01419 0.00526 0.00258
O9 -0.01835 -0.01263 -0.00096
O10 0.00762 -0.00339 -0.00209
O11 -0.03164 -0.00165 0.01061
O12 0.01186 0.00428 -0.00118
O13 -0.02975 0.01462 -0.00501
O14 0.01403 -0.00671 0.00244
O15 -0.02758 0.00417 0.00085
O16 0.00976 0.00396 0.00640
O17 0.01096 -0.00062 -0.00244
O18 0.00984 -0.00308 -0.00439
O19 0.01190 -0.00047 -0.00124
O20 0.00971 0.00313 -0.00231
O21 0.01320 -0.00677 0.00541
O22 0.01194 -0.00429 0.00535
O23 0.00910 0.00572 0.00582
O24 0.01318 0.00716 0.00336
O25 0.00983 0.00309 -0.00439
O26 0.01091 0.00056 -0.00240
O27 0.00971 -0.00311 -0.00231
O28 0.01173 0.00036 -0.00121
O29 0.00910 -0.00573 0.00581
O30 0.01321 -0.00712 0.00344
O31 0.01321 0.00677 0.00541
O32 0.01197 0.00443 0.00520
Cr1 -0.01722 -0.00020 0.00022
Cr2 -0.01722 0.00020 0.00022
Nb1 -0.03001 -0.00521 -0.00482
Nb2 -0.03692 -0.00551 -0.00761
Nb3 -0.02670 0.00847 -0.00438
Nb4 -0.03358 0.00212 -0.00653
Nb5 -0.02461 -0.00250 -0.00477
Nb6 -0.02464 0.00251 -0.00489
Nb7 -0.02614 -0.00249 -0.00249
Nb8 -0.02616 0.00248 -0.00251
Eu1 0.09748 -0.00719 0.01482
Eu2 -0.02408 -0.00044 -0.00232
Eu3 0.24095 0.00760 0.01174
Eu4 -0.02270 0.00045 -0.00339
Eu5 -0.02222 -0.00021 -0.00212
Eu6 -0.02050 0.00042 -0.00256

Eu4 moved by 0.00120 0.00000 -0.01495
O1 -0.00176 -0.00053 -0.00058
O2 0.00679 0.00706 -0.00596
O3 0.00678 0.01851 -0.00918
O4 -0.01140 0.00642 0.00864
O5 0.00111 -0.00928 0.00317
O6 -0.00173 0.00122 0.00229
O7 -0.00295 -0.01225 -0.00620
O8 0.00178 0.02868 -0.01312
O9 0.00666 -0.00681 -0.00593
O10 -0.00175 0.00038 -0.00050
O11 -0.00302 -0.00620 0.00219
O12 0.01235 0.00927 -0.01430
O13 0.00287 0.00723 0.00032
O14 -0.00319 0.00106 -0.01840
O15 0.00112 0.00894 0.00330
O16 -0.00176 -0.00120 0.00211
O17 0.00421 -0.01728 -0.01097
O18 -0.00401 0.00029 0.00345
O19 0.00081 -0.00054 0.00052
O20 0.00011 -0.00004 0.00103
O21 0.00029 0.00225 -0.00519
O22 0.00098 -0.02428 -0.00990
O23 -0.00153 -0.00001 0.00002
O24 0.00103 0.00164 -0.00087
O25 0.00330 -0.00150 -0.00625
O26 0.00898 -0.00829 -0.01557
O27 0.00043 -0.00028 0.00089
O28 0.00080 0.00043 0.00052
O29 -0.00191 0.00075 0.00076
O30 0.00103 -0.00155 -0.00075
O31 0.00463 0.00219 0.00461
O32 -0.00559 -0.00282 -0.01446
Cr1 -0.00062 -0.00097 -0.00082
Cr2 -0.00094 -0.00071 0.00046
Nb1 -0.01711 -0.02832 -0.05366
Nb2 0.00779 -0.00465 0.03174
Nb3 0.00075 0.00171 0.00008
Nb4 0.00083 -0.00166 0.00037
Nb5 -0.00011 -0.00246 -0.00109
Nb6 -0.00003 0.00254 -0.00145
Nb7 -0.02403 0.02799 -0.05349
Nb8 0.01105 0.00634 0.03569
Eu1 -0.00037 -0.00714 -0.00013
Eu2 0.00633 -0.00017 -0.04973
Eu3 -0.00125 0.00747 -0.00034
Eu4 -0.00836 -0.00351 0.19624
Eu5 0.00023 -0.00033 0.00009
Eu6 0.00041 0.00044 0.00037

Eu4 moved by -0.00120 0.00000 0.01495
O1 -0.00248 -0.00055 -0.00043
O2 0.00593 0.00679 -0.00581
O3 -0.00123 -0.01865 0.00903
O4 -0.00131 0.00735 0.00310
O5 0.00031 -0.00868 0.00278
O6 -0.00255 0.00159 0.00194
O7 0.00154 -0.00568 0.00029
O8 0.00381 -0.02694 0.01093
O9 0.00607 -0.00701 -0.00586
O10 -0.00251 0.00044 -0.00034
O11 -0.00970 -0.00770 0.00968
O12 -0.00772 -0.00800 0.01572
O13 -0.00428 0.01060 -0.00657
O14 0.00803 -0.00455 0.01420
O15 0.00028 0.00886 0.00294
O16 -0.00256 -0.00155 0.00180
O17 -0.00647 0.01718 0.01107
O18 0.00411 -0.00031 -0.00551
O19 0.00012 -0.00052 0.00066
O20 -0.00025 0.00009 0.00106
O21 0.00381 -0.00325 0.00476
O22 -0.00333 0.02617 0.00992
O23 -0.00256 -0.00103 0.00038
O24 0.00021 0.00126 -0.00113
O25 -0.00314 0.00140 0.00407
O26 -0.01016 0.00957 0.01379
O27 -0.00058 0.00026 0.00119
O28 0.00002 0.00048 0.00065
O29 -0.00218 0.00030 -0.00037
O30 0.00021 -0.00117 -0.00103
O31 -0.00048 -0.00113 -0.00498
O32 0.00387 -0.00066 0.01645
Cr1 0.00062 0.00056 0.00079
Cr2 0.00091 0.00109 -0.00044
Nb1 0.01463 0.03222 0.05335
Nb2 -0.01140 0.00145 -0.03260
Nb3 0.00257 0.00176 0.00035
Nb4 0.00246 -0.00168 0.00054
Nb5 0.00166 -0.00251 -0.00120
Nb6 0.00157 0.00244 -0.00093
Nb7 0.02158 -0.03239 0.05568
Nb8 -0.01229 -0.00119 -0.03346
Eu1 0.00036 -0.00719 0.00012
Eu2 -0.00817 -0.00076 0.04946
Eu3 0.00124 0.00672 0.00032
Eu4 0.00601 0.00442 -0.19707
Eu5 0.00162 -0.00032 0.00018
Eu6 0.00181 0.00044 0.00051

Eu4 moved by 0.00000 -0.01500 0.00000
O1 -0.00209 -0.00054 -0.00051
O2 0.00649 0.00699 -0.00592
O3 0.00321 -0.02012 0.00335
O4 -0.00450 0.00792 0.00696
O5 0.00068 -0.00904 0.00295
O6 -0.00210 0.00138 0.00214
O7 -0.00261 -0.00772 -0.00400
O8 0.00066 -0.02855 0.00716
O9 0.00641 -0.00690 -0.00590
O10 -0.00210 0.00041 -0.00042
O11 -0.00240 -0.00616 0.00471
O12 0.01406 0.00194 -0.00624
O13 0.00032 0.00550 -0.00132
O14 -0.00464 0.00280 -0.01645
O15 0.00073 0.00884 0.00311
O16 -0.00213 -0.00136 0.00197
O17 -0.00181 -0.01654 -0.00463
O18 -0.00106 0.00176 -0.00251
O19 0.00050 -0.00053 0.00061
O20 0.00004 0.00007 0.00114
O21 0.00336 0.00014 0.00124
O22 0.00277 -0.02807 -0.00814
O23 -0.00208 -0.00077 0.00035
O24 0.00066 0.00145 -0.00098
O25 -0.00329 0.00094 0.00179
O26 -0.01133 -0.00129 0.00638
O27 -0.00002 0.00001 0.00110
O28 0.00043 0.00046 0.00060
O29 -0.00209 0.00052 0.00014
O30 0.00067 -0.00138 -0.00086
O31 0.00060 -0.00252 -0.00235
O32 0.00568 0.00142 0.01596
Cr1 -0.00073 0.00081 0.00009
Cr2 -0.00053 0.00059 -0.00109
Nb1 -0.01142 0.03425 0.00860
Nb2 -0.00465 -0.05161 0.02177
Nb3 0.00157 0.00178 0.00022
Nb4 0.00162 -0.00173 0.00047
Nb5 0.00072 -0.00255 -0.00113
Nb6 0.00061 0.00246 -0.00117
Nb7 0.01084 0.02721 -0.00527
Nb8 0.00181 -0.04948 -0.01967
Eu1 0.00011 -0.00655 -0.00004
Eu2 -0.00128 -0.05087 -0.00042
Eu3 0.00001 0.00690 0.00035
Eu4 -0.00361 0.17759 -0.00459
Eu5 0.00085 -0.00032 0.00008
Eu6 0.00104 0.00044 0.00039

Eu4 moved by 0.00000 0.01500 0.00000
O1 -0.00217 -0.00054 -0.00048
O2 0.00624 0.00685 -0.00586
O3 0.00189 0.01980 -0.00320
O4 -0.00822 0.00596 0.00493
O5 0.00070 -0.00892 0.00297
O6 -0.00216 0.00144 0.00211
O7 0.00115 -0.01029 -0.00198
O8 0.00423 0.03116 -0.01048
O9 0.00624 -0.00693 -0.00587
O10 -0.00218 0.00041 -0.00039
O11 -0.01030 -0.00764 0.00700
O12 -0.00924 -0.00002 0.00752
O13 -0.00173 0.01225 -0.00490
O14 0.00979 -0.00678 0.01179
O15 0.00070 0.00895 0.00315
O16 -0.00220 -0.00141 0.00194
O17 0.00008 0.01617 0.00422
O18 0.00118 -0.00164 0.00031
O19 0.00043 -0.00056 0.00062
O20 -0.00018 -0.00001 0.00095
O21 0.00082 -0.00123 -0.00158
O22 -0.00459 0.03078 0.00927
O23 -0.00201 -0.00027 0.00006
O24 0.00059 0.00143 -0.00099
O25 0.00346 -0.00086 -0.00383
O26 0.00993 0.00334 -0.00807
O27 -0.00011 -0.00004 0.00098
O28 0.00038 0.00045 0.00063
O29 -0.00200 0.00051 0.00026
O30 0.00057 -0.00133 -0.00090
O31 0.00349 0.00353 0.00193
O32 -0.00782 -0.00542 -0.01340
Cr1 0.00073 -0.00119 -0.00006
Cr2 0.00053 -0.00016 0.00106
Nb1 0.00772 -0.03095 -0.00905
Nb2 0.00215 0.04799 -0.02260
Nb3 0.00175 0.00171 0.00019
Nb4 0.00169 -0.00163 0.00045
Nb5 0.00082 -0.00244 -0.00116
Nb6 0.00092 0.00253 -0.00123
Nb7 -0.01200 -0.03251 0.00754
Nb8 -0.00426 0.05410 0.02203
Eu1 -0.00009 -0.00769 0.00003
Eu2 -0.00053 0.05023 0.00027
Eu3 0.00002 0.00734 -0.00034
Eu4 0.00149 -0.17657 0.00372
Eu5 0.00100 -0.00032 0.00008
Eu6 0.00116 0.00043 0.00037

Eu4 moved by -0.01500 0.00000 -0.00003
O1 0.00940 0.00014 -0.00281
O2 0.01798 0.00761 -0.00822
O3 -0.03405 -0.01097 0.01317
O4 0.00341 0.00651 0.00329
O5 0.01326 -0.01435 0.00814
O6 0.01042 -0.00399 0.00729
O7 0.01136 -0.00509 0.00170
O8 -0.03318 0.00532 -0.02190
O9 0.01787 -0.00757 -0.00819
O10 0.00938 -0.00027 -0.00272
O11 0.00337 -0.00311 0.00422
O12 -0.02236 0.00623 0.00529
O13 0.01118 0.00357 0.00128
O14 -0.02634 0.00367 -0.00401
O15 0.01329 0.01432 0.00826
O16 0.01040 0.00401 0.00713
O17 -0.03780 0.00997 0.01392
O18 0.00757 -0.00244 -0.00425
O19 0.01178 -0.00046 -0.00123
O20 0.00975 0.00303 -0.00218
O21 0.01262 -0.00599 0.00552
O22 -0.03396 0.00169 -0.01738
O23 0.00895 0.00578 0.00568
O24 0.01316 0.00717 0.00332
O25 0.01019 -0.00170 -0.00170
O26 -0.02623 -0.00379 0.00349
O27 0.00972 -0.00310 -0.00241
O28 0.01173 0.00036 -0.00120
O29 0.00908 -0.00544 0.00595
O30 0.01313 -0.00707 0.00340
O31 0.01249 0.00660 0.00359
O32 -0.03013 -0.01115 -0.00083
Cr1 -0.01921 -0.00124 0.00066
Cr2 -0.01631 -0.00051 -0.00059
Nb1 -0.03680 -0.00230 -0.00731
Nb2 -0.02985 -0.00820 -0.00503
Nb3 -0.02485 0.00176 -0.00305
Nb4 -0.02484 -0.00171 -0.00273
Nb5 -0.02456 -0.00251 -0.00482
Nb6 -0.02453 0.00257 -0.00475
Nb7 -0.03290 0.00219 -0.01122
Nb8 -0.02799 0.01305 -0.00376
Eu1 -0.02313 -0.00734 -0.00219
Eu2 0.09510 0.00007 0.01475
Eu3 -0.02161 0.00720 -0.00293
Eu4 0.23531 -0.00265 0.01175
Eu5 -0.02073 -0.00040 -0.00234
Eu6 -0.02053 0.00051 -0.00204

Eu4 moved by 0.01500 0.00000 0.00003
O1 -0.01364 -0.00121 0.00182
O2 -0.00526 0.00623 -0.00356
O3 0.03961 0.01097 -0.01352
O4 -0.01609 0.00732 0.00851
O5 -0.01184 -0.00361 -0.00221
O6 -0.01469 0.00679 -0.00304
O7 -0.01273 -0.01280 -0.00762
O8 0.03816 -0.00285 0.01888
O9 -0.00517 -0.00626 -0.00360
O10 -0.01364 0.00109 0.00190
O11 -0.01606 -0.01078 0.00751
O12 0.02721 -0.00496 -0.00425
O13 -0.01255 0.01421 -0.00748
O14 0.03142 -0.00742 -0.00030
O15 -0.01187 0.00349 -0.00202
O16 -0.01472 -0.00677 -0.00320
O17 0.03564 -0.01001 -0.01376
O18 -0.00750 0.00249 0.00216
O19 -0.01086 -0.00062 0.00242
O20 -0.00988 -0.00298 0.00427
O21 -0.00857 0.00499 -0.00594
O22 0.03207 0.00101 0.01826
O23 -0.01305 -0.00683 -0.00528
O24 -0.01191 -0.00427 -0.00531
O25 -0.00997 0.00158 -0.00024
O26 0.02483 0.00523 -0.00494
O27 -0.00985 0.00308 0.00448
O28 -0.01092 0.00055 0.00239
O29 -0.01318 0.00650 -0.00555
O30 -0.01188 0.00434 -0.00517
O31 -0.00843 -0.00558 -0.00404
O32 0.02815 0.00733 0.00298
Cr1 0.01916 0.00080 -0.00064
Cr2 0.01634 0.00090 0.00058
Nb1 0.03353 0.00583 0.00706
Nb2 0.02655 0.00506 0.00413
Nb3 0.02816 0.00172 0.00347
Nb4 0.02814 -0.00164 0.00365
Nb5 0.02610 -0.00249 0.00254
Nb6 0.02606 0.00242 0.00236
Nb7 0.03136 -0.00714 0.01317
Nb8 0.02645 -0.00775 0.00613
Eu1 0.02317 -0.00696 0.00218
Eu2 -0.09695 -0.00064 -0.01495
Eu3 0.02160 0.00701 0.00294
Eu4 -0.23778 0.00253 -0.01259
Eu5 0.02255 -0.00026 0.00254
Eu6 0.02274 0.00038 0.00285
```

### The modes' shifts

Each relaxed mode's eigenvector was applied to the two cells' dynamical matrices, which gives its frequency in each to first order and keeps the modes paired. The bulk modulus from the two cells is 4.0948/0.02400 = 170.6 GPa. For the highest mode the slope is (845.34 − 830.74)/4.0948 = 3.57 cm⁻¹ per GPa, and its Grüneisen parameter, the modulus times the slope over the frequency, is 170.6 × 3.57/838.1 = 0.73. An error bar is half the difference between the slopes from squeezing and from stretching, so it holds both the noise and the curvature.

| cm⁻¹ | Symmetry | Squeezed | Stretched | Slope (cm⁻¹ per GPa) | Grüneisen parameter | Kinetic energy and motion |
| --- | --- | --- | --- | --- | --- | --- |
| 53.82 | Bg | 54.83 | 52.85 | 0.48 ± 0.01 | 1.53 | Eu 55%, Nb 26%, O 19% |
| 54.21 | Bu | 54.29 | 54.13 | 0.04 ± 0.01 | 0.12 | Eu 41%, Nb 28%, O 25% |
| 54.35 | Au | 55.46 | 53.28 | 0.53 ± 0.01 | 1.67 | Eu 40%, Nb 29%, O 23% |
| 55.81 | Ag | 56.04 | 55.49 | 0.13 ± 0.03 | 0.41 | Eu 56%, Nb 24%, O 20% |
| 94.32 | Bu | 94.82 | 93.87 | 0.23 ± 0.01 | 0.42 | Eu 39%, O 26%, Nb 23% |
| 95.47 | Au | 97.67 | 93.35 | 1.05 ± 0.01 | 1.88 | Eu 47%, O 22%, Nb 19% |
| 105.50 | Ag | 107.00 | 104.06 | 0.72 ± 0.01 | 1.16 | Eu 52%, Nb 30%, O 19% |
| 115.02 | Bu | 116.93 | 113.17 | 0.92 ± 0.01 | 1.36 | Nb 34%, Eu 33%, O 24% |
| 116.91 | Bg | 120.14 | 113.74 | 1.56 ± 0.03 | 2.28 | Nb 45%, Eu 36%, O 19% |
| 121.48 | Bg | 124.61 | 118.40 | 1.52 ± 0.03 | 2.13 | Eu 78%, Nb 16% |
| 122.70 | Au | 125.85 | 119.61 | 1.52 ± 0.03 | 2.12 | Eu 86% |
| 124.11 | Ag | 127.50 | 120.81 | 1.63 ± 0.03 | 2.25 | Nb 59%, O 22%, Eu 19% |
| 129.58 | Ag | 133.08 | 126.20 | 1.68 ± 0.02 | 2.21 | Eu 54%, Nb 32% |
| 132.27 | Bg | 135.67 | 128.94 | 1.64 ± 0.04 | 2.12 | Eu 76% |
| 135.75 | Bu | 139.08 | 132.57 | 1.59 ± 0.01 | 2.00 | Eu 57%, Nb 27% |
| 138.95 | Bg | 141.85 | 136.12 | 1.40 ± 0.03 | 1.72 | Eu 80%, Nb 16% |
| 145.31 | Au | 148.38 | 142.29 | 1.49 ± 0.03 | 1.75 | Nb 54%, Eu 34% |
| 146.84 | Bg | 150.46 | 143.32 | 1.74 ± 0.03 | 2.02 | Nb 42%, Eu 35%, O 22% |
| 147.96 | Au | 152.12 | 143.93 | 2.00 ± 0.03 | 2.31 | Eu 70%, O 16% |
| 154.60 | Ag | 156.58 | 152.67 | 0.96 ± 0.02 | 1.05 | Nb 43%, Eu 41% |
| 155.02 | Bg | 157.09 | 152.99 | 1.00 ± 0.03 | 1.10 | Eu 59%, Nb 32% |
| 161.77 | Au | 166.07 | 157.54 | 2.08 ± 0.04 | 2.20 | Nb 57%, Eu 33% |
| 162.66 | Ag | 163.83 | 161.43 | 0.58 ± 0.04 | 0.61 | Eu 63%, O 23% |
| 165.16 | Bu | 166.47 | 163.91 | 0.63 ± 0.01 | 0.65 | Eu 44%, O 38%, Nb 18% |
| 169.62 | Bg | 172.39 | 166.91 | 1.34 ± 0.03 | 1.35 | Nb 58%, Eu 23%, O 16% |
| 174.02 | Au | 178.86 | 169.28 | 2.34 ± 0.04 | 2.29 | Nb 68%, Eu 16%, O 16% |
| 176.88 | Bg | 180.98 | 172.87 | 1.98 ± 0.03 | 1.91 | Nb 59%, Eu 22%, O 18% |
| 181.07 | Bu | 185.15 | 177.18 | 1.95 ± 0.01 | 1.83 | Eu 53%, O 36% |
| 188.21 | Bu | 188.33 | 188.09 | 0.06 ± 0.01 | 0.05 | O 42%, Eu 26%, Nb 26% |
| 188.44 | Ag | 190.66 | 186.29 | 1.07 ± 0.01 | 0.97 | O 48%, Eu 33%, Nb 19% |
| 190.24 | Bu | 193.55 | 187.07 | 1.58 ± 0.01 | 1.42 | O 36%, Eu 35%, Nb 28% |
| 194.99 | Bu | 191.54 | 198.28 | -1.65 ± 0.01 | -1.44 | O 60%, Nb 29% |
| 197.32 | Bg | 197.74 | 197.01 | 0.18 ± 0.02 | 0.15 | O 70%, Nb 22% |
| 198.93 | Ag | 201.71 | 196.26 | 1.33 ± 0.01 | 1.14 | Nb 59%, O 32% |
| 200.52 | Ag | 202.02 | 199.12 | 0.71 ± 0.01 | 0.60 | O 44%, Nb 38% |
| 203.23 | Au | 205.32 | 201.25 | 0.99 ± 0.01 | 0.83 | O 58%, Nb 35% |
| 206.55 | Bg | 208.94 | 204.28 | 1.14 ± 0.01 | 0.94 | O 52%, Nb 41% |
| 207.24 | Ag | 204.37 | 209.95 | -1.36 ± 0.01 | -1.12 | O 62%, Nb 29% |
| 209.05 | Bu | 210.38 | 207.86 | 0.62 ± 0.02 | 0.50 | O 53%, Nb 27%, Eu 19% |
| 209.75 | Au | 212.17 | 207.45 | 1.15 ± 0.01 | 0.94 | O 58%, Nb 29% |
| 211.88 | Bu | 215.62 | 208.41 | 1.76 ± 0.02 | 1.42 | O 55%, Nb 18%, Eu 18% |
| 230.67 | Ag | 235.30 | 226.53 | 2.14 ± 0.06 | 1.58 | O 69%, Eu 16%, Nb 15% |
| 241.32 | Bg | 241.66 | 240.99 | 0.17 ± 0.01 | 0.12 | O 53%, Nb 26%, Cr 21% |
| 249.95 | Bu | 254.40 | 245.80 | 2.10 ± 0.02 | 1.43 | O 67%, Nb 27% |
| 252.04 | Au | 251.66 | 252.47 | -0.20 ± 0.02 | -0.13 | O 92% |
| 253.39 | Ag | 256.45 | 250.60 | 1.43 ± 0.03 | 0.96 | O 67%, Nb 24% |
| 254.81 | Bu | 261.55 | 248.51 | 3.18 ± 0.03 | 2.13 | O 79%, Nb 16% |
| 255.59 | Ag | 263.65 | 248.06 | 3.81 ± 0.03 | 2.54 | O 88% |
| 256.22 | Bg | 256.20 | 256.30 | -0.03 ± 0.02 | -0.02 | O 83% |
| 265.61 | Bu | 269.00 | 262.35 | 1.62 ± 0.02 | 1.04 | O 52%, Cr 25%, Nb 23% |
| 269.01 | Bg | 270.18 | 267.87 | 0.56 ± 0.01 | 0.36 | O 51%, Cr 37% |
| 272.15 | Au | 272.19 | 272.11 | 0.02 ± 0.01 | 0.01 | O 61%, Nb 33% |
| 273.92 | Bu | 279.35 | 268.67 | 2.61 ± 0.03 | 1.62 | O 72%, Nb 16% |
| 274.37 | Ag | 278.54 | 270.36 | 2.00 ± 0.02 | 1.24 | O 72%, Nb 23% |
| 275.44 | Ag | 280.47 | 270.67 | 2.39 ± 0.01 | 1.48 | O 96% |
| 275.95 | Bg | 278.44 | 273.52 | 1.20 ± 0.02 | 0.74 | O 45%, Cr 26%, Nb 25% |
| 278.36 | Au | 279.92 | 276.91 | 0.74 ± 0.02 | 0.45 | O 84% |
| 282.09 | Bu | 286.57 | 277.73 | 2.16 ± 0.04 | 1.30 | O 67%, Nb 19% |
| 285.71 | Ag | 289.86 | 281.56 | 2.03 ± 0.06 | 1.21 | O 38%, Cr 28%, Nb 25% |
| 285.81 | Bu | 292.97 | 278.99 | 3.41 ± 0.01 | 2.04 | O 70%, Nb 28% |
| 288.12 | Ag | 291.85 | 284.49 | 1.80 ± 0.03 | 1.06 | O 60%, Cr 23%, Nb 16% |
| 290.99 | Bu | 293.62 | 288.50 | 1.25 ± 0.01 | 0.73 | O 72%, Nb 20% |
| 292.59 | Ag | 298.56 | 286.98 | 2.83 ± 0.02 | 1.65 | O 63%, Nb 31% |
| 293.81 | Au | 296.20 | 291.44 | 1.16 ± 0.03 | 0.67 | Nb 54%, O 38% |
| 307.92 | Bu | 312.13 | 303.70 | 2.06 ± 0.07 | 1.14 | O 83% |
| 308.81 | Au | 313.30 | 304.36 | 2.18 ± 0.06 | 1.21 | Nb 55%, O 38% |
| 314.76 | Bg | 319.25 | 310.32 | 2.18 ± 0.05 | 1.18 | Nb 51%, O 40% |
| 315.65 | Au | 317.90 | 313.49 | 1.08 ± 0.01 | 0.58 | O 96% |
| 317.72 | Bg | 321.52 | 314.03 | 1.83 ± 0.03 | 0.98 | O 98% |
| 331.33 | Bg | 334.23 | 328.52 | 1.39 ± 0.02 | 0.72 | O 84% |
| 332.89 | Ag | 336.25 | 329.64 | 1.61 ± 0.02 | 0.83 | O 89% |
| 341.57 | Ag | 343.78 | 339.14 | 1.13 ± 0.09 | 0.57 | O 91% |
| 346.60 | Bu | 351.63 | 341.59 | 2.45 ± 0.06 | 1.21 | O 79% |
| 352.21 | Au | 359.77 | 345.10 | 3.58 ± 0.02 | 1.73 | O 91% |
| 356.49 | Bg | 364.51 | 348.89 | 3.81 ± 0.01 | 1.83 | O 97% |
| 362.74 | Au | 364.99 | 360.59 | 1.08 ± 0.01 | 0.51 | O 73%, Cr 17% |
| 368.92 | Bg | 375.78 | 362.32 | 3.29 ± 0.03 | 1.52 | O 89% |
| 373.14 | Au | 377.82 | 368.64 | 2.24 ± 0.02 | 1.02 | O 93% |
| 378.50 | Bg | 386.12 | 370.99 | 3.69 ± 0.08 | 1.67 | Cr 52%, O 40% |
| 392.63 | Ag | 395.78 | 389.59 | 1.51 ± 0.02 | 0.66 | O 96% |
| 396.30 | Au | 403.75 | 389.16 | 3.56 ± 0.02 | 1.53 | O 86% |
| 396.73 | Bu | 400.17 | 393.26 | 1.69 ± 0.06 | 0.73 | O 95% |
| 399.25 | Ag | 402.27 | 396.31 | 1.46 ± 0.02 | 0.62 | O 98% |
| 399.54 | Bg | 407.18 | 392.23 | 3.65 ± 0.02 | 1.56 | O 86% |
| 408.76 | Au | 417.12 | 400.60 | 4.03 ± 0.07 | 1.68 | O 85% |
| 411.03 | Bu | 419.30 | 402.90 | 4.01 ± 0.08 | 1.66 | O 76%, Cr 23% |
| 414.02 | Bu | 420.41 | 407.74 | 3.09 ± 0.06 | 1.27 | O 84% |
| 417.13 | Bg | 425.49 | 409.05 | 4.02 ± 0.04 | 1.64 | O 88% |
| 419.81 | Bg | 429.06 | 410.72 | 4.48 ± 0.09 | 1.82 | O 83% |
| 420.78 | Bu | 425.53 | 416.08 | 2.31 ± 0.05 | 0.94 | O 62%, Cr 30% |
| 421.39 | Ag | 427.69 | 415.26 | 3.04 ± 0.05 | 1.23 | O 93% |
| 428.20 | Ag | 438.28 | 418.27 | 4.89 ± 0.10 | 1.95 | O 77%, Cr 21% |
| 429.26 | Au | 438.17 | 420.57 | 4.30 ± 0.07 | 1.71 | O 91% |
| 437.19 | Bg | 445.36 | 429.28 | 3.93 ± 0.05 | 1.53 | O 85% |
| 456.22 | Bu | 464.24 | 448.28 | 3.90 ± 0.09 | 1.46 | O 91% |
| 463.85 | Ag | 470.20 | 457.59 | 3.08 ± 0.07 | 1.13 | O 98% |
| 465.16 | Bg | 473.49 | 457.03 | 4.02 ± 0.06 | 1.47 | O 96% |
| 466.03 | Au | 474.05 | 458.20 | 3.87 ± 0.06 | 1.42 | O 95% |
| 477.46 | Bg | 486.20 | 468.81 | 4.25 ± 0.10 | 1.52 | O 93%; stretches Nb–O |
| 478.99 | Bu | 482.68 | 475.23 | 1.82 ± 0.07 | 0.65 | O 99% |
| 483.07 | Ag | 486.87 | 479.24 | 1.86 ± 0.06 | 0.66 | O 99% |
| 484.89 | Bg | 489.37 | 480.43 | 2.18 ± 0.06 | 0.77 | O 98% |
| 490.59 | Au | 498.21 | 483.07 | 3.70 ± 0.08 | 1.29 | O 97%; stretches Nb–O |
| 497.52 | Au | 504.05 | 491.03 | 3.18 ± 0.08 | 1.09 | O 97% |
| 500.26 | Bu | 508.41 | 492.21 | 3.96 ± 0.09 | 1.35 | O 92%; stretches Nb–O |
| 508.55 | Ag | 516.30 | 500.91 | 3.76 ± 0.08 | 1.26 | O 92%; stretches Nb–O |
| 513.76 | Bg | 521.21 | 506.42 | 3.61 ± 0.07 | 1.20 | O 96% |
| 514.62 | Bu | 522.34 | 506.95 | 3.76 ± 0.10 | 1.25 | O 89%; stretches Nb–O |
| 521.04 | Au | 528.97 | 513.25 | 3.84 ± 0.08 | 1.26 | O 95% |
| 532.66 | Au | 540.19 | 525.25 | 3.65 ± 0.07 | 1.17 | O 93% |
| 538.55 | Ag | 547.26 | 529.87 | 4.25 ± 0.11 | 1.35 | O 91%; stretches Nb–O |
| 559.91 | Bu | 569.32 | 550.47 | 4.60 ± 0.14 | 1.40 | O 89%; stretches Nb–O |
| 578.47 | Bg | 587.63 | 569.31 | 4.47 ± 0.12 | 1.32 | O 95%; stretches Nb–O |
| 579.42 | Ag | 588.33 | 570.50 | 4.35 ± 0.13 | 1.28 | O 90%; stretches Nb–O |
| 590.50 | Au | 599.49 | 581.50 | 4.39 ± 0.13 | 1.27 | O 96%; stretches Nb–O |
| 596.01 | Au | 604.42 | 587.58 | 4.11 ± 0.12 | 1.18 | O 93%; stretches Nb–O |
| 600.95 | Bg | 609.40 | 592.43 | 4.14 ± 0.13 | 1.18 | O 93%; stretches Nb–O |
| 612.37 | Bu | 621.40 | 603.28 | 4.42 ± 0.14 | 1.23 | O 89%; stretches Nb–O |
| 615.26 | Au | 622.49 | 607.95 | 3.55 ± 0.12 | 0.98 | O 94%; stretches Nb–O |
| 625.61 | Ag | 634.58 | 616.65 | 4.38 ± 0.12 | 1.19 | O 93%; stretches Nb–O |
| 628.04 | Bg | 636.22 | 619.79 | 4.01 ± 0.13 | 1.09 | O 95%; stretches Nb–O |
| 630.36 | Bu | 638.30 | 622.42 | 3.88 ± 0.11 | 1.05 | O 89%; stretches Nb–O |
| 638.55 | Bg | 648.60 | 628.55 | 4.90 ± 0.13 | 1.31 | O 97%; stretches Nb–O |
| 641.64 | Au | 650.73 | 632.56 | 4.44 ± 0.12 | 1.18 | O 89%; stretches Nb–O |
| 644.45 | Ag | 652.35 | 636.51 | 3.87 ± 0.12 | 1.02 | O 91%; stretches Nb–O |
| 646.97 | Bu | 655.20 | 638.75 | 4.02 ± 0.11 | 1.06 | O 86%; stretches Nb–O |
| 649.52 | Au | 657.88 | 641.12 | 4.09 ± 0.12 | 1.08 | O 88%; stretches Nb–O |
| 653.89 | Bg | 662.15 | 645.60 | 4.04 ± 0.12 | 1.05 | O 87%; stretches Nb–O |
| 664.18 | Au | 674.59 | 653.83 | 5.07 ± 0.13 | 1.30 | O 96%; stretches Nb–O |
| 664.60 | Bg | 673.52 | 655.65 | 4.36 ± 0.13 | 1.12 | O 87%; stretches Nb–O |
| 769.14 | Au | 776.66 | 761.65 | 3.67 ± 0.10 | 0.81 | O 99%; stretches Nb–O |
| 777.30 | Bg | 785.27 | 769.37 | 3.88 ± 0.10 | 0.85 | O 99%; stretches Nb–O |
| 782.33 | Au | 789.47 | 775.19 | 3.49 ± 0.10 | 0.76 | O 99%; stretches Nb–O |
| 786.72 | Bu | 792.58 | 780.79 | 2.88 ± 0.10 | 0.62 | O 94%; stretches Nb–O |
| 789.47 | Bg | 796.83 | 782.10 | 3.60 ± 0.10 | 0.78 | O 99%; stretches Nb–O |
| 792.68 | Ag | 798.52 | 786.76 | 2.87 ± 0.10 | 0.62 | O 94%; stretches Nb–O |
| 798.32 | Bu | 806.93 | 789.71 | 4.20 ± 0.12 | 0.90 | O 90%; stretches Nb–O |
| 808.56 | Ag | 817.38 | 799.72 | 4.31 ± 0.12 | 0.91 | O 96%; stretches Nb–O |
| 833.01 | Ag | 840.89 | 825.13 | 3.85 ± 0.11 | 0.79 | O 82%, Nb 18%; stretches Nb–O |
| 835.72 | Bu | 843.18 | 828.27 | 3.64 ± 0.10 | 0.74 | O 82%, Nb 18%; stretches Nb–O |
| 838.07 | Ag | 845.34 | 830.74 | 3.57 ± 0.12 | 0.73 | O 81%, Nb 19%; stretches Nb–O |

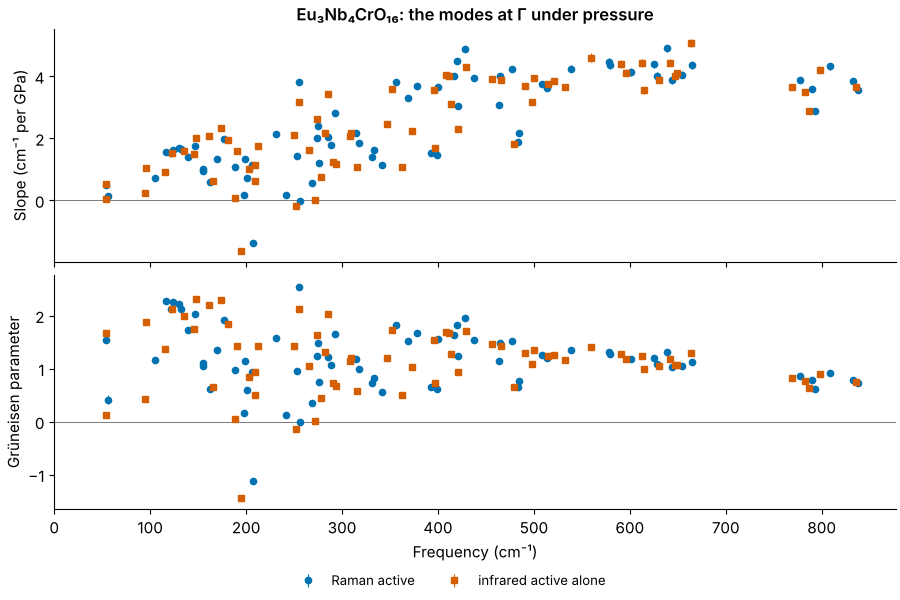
The slope with pressure (top) and the Grüneisen parameter (bottom) of each mode at Γ of polymorph S1 of Eu3Nb4CrO16. An error bar is half the difference between the slopes from squeezing and from stretching.

The error bars are numerical, and rounded up. They leave out the functional's own error, which is usually the larger, and all effects of temperature.

```
Our DFT code, r²SCAN+rVV10+U with spin, the forces in the squeezed cell: 48 atoms (P2/c at rest), 6×5×2 k-points, 500 eV, 57 s (median of 150 runs) on one NVIDIA GB200 GPU
Our DFT code, r²SCAN+rVV10+U with spin, the forces in the stretched cell: 48 atoms (P2/c at rest), 6×5×2 k-points, 500 eV, 79 s (median of 157 runs) on one NVIDIA GB200 GPU
```

## The gap against temperature of Eu3Nb4CrO16 in polymorph S1

Structure: S1 (P2/c), 48 atoms
Spins: collinear, with opposed sublattices (Cr↑, Cr↑, Eu↑, Eu↓, Eu↓, Eu↑, Eu↓, Eu↑), held fully ordered at every temperature; U − J: Cr 2.9 eV, Eu 5.6 eV, from the calculation of the Hubbard U

Atoms move even at 0 K, and that moves the band edges. The shift is found here by freezing the motion. In a supercell every phonon is given its root mean square amplitude at a temperature, with a random sign, and DFT gives the levels of that one arrangement. Each pattern of signs is calculated forward and reversed, which cancels every term that is odd in the displacements, and several patterns show how much is left of the cross terms between modes. The same signs serve at every temperature. Freezing the atoms is sound between levels that lie far more than a phonon's energy apart, and is rough for closer ones.

The levels are from VASP with r²SCAN+rVV10+U at a cutoff of 500 eV. The density is summed at the one wave vector (¼, ¼, ¼) of the supercell, which can split degenerate levels a little, and the wave vectors of the band edges are added with no weight. The weighted point alone sets the Fermi level, so the occupations that VASP prints at the others mean nothing, and the edges are found by counting bands. Only differences from the same supercell at rest are used. A single edge's shift is measured from the cell's mean electrostatic potential, and only the gap's is free of that reference.

### The magnetic state

The crystal's own cell was first run in r²SCAN+rVV10+U with its moment free, at 600 eV and on a 5×4×2 mesh. VASP's last line, and its levels at the edges, were:

```
   1 F= -.80146985E+03 E0= -.80146985E+03  d E =-.814693E-54  mag=     6.0000
 spin component 1
 k-point    16 :       0.0000    0.5000    0.5000
  band No.  band energies     occupation
    215       5.3935      1.00000
    216       5.5758      1.00000
    217       8.0957      0.00000
    218       8.1166      0.00000
 spin component 2
 k-point     9 :       0.4000    0.5000    0.0000
  band No.  band energies     occupation
    209       4.8377      1.00000
    210       4.9115      1.00000
    211       8.0557      0.00000
    212       8.0775      0.00000
```

The moments within the atoms' spheres, in μB, are +2.46 on Cr, +2.46 on Cr, +5.93 on Eu, −5.93 on Eu, −5.93 on Eu, +5.93 on Eu, −5.93 on Eu and +5.93 on Eu, and the gap is 2.480 eV. Every supercell is held at this cell's net moment, 6 μB for each cell in it, and takes these edges' wave vectors. The supercells' energies can't be compared with this one, as their cutoff and wave vectors differ.

### The supercells and their phonons

A displaced supercell samples only the phonons whose waves fit it, so it should be wide in every direction. Among the multiples of the cell of its size, the roundest was taken, and a smaller one to show how much the size matters.

| Supercell | Atoms | Rows, in the cell's vectors | Lengths (Å) | Volume (Å³) |
| --- | --- | --- | --- | --- |
| Main | 96 | −1 −1 0; −1 1 0; 0 0 −1 | 7.63, 7.63, 19.93 | 1154 |
| Small | 48 | 1 0 0; 0 1 0; 0 0 1 | 5.25, 5.54, 19.93 | 577 |

The phonons come from PET-MAD, a potential learned from r²SCAN, which is the one meant here unless another is named, by displacements of 0.02 Å at DFT's lattice. Its atoms were first relaxed, and moved by at most 0.335 Å. The modes are then laid on DFT's own positions. The main supercell has 285 modes besides the translations, all real. Their frequencies in THz are:

```
1.32 1.32 1.54 1.56 2.32 2.63 2.65 2.69 2.71 2.76 2.79 2.83 2.84 2.86 2.86 2.91
2.95 3.07 3.12 3.14 3.15 3.17 3.17 3.23 3.24 3.32 3.40 3.41 3.44 3.55 3.65 3.66
3.67 3.73 3.81 3.86 3.97 3.99 4.07 4.08 4.10 4.12 4.17 4.18 4.25 4.39 4.44 4.47
4.53 4.59 4.67 4.67 4.75 4.85 4.89 4.99 5.12 5.13 5.17 5.20 5.22 5.31 5.38 5.54
5.54 5.64 5.68 5.69 5.81 5.83 5.84 5.86 5.88 5.90 5.98 6.02 6.03 6.07 6.19 6.21
6.25 6.30 6.32 6.36 6.61 6.64 6.66 6.71 6.75 6.78 6.85 6.89 6.98 7.05 7.16 7.26
7.26 7.28 7.29 7.31 7.41 7.47 7.53 7.57 7.61 7.62 7.66 7.69 7.69 7.72 7.77 7.82
7.83 7.87 8.01 8.01 8.03 8.12 8.16 8.22 8.25 8.26 8.30 8.38 8.45 8.51 8.52 8.61
8.64 8.66 8.72 8.77 8.82 8.89 8.89 8.95 9.03 9.04 9.12 9.27 9.33 9.45 9.50 9.51
9.52 9.58 9.60 9.62 9.63 9.78 9.83 9.86 9.97 10.00 10.08 10.11 10.17 10.35 10.35 10.40
10.48 10.57 10.78 10.82 10.82 10.84 10.91 10.91 10.97 10.97 11.04 11.14 11.23 11.27 11.31 11.31
11.46 11.47 11.51 11.54 11.64 11.84 11.88 11.96 12.01 12.03 12.14 12.28 12.36 12.54 12.64 12.72
12.74 12.88 12.89 12.95 13.07 13.07 13.10 13.10 13.17 13.17 13.25 13.60 13.69 13.71 13.92 14.05
14.14 14.20 14.53 14.54 14.69 14.77 14.92 14.95 14.97 15.03 15.10 15.18 15.30 15.33 15.63 15.67
15.80 15.83 15.96 16.02 16.06 16.13 16.25 16.48 16.57 16.57 16.64 16.72 16.79 16.93 16.97 17.26
17.29 17.32 17.35 17.50 17.63 17.72 17.74 17.74 17.84 17.87 17.96 18.12 18.20 18.44 18.50 18.51
18.66 18.83 19.04 19.07 19.15 19.21 19.64 19.69 20.75 20.81 21.04 21.48 21.66 21.71 21.75 21.82
21.88 22.12 22.17 22.24 22.31 22.38 22.46 22.57 22.70 23.49 23.68 24.11 24.39
```

A mode of angular frequency ω has the mean square amplitude σ² = (ħ/2ω) coth(ħω/2kT), in coordinates weighted by the square root of the mass. Summed over the modes, that gives each element's root mean square displacement along one axis, in pm:

| T (K) | O | Cr | Nb | Eu |
| --- | --- | --- | --- | --- |
| 0 | 5.6 | 3.6 | 3.2 | 3.1 |
| 75 | 5.8 | 3.9 | 3.6 | 3.7 |
| 150 | 6.4 | 4.6 | 4.4 | 4.7 |
| 300 | 8.0 | 5.9 | 5.9 | 6.5 |
| 600 | 10.7 | 8.2 | 8.2 | 9.1 |

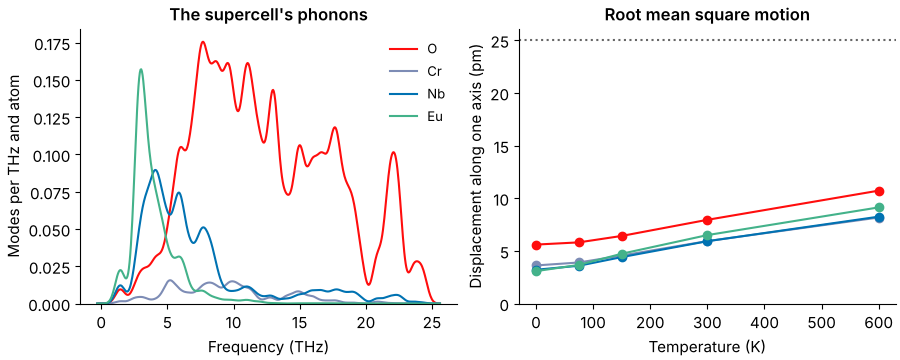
The phonons from which the supercell of 96 atoms is displaced, divided among the elements by their shares of each mode's kinetic energy (left), and each element's harmonic motion (right). Temperatures at which any element passes the dotted line aren't used.

Harmonic motion is taken as a guide only up to 25 pm, and the supercells are displaced as at 0, 300 and 600 K.

### The main supercell, of 96 atoms

At rest its 852 electrons fill 432 and 420 bands in the two spins. VASP's settings, its cycles and its levels round the gap were:

```
ENCUT = 500
EDIFF = 2.88e-05
NBANDS = 555
ISMEAR = 0
SIGMA = 0.02
ISPIN = 2
NUPDOWN = 12
LDAU = True
LDAUL = -1 2 -1 3
LDAUU = 0.0 2.9 0.0 5.6
METAGGA = R2SCAN
LUSE_VDW = True
BPARAM = 11.95
CPARAM = 0.0093
ISYM = -1
```

```
       N       E                     dE             d eps       ncg     rms          rms(c)
DAV:   1    -0.160265072296E+04   -0.16027E+04   -0.55330E-04 10110   0.796E-02    0.707E-02
DAV:   2    -0.160265073866E+04   -0.15695E-04   -0.16148E-04  7450   0.443E-02    0.675E-02
DAV:   3    -0.160265074236E+04   -0.36997E-05   -0.39898E-05  6180   0.311E-02    0.651E-02
DAV:   4    -0.160265074439E+04   -0.20323E-05   -0.27723E-05  6180   0.282E-02    0.478E-02
DAV:   5    -0.160265074616E+04   -0.17685E-05   -0.17774E-05  6040   0.284E-02    0.214E-02
DAV:   6    -0.160265074754E+04   -0.13793E-05   -0.20901E-05  5980   0.251E-02    0.210E-02
DAV:   7    -0.160265074868E+04   -0.11461E-05   -0.14287E-05  5740   0.203E-02    0.159E-02
DAV:   8    -0.160265074955E+04   -0.86786E-06   -0.91153E-06  5690   0.188E-02    0.935E-03
DAV:   9    -0.160265075021E+04   -0.66427E-06   -0.68217E-06  5440   0.168E-02    0.898E-03
DAV:  10    -0.160265075076E+04   -0.54942E-06   -0.57569E-06  5370   0.163E-02    0.102E-02
DAV:  11    -0.160265075127E+04   -0.50252E-06   -0.52021E-06  5040   0.141E-02    0.122E-02
DAV:  12    -0.160265075163E+04   -0.36827E-06   -0.48145E-06  4960   0.147E-02
   1 F= -.16026508E+04 E0= -.16026508E+04  d E =-.471115E-18  mag=    12.0000
```

```
 spin component 1
 k-point     2 :      -0.5000   -0.5000   -0.5000
  band No.  band energies     occupation
    427       5.1367      1.00000
    428       5.1690      1.00000
    429       5.3950      1.00000
    430       5.4331      1.00000
    431       5.4347      1.00000
    432       5.5779      1.00000
    433       8.0720      0.00000
    434       8.0971      0.00000
    435       8.1113      0.00000
    436       8.1320      0.00000
    437       8.1339      0.00000
    438       8.1560      0.00000
 spin component 2
 k-point     3 :       0.1000    0.1000    0.0000
  band No.  band energies     occupation
    415       4.8666      1.00000
    416       4.9139      1.00000
    417       4.9170      1.00000
    418       4.9659      1.00000
    419       5.0111      1.00000
    420       5.1498      1.00000
    421       8.0714      0.00000
    422       8.0934      0.00000
    423       8.0950      0.00000
    424       8.1229      0.00000
    425       8.1232      0.00000
    426       8.1505      0.00000
```

In the supercell's zone the valence edge lies at (−0.5, −0.5, −0.5) in spin 1, and the conduction edge at (0.1, 0.1, 0) in spin 2 (the other spin's is within 10 meV). The gap at rest is 8.0714 − 5.5779 = 2.4935 eV, the energy is −1602.6508 eV, and the root mean square force 0.060 eV/Å.

Vibrations mix levels that are closer than a phonon's energy, which here reaches 101 meV. So each edge is followed as the mean of a group of levels, cut off at the widest spacing that starts within 100 meV of the edge and ends beyond 35 meV. That is one level for the valence edge, at 5.5779 eV, and the mean of 6 levels within 0.079 eV for the conduction edge, at 8.1094 eV. Their separation at rest is 2.5315 eV, and its change is taken as the gap's shift.

#### Main supercell at 0 K

Pattern 2, forward: 12 cycles, energy −1598.8443 eV, root mean square force 0.793 eV/Å.

```
 spin component 1
 k-point     2 :      -0.5000   -0.5000   -0.5000
  band No.  band energies     occupation
    427       5.2472      1.00000
    428       5.3143      1.00000
    429       5.4220      1.00000
    430       5.5082      1.00000
    431       5.5571      1.00000
    432       5.7594      1.00000
    433       7.8168      0.00000
    434       7.8446      0.00000
    435       8.0119      0.00000
    436       8.0959      0.00000
    437       8.2688      0.00000
    438       8.3838      0.00000
 spin component 2
 k-point     3 :       0.1000    0.1000    0.0000
  band No.  band energies     occupation
    415       4.9913      1.00000
    416       5.0190      1.00000
    417       5.0467      1.00000
    418       5.0672      1.00000
    419       5.0903      1.00000
    420       5.2377      1.00000
    421       7.8246      0.00000
    422       8.0015      0.00000
    423       8.0361      0.00000
    424       8.1726      0.00000
    425       8.2226      0.00000
    426       8.7097      0.00000
```

Pattern 2, reversed: 12 cycles, energy −1598.7101 eV, root mean square force 0.827 eV/Å.

```
 spin component 1
 k-point     2 :      -0.5000   -0.5000   -0.5000
  band No.  band energies     occupation
    427       5.2319      1.00000
    428       5.2728      1.00000
    429       5.5128      1.00000
    430       5.5672      1.00000
    431       5.7625      1.00000
    432       6.0312      1.00000
    433       7.8484      0.00000
    434       7.9686      0.00000
    435       8.2096      0.00000
    436       8.2405      0.00000
    437       8.3802      0.00000
    438       8.4975      0.00000
 spin component 2
 k-point     3 :       0.1000    0.1000    0.0000
  band No.  band energies     occupation
    415       4.9441      1.00000
    416       4.9842      1.00000
    417       5.0263      1.00000
    418       5.0890      1.00000
    419       5.1047      1.00000
    420       5.2392      1.00000
    421       7.4249      0.00000
    422       8.0343      0.00000
    423       8.1563      0.00000
    424       8.2521      0.00000
    425       8.2762      0.00000
    426       8.4476      0.00000
```

Pattern 3, forward: 12 cycles, energy −1598.9959 eV, root mean square force 0.727 eV/Å.

```
 spin component 1
 k-point     2 :      -0.5000   -0.5000   -0.5000
  band No.  band energies     occupation
    427       5.3117      1.00000
    428       5.3786      1.00000
    429       5.4520      1.00000
    430       5.5567      1.00000
    431       5.6219      1.00000
    432       5.7472      1.00000
    433       7.8878      0.00000
    434       7.9714      0.00000
    435       8.0904      0.00000
    436       8.1396      0.00000
    437       8.2757      0.00000
    438       8.4904      0.00000
 spin component 2
 k-point     3 :       0.1000    0.1000    0.0000
  band No.  band energies     occupation
    415       5.0049      1.00000
    416       5.0304      1.00000
    417       5.0654      1.00000
    418       5.1059      1.00000
    419       5.1591      1.00000
    420       5.2050      1.00000
    421       7.8632      0.00000
    422       8.1766      0.00000
    423       8.2029      0.00000
    424       8.2605      0.00000
    425       8.3026      0.00000
    426       8.3221      0.00000
```

Pattern 3, reversed: 12 cycles, energy −1598.7781 eV, root mean square force 0.823 eV/Å.

```
 spin component 1
 k-point     2 :      -0.5000   -0.5000   -0.5000
  band No.  band energies     occupation
    427       5.1291      1.00000
    428       5.2103      1.00000
    429       5.3386      1.00000
    430       5.4119      1.00000
    431       5.4453      1.00000
    432       5.6289      1.00000
    433       7.7380      0.00000
    434       8.0139      0.00000
    435       8.1460      0.00000
    436       8.2737      0.00000
    437       8.2844      0.00000
    438       8.4076      0.00000
 spin component 2
 k-point     3 :       0.1000    0.1000    0.0000
  band No.  band energies     occupation
    415       4.9915      1.00000
    416       5.0268      1.00000
    417       5.0719      1.00000
    418       5.1185      1.00000
    419       5.1559      1.00000
    420       5.3444      0.69411
    421       7.9183      0.00000
    422       8.0006      0.00000
    423       8.0292      0.00000
    424       8.1032      0.00000
    425       8.1350      0.00000
    426       8.4150      0.00000
```

| Pattern | Separation, forward (eV) | Reversed (eV) | Their mean (eV) | Less that at rest (meV) | Valence edge's shift (meV) | Conduction edge's shift (meV) |
| --- | --- | --- | --- | --- | --- | --- |
| 2 | 2.4018 | 2.0674 | 2.2346 | −296.9 | +317.4 | +20.5 |
| 3 | 2.4408 | 2.4713 | 2.4560 | −75.4 | +110.2 | +34.7 |

The mean shift of the gap is −186.2 meV, with a standard error of 110.7 meV over the 2 patterns.

#### Main supercell at 300 K

Pattern 1, forward: 12 cycles, energy −1597.0093 eV, root mean square force 0.963 eV/Å.

```
 spin component 1
 k-point     2 :      -0.5000   -0.5000   -0.5000
  band No.  band energies     occupation
    427       5.3005      1.00000
    428       5.4038      1.00000
    429       5.5261      1.00000
    430       5.6025      1.00000
    431       5.6962      1.00000
    432       5.8296      1.00000
    433       7.7406      0.00000
    434       7.9159      0.00000
    435       7.9746      0.00000
    436       8.0274      0.00000
    437       8.0955      0.00000
    438       8.5941      0.00000
 spin component 2
 k-point     3 :       0.1000    0.1000    0.0000
  band No.  band energies     occupation
    415       5.0504      1.00000
    416       5.0678      1.00000
    417       5.1050      1.00000
    418       5.1975      1.00000
    419       5.2538      1.00000
    420       5.3579      1.00000
    421       7.8194      0.00000
    422       7.9229      0.00000
    423       7.9995      0.00000
    424       8.2607      0.00000
    425       8.3047      0.00000
    426       8.4718      0.00000
```

Pattern 1, reversed: 12 cycles, energy −1596.7252 eV, root mean square force 0.977 eV/Å.

```
 spin component 1
 k-point     2 :      -0.5000   -0.5000   -0.5000
  band No.  band energies     occupation
    427       5.1139      1.00000
    428       5.2763      1.00000
    429       5.2904      1.00000
    430       5.3022      1.00000
    431       5.4315      1.00000
    432       5.5889      1.00000
    433       7.6459      0.00000
    434       8.1740      0.00000
    435       8.2665      0.00000
    436       8.3766      0.00000
    437       8.4784      0.00000
    438       8.5436      0.00000
 spin component 2
 k-point     3 :       0.1000    0.1000    0.0000
  band No.  band energies     occupation
    415       5.0279      1.00000
    416       5.0810      1.00000
    417       5.1671      1.00000
    418       5.2020      1.00000
    419       5.2600      1.00000
    420       5.4841      0.92662
    421       7.7739      0.00000
    422       7.8153      0.00000
    423       8.0671      0.00000
    424       8.3314      0.00000
    425       8.3969      0.00000
    426       8.6080      0.00000
```

Pattern 2, forward: 12 cycles, energy −1596.7458 eV, root mean square force 0.912 eV/Å.

```
 spin component 1
 k-point     2 :      -0.5000   -0.5000   -0.5000
  band No.  band energies     occupation
    427       5.2971      1.00000
    428       5.3884      1.00000
    429       5.4497      1.00000
    430       5.5183      1.00000
    431       5.5998      1.00000
    432       5.7973      1.00000
    433       7.7902      0.00000
    434       7.8184      0.00000
    435       8.0122      0.00000
    436       8.0643      0.00000
    437       8.3174      0.00000
    438       8.4309      0.00000
 spin component 2
 k-point     3 :       0.1000    0.1000    0.0000
  band No.  band energies     occupation
    415       5.0266      1.00000
    416       5.0536      1.00000
    417       5.0917      1.00000
    418       5.1251      1.00000
    419       5.1527      1.00000
    420       5.2857      1.00000
    421       7.7799      0.00000
    422       8.0290      0.00000
    423       8.0436      0.00000
    424       8.2550      0.00000
    425       8.2928      0.00000
    426       8.7258      0.00000
```

Pattern 2, reversed: 12 cycles, energy −1596.4039 eV, root mean square force 1.007 eV/Å.

```
 spin component 1
 k-point     2 :      -0.5000   -0.5000   -0.5000
  band No.  band energies     occupation
    427       5.2708      1.00000
    428       5.3060      1.00000
    429       5.5328      1.00000
    430       5.6251      1.00000
    431       5.9579      1.00000
    432       6.2286      1.00000
    433       7.7928      0.00000
    434       7.9149      0.00000
    435       8.2380      0.00000
    436       8.2774      0.00000
    437       8.3978      0.00000
    438       8.5572      0.00000
 spin component 2
 k-point     3 :       0.1000    0.1000    0.0000
  band No.  band energies     occupation
    415       4.9968      1.00000
    416       5.0275      1.00000
    417       5.0746      1.00000
    418       5.1396      1.00000
    419       5.1771      1.00000
    420       5.2699      1.00000
    421       7.3437      0.00000
    422       7.9860      0.00000
    423       8.2153      0.00000
    424       8.2958      0.00000
    425       8.3522      0.00000
    426       8.5164      0.00000
```

Pattern 3, forward: 12 cycles, energy −1596.7349 eV, root mean square force 0.884 eV/Å.

```
 spin component 1
 k-point     2 :      -0.5000   -0.5000   -0.5000
  band No.  band energies     occupation
    427       5.3684      1.00000
    428       5.4286      1.00000
    429       5.4782      1.00000
    430       5.6016      1.00000
    431       5.6962      1.00000
    432       5.7864      1.00000
    433       7.8448      0.00000
    434       7.9749      0.00000
    435       8.1165      0.00000
    436       8.1942      0.00000
    437       8.3129      0.00000
    438       8.5192      0.00000
 spin component 2
 k-point     3 :       0.1000    0.1000    0.0000
  band No.  band energies     occupation
    415       5.0344      1.00000
    416       5.0948      1.00000
    417       5.1282      1.00000
    418       5.2270      1.00000
    419       5.2712      1.00000
    420       5.2797      1.00000
    421       7.8092      0.00000
    422       8.1816      0.00000
    423       8.2831      0.00000
    424       8.2904      0.00000
    425       8.3215      0.00000
    426       8.4318      0.00000
```

Pattern 3, reversed: 12 cycles, energy −1596.4366 eV, root mean square force 0.987 eV/Å.

```
 spin component 1
 k-point     2 :      -0.5000   -0.5000   -0.5000
  band No.  band energies     occupation
    427       5.1980      1.00000
    428       5.2156      1.00000
    429       5.3504      1.00000
    430       5.4059      1.00000
    431       5.4489      1.00000
    432       5.6738      1.00000
    433       7.7195      0.00000
    434       8.0462      0.00000
    435       8.1064      0.00000
    436       8.3254      0.00000
    437       8.3302      0.00000
    438       8.4730      0.00000
 spin component 2
 k-point     3 :       0.1000    0.1000    0.0000
  band No.  band energies     occupation
    415       5.0653      1.00000
    416       5.1032      1.00000
    417       5.1609      1.00000
    418       5.2015      1.00000
    419       5.3050      1.00000
    420       5.4439      0.99876
    421       7.9349      0.00000
    422       7.9720      0.00000
    423       7.9929      0.00000
    424       8.1235      0.00000
    425       8.2082      0.00000
    426       8.4985      0.00000
```

| Pattern | Separation, forward (eV) | Reversed (eV) | Their mean (eV) | Less that at rest (meV) | Valence edge's shift (meV) | Conduction edge's shift (meV) |
| --- | --- | --- | --- | --- | --- | --- |
| 1 | 2.3002 | 2.5765 | 2.4384 | −93.1 | +131.4 | +38.2 |
| 2 | 2.3904 | 1.8896 | 2.1400 | −391.5 | +435.1 | +43.6 |
| 3 | 2.4332 | 2.4479 | 2.4405 | −91.0 | +152.2 | +61.2 |

The mean shift of the gap is −191.9 meV, with a standard error of 99.8 meV over the 3 patterns.

#### Main supercell at 600 K

Pattern 1, forward: 12 cycles, energy −1593.0800 eV, root mean square force 1.225 eV/Å.

```
 spin component 1
 k-point     2 :      -0.5000   -0.5000   -0.5000
  band No.  band energies     occupation
    427       5.3656      1.00000
    428       5.4874      1.00000
    429       5.5784      1.00000
    430       5.6415      1.00000
    431       5.7907      1.00000
    432       5.9271      1.00000
    433       7.6486      0.00000
    434       7.8132      0.00000
    435       8.0388      0.00000
    436       8.0651      0.00000
    437       8.0805      0.00000
    438       8.6223      0.00000
 spin component 2
 k-point     3 :       0.1000    0.1000    0.0000
  band No.  band energies     occupation
    415       5.1285      1.00000
    416       5.1542      1.00000
    417       5.1957      1.00000
    418       5.3208      1.00000
    419       5.4105      1.00000
    420       5.5251      1.00000
    421       7.8902      0.00000
    422       7.9462      0.00000
    423       8.0324      0.00000
    424       8.3178      0.00000
    425       8.3282      0.00000
    426       8.5370      0.00000
```

Pattern 1, reversed: 12 cycles, energy −1592.3435 eV, root mean square force 1.298 eV/Å.

```
 spin component 1
 k-point     2 :      -0.5000   -0.5000   -0.5000
  band No.  band energies     occupation
    427       5.2224      1.00000
    428       5.2826      1.00000
    429       5.3112      1.00000
    430       5.4384      1.00000
    431       5.4764      1.00000
    432       5.6379      1.00000
    433       7.5277      0.00000
    434       8.2212      0.00000
    435       8.3302      0.00000
    436       8.4624      0.00000
    437       8.5289      0.00000
    438       8.5805      0.00000
 spin component 2
 k-point     3 :       0.1000    0.1000    0.0000
  band No.  band energies     occupation
    415       5.1045      1.00000
    416       5.1772      1.00000
    417       5.2813      1.00000
    418       5.3302      1.00000
    419       5.4085      1.00000
    420       5.6370      1.00000
    421       7.7318      0.00000
    422       7.7406      0.00000
    423       8.0818      0.00000
    424       8.3967      0.00000
    425       8.4401      0.00000
    426       8.5473      0.00000
```

Pattern 3, forward: 12 cycles, energy −1592.2794 eV, root mean square force 1.191 eV/Å.

```
 spin component 1
 k-point     2 :      -0.5000   -0.5000   -0.5000
  band No.  band energies     occupation
    427       5.4337      1.00000
    428       5.5106      1.00000
    429       5.5799      1.00000
    430       5.6767      1.00000
    431       5.8149      1.00000
    432       5.8615      1.00000
    433       7.7757      0.00000
    434       7.9745      0.00000
    435       8.1696      0.00000
    436       8.2629      0.00000
    437       8.3929      0.00000
    438       8.5946      0.00000
 spin component 2
 k-point     3 :       0.1000    0.1000    0.0000
  band No.  band energies     occupation
    415       5.1577      1.00000
    416       5.1794      1.00000
    417       5.2808      1.00000
    418       5.3675      1.00000
    419       5.4267      1.00000
    420       5.4534      1.00000
    421       7.7268      0.00000
    422       8.2353      0.00000
    423       8.3374      0.00000
    424       8.3835      0.00000
    425       8.4004      0.00000
    426       8.5987      0.00000
```

Pattern 3, reversed: 12 cycles, energy −1591.7898 eV, root mean square force 1.347 eV/Å.

```
 spin component 1
 k-point     2 :      -0.5000   -0.5000   -0.5000
  band No.  band energies     occupation
    427       5.3553      1.00000
    428       5.3979      1.00000
    429       5.4099      1.00000
    430       5.4397      1.00000
    431       5.5329      1.00000
    432       5.7866      1.00000
    433       7.6556      0.00000
    434       8.0710      0.00000
    435       8.1001      0.00000
    436       8.3862      0.00000
    437       8.4118      0.00000
    438       8.4171      0.00000
 spin component 2
 k-point     3 :       0.1000    0.1000    0.0000
  band No.  band energies     occupation
    415       5.1653      1.00000
    416       5.2273      1.00000
    417       5.3425      1.00000
    418       5.4155      1.00000
    419       5.5210      1.00000
    420       5.6287      1.00000
    421       7.9224      0.00000
    422       7.9485      0.00000
    423       7.9592      0.00000
    424       8.1554      0.00000
    425       8.2881      0.00000
    426       8.5829      0.00000
```

| Pattern | Separation, forward (eV) | Reversed (eV) | Their mean (eV) | Less that at rest (meV) | Valence edge's shift (meV) | Conduction edge's shift (meV) |
| --- | --- | --- | --- | --- | --- | --- |
| 1 | 2.2482 | 2.5185 | 2.3833 | −148.2 | +204.6 | +56.4 |
| 3 | 2.4188 | 2.3562 | 2.3875 | −144.0 | +246.2 | +102.2 |

The mean shift of the gap is −146.1 meV, with a standard error of 2.1 meV over the 2 patterns.

Pattern 1 at 0 K isn't used, since a run didn't finish.

Pattern 2 at 600 K isn't used, since a run didn't finish.

### The small supercell, of 48 atoms

At rest its 426 electrons fill 216 and 210 bands in the two spins. VASP's settings, its cycles and its levels round the gap were:

```
ENCUT = 500
EDIFF = 1.44e-05
NBANDS = 278
ISMEAR = 0
SIGMA = 0.02
ISPIN = 2
NUPDOWN = 6
LDAU = True
LDAUL = -1 2 -1 3
LDAUU = 0.0 2.9 0.0 5.6
METAGGA = R2SCAN
LUSE_VDW = True
BPARAM = 11.95
CPARAM = 0.0093
ISYM = -1
```

```
       N       E                     dE             d eps       ncg     rms          rms(c)
DAV:   1    -0.801372811775E+03   -0.80137E+03   -0.36992E-04  6280   0.863E-02    0.449E-02
DAV:   2    -0.801372819246E+03   -0.74709E-05   -0.66603E-05  4120   0.292E-02    0.370E-02
DAV:   3    -0.801372820380E+03   -0.11339E-05   -0.13966E-05  3220   0.214E-02    0.329E-02
DAV:   4    -0.801372820080E+03    0.30034E-06   -0.65595E-06  2970   0.310E-02    0.143E-02
DAV:   5    -0.801372820148E+03   -0.68088E-07   -0.48983E-06  2860   0.180E-02    0.116E-02
DAV:   6    -0.801372819960E+03    0.18817E-06   -0.35346E-06  2770   0.204E-02    0.107E-02
DAV:   7    -0.801372820136E+03   -0.17670E-06   -0.26641E-06  2650   0.151E-02    0.890E-03
DAV:   8    -0.801372820345E+03   -0.20870E-06   -0.24495E-06  2490   0.155E-02    0.463E-03
DAV:   9    -0.801372820657E+03   -0.31224E-06   -0.20461E-06  2480   0.135E-02    0.385E-03
DAV:  10    -0.801372820887E+03   -0.22995E-06   -0.17129E-06  2430   0.128E-02    0.470E-03
DAV:  11    -0.801372821039E+03   -0.15115E-06   -0.15458E-06  2370   0.115E-02    0.545E-03
DAV:  12    -0.801372821192E+03   -0.15314E-06   -0.14579E-06  2260   0.115E-02
   1 F= -.80137282E+03 E0= -.80137282E+03  d E =-.183001E-17  mag=     6.0000
```

```
 spin component 1
 k-point     2 :       0.0000   -0.5000   -0.5000
  band No.  band energies     occupation
    211       4.8385      1.00000
    212       4.8441      1.00000
    213       4.9929      1.00000
    214       5.1672      1.00000
    215       5.3934      1.00000
    216       5.5757      0.98767
    217       8.1113      0.00000
    218       8.1326      0.00000
    219       8.1564      0.00000
    220       8.6718      0.00000
    221       9.0864      0.00000
    222       9.1893      0.00000
 spin component 2
 k-point     3 :       0.4000   -0.5000    0.0000
  band No.  band energies     occupation
    205       4.6429      1.00000
    206       4.6836      1.00000
    207       4.7049      1.00000
    208       4.8099      1.00000
    209       4.8382      1.00000
    210       4.9121      1.00000
    211       8.0714      0.00000
    212       8.0938      0.00000
    213       8.1233      0.00000
    214       8.9631      0.00000
    215       9.1664      0.00000
    216       9.1884      0.00000
```

In the supercell's zone the valence edge lies at (0, −0.5, −0.5) in spin 1, and the conduction edge at (0.4, −0.5, 0) in spin 2 (the other spin's is within 10 meV). The gap at rest is 8.0714 − 5.5757 = 2.4957 eV, the energy is −801.3728 eV, and the root mean square force 0.096 eV/Å.

Vibrations mix levels that are closer than a phonon's energy, which here reaches 101 meV. So each edge is followed as the mean of a group of levels, cut off at the widest spacing that starts within 100 meV of the edge and ends beyond 35 meV. That is one level for the valence edge, at 5.5757 eV, and the mean of 3 levels within 0.052 eV for the conduction edge, at 8.0962 eV. Their separation at rest is 2.5205 eV, and its change is taken as the gap's shift.

#### Small supercell at 300 K

Pattern 1, forward: 12 cycles, energy −798.4835 eV, root mean square force 0.936 eV/Å.

```
 spin component 1
 k-point     2 :       0.0000   -0.5000   -0.5000
  band No.  band energies     occupation
    211       4.9979      1.00000
    212       5.0434      1.00000
    213       5.0881      1.00000
    214       5.3713      1.00000
    215       5.4864      1.00000
    216       5.7059      1.00000
    217       7.9224      0.00000
    218       8.0724      0.00000
    219       8.3440      0.00000
    220       8.7828      0.00000
    221       8.8654      0.00000
    222       9.1184      0.00000
 spin component 2
 k-point     3 :       0.4000   -0.5000    0.0000
  band No.  band energies     occupation
    205       4.8012      1.00000
    206       4.8606      1.00000
    207       4.9366      1.00000
    208       4.9530      1.00000
    209       5.0444      1.00000
    210       5.1051      1.00000
    211       7.6953      0.00000
    212       8.2908      0.00000
    213       8.3478      0.00000
    214       8.4722      0.00000
    215       8.6399      0.00000
    216       9.0490      0.00000
```

Pattern 1, reversed: 12 cycles, energy −798.4433 eV, root mean square force 0.923 eV/Å.

```
 spin component 1
 k-point     2 :       0.0000   -0.5000   -0.5000
  band No.  band energies     occupation
    211       4.9939      1.00000
    212       5.1031      1.00000
    213       5.1409      1.00000
    214       5.2041      1.00000
    215       5.3231      1.00000
    216       5.6674      1.00000
    217       7.7241      0.00000
    218       8.2705      0.00000
    219       8.4153      0.00000
    220       8.4701      0.00000
    221       9.0677      0.00000
    222       9.1460      0.00000
 spin component 2
 k-point     3 :       0.4000   -0.5000    0.0000
  band No.  band energies     occupation
    205       4.8250      1.00000
    206       4.8829      1.00000
    207       4.9175      1.00000
    208       5.0112      1.00000
    209       5.1365      1.00000
    210       5.2570      1.00000
    211       7.8689      0.00000
    212       8.1147      0.00000
    213       8.5937      0.00000
    214       8.7213      0.00000
    215       9.0102      0.00000
    216       9.1804      0.00000
```

Pattern 2, forward: 12 cycles, energy −798.4809 eV, root mean square force 0.906 eV/Å.

```
 spin component 1
 k-point     2 :       0.0000   -0.5000   -0.5000
  band No.  band energies     occupation
    211       5.0051      1.00000
    212       5.1946      1.00000
    213       5.2102      1.00000
    214       5.6074      1.00000
    215       5.7467      1.00000
    216       5.9410      1.00000
    217       8.0427      0.00000
    218       8.1240      0.00000
    219       8.4123      0.00000
    220       8.6500      0.00000
    221       9.0954      0.00000
    222       9.1699      0.00000
 spin component 2
 k-point     3 :       0.4000   -0.5000    0.0000
  band No.  band energies     occupation
    205       4.7326      1.00000
    206       4.8209      1.00000
    207       4.8364      1.00000
    208       4.9136      1.00000
    209       5.0224      1.00000
    210       5.0515      1.00000
    211       7.5645      0.00000
    212       7.9073      0.00000
    213       8.1441      0.00000
    214       8.8280      0.00000
    215       9.1072      0.00000
    216       9.2038      0.00000
```

Pattern 2, reversed: 12 cycles, energy −798.5700 eV, root mean square force 0.913 eV/Å.

```
 spin component 1
 k-point     2 :       0.0000   -0.5000   -0.5000
  band No.  band energies     occupation
    211       4.9115      1.00000
    212       4.9634      1.00000
    213       5.0346      1.00000
    214       5.0512      1.00000
    215       5.1496      1.00000
    216       5.3715      1.00000
    217       7.9089      0.00000
    218       8.2190      0.00000
    219       8.2508      0.00000
    220       8.4650      0.00000
    221       8.8192      0.00000
    222       9.0085      0.00000
 spin component 2
 k-point     3 :       0.4000   -0.5000    0.0000
  band No.  band energies     occupation
    205       4.7602      1.00000
    206       4.8037      1.00000
    207       4.8946      1.00000
    208       4.9517      1.00000
    209       5.0535      1.00000
    210       5.1017      1.00000
    211       8.1230      0.00000
    212       8.3539      0.00000
    213       8.6487      0.00000
    214       8.7495      0.00000
    215       8.9537      0.00000
    216       8.9965      0.00000
```

| Pattern | Separation, forward (eV) | Reversed (eV) | Their mean (eV) | Less that at rest (meV) | Valence edge's shift (meV) | Conduction edge's shift (meV) |
| --- | --- | --- | --- | --- | --- | --- |
| 1 | 2.4054 | 2.5250 | 2.4652 | −55.2 | +110.9 | +55.7 |
| 2 | 1.9310 | 3.0037 | 2.4673 | −53.1 | +80.5 | +27.4 |

The mean shift of the gap is −54.2 meV, with a standard error of 1.1 meV over the 2 patterns.

### Wider groups of levels

Displacements also make the edge's levels repel those a little further out. That narrows the gap in the real crystal too, but a supercell holds only a few of those levels, and one that happens to lie close can push far too hard. In a flat band the outermost level is also just that of the site which the displacements favour most. The mean of a wider group, cut off at the widest spacing between 0.15 and 0.35 eV from the edge, has none of these effects among its own levels, real or not, though it keeps those with deeper ones, and may take in other bands that move differently. Its difference from the edge's own shift is counted as an error. In the main supercell the wide groups have 4 and 6 of the valence and conduction levels, whose means lie 2.6492 eV apart at rest. In the small supercell the wide groups have 2 and 3 of the valence and conduction levels, whose means lie 2.6116 eV apart at rest.

| Supercell | T (K) | Pattern | Separation, forward (eV) | Reversed (eV) | Their mean less that at rest (meV) |
| --- | --- | --- | --- | --- | --- |
| Main | 0 | 2 | 2.5995 | 2.3801 | −159.4 |
| Main | 0 | 3 | 2.5935 | 2.6440 | −30.4 |
| Main | 300 | 1 | 2.4662 | 2.7622 | −35.0 |
| Main | 300 | 2 | 2.5964 | 2.2821 | −210.0 |
| Main | 300 | 3 | 2.5790 | 2.6519 | −33.8 |
| Main | 600 | 1 | 2.4409 | 2.6904 | −83.6 |
| Main | 600 | 3 | 2.5471 | 2.6005 | −75.4 |
| Small | 300 | 1 | 2.5152 | 2.6972 | −5.4 |
| Small | 300 | 2 | 2.0281 | 3.1146 | −40.2 |

### The amplitudes against DFT's forces

The displaced supercells also test the amplitudes. DFT's forces F do the work W = −F·u against the displacements u, which for harmonic motion is twice the energy E above rest. So 2E − W/2 is the quadratic part of DFT's energy, which should equal the potential's harmonic energy, and W/2 − E is the quartic part.

| T (K) | Pattern | Potential's harmonic energy (eV) | E, mean of the pair (eV) | W, mean of the pair (eV) | Quadratic part (eV) | Quartic part (eV) |
| --- | --- | --- | --- | --- | --- | --- |
| 0 | 2 | 3.083 | 3.874 | 7.807 | 3.844 | 0.030 |
| 0 | 3 | 3.083 | 3.764 | 7.595 | 3.730 | 0.034 |
| 300 | 1 | 4.691 | 5.784 | 11.754 | 5.690 | 0.093 |
| 300 | 2 | 4.691 | 6.076 | 12.338 | 5.983 | 0.093 |
| 300 | 3 | 4.691 | 6.065 | 12.430 | 5.915 | 0.150 |
| 600 | 1 | 7.910 | 9.939 | 20.499 | 9.629 | 0.310 |
| 600 | 3 | 7.910 | 10.616 | 22.264 | 10.101 | 0.516 |

The mean work over twice the potential's mean harmonic energy is r = 1.249 at 0 K, r = 1.298 at 300 K and r = 1.351 at 600 K. A ratio above 1, from either part, means that DFT's own amplitudes would be smaller. Their squares, and with them the shift, go as 1/√r at 0 K and nearer to 1/r when warm.

### Along molecular dynamics at 300 K

Harmonic displacements can strain bonds that real motion would keep, both because they run in straight lines and because the potential's modes are laid on DFT's positions, which aren't quite its own. As a check, the main supercell was also run by classical Langevin dynamics in PET-MAD at the static lattice, in steps of 3 fs. Every atom was given a mass of 30 u, which leaves classical averages over positions unchanged. This has the potential's full anharmonicity, and no zero-point motion. The shifts are measured from the potential's own structure at rest, which cancels part of its error in the structure. In DFT that structure lies +6.097 eV from the one used above, with a root mean square force of 1.001 eV/Å, and its levels were:

```
 spin component 1
 k-point     3 :       0.1000    0.1000    0.0000
  band No.  band energies     occupation
    427       5.5799      1.00000
    428       5.6206      1.00000
    429       5.7259      1.00000
    430       5.9860      1.00000
    431       6.0506      1.00000
    432       6.1203      1.00000
    433       7.9584      0.00000
    434       7.9751      0.00000
    435       7.9988      0.00000
    436       8.0249      0.00000
    437       8.0395      0.00000
    438       8.0656      0.00000
 spin component 2
 k-point     3 :       0.1000    0.1000    0.0000
  band No.  band energies     occupation
    415       4.9421      1.00000
    416       4.9488      1.00000
    417       4.9805      1.00000
    418       5.0834      1.00000
    419       5.1407      1.00000
    420       5.2018      1.00000
    421       7.9567      0.00000
    422       7.9735      0.00000
    423       8.0015      0.00000
    424       8.0274      0.00000
    425       8.0482      0.00000
    426       8.0756      0.00000
```

Its gap is 1.8364 eV, −657.1 meV from that of DFT's structure. As above, the valence edge is the mean of 1 and the conduction edge of 6 of its levels, and their separation is 8.0138 − 6.1203 = 1.8935 eV.

Snapshot 1, at 3 ps:

```
 spin component 1
 k-point     3 :       0.1000    0.1000    0.0000
  band No.  band energies     occupation
    427       5.6966      1.00000
    428       5.8347      1.00000
    429       5.8784      1.00000
    430       6.0620      1.00000
    431       6.1118      1.00000
    432       6.2346      1.00000
    433       7.6769      0.00000
    434       7.7712      0.00000
    435       7.8985      0.00000
    436       7.9125      0.00000
    437       7.9869      0.00000
    438       8.3018      0.00000
 spin component 2
 k-point     3 :       0.1000    0.1000    0.0000
  band No.  band energies     occupation
    415       5.0817      1.00000
    416       5.1380      1.00000
    417       5.1658      1.00000
    418       5.2156      1.00000
    419       5.3840      1.00000
    420       5.4727      1.00000
    421       7.7923      0.00000
    422       7.8023      0.00000
    423       7.9020      0.00000
    424       8.0718      0.00000
    425       8.2044      0.00000
    426       8.3023      0.00000
```

Snapshot 3, at 5.4 ps:

```
 spin component 1
 k-point     3 :       0.1000    0.1000    0.0000
  band No.  band energies     occupation
    427       5.5102      1.00000
    428       5.5255      1.00000
    429       5.6779      1.00000
    430       5.8920      1.00000
    431       6.0370      1.00000
    432       6.0775      1.00000
    433       7.7656      0.00000
    434       7.9457      0.00000
    435       7.9962      0.00000
    436       8.1801      0.00000
    437       8.2614      0.00000
    438       8.3177      0.00000
 spin component 2
 k-point     3 :       0.1000    0.1000    0.0000
  band No.  band energies     occupation
    415       5.0894      1.00000
    416       5.1006      1.00000
    417       5.1420      1.00000
    418       5.1701      1.00000
    419       5.2529      1.00000
    420       5.3413      1.00000
    421       7.8407      0.00000
    422       7.9686      0.00000
    423       8.0246      0.00000
    424       8.0834      0.00000
    425       8.1359      0.00000
    426       8.2128      0.00000
```

Snapshot 4, at 6.6 ps:

```
 spin component 1
 k-point     3 :       0.1000    0.1000    0.0000
  band No.  band energies     occupation
    427       5.6068      1.00000
    428       5.7105      1.00000
    429       5.7951      1.00000
    430       6.0521      1.00000
    431       6.0921      1.00000
    432       6.2490      1.00000
    433       7.8277      0.00000
    434       7.9780      0.00000
    435       8.1455      0.00000
    436       8.1588      0.00000
    437       8.1895      0.00000
    438       8.2204      0.00000
 spin component 2
 k-point     3 :       0.1000    0.1000    0.0000
  band No.  band energies     occupation
    415       4.9975      1.00000
    416       5.0346      1.00000
    417       5.0891      1.00000
    418       5.1494      1.00000
    419       5.1859      1.00000
    420       5.2412      1.00000
    421       7.7529      0.00000
    422       7.8180      0.00000
    423       7.9095      0.00000
    424       8.0473      0.00000
    425       8.2892      0.00000
    426       8.3339      0.00000
```

Snapshot 5, at 7.8 ps:

```
 spin component 1
 k-point     3 :       0.1000    0.1000    0.0000
  band No.  band energies     occupation
    427       5.5580      1.00000
    428       5.6891      1.00000
    429       5.7565      1.00000
    430       5.9209      1.00000
    431       6.1031      1.00000
    432       6.2446      1.00000
    433       7.6912      0.00000
    434       7.7391      0.00000
    435       8.0876      0.00000
    436       8.1344      0.00000
    437       8.3560      0.00000
    438       8.4433      0.00000
 spin component 2
 k-point     3 :       0.1000    0.1000    0.0000
  band No.  band energies     occupation
    415       5.1211      1.00000
    416       5.1504      1.00000
    417       5.2281      1.00000
    418       5.2722      1.00000
    419       5.2998      1.00000
    420       5.4207      0.99999
    421       7.4929      0.00000
    422       7.9075      0.00000
    423       8.0738      0.00000
    424       8.1736      0.00000
    425       8.3954      0.00000
    426       8.4058      0.00000
```

Snapshot 6, at 9 ps:

```
 spin component 1
 k-point     3 :       0.1000    0.1000    0.0000
  band No.  band energies     occupation
    427       5.4163      1.00000
    428       5.4673      1.00000
    429       5.6089      1.00000
    430       5.6868      1.00000
    431       5.8827      1.00000
    432       6.0286      1.00000
    433       7.7950      0.00000
    434       7.8454      0.00000
    435       8.1665      0.00000
    436       8.1681      0.00000
    437       8.2264      0.00000
    438       8.2823      0.00000
 spin component 2
 k-point     3 :       0.1000    0.1000    0.0000
  band No.  band energies     occupation
    415       5.0267      1.00000
    416       5.0673      1.00000
    417       5.0999      1.00000
    418       5.1311      1.00000
    419       5.1879      1.00000
    420       5.2268      1.00000
    421       7.8619      0.00000
    422       8.0126      0.00000
    423       8.0335      0.00000
    424       8.1737      0.00000
    425       8.2777      0.00000
    426       8.3728      0.00000
```

Snapshot 7, at 10.2 ps:

```
 spin component 1
 k-point     3 :       0.1000    0.1000    0.0000
  band No.  band energies     occupation
    427       5.7228      1.00000
    428       5.8488      1.00000
    429       6.0433      1.00000
    430       6.1286      1.00000
    431       6.2141      1.00000
    432       6.3530      1.00000
    433       7.7574      0.00000
    434       7.7959      0.00000
    435       7.8001      0.00000
    436       7.9652      0.00000
    437       8.0751      0.00000
    438       8.3087      0.00000
 spin component 2
 k-point     3 :       0.1000    0.1000    0.0000
  band No.  band energies     occupation
    415       5.0683      1.00000
    416       5.1227      1.00000
    417       5.1476      1.00000
    418       5.2285      1.00000
    419       5.3248      1.00000
    420       5.5362      1.00000
    421       7.7788      0.00000
    422       7.8219      0.00000
    423       7.8584      0.00000
    424       7.9676      0.00000
    425       7.9748      0.00000
    426       8.1310      0.00000
```

Snapshot 8, at 11.4 ps:

```
 spin component 1
 k-point     3 :       0.1000    0.1000    0.0000
  band No.  band energies     occupation
    427       5.6936      1.00000
    428       5.8118      1.00000
    429       5.9016      1.00000
    430       5.9859      1.00000
    431       6.2830      1.00000
    432       6.4790      1.00000
    433       7.8269      0.00000
    434       7.8361      0.00000
    435       8.0439      0.00000
    436       8.1340      0.00000
    437       8.2059      0.00000
    438       8.2232      0.00000
 spin component 2
 k-point     3 :       0.1000    0.1000    0.0000
  band No.  band energies     occupation
    415       5.0464      1.00000
    416       5.0944      1.00000
    417       5.1175      1.00000
    418       5.1759      1.00000
    419       5.2688      1.00000
    420       5.3754      1.00000
    421       7.6597      0.00000
    422       7.8614      0.00000
    423       7.8945      0.00000
    424       7.9332      0.00000
    425       7.9707      0.00000
    426       8.0809      0.00000
```

| Snapshot | Potential's energy above rest (eV) | DFT's (eV) | Valence edge (eV) | Conduction edge (eV) | Shift of their separation (meV) | The same by the wide groups (meV) |
| --- | --- | --- | --- | --- | --- | --- |
| 1 | 3.409 | 1.828 | 6.2346 | 8.0125 | −115.6 | −102.3 |
| 3 | 3.924 | 4.887 | 6.0775 | 8.0443 | +73.3 | +80.1 |
| 4 | 3.199 | 3.974 | 6.2490 | 8.0251 | −117.4 | −65.1 |
| 5 | 3.646 | 4.048 | 6.2446 | 8.0748 | −63.3 | +25.4 |
| 6 | 3.585 | 1.935 | 6.0286 | 8.1220 | +199.9 | +277.2 |
| 7 | 3.976 | 2.002 | 6.3530 | 7.9221 | −324.4 | −305.8 |
| 8 | 3.559 | 3.684 | 6.4790 | 7.9001 | −472.5 | −305.4 |

The mean shift is −117.1 meV, with a standard error of 85.8 meV over the 7 snapshots. The wide groups, of 4 and 6 levels, give −56.5 meV, and that difference, the standard error and the difference between the two gaps at rest make an error bar of 665.4 meV in quadrature. DFT's mean energy above rest is 0.88 times the potential's. In the snapshots the root mean square displacements along one axis are 7.1 pm for O, 5.9 pm for Cr, 6.0 pm for Nb and 6.3 pm for Eu, and the farthest that any atom lies from its site is 0.26 Å.

### Polar waves longer than the supercell

A periodic supercell holds no wave longer than itself, and so misses the long-range field of those longitudinal optical phonons, which binds a free electron and a free hole. That part is added by Fröhlich's model, to lowest order, over a sphere of wave vectors with the volume of the supercell's zone. Its radius is q = (6π²/1154)^(1/3) = 0.3716 Å⁻¹. A phonon of energy ħω and strength s moves an edge of mass m into the gap by s (e²k/π) [(n + 1) arctan(q/k) + (n/2) ln|(q − k)/(q + k)|], where k = √(2mω/ħ), n is its Bose occupation and e² = 14.400 eV Å. The second term, for absorption, works against the first, so this part need not grow on warming. Its singularity at q = k is rounded off over a tenth of k.

The phonons and strengths are the poles of the inverse of the direction-averaged permittivity, from this structure's Born charges, modes at Γ and electronic permittivity, ε∞ = 4.673. Those three are taken from the calculation of the permittivity and Born charges, by perturbation theory and finite displacements. The strengths add up to 0.1541, which is 1/ε∞ less the inverse of the static permittivity. The bands' curvatures are second differences of VASP's r²SCAN levels in the relaxed structure, at each edge and 0.05 Å⁻¹ to either side of it:

| Inverse mass (1/mₑ) | Along x | Along y | Along z |
| --- | --- | --- | --- |
| Holes | −0.021 | 0.115 | 0.021 |
| Electrons | −0.058 | 0.021 | 0.121 |

The masses are the inverses of these, and are capped at 50 electron masses. An inverse mass under 0.1 means that the level moves by under 1 meV over that step, or the wrong way, so it shows little more than that the band is flat there. The formula is averaged over 400 directions d, along each of which the inverse mass is the sum of d²/m over x, y and z. Those masses are from a run without a U that started from parallel spins, and the permittivity has its own calculation's spin order and U, so they need not be of the supercell's electronic state.

| Phonon (meV) | Strength s | Hole at 0 K (meV) | Electron at 0 K (meV) | Hole at 300 K (meV) | Electron at 300 K (meV) | Hole at 600 K (meV) | Electron at 600 K (meV) |
| --- | --- | --- | --- | --- | --- | --- | --- |
| 11.85 | 0.0001 | 0.1 | 0.1 | 0.1 | 0.1 | 0.1 | 0.1 |
| 14.29 | 0.0002 | 0.3 | 0.3 | 0.2 | 0.2 | 0.1 | 0.1 |
| 16.85 | 0.0001 | 0.1 | 0.1 | 0.1 | 0.1 | 0.0 | 0.0 |
| 18.39 | 0.0002 | 0.2 | 0.2 | 0.2 | 0.2 | 0.0 | 0.1 |
| 20.14 | 0.0002 | 0.3 | 0.3 | 0.2 | 0.2 | 0.1 | 0.1 |
| 20.64 | 0.0006 | 0.8 | 0.8 | 0.6 | 0.6 | 0.2 | 0.2 |
| 22.77 | 0.0008 | 1.0 | 1.0 | 0.8 | 0.8 | 0.3 | 0.3 |
| 23.93 | 0.0008 | 1.0 | 1.0 | 0.7 | 0.7 | 0.3 | 0.3 |
| 24.40 | 0.0013 | 1.8 | 1.8 | 1.3 | 1.3 | 0.6 | 0.6 |
| 26.05 | 0.0002 | 0.2 | 0.2 | 0.2 | 0.2 | 0.1 | 0.1 |
| 27.08 | 0.0040 | 5.4 | 5.4 | 4.2 | 4.2 | 2.1 | 2.2 |
| 31.52 | 0.0003 | 0.4 | 0.4 | 0.4 | 0.4 | 0.2 | 0.2 |
| 31.70 | 0.0007 | 1.0 | 1.0 | 0.8 | 0.8 | 0.5 | 0.5 |
| 34.33 | 0.0004 | 0.6 | 0.6 | 0.5 | 0.5 | 0.3 | 0.3 |
| 34.66 | 0.0005 | 0.8 | 0.8 | 0.6 | 0.6 | 0.4 | 0.4 |
| 35.03 | 0.0002 | 0.3 | 0.3 | 0.2 | 0.2 | 0.1 | 0.1 |
| 36.86 | 0.0012 | 1.7 | 1.7 | 1.5 | 1.5 | 1.0 | 1.0 |
| 39.08 | 0.0002 | 0.3 | 0.3 | 0.2 | 0.2 | 0.2 | 0.2 |
| 40.18 | 0.0058 | 8.4 | 8.3 | 7.4 | 7.4 | 5.2 | 5.2 |
| 43.62 | 0.0007 | 1.1 | 1.1 | 1.0 | 1.0 | 0.7 | 0.7 |
| 43.77 | 0.0018 | 2.7 | 2.7 | 2.4 | 2.4 | 1.8 | 1.8 |
| 46.66 | 0.0011 | 1.5 | 1.5 | 1.4 | 1.4 | 1.1 | 1.1 |
| 49.38 | 0.0003 | 0.4 | 0.4 | 0.4 | 0.4 | 0.3 | 0.3 |
| 53.06 | 0.0005 | 0.7 | 0.7 | 0.6 | 0.6 | 0.5 | 0.5 |
| 54.71 | 0.0050 | 7.5 | 7.4 | 7.1 | 7.0 | 5.9 | 5.9 |
| 57.61 | 0.0009 | 1.4 | 1.4 | 1.3 | 1.3 | 1.1 | 1.1 |
| 58.46 | 0.0050 | 7.5 | 7.5 | 7.2 | 7.2 | 6.2 | 6.1 |
| 60.94 | 0.0003 | 0.4 | 0.4 | 0.4 | 0.4 | 0.4 | 0.4 |
| 62.37 | 0.0006 | 0.9 | 0.9 | 0.8 | 0.8 | 0.7 | 0.7 |
| 65.64 | 0.0011 | 1.7 | 1.7 | 1.6 | 1.6 | 1.5 | 1.5 |
| 67.82 | 0.0064 | 9.8 | 9.7 | 9.5 | 9.5 | 8.6 | 8.6 |
| 70.01 | 0.0027 | 4.2 | 4.2 | 4.1 | 4.1 | 3.7 | 3.7 |
| 73.43 | 0.0002 | 0.3 | 0.3 | 0.3 | 0.3 | 0.2 | 0.2 |
| 74.68 | 0.0011 | 1.6 | 1.6 | 1.6 | 1.6 | 1.5 | 1.5 |
| 77.23 | 0.0014 | 2.1 | 2.1 | 2.1 | 2.1 | 2.0 | 2.0 |
| 78.93 | 0.0010 | 1.5 | 1.5 | 1.5 | 1.5 | 1.4 | 1.4 |
| 92.79 | 0.0256 | 40.1 | 40.0 | 39.9 | 39.8 | 38.5 | 38.3 |
| 96.87 | 0.0010 | 1.6 | 1.6 | 1.6 | 1.6 | 1.5 | 1.5 |
| 98.82 | 0.0031 | 4.8 | 4.8 | 4.8 | 4.8 | 4.7 | 4.7 |
| 101.83 | 0.0762 | 120.0 | 119.7 | 119.5 | 119.2 | 116.4 | 116.0 |
| 103.62 | 0.0002 | 0.3 | 0.3 | 0.3 | 0.3 | 0.3 | 0.3 |
| Sum | 0.1541 | 236.9 | 236.2 | 229.6 | 229.0 | 210.9 | 210.2 |

Both edges move into the gap, so its shift is minus their sum. A band isn't parabolic over the whole sphere, so the sum is repeated with every mass halved and doubled, and the larger change is its error bar.

| T (K) | Shift of the gap (meV) | With the masses halved | Doubled | Error bar |
| --- | --- | --- | --- | --- |
| 0 | −473.1 | −438.8 | −495.6 | 34.3 |
| 300 | −458.6 | −428.1 | −483.8 | 30.5 |
| 600 | −421.2 | −388.7 | −458.3 | 37.1 |

Fröhlich's coupling constant, the sum of s e²k/2ħω averaged over directions, is 10.18 for holes and 10.04 for electrons with these masses. The carriers' calculation uses its own bands' thermally averaged masses and one effective phonon, so its constants differ.

### Thermal expansion

The supercells keep the static lattice. In the calculation of compression and biaxial strain, VASP's relaxations under pressure changed this polymorph's gap by dE/d ln V = −5.21 eV. The calculation of thermal expansion and heat capacity works to first order in the phonons' Grüneisen tensors, in the structure search's learned potential, which isn't PET-MAD. It gave the volume's expansion coefficient, in 10⁻⁶/K, as 7.4 at 100 K, 14.4 at 200 K, 18.2 at 300 K, 20.1 at 400 K and 21.9 at 600 K. That is joined by straight lines from zero at 0 K and integrated. This leaves out the expansion by zero-point motion, and takes the cell to swell in the shape in which it shrinks under pressure.

| T (K) | ΔV/V | Shift of the gap (meV) |
| --- | --- | --- |
| 300 | 0.00309 | −5.21 eV × 0.00309 = −16.1 |
| 600 | 0.00920 | −5.21 eV × 0.00920 = −48.0 |

### Error bars and the sum

The sampling error is the standard error over the patterns. The error from the choice of levels is the difference from the wide groups' mean shifts, of −94.9 meV at 0 K, −92.9 meV at 300 K and −79.5 meV at 600 K. The error from the size is the difference between the two supercells' wide groups at 300 K, |−92.9 − (−22.8)| = 70.1 meV, or that difference's standard error of 61.1 meV if it is more. It includes the smaller supercell's sampling noise and its coarser sum over the electrons' wave vectors, and tests no direction in which the two are equally long. At another temperature it is multiplied by the ratio of the wide groups' shifts, capped at 2. The error from the amplitudes is the shift times |1/√r − 1| at 0 K, and times |1/r − 1| above.

| T (K) | Sampling (meV) | Choice of levels (meV) | Supercell's size, by the wider groups (meV) | Amplitudes (meV) | In quadrature (meV) | DFT's restoring work over the harmonic one |
| --- | --- | --- | --- | --- | --- | --- |
| 0 | 110.7 | 91.3 | 71.6 | 19.6 | 161.6 | 1.25 |
| 300 | 99.8 | 98.9 | 70.1 | 44.0 | 163.1 | 1.30 |
| 600 | 2.1 | 66.6 | 60.0 | 38.0 | 97.3 | 1.35 |

The parts add up as follows, and their bars in quadrature.

| T (K) | In the supercell (meV) | By longer polar waves (meV) | By expansion (meV) | In all (meV) |
| --- | --- | --- | --- | --- |
| 0 | −186 ± 162 | −473 ± 34 | 0 | −659 ± 165 |
| 300 | −192 ± 163 | −459 ± 31 | −16 | −667 ± 166 |
| 600 | −146 ± 97 | −421 ± 37 | −48 | −615 ± 104 |
| 300, by classical dynamics | −117 ± 665 | −459 ± 31 | −16 | −592 ± 666 |

Between 300 and 600 K the slope is (−615 − (−667))/300 = +0.173 meV/K. The patterns' own slopes in the supercell are −0.183 and −0.177 meV/K, with a standard error of 0.003. The errors from the levels, the size and the amplitudes change between those temperatures by 0.108, 0.034 and 0.020 meV/K, and all four in quadrature give ±0.115 meV/K.

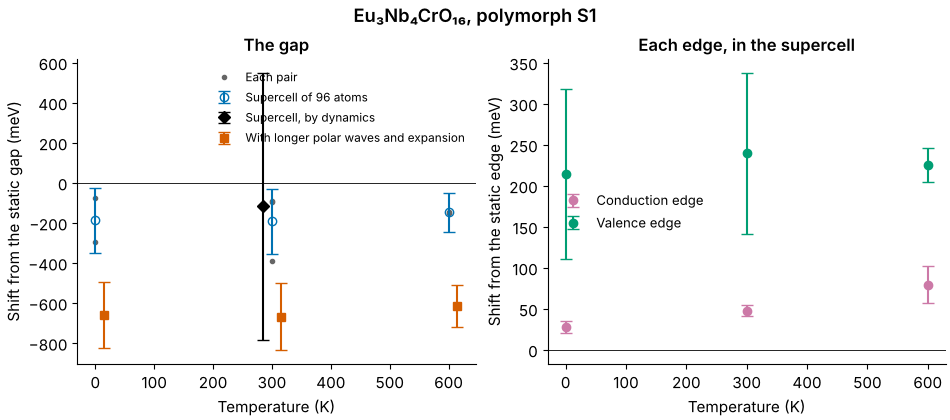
The gap's shift from its value with the atoms at rest, with its error bars (left), and each edge's shift in the main supercell, with its standard error (right). Points of one temperature are set a little apart. The diamond is measured from the potential's own structure at rest.

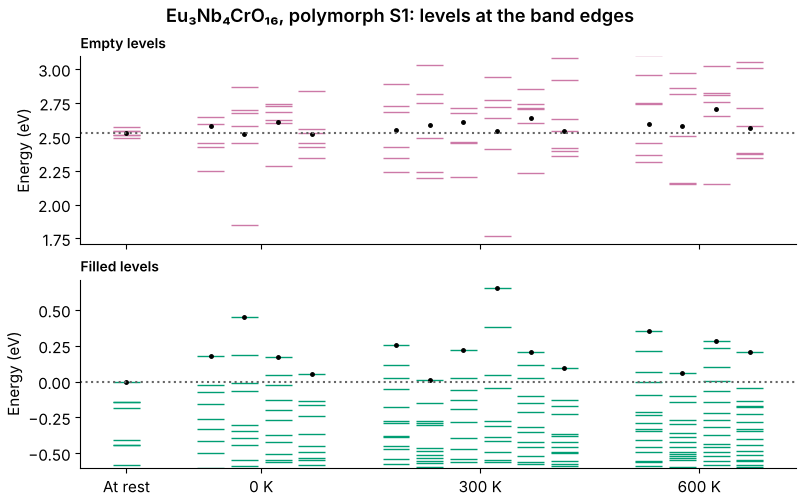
The levels at each band edge's wave vector in the main supercell, at rest and in each displaced arrangement that is used, measured from the highest filled level at rest. Black dots are the means that stand for the edges, and the dotted lines are those at rest.

### Another conduction level

VASP's outermost conduction level in each run of the main supercell:

| Run | Where the edge is followed (eV) | At (0.1, 0.1, 0) in spin 1 (eV) |
| --- | --- | --- |
| At rest | 8.0714 | 8.0721 |
| 0 K, pattern 2, forward | 7.8246 | 7.8109 |
| 0 K, pattern 2, reversed | 7.4249 | 7.8419 |
| 0 K, pattern 3, forward | 7.8632 | 7.8768 |
| 0 K, pattern 3, reversed | 7.9183 | 7.7323 |
| 300 K, pattern 1, forward | 7.8194 | 7.7284 |
| 300 K, pattern 1, reversed | 7.7739 | 7.6406 |
| 300 K, pattern 2, forward | 7.7799 | 7.7824 |
| 300 K, pattern 2, reversed | 7.3437 | 7.7852 |
| 300 K, pattern 3, forward | 7.8092 | 7.8328 |
| 300 K, pattern 3, reversed | 7.9349 | 7.7133 |
| 600 K, pattern 1, forward | 7.8902 | 7.6371 |
| 600 K, pattern 1, reversed | 7.7318 | 7.5229 |
| 600 K, pattern 3, forward | 7.7268 | 7.7630 |
| 600 K, pattern 3, reversed | 7.9224 | 7.6489 |
| Mean at 0 K | 7.7577 | 7.8155 |
| Mean at 300 K | 7.7435 | 7.7471 |
| Mean at 600 K | 7.8178 | 7.6430 |

### Limits

Another conduction level, at the supercell's (0.1, 0.1, 0) in spin 1, lies 1 meV further from the gap than the followed one at rest, but on average passes it by 175 meV at 600 K (up to 7.0% of the gap). That rests on two pairs of runs, and at 300 K, where there are three, it doesn't pass on average. So it may be only sampling between sites of opposite spin, which the bars may not cover.

No bar covers the functional's error in the coupling, or the error of the expansion's part. Self-trapping, spin disorder and spin–orbit coupling are left out. Each edge is followed at one wave vector and in one spin, and another may pass it.

The phonons are those of the potential's own structure, whose atoms lie up to 0.33 Å from DFT's.

At 300 and 600 K DFT's restoring work is over 1.25 times the harmonic one. The amplitudes' error is then one-sided, towards a smaller shift.

The row by dynamics has 7 snapshots of the potential's anharmonic motion, in which DFT's energy above rest is 0.88 times the potential's and atoms lie up to 0.26 Å from their sites. It is measured from the potential's own structure, whose gap is 1.836 eV and on which DFT's root mean square force is 1.00 eV/Å, so its edges need not be the same states. Its bar covers that gap's difference from DFT's structure's, sampling and the choice of levels. It lacks the supercell's zero-point motion, so it can't be set against the row at 0 K.

Fröhlich's coupling constant is 10.2 for holes and 10.0 for electrons, from the masses at the very edges and summed over all polar phonons (thermally averaged masses and one effective phonon, as used for mobility, give other values). The longer polar waves are taken only to lowest order, which no bar covers.

The longer polar waves' part is for a free electron and a free hole, and would be smaller for a bound pair. Its bar is from halving and doubling the masses. They come from a run without a U that started from parallel spins, so this state's own may lie outside that range.

The expansion by zero-point motion is left out.

Of the two rows at 300 K the harmonic one is the main result, as it has the zero-point motion, and the one by dynamics is a check on it.

### Wall time and hardware

Phonons by finite displacements in PET-MAD, supercells of 96 and 48 atoms: 81 s of wall time on 16 virtual x86-64 CPUs (AMD EPYC), loading included
Molecular dynamics in PET-MAD, 96 atoms, 3800 steps: 936 s of wall time on 16 virtual x86-64 CPUs (AMD EPYC), loading included

## Molecular dynamics of Eu3Nb4CrO16, polymorph S1

Classical molecular dynamics in a learned interatomic potential, by velocity Verlet with stochastic rescaling of the velocities and of the cell, which sample the constant-temperature, constant-pressure ensemble. It asks whether the structure survives heat, where it melts, and how its atoms move. The nuclei are classical, which overstates the heat capacity and the expansion of light or stiffly bound atoms near room temperature, and understates their motion. The potential has no explicit electrons or spins. The runs last tens of picoseconds in small boxes, so surviving them shows that nothing happens quickly, and says nothing of slow decomposition.

### The box

Relaxed again in the learned potential, the cell has 48 atoms, with a = 5.246, b = 5.539 and c = 19.933 Å, α = 90.0°, β = 94.7° and γ = 90.0°. Its volume is 12.025 Å³ per atom, the same as in r²SCAN+rVV10. This is the smallest cell with its shortest edges, and all directions below refer to it.

| Atom | Element | x | y | z |
| --- | --- | --- | --- | --- |
| 1 | O | 0.0061 | 0.0605 | 0.3107 |
| 2 | O | 0.0165 | 0.9395 | 0.4301 |
| 3 | O | 0.4939 | 0.0605 | 0.6893 |
| 4 | O | 0.4835 | 0.9395 | 0.5699 |
| 5 | O | 0.4031 | 0.5866 | 0.4337 |
| 6 | O | 0.6191 | 0.4137 | 0.3072 |
| 7 | O | 0.0969 | 0.5866 | 0.5663 |
| 8 | O | 0.8809 | 0.4137 | 0.6928 |
| 9 | O | 0.5165 | 0.0605 | 0.4301 |
| 10 | O | 0.5061 | 0.9395 | 0.3107 |
| 11 | O | 0.9835 | 0.0605 | 0.5699 |
| 12 | O | 0.9939 | 0.9395 | 0.6893 |
| 13 | O | 0.5969 | 0.4134 | 0.5663 |
| 14 | O | 0.3809 | 0.5863 | 0.6928 |
| 15 | O | 0.9031 | 0.4134 | 0.4337 |
| 16 | O | 0.1191 | 0.5863 | 0.3072 |
| 17 | O | 0.9544 | 0.0617 | 0.8279 |
| 18 | O | 0.8865 | 0.8732 | 0.9364 |
| 19 | O | 0.5456 | 0.0617 | 0.1721 |
| 20 | O | 0.6135 | 0.8732 | 0.0636 |
| 21 | O | 0.4065 | 0.6203 | 0.9485 |
| 22 | O | 0.5855 | 0.4086 | 0.8243 |
| 23 | O | 0.0935 | 0.6203 | 0.0515 |
| 24 | O | 0.9145 | 0.4086 | 0.1757 |
| 25 | O | 0.3865 | 0.1268 | 0.9364 |
| 26 | O | 0.4544 | 0.9383 | 0.8279 |
| 27 | O | 0.1135 | 0.1268 | 0.0636 |
| 28 | O | 0.0456 | 0.9383 | 0.1721 |
| 29 | O | 0.5935 | 0.3797 | 0.0515 |
| 30 | O | 0.4145 | 0.5914 | 0.1757 |
| 31 | O | 0.9065 | 0.3797 | 0.9485 |
| 32 | O | 0.0855 | 0.5914 | 0.8243 |
| 33 | Cr | 0.2500 | 0.3548 | 0.0000 |
| 34 | Cr | 0.7500 | 0.6452 | 0.0000 |
| 35 | Nb | 0.7387 | 0.1967 | 0.6295 |
| 36 | Nb | 0.2387 | 0.8033 | 0.6295 |
| 37 | Nb | 0.7613 | 0.1967 | 0.3705 |
| 38 | Nb | 0.2613 | 0.8033 | 0.3705 |
| 39 | Nb | 0.8045 | 0.1838 | 0.1120 |
| 40 | Nb | 0.3045 | 0.8162 | 0.1120 |
| 41 | Nb | 0.6955 | 0.1838 | 0.8880 |
| 42 | Nb | 0.1955 | 0.8162 | 0.8880 |
| 43 | Eu | 0.2500 | 0.2595 | 0.5000 |
| 44 | Eu | 0.7269 | 0.7402 | 0.7590 |
| 45 | Eu | 0.7500 | 0.7405 | 0.5000 |
| 46 | Eu | 0.2269 | 0.2598 | 0.7590 |
| 47 | Eu | 0.7731 | 0.7402 | 0.2410 |
| 48 | Eu | 0.2731 | 0.2598 | 0.2410 |

It was repeated 3×3×1 times, which gives 432 atoms and a box 15.7 Å wide at its narrowest. The time step was 2 fs, set by the lightest atom.

### Heating until it flows

Three independent runs began at 100 K and were heated at 20 K/ps at zero pressure, with the cell free to change size and shape. The first run's table has every element. Each row is a mean over 2 ps. An element's order is the projection of its 20 strongest Bragg amplitudes on those of the crystal at rest, Re Σ F(hkl) F₀(hkl)* / Σ |F₀(hkl)|². Vibration lowers it gently, and melting takes it to 0. Its move is the mean squared shift, in Å², of its atoms' mean positions since two rows before. The order counts as lost from where its mean over the atoms stays under 0.25, which sliding layers or turning groups can bring about too. The box flows from where every element's move stays over 1.5 Å².

| T (K) | Enthalpy (meV/atom) | V (Å³/atom) | O order | Cr order | Nb order | Eu order | Mean order | O move | Cr move | Nb move | Eu move |
| --- | --- | --- | --- | --- | --- | --- | --- | --- | --- | --- | --- |
| 120 | 0.0 | 12.055 | 0.99 | 1.00 | 1.00 | 1.00 | 0.99 | 0.00 | 0.00 | 0.00 | 0.00 |
| 160 | 9.1 | 12.073 | 0.99 | 1.00 | 1.00 | 0.99 | 0.99 | 0.00 | 0.00 | 0.00 | 0.00 |
| 200 | 20.6 | 12.093 | 0.99 | 1.00 | 1.00 | 0.99 | 0.99 | 0.00 | 0.00 | 0.00 | 0.00 |
| 240 | 31.5 | 12.095 | 0.99 | 1.00 | 0.99 | 0.99 | 0.99 | 0.00 | 0.00 | 0.00 | 0.00 |
| 280 | 40.8 | 12.104 | 0.98 | 1.00 | 0.99 | 0.99 | 0.99 | 0.00 | 0.00 | 0.00 | 0.00 |
| 320 | 51.5 | 12.110 | 0.98 | 1.00 | 0.99 | 0.99 | 0.99 | 0.00 | 0.00 | 0.00 | 0.00 |
| 360 | 62.2 | 12.134 | 0.98 | 0.99 | 0.99 | 0.99 | 0.98 | 0.00 | 0.00 | 0.00 | 0.00 |
| 400 | 71.3 | 12.130 | 0.98 | 0.99 | 0.99 | 0.98 | 0.98 | 0.00 | 0.00 | 0.00 | 0.00 |
| 440 | 83.8 | 12.158 | 0.97 | 0.99 | 0.99 | 0.98 | 0.98 | 0.00 | 0.00 | 0.00 | 0.00 |
| 480 | 92.5 | 12.164 | 0.97 | 0.99 | 0.99 | 0.98 | 0.98 | 0.00 | 0.00 | 0.00 | 0.00 |
| 520 | 102.3 | 12.171 | 0.97 | 0.99 | 0.99 | 0.98 | 0.98 | 0.00 | 0.00 | 0.00 | 0.00 |
| 560 | 116.4 | 12.182 | 0.97 | 0.99 | 0.98 | 0.98 | 0.97 | 0.00 | 0.00 | 0.00 | 0.00 |
| 600 | 123.0 | 12.201 | 0.96 | 0.99 | 0.98 | 0.98 | 0.97 | 0.00 | 0.00 | 0.00 | 0.00 |
| 640 | 137.9 | 12.220 | 0.96 | 0.99 | 0.98 | 0.98 | 0.97 | 0.00 | 0.00 | 0.00 | 0.00 |
| 680 | 149.3 | 12.213 | 0.95 | 0.99 | 0.98 | 0.98 | 0.96 | 0.00 | 0.00 | 0.00 | 0.00 |
| 720 | 161.4 | 12.259 | 0.95 | 0.99 | 0.98 | 0.97 | 0.96 | 0.00 | 0.00 | 0.00 | 0.00 |
| 760 | 171.0 | 12.269 | 0.95 | 0.99 | 0.98 | 0.97 | 0.96 | 0.00 | 0.00 | 0.00 | 0.00 |
| 800 | 182.3 | 12.260 | 0.95 | 0.99 | 0.98 | 0.97 | 0.96 | 0.00 | 0.00 | 0.00 | 0.00 |
| 840 | 188.0 | 12.290 | 0.95 | 0.99 | 0.97 | 0.97 | 0.95 | 0.00 | 0.00 | 0.00 | 0.00 |
| 880 | 204.3 | 12.303 | 0.94 | 0.99 | 0.97 | 0.97 | 0.95 | 0.00 | 0.00 | 0.00 | 0.00 |
| 920 | 206.3 | 12.295 | 0.95 | 0.99 | 0.98 | 0.97 | 0.96 | 0.00 | 0.00 | 0.00 | 0.00 |
| 960 | 219.9 | 12.316 | 0.93 | 0.98 | 0.97 | 0.97 | 0.95 | 0.00 | 0.00 | 0.00 | 0.00 |
| 1000 | 237.3 | 12.317 | 0.94 | 0.98 | 0.98 | 0.96 | 0.95 | 0.00 | 0.00 | 0.00 | 0.00 |
| 1040 | 242.4 | 12.364 | 0.93 | 0.98 | 0.97 | 0.96 | 0.94 | 0.00 | 0.00 | 0.00 | 0.00 |
| 1080 | 254.2 | 12.376 | 0.93 | 0.98 | 0.97 | 0.95 | 0.94 | 0.00 | 0.00 | 0.00 | 0.00 |
| 1120 | 267.7 | 12.373 | 0.92 | 0.98 | 0.97 | 0.95 | 0.94 | 0.00 | 0.00 | 0.00 | 0.00 |
| 1160 | 275.7 | 12.404 | 0.92 | 0.98 | 0.96 | 0.95 | 0.94 | 0.00 | 0.00 | 0.00 | 0.00 |
| 1200 | 285.9 | 12.384 | 0.92 | 0.98 | 0.96 | 0.95 | 0.93 | 0.00 | 0.00 | 0.00 | 0.00 |
| 1240 | 299.3 | 12.419 | 0.92 | 0.98 | 0.96 | 0.95 | 0.93 | 0.00 | 0.00 | 0.00 | 0.00 |
| 1280 | 317.6 | 12.453 | 0.91 | 0.97 | 0.96 | 0.95 | 0.93 | 0.00 | 0.00 | 0.00 | 0.00 |
| 1320 | 322.1 | 12.459 | 0.91 | 0.98 | 0.96 | 0.95 | 0.93 | 0.00 | 0.00 | 0.00 | 0.00 |
| 1360 | 335.6 | 12.479 | 0.90 | 0.97 | 0.95 | 0.94 | 0.92 | 0.00 | 0.00 | 0.00 | 0.00 |
| 1400 | 337.6 | 12.502 | 0.90 | 0.98 | 0.96 | 0.94 | 0.92 | 0.00 | 0.00 | 0.00 | 0.00 |
| 1440 | 353.3 | 12.528 | 0.90 | 0.97 | 0.95 | 0.93 | 0.92 | 0.00 | 0.00 | 0.00 | 0.00 |
| 1480 | 370.2 | 12.536 | 0.89 | 0.97 | 0.95 | 0.93 | 0.91 | 0.00 | 0.00 | 0.00 | 0.00 |
| 1520 | 373.0 | 12.564 | 0.89 | 0.97 | 0.96 | 0.94 | 0.91 | 0.00 | 0.00 | 0.00 | 0.00 |
| 1560 | 379.1 | 12.512 | 0.89 | 0.97 | 0.95 | 0.93 | 0.91 | 0.00 | 0.00 | 0.00 | 0.00 |
| 1600 | 387.9 | 12.526 | 0.89 | 0.98 | 0.95 | 0.93 | 0.91 | 0.00 | 0.00 | 0.00 | 0.00 |
| 1640 | 409.1 | 12.615 | 0.88 | 0.97 | 0.95 | 0.93 | 0.90 | 0.00 | 0.00 | 0.00 | 0.00 |
| 1680 | 424.1 | 12.569 | 0.88 | 0.97 | 0.95 | 0.93 | 0.90 | 0.00 | 0.00 | 0.00 | 0.00 |
| 1720 | 431.5 | 12.579 | 0.88 | 0.97 | 0.95 | 0.93 | 0.90 | 0.00 | 0.00 | 0.00 | 0.00 |
| 1760 | 440.5 | 12.613 | 0.88 | 0.97 | 0.95 | 0.93 | 0.90 | 0.00 | 0.00 | 0.00 | 0.00 |
| 1800 | 466.3 | 12.639 | 0.87 | 0.96 | 0.94 | 0.91 | 0.89 | 0.00 | 0.00 | 0.00 | 0.00 |
| 1840 | 465.9 | 12.622 | 0.87 | 0.96 | 0.94 | 0.92 | 0.89 | 0.00 | 0.00 | 0.00 | 0.00 |
| 1880 | 490.6 | 12.691 | 0.86 | 0.96 | 0.93 | 0.91 | 0.88 | 0.00 | 0.00 | 0.00 | 0.00 |
| 1920 | 498.3 | 12.678 | 0.86 | 0.97 | 0.94 | 0.92 | 0.88 | 0.00 | 0.00 | 0.00 | 0.00 |
| 1960 | 517.1 | 12.661 | 0.85 | 0.96 | 0.93 | 0.91 | 0.88 | 0.00 | 0.00 | 0.00 | 0.00 |
| 2000 | 518.0 | 12.708 | 0.85 | 0.96 | 0.94 | 0.91 | 0.88 | 0.00 | 0.00 | 0.00 | 0.00 |
| 2040 | 523.8 | 12.750 | 0.85 | 0.96 | 0.93 | 0.90 | 0.87 | 0.00 | 0.00 | 0.00 | 0.00 |
| 2080 | 535.7 | 12.752 | 0.84 | 0.96 | 0.93 | 0.90 | 0.87 | 0.00 | 0.00 | 0.00 | 0.00 |
| 2120 | 562.2 | 12.783 | 0.84 | 0.95 | 0.92 | 0.89 | 0.86 | 0.00 | 0.00 | 0.00 | 0.00 |
| 2160 | 584.8 | 12.820 | 0.82 | 0.95 | 0.91 | 0.88 | 0.85 | 0.00 | 0.00 | 0.00 | 0.00 |
| 2200 | 588.3 | 12.803 | 0.82 | 0.95 | 0.92 | 0.90 | 0.85 | 0.01 | 0.00 | 0.01 | 0.01 |
| 2240 | 588.1 | 12.814 | 0.82 | 0.96 | 0.92 | 0.90 | 0.85 | 0.02 | 0.00 | 0.01 | 0.01 |
| 2280 | 606.3 | 12.854 | 0.81 | 0.95 | 0.91 | 0.88 | 0.84 | 0.01 | 0.00 | 0.01 | 0.01 |
| 2320 | 634.6 | 12.864 | 0.78 | 0.95 | 0.90 | 0.88 | 0.82 | 0.01 | 0.00 | 0.01 | 0.01 |
| 2360 | 641.7 | 12.850 | 0.79 | 0.95 | 0.91 | 0.89 | 0.83 | 0.01 | 0.00 | 0.01 | 0.01 |
| 2400 | 661.0 | 12.915 | 0.79 | 0.95 | 0.90 | 0.87 | 0.83 | 0.02 | 0.00 | 0.01 | 0.01 |
| 2440 | 650.8 | 12.862 | 0.81 | 0.94 | 0.91 | 0.89 | 0.84 | 0.01 | 0.00 | 0.01 | 0.01 |
| 2480 | 684.7 | 13.018 | 0.80 | 0.94 | 0.91 | 0.87 | 0.83 | 0.01 | 0.00 | 0.01 | 0.01 |
| 2520 | 679.5 | 13.037 | 0.79 | 0.95 | 0.91 | 0.87 | 0.82 | 0.01 | 0.00 | 0.01 | 0.01 |
| 2560 | 681.2 | 13.015 | 0.79 | 0.94 | 0.91 | 0.88 | 0.83 | 0.01 | 0.01 | 0.01 | 0.01 |
| 2600 | 728.7 | 13.131 | 0.77 | 0.93 | 0.89 | 0.84 | 0.80 | 0.01 | 0.00 | 0.01 | 0.01 |
| 2640 | 722.3 | 13.063 | 0.76 | 0.93 | 0.89 | 0.85 | 0.80 | 0.11 | 0.01 | 0.01 | 0.01 |
| 2680 | 754.5 | 13.050 | 0.74 | 0.93 | 0.88 | 0.84 | 0.78 | 0.12 | 0.00 | 0.01 | 0.01 |
| 2720 | 750.8 | 13.042 | 0.72 | 0.91 | 0.87 | 0.84 | 0.77 | 0.07 | 0.03 | 0.04 | 0.03 |
| 2760 | 762.8 | 13.054 | 0.75 | 0.93 | 0.87 | 0.84 | 0.79 | 0.01 | 0.00 | 0.01 | 0.01 |
| 2800 | 795.5 | 13.200 | 0.73 | 0.93 | 0.88 | 0.83 | 0.77 | 0.05 | 0.02 | 0.03 | 0.03 |
| 2840 | 807.0 | 13.233 | 0.72 | 0.92 | 0.86 | 0.83 | 0.77 | 0.02 | 0.01 | 0.01 | 0.01 |
| 2880 | 811.1 | 13.209 | 0.69 | 0.91 | 0.85 | 0.83 | 0.75 | 0.03 | 0.01 | 0.02 | 0.02 |
| 2920 | 807.2 | 13.179 | 0.70 | 0.92 | 0.86 | 0.84 | 0.76 | 0.05 | 0.01 | 0.03 | 0.02 |
| 2960 | 835.7 | 13.206 | 0.69 | 0.92 | 0.85 | 0.82 | 0.74 | 0.15 | 0.01 | 0.02 | 0.01 |
| 3000 | 837.2 | 13.212 | 0.67 | 0.90 | 0.84 | 0.80 | 0.72 | 0.11 | 0.01 | 0.02 | 0.02 |
| 3040 | 895.1 | 13.376 | 0.63 | 0.88 | 0.81 | 0.79 | 0.69 | 0.47 | 0.02 | 0.03 | 0.02 |
| 3080 | 963.3 | 13.799 | 0.52 | 0.71 | 0.72 | 0.72 | 0.58 | 1.46 | 0.57 | 0.16 | 0.06 |
| 3120 | 1121.0 | 15.357 | 0.06 | 0.24 | 0.26 | 0.25 | 0.13 | 5.69 | 9.30 | 2.01 | 1.69 |
| 3160 | 1195.4 | 16.363 | 0.00 | 0.15 | 0.05 | 0.04 | 0.02 | 15.21 | 14.01 | 6.56 | 6.69 |
| 3200 | 1202.6 | 16.604 | 0.00 | 0.07 | 0.01 | 0.00 | 0.01 | 22.19 | 21.13 | 13.02 | 13.72 |
| 3240 | 1237.4 | 17.217 | 0.00 | 0.04 | 0.00 | 0.01 | 0.00 | 23.78 | 16.63 | 12.39 | 12.34 |
| 3280 | 1232.3 | 16.983 | 0.00 | -0.02 | -0.01 | 0.01 | 0.00 | 24.76 | 20.13 | 13.81 | 13.19 |
| 3320 | 1252.3 | 17.265 | 0.01 | 0.01 | 0.01 | -0.02 | 0.00 | 21.74 | 12.29 | 14.57 | 16.66 |

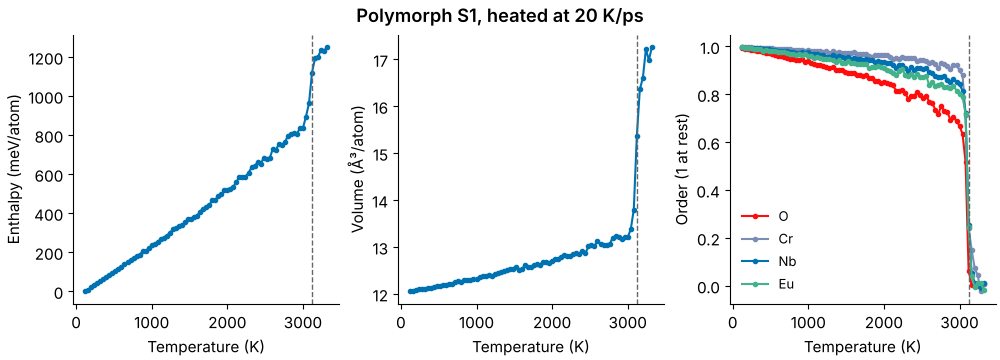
The enthalpy (from the first point), volume and each element's order as polymorph S1 is heated at 20 K/ps in the learned potential. The dashed line, at 3120 K, is where the order's mean over the atoms falls under 0.25 for good.

Heated at 20 K/ps, the crystal lost its order at about 3120 K and flowed from there. A perfect crystal with no surface superheats at this rate, so it would melt below where it flowed.

Another run, with the order's mean over the atoms, and the least move among the elements:

| T (K) | Enthalpy (meV/atom) | V (Å³/atom) | Mean order | Move |
| --- | --- | --- | --- | --- |
| 120 | 0.0 | 12.053 | 0.99 | 0.00 |
| 160 | 10.1 | 12.071 | 0.99 | 0.00 |
| 200 | 20.2 | 12.086 | 0.99 | 0.00 |
| 240 | 30.7 | 12.102 | 0.99 | 0.00 |
| 280 | 41.6 | 12.107 | 0.99 | 0.00 |
| 320 | 50.4 | 12.126 | 0.98 | 0.00 |
| 360 | 61.6 | 12.127 | 0.98 | 0.00 |
| 400 | 71.9 | 12.131 | 0.98 | 0.00 |
| 440 | 82.4 | 12.151 | 0.98 | 0.00 |
| 480 | 94.7 | 12.175 | 0.97 | 0.00 |
| 520 | 108.8 | 12.187 | 0.97 | 0.00 |
| 560 | 113.4 | 12.196 | 0.97 | 0.00 |
| 600 | 122.7 | 12.208 | 0.97 | 0.00 |
| 640 | 140.5 | 12.246 | 0.96 | 0.00 |
| 680 | 152.2 | 12.233 | 0.96 | 0.00 |
| 720 | 150.8 | 12.232 | 0.96 | 0.00 |
| 760 | 168.5 | 12.258 | 0.96 | 0.00 |
| 800 | 172.5 | 12.241 | 0.96 | 0.00 |
| 840 | 190.8 | 12.285 | 0.96 | 0.00 |
| 880 | 195.4 | 12.287 | 0.96 | 0.00 |
| 920 | 209.8 | 12.315 | 0.95 | 0.00 |
| 960 | 222.0 | 12.338 | 0.95 | 0.00 |
| 1000 | 235.0 | 12.360 | 0.95 | 0.00 |
| 1040 | 251.7 | 12.372 | 0.94 | 0.00 |
| 1080 | 259.4 | 12.398 | 0.94 | 0.00 |
| 1120 | 269.1 | 12.369 | 0.94 | 0.00 |
| 1160 | 286.4 | 12.398 | 0.94 | 0.00 |
| 1200 | 287.1 | 12.425 | 0.94 | 0.00 |
| 1240 | 287.4 | 12.366 | 0.93 | 0.00 |
| 1280 | 303.9 | 12.435 | 0.93 | 0.00 |
| 1320 | 324.1 | 12.492 | 0.92 | 0.00 |
| 1360 | 332.8 | 12.473 | 0.92 | 0.00 |
| 1400 | 344.3 | 12.498 | 0.92 | 0.00 |
| 1440 | 344.2 | 12.485 | 0.92 | 0.00 |
| 1480 | 371.3 | 12.514 | 0.91 | 0.00 |
| 1520 | 376.1 | 12.523 | 0.91 | 0.00 |
| 1560 | 395.8 | 12.590 | 0.91 | 0.00 |
| 1600 | 404.6 | 12.561 | 0.91 | 0.00 |
| 1640 | 414.8 | 12.550 | 0.90 | 0.00 |
| 1680 | 430.1 | 12.562 | 0.90 | 0.00 |
| 1720 | 439.5 | 12.584 | 0.90 | 0.00 |
| 1760 | 443.1 | 12.667 | 0.90 | 0.00 |
| 1800 | 455.8 | 12.645 | 0.89 | 0.00 |
| 1840 | 460.6 | 12.644 | 0.89 | 0.00 |
| 1880 | 486.3 | 12.681 | 0.88 | 0.00 |
| 1920 | 494.1 | 12.697 | 0.88 | 0.00 |
| 1960 | 495.6 | 12.715 | 0.89 | 0.00 |
| 2000 | 525.3 | 12.717 | 0.88 | 0.00 |
| 2040 | 529.0 | 12.757 | 0.87 | 0.00 |
| 2080 | 556.1 | 12.773 | 0.86 | 0.00 |
| 2120 | 552.7 | 12.828 | 0.86 | 0.00 |
| 2160 | 558.6 | 12.787 | 0.86 | 0.00 |
| 2200 | 555.2 | 12.733 | 0.86 | 0.00 |
| 2240 | 604.1 | 12.864 | 0.85 | 0.00 |
| 2280 | 597.1 | 12.855 | 0.85 | 0.00 |
| 2320 | 622.1 | 12.893 | 0.84 | 0.00 |
| 2360 | 644.6 | 12.958 | 0.83 | 0.00 |
| 2400 | 643.4 | 12.953 | 0.84 | 0.00 |
| 2440 | 661.3 | 12.961 | 0.83 | 0.00 |
| 2480 | 659.3 | 12.987 | 0.83 | 0.00 |
| 2520 | 694.9 | 12.978 | 0.82 | 0.00 |
| 2560 | 703.2 | 13.018 | 0.80 | 0.00 |
| 2600 | 727.9 | 13.112 | 0.80 | 0.00 |
| 2640 | 717.5 | 13.111 | 0.81 | 0.00 |
| 2680 | 738.4 | 13.088 | 0.80 | 0.01 |
| 2720 | 752.5 | 13.131 | 0.79 | 0.00 |
| 2760 | 782.2 | 13.143 | 0.79 | 0.01 |
| 2800 | 776.1 | 13.097 | 0.77 | 0.01 |
| 2840 | 779.3 | 13.073 | 0.75 | 0.01 |
| 2880 | 799.0 | 13.168 | 0.75 | 0.01 |
| 2920 | 826.2 | 13.234 | 0.73 | 0.01 |
| 2960 | 857.4 | 13.337 | 0.71 | 0.01 |
| 3000 | 870.6 | 13.371 | 0.72 | 0.02 |
| 3040 | 899.7 | 13.375 | 0.69 | 0.03 |
| 3080 | 1010.8 | 14.372 | 0.37 | 0.38 |
| 3120 | 1122.1 | 15.563 | 0.08 | 4.48 |
| 3160 | 1185.2 | 16.545 | 0.02 | 9.26 |
| 3200 | 1193.1 | 16.921 | 0.01 | 11.62 |
| 3240 | 1242.1 | 17.120 | 0.01 | 12.06 |
| 3280 | 1234.6 | 17.288 | 0.01 | 12.87 |

Another run, with the order's mean over the atoms, and the least move among the elements:

| T (K) | Enthalpy (meV/atom) | V (Å³/atom) | Mean order | Move |
| --- | --- | --- | --- | --- |
| 120 | 0.0 | 12.054 | 0.99 | 0.00 |
| 160 | 10.0 | 12.071 | 0.99 | 0.00 |
| 200 | 21.4 | 12.072 | 0.99 | 0.00 |
| 240 | 32.5 | 12.092 | 0.99 | 0.00 |
| 280 | 42.7 | 12.102 | 0.99 | 0.00 |
| 320 | 51.7 | 12.124 | 0.98 | 0.00 |
| 360 | 60.9 | 12.120 | 0.98 | 0.00 |
| 400 | 71.6 | 12.120 | 0.98 | 0.00 |
| 440 | 79.8 | 12.166 | 0.98 | 0.00 |
| 480 | 93.3 | 12.154 | 0.98 | 0.00 |
| 520 | 103.3 | 12.182 | 0.97 | 0.00 |
| 560 | 114.3 | 12.211 | 0.97 | 0.00 |
| 600 | 127.0 | 12.198 | 0.97 | 0.00 |
| 640 | 142.2 | 12.221 | 0.97 | 0.00 |
| 680 | 148.7 | 12.228 | 0.96 | 0.00 |
| 720 | 155.9 | 12.241 | 0.96 | 0.00 |
| 760 | 169.5 | 12.261 | 0.96 | 0.00 |
| 800 | 178.9 | 12.262 | 0.96 | 0.00 |
| 840 | 194.4 | 12.300 | 0.96 | 0.00 |
| 880 | 197.2 | 12.281 | 0.95 | 0.00 |
| 920 | 219.6 | 12.338 | 0.95 | 0.00 |
| 960 | 217.4 | 12.327 | 0.95 | 0.00 |
| 1000 | 230.0 | 12.342 | 0.95 | 0.00 |
| 1040 | 245.8 | 12.356 | 0.94 | 0.00 |
| 1080 | 248.2 | 12.356 | 0.94 | 0.00 |
| 1120 | 265.3 | 12.422 | 0.94 | 0.00 |
| 1160 | 282.9 | 12.416 | 0.93 | 0.00 |
| 1200 | 284.6 | 12.403 | 0.93 | 0.00 |
| 1240 | 303.8 | 12.435 | 0.93 | 0.00 |
| 1280 | 314.9 | 12.474 | 0.93 | 0.00 |
| 1320 | 323.6 | 12.463 | 0.92 | 0.00 |
| 1360 | 338.6 | 12.489 | 0.92 | 0.00 |
| 1400 | 353.6 | 12.463 | 0.92 | 0.00 |
| 1440 | 361.4 | 12.510 | 0.92 | 0.00 |
| 1480 | 367.0 | 12.511 | 0.91 | 0.00 |
| 1520 | 379.3 | 12.549 | 0.91 | 0.00 |
| 1560 | 388.7 | 12.505 | 0.90 | 0.00 |
| 1600 | 409.0 | 12.518 | 0.91 | 0.00 |
| 1640 | 416.9 | 12.567 | 0.90 | 0.00 |
| 1680 | 427.3 | 12.606 | 0.90 | 0.00 |
| 1720 | 455.1 | 12.645 | 0.90 | 0.00 |
| 1760 | 461.0 | 12.653 | 0.89 | 0.00 |
| 1800 | 457.7 | 12.614 | 0.89 | 0.00 |
| 1840 | 479.0 | 12.652 | 0.88 | 0.00 |
| 1880 | 498.9 | 12.698 | 0.88 | 0.00 |
| 1920 | 496.0 | 12.634 | 0.88 | 0.00 |
| 1960 | 513.0 | 12.745 | 0.87 | 0.00 |
| 2000 | 518.0 | 12.659 | 0.88 | 0.00 |
| 2040 | 526.2 | 12.739 | 0.87 | 0.00 |
| 2080 | 536.8 | 12.758 | 0.87 | 0.00 |
| 2120 | 542.2 | 12.782 | 0.86 | 0.00 |
| 2160 | 569.9 | 12.832 | 0.86 | 0.00 |
| 2200 | 571.9 | 12.785 | 0.86 | 0.00 |
| 2240 | 583.9 | 12.838 | 0.84 | 0.00 |
| 2280 | 595.5 | 12.828 | 0.84 | 0.00 |
| 2320 | 633.3 | 12.860 | 0.84 | 0.00 |
| 2360 | 640.5 | 12.876 | 0.84 | 0.00 |
| 2400 | 642.6 | 12.907 | 0.83 | 0.00 |
| 2440 | 659.3 | 12.939 | 0.83 | 0.00 |
| 2480 | 678.4 | 13.011 | 0.82 | 0.00 |
| 2520 | 686.1 | 12.971 | 0.82 | 0.00 |
| 2560 | 705.4 | 12.927 | 0.81 | 0.01 |
| 2600 | 726.0 | 13.050 | 0.81 | 0.00 |
| 2640 | 699.6 | 13.023 | 0.83 | 0.01 |
| 2680 | 725.1 | 13.014 | 0.80 | 0.00 |
| 2720 | 734.0 | 13.133 | 0.77 | 0.01 |
| 2760 | 808.8 | 13.172 | 0.76 | 0.01 |
| 2800 | 787.1 | 13.108 | 0.71 | 0.01 |
| 2840 | 837.7 | 13.197 | 0.69 | 0.03 |
| 2880 | 836.2 | 13.308 | 0.73 | 0.01 |
| 2920 | 840.4 | 13.228 | 0.72 | 0.02 |
| 2960 | 852.3 | 13.312 | 0.74 | 0.01 |
| 3000 | 866.8 | 13.361 | 0.74 | 0.02 |
| 3040 | 866.8 | 13.284 | 0.73 | 0.01 |
| 3080 | 900.3 | 13.404 | 0.66 | 0.02 |
| 3120 | 996.6 | 13.916 | 0.49 | 0.15 |
| 3160 | 1103.7 | 14.862 | 0.14 | 1.41 |
| 3200 | 1183.2 | 16.514 | 0.03 | 5.73 |
| 3240 | 1216.5 | 17.215 | 0.01 | 9.94 |
| 3280 | 1223.6 | 16.636 | 0.00 | 12.29 |
| 3320 | 1204.0 | 16.578 | 0.00 | 14.38 |
| 3360 | 1223.2 | 16.864 | 0.00 | 12.28 |

Read in the same way, the runs give:

| Run | Order lost (K) | Flows (K) |
| --- | --- | --- |
| 1 | 3120 | 3120 |
| 2 | 3120 | 3120 |
| 3 | 3160 | 3200 |

Over 3 independent heating runs the order was lost at 3133 ± 20 K. That error is the runs' scatter, and leaves out the potential's own. It is the standard error of the mean, or half the step between rows if that is larger.

### The crystal beside its own melt

A second copy of the box was melted, and cooled to 2200 K. That melt and the crystal were each followed there for 8 ps at zero pressure. The enthalpy is from the crystal at rest. Errors are from five blocks, and are doubled, since blocks so short are correlated.

|  | Enthalpy (meV/atom) | V (Å³/atom) |
| --- | --- | --- |
| Crystal | 620.1 ± 11.0 | 12.853 ± 0.026 |
| Melt | 862.7 ± 9.6 | 14.862 ± 0.128 |

So the heat of melting at that temperature is 862.7 − 620.1 = 243 ± 15 meV per atom, and the volume changes by 14.862/12.853 − 1 = 16%. A melt that is thick at that temperature may not have had time to settle, which those errors leave out.

A surface takes away the barrier to melting, so such a melt was stacked on a slab of the crystal 34.1 Å thick, cut across the b axis where that leaves the least dipole. That gave 1296 atoms, 54.9 Å long, with two interfaces of 324 Å². Copies settled for 4 ps at each temperature and then ran for 40 ps at zero pressure. Melting takes up heat and freezing gives it out, so the enthalpy shows which side grows. The table has it in meV per atom, from the mean of each run's first three values.

| Time (ps) | 1770 K | 1990 K | 2210 K | 2430 K | 2650 K | 2880 K |
| --- | --- | --- | --- | --- | --- | --- |
| 1 | 8.0 | 4.3 | -5.1 | -0.9 | -10.5 | -25.3 |
| 3 | -4.0 | -0.7 | 3.3 | -2.0 | 11.3 | -2.4 |
| 5 | -3.9 | -3.6 | 1.8 | 2.8 | -0.8 | 27.6 |
| 7 | -8.3 | -1.1 | -3.3 | 23.0 | 10.6 | 37.5 |
| 9 | -9.0 | -6.5 | 1.3 | 16.6 | 24.6 | 44.2 |
| 11 | -9.3 | -14.6 | -8.9 | 15.2 | 34.9 | 43.7 |
| 13 | -9.0 | -2.1 | -1.3 | 22.6 | 60.3 | 35.1 |
| 15 | -8.8 | -3.1 | 15.9 | 33.6 | 91.1 | 56.1 |
| 17 | -8.1 | -8.0 | 7.7 | 53.3 | 101.2 | 59.9 |
| 19 | -12.6 | -12.8 | 17.0 | 56.0 | 109.3 | 61.5 |
| 21 | -19.4 | -8.8 | 18.4 | 55.4 | 113.9 | 58.8 |
| 23 | -14.4 | -12.9 | 13.2 | 58.3 | 128.7 | 49.1 |
| 25 | -9.3 | -11.2 | 9.2 | 55.4 | 118.8 | 47.9 |
| 27 | -4.2 | -13.4 | 14.4 | 55.4 | 137.5 | 46.7 |
| 29 | -1.8 | -9.3 | 10.3 | 72.7 | 113.2 | 66.1 |
| 31 | -11.0 | -8.0 | 12.6 | 96.3 | 116.5 | 67.5 |
| 33 | -15.4 | -21.8 | 10.8 | 100.6 | 112.2 | 55.4 |
| 35 | -8.1 | -11.6 | 1.1 | 119.6 | 139.2 | 47.6 |
| 37 | -22.2 | -21.1 | 3.0 | 120.7 | 139.5 | 58.4 |
| 39 | -13.8 | -10.8 | 15.4 | 118.6 | 136.5 | 59.8 |

The mean of the last three values, over the heat of melting of 243 meV per atom, is the run's rise, which is about the share of the box that melted between those times. It misses what melted sooner, so it can be small in a hot run whose slab has gone. Its error is from the scatter between successive values, taken 1.6 times since they are correlated. The table also gives the share of each element's atoms in the slab that ended within 1.5 Å of where they began, and the share of the melt's atoms within 0.7 Å of the crystal's lattice, carried on beyond its faces, at the start and at the end. A run melts if its rise is over 6% and over twice its error. If instead no element kept 30% of its places, its slab counts as gone, by melting while it settled, provided that a colder run melted. Otherwise it has only left its places, as sliding would do too. It grows if half the melt ends on the lattice, or if the enthalpy fell by 6% and the share on the lattice rose by 10 points, since a cold melt also gives out heat by relaxing.

| T (K) | Rise (%) | O kept (%) | Cr kept (%) | Nb kept (%) | Eu kept (%) | Melt on the lattice (%) | Verdict |
| --- | --- | --- | --- | --- | --- | --- | --- |
| 1770 | -6 ± 2 | 97 | 100 | 100 | 97 | 11 to 16 | steady |
| 1990 | -6 ± 3 | 96 | 100 | 100 | 100 | 9 to 11 | steady |
| 2210 | 3 ± 3 | 82 | 89 | 92 | 88 | 10 to 9 | steady |
| 2430 | 49 ± 3 | 8 | 14 | 18 | 21 | 5 to 7 | melts |
| 2650 | 57 ± 5 | 0 | 0 | 1 | 1 | 5 to 6 | melts |
| 2880 | 23 ± 4 | 0 | 0 | 1 | 0 | 6 to 6 | melts |

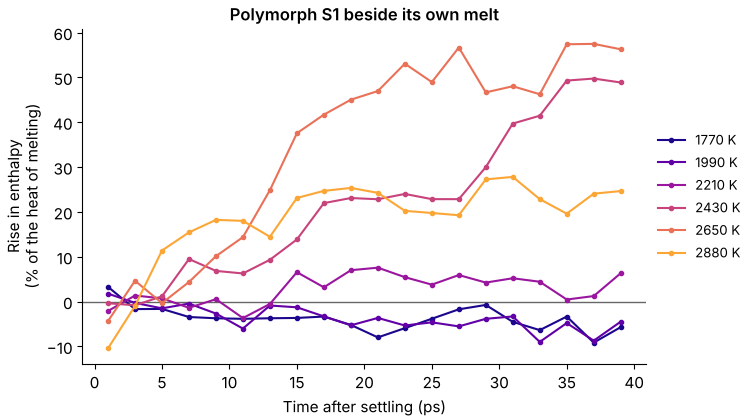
The enthalpy of a box of polymorph S1 and its melt against time, at 6 temperatures, from each run's start and as a share of the heat of melting. A rising line is melting, and a falling one is growth or a relaxing melt. A level line is a slab that neither melts nor grows, or one that has already gone.

Beside its own melt it melted from 2430 K, and at 2210 K did not clearly melt in 40 ps. It was never seen to grow, so the melting point may be well below 2430 K, and below runs in which the slab stood. A complex crystal grows far more slowly than it melts, and a slab this thin can melt a little below the bulk. This is melting to a liquid of the same composition, and a real sample may first split into other compounds, which takes longer than any of these runs.

### Runs at fixed temperatures

Independent runs began from the crystal at rest. Each settled for 10 ps and was measured for 20 ps at zero pressure, and then ran for 20 ps in its mean cell with a weak thermostat, so that the vibrations are undisturbed. The temperatures were chosen from the runs above. The enthalpy is measured from the crystal at rest, and errors are from five blocks.

| T set (K) | T found (K) | Enthalpy (meV/atom) | V (Å³/atom) | a (Å) | b (Å) | c (Å) | α (°) | β (°) | γ (°) |
| --- | --- | --- | --- | --- | --- | --- | --- | --- | --- |
| 300 | 299 | 78.1 ± 0.6 | 12.110 ± 0.003 | 5.254 ± 0.001 | 5.558 ± 0.001 | 19.969 ± 0.005 | 90.06 ± 0.03 | 94.65 ± 0.02 | 89.95 ± 0.01 |
| 775 | 782 | 207.2 ± 1.2 | 12.274 ± 0.003 | 5.278 ± 0.001 | 5.592 ± 0.003 | 20.026 ± 0.011 | 90.10 ± 0.05 | 94.60 ± 0.06 | 89.98 ± 0.03 |
| 1250 | 1240 | 332.8 ± 1.4 | 12.427 ± 0.006 | 5.301 ± 0.004 | 5.615 ± 0.003 | 20.097 ± 0.017 | 90.05 ± 0.08 | 94.34 ± 0.02 | 89.89 ± 0.06 |
| 1750 | 1753 | 478.8 ± 3.4 | 12.627 ± 0.007 | 5.317 ± 0.006 | 5.667 ± 0.009 | 20.168 ± 0.018 | 90.07 ± 0.10 | 94.09 ± 0.07 | 89.77 ± 0.10 |
| 2225 | 2251 | 628.9 ± 5.9 | 12.833 ± 0.020 | 5.349 ± 0.005 | 5.699 ± 0.011 | 20.244 ± 0.017 | 89.86 ± 0.06 | 93.17 ± 0.32 | 89.82 ± 0.08 |

A run that is still changing shows a drift. These are successive tenths of each measured stretch, as the enthalpy in meV per atom and V in Å³ per atom.

| Tenth | 300 K | 775 K | 1250 K | 1750 K | 2225 K |
| --- | --- | --- | --- | --- | --- |
| 1 | 78.2, 12.114 | 208.1, 12.294 | 326.5, 12.427 | 459.9, 12.630 | 614.7, 12.738 |
| 2 | 79.7, 12.113 | 210.3, 12.251 | 332.1, 12.423 | 479.1, 12.651 | 610.8, 12.841 |
| 3 | 78.4, 12.109 | 211.6, 12.282 | 328.2, 12.414 | 494.2, 12.634 | 615.4, 12.871 |
| 4 | 75.8, 12.100 | 209.1, 12.277 | 333.3, 12.408 | 480.6, 12.633 | 632.9, 12.893 |
| 5 | 76.2, 12.117 | 208.2, 12.282 | 339.9, 12.462 | 476.5, 12.608 | 643.5, 12.875 |
| 6 | 76.2, 12.107 | 203.1, 12.282 | 324.9, 12.380 | 469.4, 12.622 | 636.5, 12.845 |
| 7 | 79.7, 12.108 | 203.0, 12.266 | 335.7, 12.425 | 478.1, 12.650 | 631.9, 12.903 |
| 8 | 76.9, 12.098 | 211.7, 12.263 | 333.2, 12.440 | 480.1, 12.630 | 657.2, 12.803 |
| 9 | 79.9, 12.108 | 207.5, 12.263 | 340.7, 12.446 | 487.6, 12.619 | 625.1, 12.754 |
| 10 | 79.6, 12.129 | 199.1, 12.278 | 333.7, 12.444 | 482.3, 12.594 | 621.2, 12.806 |

Straight lines were put through the runs at 300, 775, 1250, 1750 and 2225 K. They take the two coldest runs, and further ones for as long as the framework stands, no element diffuses and the relaxed frame stays within 3 meV per atom of the coldest's (below). A line's slope is Σ (T − T̄) y / Σ (T − T̄)², where T is the temperature found and Σ (T − T̄)² = 2377410 K². With y = ln V, the volume's expansion is 70.422/2377410 = 30 ± 1 × 10⁻⁶/K. The same for a, b and c gives 9 ± 1, 13 ± 1 and 7 ± 1 × 10⁻⁶/K. With y the enthalpy in meV, the heat capacity is 669943/2377410 = 0.2818 meV/K per atom, or 3.27 ± 0.05 k. The errors are from the blocks' errors, or from the points' scatter about the line where that is larger. These are means over that range with classical nuclei, and a classical harmonic crystal has exactly 3 k.

### Whether it survives

The last frame of each run was relaxed at 0 K, cell and all. A crystal that only vibrated returns to its starting energy, one that gathered defects ends above it, and an end below it is a lower structure or distortion that this box can hold. The framework counts as standing if the order's mean over the atoms is over 0.2 and some element's is over 0.3.

| T (K) | O order | Cr order | Nb order | Eu order | Mean order | Relaxed energy (meV/atom) | Relaxed V (Å³/atom) | Atoms off their sites |
| --- | --- | --- | --- | --- | --- | --- | --- | --- |
| 300 | 0.98 | 1.00 | 0.99 | 0.99 | 0.98 | 0.0 | 12.026 | 0 |
| 775 | 0.95 | 0.99 | 0.98 | 0.97 | 0.96 | 0.0 | 12.025 | 0 |
| 1250 | 0.91 | 0.98 | 0.96 | 0.95 | 0.93 | 0.0 | 12.026 | 0 |
| 1750 | 0.88 | 0.97 | 0.95 | 0.92 | 0.90 | 0.0 | 12.026 | 0 |
| 2225 | 0.82 | 0.95 | 0.91 | 0.89 | 0.85 | 0.0 | 12.026 | 0 |

The framework stood for 50 ps at 300, 775, 1250, 1750 and 2225 K. Relaxed at 0 K, the last frame from 300, 775, 1250, 1750 and 2225 K returned to the starting structure. No element's own diffusion was resolved while the framework stood.

### Thermal motion

The atoms' paths were followed over the last 40 ps of each run.

The mean squared displacement of O, in Å²:

| Time (ps) | 300 K | 775 K | 1250 K | 1750 K | 2225 K |
| --- | --- | --- | --- | --- | --- |
| 0.05 | 0.033 | 0.090 | 0.150 | 0.221 | 0.291 |
| 0.10 | 0.031 | 0.088 | 0.154 | 0.240 | 0.339 |
| 0.15 | 0.029 | 0.081 | 0.145 | 0.226 | 0.332 |
| 0.25 | 0.031 | 0.084 | 0.150 | 0.229 | 0.338 |
| 0.45 | 0.029 | 0.080 | 0.138 | 0.212 | 0.317 |
| 0.75 | 0.029 | 0.080 | 0.140 | 0.214 | 0.324 |
| 1.35 | 0.028 | 0.079 | 0.139 | 0.213 | 0.328 |
| 2.30 | 0.028 | 0.080 | 0.142 | 0.218 | 0.333 |
| 4.00 | 0.029 | 0.078 | 0.138 | 0.215 | 0.337 |
| 6.00 | 0.027 | 0.078 | 0.140 | 0.213 | 0.349 |
| 8.00 | 0.028 | 0.078 | 0.138 | 0.218 | 0.350 |
| 10.00 | 0.029 | 0.078 | 0.141 | 0.211 | 0.367 |
| 12.00 | 0.029 | 0.078 | 0.138 | 0.216 | 0.346 |
| 14.00 | 0.028 | 0.079 | 0.139 | 0.212 | 0.345 |
| 16.00 | 0.027 | 0.080 | 0.136 | 0.218 | 0.350 |

The mean squared displacement of Cr, in Å²:

| Time (ps) | 300 K | 775 K | 1250 K | 1750 K | 2225 K |
| --- | --- | --- | --- | --- | --- |
| 0.05 | 0.018 | 0.048 | 0.077 | 0.116 | 0.152 |
| 0.10 | 0.019 | 0.052 | 0.088 | 0.142 | 0.205 |
| 0.15 | 0.017 | 0.047 | 0.081 | 0.129 | 0.189 |
| 0.25 | 0.017 | 0.046 | 0.077 | 0.124 | 0.179 |
| 0.45 | 0.016 | 0.045 | 0.074 | 0.121 | 0.172 |
| 0.75 | 0.015 | 0.042 | 0.073 | 0.118 | 0.174 |
| 1.35 | 0.015 | 0.041 | 0.072 | 0.115 | 0.173 |
| 2.30 | 0.015 | 0.044 | 0.074 | 0.117 | 0.172 |
| 4.00 | 0.016 | 0.043 | 0.072 | 0.122 | 0.167 |
| 6.00 | 0.014 | 0.045 | 0.071 | 0.117 | 0.166 |
| 8.00 | 0.016 | 0.045 | 0.073 | 0.127 | 0.166 |
| 10.00 | 0.015 | 0.041 | 0.073 | 0.124 | 0.168 |
| 12.00 | 0.016 | 0.043 | 0.079 | 0.126 | 0.171 |
| 14.00 | 0.015 | 0.042 | 0.073 | 0.118 | 0.179 |
| 16.00 | 0.015 | 0.047 | 0.078 | 0.122 | 0.166 |

The mean squared displacement of Nb, in Å²:

| Time (ps) | 300 K | 775 K | 1250 K | 1750 K | 2225 K |
| --- | --- | --- | --- | --- | --- |
| 0.05 | 0.012 | 0.033 | 0.054 | 0.076 | 0.098 |
| 0.10 | 0.022 | 0.060 | 0.103 | 0.151 | 0.208 |
| 0.15 | 0.021 | 0.060 | 0.109 | 0.162 | 0.239 |
| 0.25 | 0.017 | 0.048 | 0.090 | 0.139 | 0.220 |
| 0.45 | 0.016 | 0.044 | 0.077 | 0.120 | 0.189 |
| 0.75 | 0.017 | 0.046 | 0.085 | 0.125 | 0.197 |
| 1.35 | 0.016 | 0.045 | 0.082 | 0.123 | 0.198 |
| 2.30 | 0.017 | 0.045 | 0.084 | 0.128 | 0.202 |
| 4.00 | 0.017 | 0.044 | 0.082 | 0.124 | 0.202 |
| 6.00 | 0.015 | 0.046 | 0.086 | 0.123 | 0.207 |
| 8.00 | 0.017 | 0.044 | 0.083 | 0.123 | 0.208 |
| 10.00 | 0.017 | 0.044 | 0.081 | 0.123 | 0.218 |
| 12.00 | 0.017 | 0.044 | 0.083 | 0.121 | 0.207 |
| 14.00 | 0.017 | 0.045 | 0.082 | 0.126 | 0.206 |
| 16.00 | 0.016 | 0.045 | 0.082 | 0.122 | 0.212 |

The mean squared displacement of Eu, in Å²:

| Time (ps) | 300 K | 775 K | 1250 K | 1750 K | 2225 K |
| --- | --- | --- | --- | --- | --- |
| 0.05 | 0.010 | 0.027 | 0.045 | 0.062 | 0.080 |
| 0.10 | 0.027 | 0.072 | 0.124 | 0.172 | 0.229 |
| 0.15 | 0.032 | 0.092 | 0.165 | 0.236 | 0.327 |
| 0.25 | 0.020 | 0.060 | 0.120 | 0.190 | 0.298 |
| 0.45 | 0.021 | 0.060 | 0.106 | 0.150 | 0.225 |
| 0.75 | 0.020 | 0.057 | 0.108 | 0.158 | 0.242 |
| 1.35 | 0.020 | 0.057 | 0.103 | 0.154 | 0.242 |
| 2.30 | 0.021 | 0.057 | 0.107 | 0.160 | 0.245 |
| 4.00 | 0.020 | 0.056 | 0.106 | 0.164 | 0.247 |
| 6.00 | 0.019 | 0.059 | 0.110 | 0.159 | 0.248 |
| 8.00 | 0.020 | 0.055 | 0.109 | 0.157 | 0.251 |
| 10.00 | 0.020 | 0.055 | 0.106 | 0.160 | 0.253 |
| 12.00 | 0.020 | 0.056 | 0.108 | 0.163 | 0.247 |
| 14.00 | 0.021 | 0.057 | 0.106 | 0.148 | 0.250 |
| 16.00 | 0.019 | 0.055 | 0.108 | 0.158 | 0.254 |

U is the variance of an atom's position along one direction, for the atoms that kept to one site, with their mean position over each picosecond within 1 Å of it, and B = 8π²U is the thermal factor that diffraction would measure. Their errors are from the scatter among copies of one site, and from how far the run was off its temperature, and are doubled, since the copies don't move independently. The counts and the furthest move compare an atom's mean position in the last picosecond with that in the first, so they leave out vibration and fast turning. D is a sixth of the slope of the mean squared displacement, between a tenth and four tenths of the run. It is resolved if it's over three times its error, from resampling the atoms, and ten atoms went beyond 2 Å, or if it's over twice its error and five went beyond 6 Å. The element then diffuses if two went beyond 6 Å, and otherwise D is an upper limit. Short of that, it changes place if any atom went beyond 2 Å, and strays if over a quarter of its atoms didn't keep to one site. Otherwise it vibrates, off its site if half its atoms ended over 0.5 Å from any.

| T (K) | Element | Atoms | Kept one site | Median from a site (Å) | U (Å²) | B (Å²) | Over 2 Å | Over 6 Å | Furthest (Å) | D (cm²/s) | Verdict |
| --- | --- | --- | --- | --- | --- | --- | --- | --- | --- | --- | --- |
| 300 | O | 288 | 288 | 0.01 | 0.0047 ± 0.0001 | 0.37 ± 0.01 | 0 | 0 | 0.0 | not resolved | vibrates |
| 300 | Cr | 18 | 18 | 0.01 | 0.0026 ± 0.0001 | 0.21 ± 0.01 | 0 | 0 | 0.0 | not resolved | vibrates |
| 300 | Nb | 72 | 72 | 0.01 | 0.0027 ± 0.0001 | 0.22 ± 0.01 | 0 | 0 | 0.0 | not resolved | vibrates |
| 300 | Eu | 54 | 54 | 0.01 | 0.0033 ± 0.0001 | 0.26 ± 0.01 | 0 | 0 | 0.0 | not resolved | vibrates |
| 775 | O | 288 | 288 | 0.03 | 0.0132 ± 0.0003 | 1.04 ± 0.02 | 0 | 0 | 0.1 | not resolved | vibrates |
| 775 | Cr | 18 | 18 | 0.02 | 0.0072 ± 0.0002 | 0.57 ± 0.01 | 0 | 0 | 0.0 | not resolved | vibrates |
| 775 | Nb | 72 | 72 | 0.03 | 0.0076 ± 0.0002 | 0.60 ± 0.01 | 0 | 0 | 0.1 | not resolved | vibrates |
| 775 | Eu | 54 | 54 | 0.03 | 0.0095 ± 0.0002 | 0.75 ± 0.02 | 0 | 0 | 0.1 | not resolved | vibrates |
| 1250 | O | 288 | 288 | 0.04 | 0.0232 ± 0.0004 | 1.83 ± 0.03 | 0 | 0 | 0.1 | not resolved | vibrates |
| 1250 | Cr | 18 | 18 | 0.02 | 0.0121 ± 0.0003 | 0.96 ± 0.02 | 0 | 0 | 0.1 | not resolved | vibrates |
| 1250 | Nb | 72 | 72 | 0.03 | 0.0137 ± 0.0002 | 1.08 ± 0.02 | 0 | 0 | 0.1 | not resolved | vibrates |
| 1250 | Eu | 54 | 54 | 0.03 | 0.0176 ± 0.0004 | 1.39 ± 0.03 | 0 | 0 | 0.1 | not resolved | vibrates |
| 1750 | O | 288 | 288 | 0.06 | 0.0359 ± 0.0002 | 2.84 ± 0.02 | 0 | 0 | 0.2 | not resolved | vibrates |
| 1750 | Cr | 18 | 18 | 0.03 | 0.0195 ± 0.0004 | 1.54 ± 0.03 | 0 | 0 | 0.1 | not resolved | vibrates |
| 1750 | Nb | 72 | 72 | 0.04 | 0.0208 ± 0.0002 | 1.64 ± 0.02 | 0 | 0 | 0.1 | not resolved | vibrates |
| 1750 | Eu | 54 | 54 | 0.05 | 0.0262 ± 0.0004 | 2.07 ± 0.03 | 0 | 0 | 0.1 | not resolved | vibrates |
| 2225 | O | 288 | 288 | 0.09 | 0.0561 ± 0.0013 | 4.43 ± 0.11 | 0 | 0 | 0.6 | not resolved | vibrates |
| 2225 | Cr | 18 | 18 | 0.04 | 0.0287 ± 0.0008 | 2.27 ± 0.06 | 0 | 0 | 0.1 | not resolved | vibrates |
| 2225 | Nb | 72 | 72 | 0.07 | 0.0342 ± 0.0009 | 2.70 ± 0.07 | 0 | 0 | 0.4 | not resolved | vibrates |
| 2225 | Eu | 54 | 54 | 0.08 | 0.0411 ± 0.0011 | 3.24 ± 0.09 | 0 | 0 | 0.3 | not resolved | vibrates |

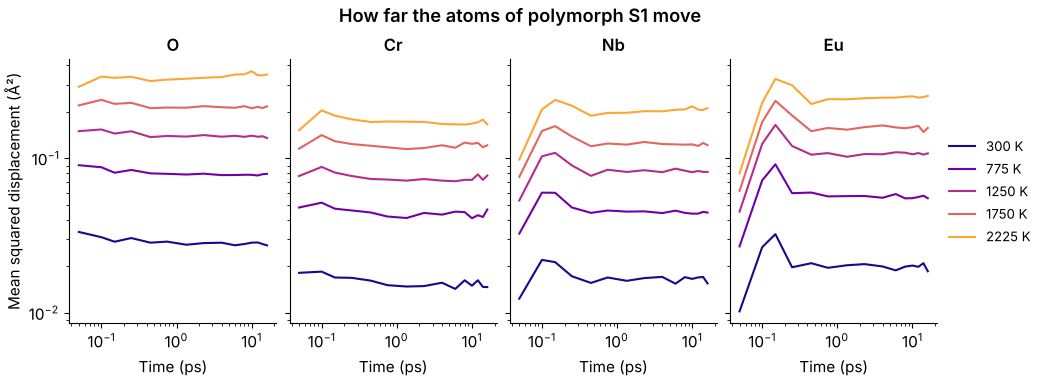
Each element's mean squared displacement against time in polymorph S1, with no defects put in. A level line is bounded motion, such as vibration or a group's turning, and one that keeps rising is hopping, diffusion or the sliding of layers or chains.

### Radial distributions

g(r) is the density of one element's atoms at a distance r from another's, over their mean density. It was gathered in the mean cell in steps of 0.05 Å, and is printed in steps of 0.1 Å from the first that isn't empty.

At 300 K:

| r (Å) | O–O | O–Cr | O–Nb | O–Eu | Cr–Cr | Cr–Nb | Cr–Eu | Nb–Nb | Nb–Eu | Eu–Eu |
| --- | --- | --- | --- | --- | --- | --- | --- | --- | --- | --- |
| 1.75 | 0 | 0 | 0.47 | 0 | 0 | 0 | 0 | 0 | 0 | 0 |
| 1.85 | 0 | 0.78 | 6.37 | 0 | 0 | 0 | 0 | 0 | 0 | 0 |
| 1.95 | 0 | 11.02 | 6.23 | 0 | 0 | 0 | 0 | 0 | 0 | 0 |
| 2.05 | 0 | 8.97 | 3.02 | 0 | 0 | 0 | 0 | 0 | 0 | 0 |
| 2.15 | 0 | 0.95 | 2.68 | 0.15 | 0 | 0 | 0 | 0 | 0 | 0 |
| 2.25 | 0 | 0.01 | 2.24 | 3.58 | 0 | 0 | 0 | 0 | 0 | 0 |
| 2.35 | 0.15 | 0 | 0.55 | 7.80 | 0 | 0 | 0 | 0 | 0 | 0 |
| 2.45 | 0.73 | 0 | 0.06 | 5.19 | 0 | 0 | 0 | 0 | 0 | 0 |
| 2.55 | 0.68 | 0 | 0.01 | 2.42 | 0 | 0 | 0 | 0 | 0 | 0 |
| 2.65 | 1.87 | 0 | 0 | 0.80 | 0 | 0 | 0 | 0 | 0 | 0 |
| 2.75 | 3.39 | 0 | 0 | 0.15 | 0 | 0 | 0 | 0 | 0 | 0 |
| 2.85 | 3.59 | 0 | 0.01 | 0.01 | 0.12 | 0 | 0 | 0 | 0 | 0 |
| 2.95 | 3.20 | 0 | 0.07 | 0 | 3.97 | 0 | 0 | 0 | 0 | 0 |
| 3.05 | 2.13 | 0 | 0.39 | 0 | 26.26 | 0 | 0 | 0 | 0 | 0 |
| 3.15 | 1.13 | 0 | 0.81 | 0 | 16.74 | 0 | 0 | 0.04 | 0 | 0 |
| 3.25 | 0.87 | 0.07 | 0.76 | 0 | 1.58 | 0.49 | 0 | 1.56 | 0.05 | 0 |
| 3.35 | 0.62 | 0.50 | 0.48 | 0 | 0 | 5.04 | 0 | 5.00 | 1.00 | 0 |
| 3.45 | 0.43 | 1.15 | 0.42 | 0.04 | 0 | 8.81 | 0 | 3.18 | 4.83 | 0 |
| 3.55 | 0.37 | 1.67 | 0.40 | 0.21 | 0 | 6.64 | 0 | 0.37 | 6.99 | 0.21 |
| 3.65 | 0.48 | 2.53 | 0.49 | 0.45 | 0 | 8.35 | 0 | 0.01 | 4.48 | 3.01 |
| 3.75 | 0.52 | 1.91 | 0.49 | 0.68 | 0 | 5.79 | 0 | 0 | 1.40 | 6.25 |
| 3.85 | 0.52 | 1.02 | 0.35 | 0.91 | 0 | 1.24 | 0 | 0 | 3.46 | 6.05 |
| 3.95 | 0.69 | 1.30 | 1.01 | 1.32 | 0 | 0.07 | 0 | 0 | 6.53 | 4.64 |
| 4.05 | 0.94 | 1.43 | 2.49 | 2.19 | 0 | 0 | 0 | 0.03 | 3.77 | 0.92 |
| 4.15 | 0.73 | 0.79 | 2.56 | 2.52 | 0 | 0 | 0 | 0.52 | 0.60 | 0.03 |
| 4.25 | 0.51 | 1.04 | 1.08 | 1.72 | 0 | 0 | 0 | 1.85 | 0.03 | 0 |
| 4.35 | 0.63 | 1.52 | 0.93 | 1.02 | 0 | 0 | 0 | 2.69 | 0 | 0 |
| 4.45 | 0.89 | 1.20 | 1.81 | 0.93 | 0.03 | 0 | 0 | 1.94 | 0 | 0 |
| 4.55 | 0.99 | 1.76 | 2.00 | 0.94 | 0.49 | 0 | 0 | 0.54 | 0 | 0 |
| 4.65 | 0.98 | 2.33 | 1.64 | 0.90 | 6.13 | 0 | 0.25 | 0.04 | 0 | 0 |
| 4.75 | 0.95 | 2.31 | 1.26 | 0.96 | 9.75 | 0 | 1.98 | 0 | 0 | 0 |
| 4.85 | 1.12 | 1.35 | 1.04 | 1.26 | 4.02 | 0 | 3.28 | 0 | 0 | 0 |
| 4.95 | 1.23 | 0.59 | 0.83 | 1.49 | 0.19 | 0 | 1.03 | 0.02 | 0 | 0.03 |
| 5.05 | 1.17 | 0.12 | 0.49 | 0.83 | 0.26 | 0 | 0.06 | 0.40 | 0 | 0.56 |
| 5.15 | 1.37 | 0.02 | 0.61 | 0.78 | 3.40 | 0 | 0 | 2.34 | 0 | 3.14 |
| 5.25 | 1.53 | 0.20 | 0.78 | 0.94 | 8.89 | 0 | 0 | 3.45 | 0 | 3.89 |
| 5.35 | 1.31 | 0.60 | 0.73 | 0.77 | 4.12 | 0 | 0 | 1.39 | 0 | 1.75 |
| 5.45 | 1.27 | 1.01 | 0.54 | 0.63 | 3.24 | 0.01 | 0 | 1.28 | 0 | 1.21 |
| 5.55 | 1.45 | 1.05 | 0.53 | 0.57 | 7.74 | 0.25 | 0.06 | 2.34 | 0 | 2.41 |
| 5.65 | 1.27 | 0.76 | 0.61 | 0.50 | 3.86 | 1.71 | 1.07 | 1.46 | 0 | 1.22 |
| 5.75 | 0.91 | 0.69 | 0.77 | 0.91 | 0.22 | 2.94 | 2.33 | 0.45 | 0 | 0.19 |
| 5.85 | 0.70 | 0.52 | 1.23 | 1.47 | 0 | 1.77 | 1.52 | 0.79 | 0.02 | 0.01 |
| 5.95 | 0.78 | 0.83 | 1.65 | 1.55 | 0 | 0.32 | 1.88 | 1.10 | 0.33 | 0.04 |

At 775 K:

| r (Å) | O–O | O–Cr | O–Nb | O–Eu | Cr–Cr | Cr–Nb | Cr–Eu | Nb–Nb | Nb–Eu | Eu–Eu |
| --- | --- | --- | --- | --- | --- | --- | --- | --- | --- | --- |
| 1.65 | 0 | 0 | 0.01 | 0 | 0 | 0 | 0 | 0 | 0 | 0 |
| 1.75 | 0 | 0.09 | 1.14 | 0 | 0 | 0 | 0 | 0 | 0 | 0 |
| 1.85 | 0 | 2.39 | 5.68 | 0 | 0 | 0 | 0 | 0 | 0 | 0 |
| 1.95 | 0 | 8.48 | 5.72 | 0 | 0 | 0 | 0 | 0 | 0 | 0 |
| 2.05 | 0 | 7.52 | 3.68 | 0.05 | 0 | 0 | 0 | 0 | 0 | 0 |
| 2.15 | 0 | 2.75 | 2.56 | 0.94 | 0 | 0 | 0 | 0 | 0 | 0 |
| 2.25 | 0.04 | 0.49 | 1.74 | 3.96 | 0 | 0 | 0 | 0 | 0 | 0 |
| 2.35 | 0.24 | 0.06 | 0.82 | 5.86 | 0 | 0 | 0 | 0 | 0 | 0 |
| 2.45 | 0.63 | 0.01 | 0.30 | 4.60 | 0 | 0 | 0 | 0 | 0 | 0 |
| 2.55 | 1.05 | 0 | 0.09 | 2.62 | 0 | 0 | 0 | 0 | 0 | 0 |
| 2.65 | 1.95 | 0 | 0.03 | 1.29 | 0 | 0 | 0 | 0 | 0 | 0 |
| 2.75 | 2.91 | 0 | 0.02 | 0.55 | 0.14 | 0 | 0 | 0 | 0 | 0 |
| 2.85 | 3.23 | 0 | 0.06 | 0.19 | 0.89 | 0 | 0 | 0 | 0 | 0 |
| 2.95 | 2.93 | 0 | 0.16 | 0.07 | 7.20 | 0 | 0 | 0 | 0 | 0 |
| 3.05 | 2.21 | 0.03 | 0.38 | 0.03 | 17.92 | 0.01 | 0 | 0.01 | 0 | 0 |
| 3.15 | 1.49 | 0.05 | 0.56 | 0.01 | 15.03 | 0.12 | 0 | 0.24 | 0 | 0 |
| 3.25 | 0.99 | 0.23 | 0.61 | 0.01 | 6.59 | 1.36 | 0 | 1.78 | 0.23 | 0 |
| 3.35 | 0.66 | 0.54 | 0.58 | 0.03 | 1.08 | 3.98 | 0 | 3.72 | 1.51 | 0.01 |
| 3.45 | 0.49 | 1.02 | 0.46 | 0.12 | 0.04 | 7.28 | 0 | 3.03 | 4.00 | 0.19 |
| 3.55 | 0.44 | 1.69 | 0.46 | 0.26 | 0 | 8.13 | 0 | 1.16 | 5.57 | 0.97 |
| 3.65 | 0.46 | 1.99 | 0.46 | 0.46 | 0 | 7.11 | 0 | 0.25 | 4.46 | 2.80 |
| 3.75 | 0.50 | 1.90 | 0.52 | 0.69 | 0 | 5.52 | 0 | 0.02 | 3.12 | 5.02 |
| 3.85 | 0.57 | 1.46 | 0.66 | 0.93 | 0 | 2.39 | 0 | 0.01 | 3.80 | 4.80 |
| 3.95 | 0.72 | 1.29 | 1.18 | 1.33 | 0 | 0.63 | 0 | 0.02 | 4.90 | 4.20 |
| 4.05 | 0.80 | 1.18 | 1.86 | 1.85 | 0 | 0.12 | 0 | 0.16 | 3.60 | 2.24 |
| 4.15 | 0.70 | 1.03 | 1.99 | 2.03 | 0 | 0.01 | 0 | 0.63 | 1.63 | 0.75 |
| 4.25 | 0.63 | 1.09 | 1.57 | 1.80 | 0.03 | 0 | 0 | 1.50 | 0.41 | 0.17 |
| 4.35 | 0.67 | 1.25 | 1.31 | 1.33 | 0.03 | 0 | 0 | 2.06 | 0.06 | 0.02 |
| 4.45 | 0.78 | 1.39 | 1.52 | 1.06 | 0.32 | 0 | 0.01 | 1.91 | 0 | 0.01 |
| 4.55 | 0.91 | 1.68 | 1.75 | 0.94 | 1.28 | 0 | 0.18 | 0.98 | 0 | 0 |
| 4.65 | 0.97 | 2.09 | 1.65 | 0.96 | 4.80 | 0 | 0.76 | 0.32 | 0 | 0 |
| 4.75 | 1.01 | 2.07 | 1.44 | 1.02 | 6.92 | 0 | 1.58 | 0.07 | 0 | 0 |
| 4.85 | 1.11 | 1.54 | 1.13 | 1.15 | 4.49 | 0 | 2.11 | 0.02 | 0 | 0.05 |
| 4.95 | 1.21 | 0.80 | 0.83 | 1.16 | 2.43 | 0 | 1.41 | 0.19 | 0 | 0.32 |
| 5.05 | 1.27 | 0.34 | 0.66 | 1.06 | 1.47 | 0 | 0.52 | 0.69 | 0 | 0.97 |
| 5.15 | 1.35 | 0.16 | 0.63 | 0.87 | 3.17 | 0 | 0.10 | 1.76 | 0 | 2.18 |
| 5.25 | 1.40 | 0.25 | 0.68 | 0.85 | 5.66 | 0 | 0.02 | 2.50 | 0 | 2.77 |
| 5.35 | 1.35 | 0.53 | 0.68 | 0.83 | 5.34 | 0.01 | 0.01 | 2.09 | 0 | 2.38 |
| 5.45 | 1.35 | 0.85 | 0.59 | 0.71 | 4.70 | 0.08 | 0.10 | 1.58 | 0 | 1.83 |
| 5.55 | 1.30 | 0.96 | 0.60 | 0.63 | 4.87 | 0.48 | 0.33 | 1.70 | 0 | 1.61 |
| 5.65 | 1.22 | 0.86 | 0.67 | 0.66 | 4.13 | 1.37 | 1.03 | 1.59 | 0 | 1.30 |
| 5.75 | 1.04 | 0.68 | 0.86 | 0.90 | 2.23 | 2.11 | 1.65 | 0.98 | 0.02 | 0.75 |
| 5.85 | 0.87 | 0.65 | 1.13 | 1.17 | 0.57 | 1.83 | 1.76 | 0.80 | 0.09 | 0.28 |
| 5.95 | 0.79 | 0.83 | 1.31 | 1.26 | 0.07 | 0.98 | 1.66 | 0.80 | 0.40 | 0.24 |

At 1250 K:

| r (Å) | O–O | O–Cr | O–Nb | O–Eu | Cr–Cr | Cr–Nb | Cr–Eu | Nb–Nb | Nb–Eu | Eu–Eu |
| --- | --- | --- | --- | --- | --- | --- | --- | --- | --- | --- |
| 1.65 | 0 | 0.02 | 0.05 | 0 | 0 | 0 | 0 | 0 | 0 | 0 |
| 1.75 | 0 | 0.50 | 1.63 | 0 | 0 | 0 | 0 | 0 | 0 | 0 |
| 1.85 | 0 | 3.28 | 5.37 | 0 | 0 | 0 | 0 | 0 | 0 | 0 |
| 1.95 | 0 | 7.07 | 5.37 | 0.01 | 0 | 0 | 0 | 0 | 0 | 0 |
| 2.05 | 0 | 5.98 | 3.73 | 0.24 | 0 | 0 | 0 | 0 | 0 | 0 |
| 2.15 | 0.01 | 3.30 | 2.49 | 1.56 | 0 | 0 | 0 | 0 | 0 | 0 |
| 2.25 | 0.08 | 1.24 | 1.56 | 3.79 | 0 | 0 | 0 | 0 | 0 | 0 |
| 2.35 | 0.29 | 0.39 | 0.92 | 4.82 | 0 | 0 | 0 | 0 | 0 | 0 |
| 2.45 | 0.68 | 0.08 | 0.46 | 4.03 | 0 | 0 | 0 | 0 | 0 | 0 |
| 2.55 | 1.26 | 0.02 | 0.20 | 2.68 | 0 | 0 | 0 | 0 | 0 | 0 |
| 2.65 | 1.93 | 0 | 0.09 | 1.48 | 0 | 0 | 0 | 0 | 0 | 0 |
| 2.75 | 2.63 | 0 | 0.08 | 0.79 | 0.14 | 0 | 0 | 0 | 0 | 0 |
| 2.85 | 2.91 | 0 | 0.12 | 0.39 | 2.26 | 0 | 0 | 0 | 0 | 0 |
| 2.95 | 2.73 | 0.01 | 0.23 | 0.20 | 7.35 | 0 | 0 | 0 | 0 | 0 |
| 3.05 | 2.22 | 0.03 | 0.35 | 0.09 | 13.53 | 0.06 | 0 | 0.05 | 0 | 0 |
| 3.15 | 1.65 | 0.11 | 0.45 | 0.06 | 13.01 | 0.30 | 0 | 0.46 | 0.06 | 0 |
| 3.25 | 1.10 | 0.31 | 0.50 | 0.05 | 8.82 | 1.48 | 0 | 1.76 | 0.40 | 0.01 |
| 3.35 | 0.74 | 0.64 | 0.52 | 0.09 | 2.98 | 3.92 | 0 | 2.89 | 1.61 | 0.11 |
| 3.45 | 0.57 | 1.03 | 0.51 | 0.17 | 0.85 | 6.34 | 0 | 2.76 | 3.51 | 0.41 |
| 3.55 | 0.47 | 1.47 | 0.49 | 0.29 | 0 | 7.60 | 0 | 1.54 | 4.59 | 1.37 |
| 3.65 | 0.46 | 1.79 | 0.53 | 0.48 | 0 | 7.12 | 0 | 0.56 | 4.56 | 2.76 |
| 3.75 | 0.50 | 1.81 | 0.62 | 0.75 | 0 | 5.44 | 0 | 0.18 | 3.96 | 4.08 |
| 3.85 | 0.61 | 1.57 | 0.82 | 0.97 | 0 | 3.08 | 0 | 0.07 | 4.12 | 4.29 |
| 3.95 | 0.72 | 1.32 | 1.17 | 1.27 | 0 | 0.98 | 0 | 0.09 | 4.21 | 3.52 |
| 4.05 | 0.74 | 1.17 | 1.56 | 1.60 | 0 | 0.39 | 0 | 0.32 | 3.28 | 2.52 |
| 4.15 | 0.70 | 1.06 | 1.70 | 1.75 | 0 | 0.07 | 0 | 0.69 | 1.91 | 1.37 |
| 4.25 | 0.67 | 1.14 | 1.59 | 1.68 | 0 | 0.01 | 0 | 1.27 | 0.87 | 0.60 |
| 4.35 | 0.71 | 1.24 | 1.50 | 1.44 | 0.14 | 0 | 0.02 | 1.62 | 0.26 | 0.20 |
| 4.45 | 0.76 | 1.40 | 1.54 | 1.19 | 0.64 | 0 | 0.08 | 1.69 | 0.07 | 0.05 |
| 4.55 | 0.85 | 1.63 | 1.60 | 1.05 | 2.03 | 0 | 0.31 | 1.13 | 0.01 | 0.01 |
| 4.65 | 0.95 | 1.93 | 1.60 | 0.99 | 3.55 | 0 | 0.82 | 0.56 | 0 | 0.02 |
| 4.75 | 1.01 | 1.90 | 1.43 | 1.00 | 5.44 | 0 | 1.30 | 0.24 | 0 | 0.04 |
| 4.85 | 1.08 | 1.58 | 1.19 | 1.08 | 4.66 | 0 | 1.54 | 0.12 | 0 | 0.12 |
| 4.95 | 1.19 | 0.98 | 0.95 | 1.08 | 3.25 | 0 | 1.40 | 0.32 | 0 | 0.50 |
| 5.05 | 1.29 | 0.54 | 0.76 | 1.04 | 2.05 | 0 | 0.79 | 0.75 | 0 | 1.03 |
| 5.15 | 1.34 | 0.31 | 0.65 | 0.95 | 3.13 | 0 | 0.34 | 1.49 | 0 | 1.91 |
| 5.25 | 1.37 | 0.30 | 0.65 | 0.91 | 5.02 | 0.01 | 0.11 | 2.05 | 0 | 2.24 |
| 5.35 | 1.37 | 0.51 | 0.63 | 0.82 | 4.99 | 0.03 | 0.07 | 2.09 | 0 | 2.20 |
| 5.45 | 1.31 | 0.76 | 0.63 | 0.77 | 4.75 | 0.17 | 0.16 | 1.80 | 0 | 1.96 |
| 5.55 | 1.27 | 0.89 | 0.63 | 0.75 | 4.91 | 0.49 | 0.43 | 1.60 | 0 | 1.64 |
| 5.65 | 1.18 | 0.85 | 0.73 | 0.75 | 3.69 | 1.13 | 0.86 | 1.45 | 0.01 | 1.20 |
| 5.75 | 1.05 | 0.75 | 0.88 | 0.88 | 2.97 | 1.73 | 1.36 | 1.12 | 0.04 | 0.91 |
| 5.85 | 0.96 | 0.73 | 1.07 | 1.04 | 1.28 | 1.75 | 1.60 | 0.94 | 0.16 | 0.58 |
| 5.95 | 0.85 | 0.77 | 1.18 | 1.09 | 0.22 | 1.24 | 1.63 | 0.83 | 0.43 | 0.49 |

At 1750 K:

| r (Å) | O–O | O–Cr | O–Nb | O–Eu | Cr–Cr | Cr–Nb | Cr–Eu | Nb–Nb | Nb–Eu | Eu–Eu |
| --- | --- | --- | --- | --- | --- | --- | --- | --- | --- | --- |
| 1.65 | 0 | 0.06 | 0.12 | 0 | 0 | 0 | 0 | 0 | 0 | 0 |
| 1.75 | 0 | 0.85 | 2.04 | 0 | 0 | 0 | 0 | 0 | 0 | 0 |
| 1.85 | 0 | 3.62 | 5.00 | 0 | 0 | 0 | 0 | 0 | 0 | 0 |
| 1.95 | 0 | 5.94 | 5.23 | 0.06 | 0 | 0 | 0 | 0 | 0 | 0 |
| 2.05 | 0 | 5.61 | 3.70 | 0.54 | 0 | 0 | 0 | 0 | 0 | 0 |
| 2.15 | 0.02 | 3.26 | 2.43 | 1.99 | 0 | 0 | 0 | 0 | 0 | 0 |
| 2.25 | 0.12 | 1.56 | 1.53 | 3.55 | 0 | 0 | 0 | 0 | 0 | 0 |
| 2.35 | 0.37 | 0.66 | 0.93 | 4.10 | 0 | 0 | 0 | 0 | 0 | 0 |
| 2.45 | 0.79 | 0.23 | 0.53 | 3.47 | 0 | 0 | 0 | 0 | 0 | 0 |
| 2.55 | 1.32 | 0.12 | 0.32 | 2.52 | 0 | 0 | 0 | 0 | 0 | 0 |
| 2.65 | 1.92 | 0.03 | 0.19 | 1.62 | 0.15 | 0 | 0 | 0 | 0 | 0 |
| 2.75 | 2.38 | 0.02 | 0.16 | 1.00 | 0.91 | 0 | 0 | 0 | 0 | 0 |
| 2.85 | 2.62 | 0.02 | 0.17 | 0.59 | 2.75 | 0 | 0 | 0 | 0 | 0 |
| 2.95 | 2.54 | 0.03 | 0.22 | 0.36 | 7.51 | 0 | 0 | 0.01 | 0 | 0 |
| 3.05 | 2.20 | 0.08 | 0.29 | 0.21 | 11.10 | 0.15 | 0 | 0.09 | 0.01 | 0.01 |
| 3.15 | 1.68 | 0.16 | 0.42 | 0.14 | 11.90 | 0.55 | 0 | 0.55 | 0.12 | 0 |
| 3.25 | 1.24 | 0.38 | 0.46 | 0.13 | 7.90 | 1.70 | 0 | 1.59 | 0.55 | 0.04 |
| 3.35 | 0.89 | 0.65 | 0.50 | 0.16 | 4.90 | 3.64 | 0 | 2.49 | 1.59 | 0.22 |
| 3.45 | 0.67 | 0.96 | 0.51 | 0.22 | 1.77 | 5.94 | 0 | 2.51 | 2.91 | 0.62 |
| 3.55 | 0.53 | 1.41 | 0.55 | 0.37 | 0.43 | 6.95 | 0 | 1.70 | 4.16 | 1.51 |
| 3.65 | 0.51 | 1.64 | 0.57 | 0.49 | 0.08 | 6.66 | 0 | 0.77 | 4.34 | 2.46 |
| 3.75 | 0.53 | 1.76 | 0.70 | 0.72 | 0 | 5.39 | 0 | 0.40 | 4.46 | 3.54 |
| 3.85 | 0.62 | 1.51 | 0.90 | 0.93 | 0 | 3.19 | 0 | 0.20 | 4.17 | 3.74 |
| 3.95 | 0.68 | 1.34 | 1.10 | 1.21 | 0 | 1.71 | 0 | 0.21 | 4.00 | 3.30 |
| 4.05 | 0.71 | 1.23 | 1.36 | 1.41 | 0 | 0.72 | 0 | 0.36 | 3.15 | 2.45 |
| 4.15 | 0.69 | 1.10 | 1.54 | 1.50 | 0.03 | 0.32 | 0.01 | 0.65 | 2.12 | 1.70 |
| 4.25 | 0.67 | 1.13 | 1.54 | 1.55 | 0.09 | 0.10 | 0.02 | 1.03 | 1.15 | 0.94 |
| 4.35 | 0.69 | 1.27 | 1.56 | 1.49 | 0.17 | 0.03 | 0.09 | 1.42 | 0.54 | 0.52 |
| 4.45 | 0.75 | 1.42 | 1.53 | 1.32 | 0.68 | 0.01 | 0.23 | 1.45 | 0.20 | 0.18 |
| 4.55 | 0.84 | 1.61 | 1.52 | 1.14 | 1.79 | 0 | 0.38 | 1.22 | 0.08 | 0.13 |
| 4.65 | 0.92 | 1.75 | 1.53 | 1.07 | 3.07 | 0 | 0.83 | 0.82 | 0.02 | 0.05 |
| 4.75 | 1.00 | 1.69 | 1.44 | 1.03 | 4.10 | 0 | 1.12 | 0.42 | 0 | 0.08 |
| 4.85 | 1.09 | 1.56 | 1.27 | 1.03 | 4.55 | 0 | 1.31 | 0.29 | 0 | 0.32 |
| 4.95 | 1.19 | 1.15 | 1.04 | 1.04 | 3.61 | 0 | 1.11 | 0.41 | 0 | 0.58 |
| 5.05 | 1.29 | 0.74 | 0.83 | 0.99 | 3.70 | 0 | 0.84 | 0.73 | 0 | 0.97 |
| 5.15 | 1.34 | 0.46 | 0.71 | 0.98 | 3.31 | 0 | 0.50 | 1.35 | 0 | 1.49 |
| 5.25 | 1.37 | 0.45 | 0.66 | 0.89 | 4.02 | 0.02 | 0.30 | 1.73 | 0 | 1.93 |
| 5.35 | 1.34 | 0.52 | 0.63 | 0.87 | 4.68 | 0.06 | 0.18 | 1.87 | 0 | 2.05 |
| 5.45 | 1.28 | 0.69 | 0.63 | 0.81 | 4.24 | 0.20 | 0.29 | 1.80 | 0 | 1.76 |
| 5.55 | 1.23 | 0.82 | 0.68 | 0.81 | 4.26 | 0.53 | 0.52 | 1.62 | 0 | 1.73 |
| 5.65 | 1.17 | 0.81 | 0.76 | 0.82 | 3.96 | 0.96 | 0.86 | 1.42 | 0.02 | 1.33 |
| 5.75 | 1.09 | 0.77 | 0.89 | 0.90 | 3.13 | 1.29 | 1.10 | 1.19 | 0.06 | 0.96 |
| 5.85 | 1.00 | 0.72 | 1.00 | 0.98 | 2.01 | 1.48 | 1.39 | 1.04 | 0.19 | 0.76 |
| 5.95 | 0.90 | 0.78 | 1.09 | 1.00 | 1.05 | 1.46 | 1.62 | 0.88 | 0.41 | 0.68 |

At 2225 K:

| r (Å) | O–O | O–Cr | O–Nb | O–Eu | Cr–Cr | Cr–Nb | Cr–Eu | Nb–Nb | Nb–Eu | Eu–Eu |
| --- | --- | --- | --- | --- | --- | --- | --- | --- | --- | --- |
| 1.55 | 0 | 0.01 | 0 | 0 | 0 | 0 | 0 | 0 | 0 | 0 |
| 1.65 | 0 | 0.12 | 0.27 | 0 | 0 | 0 | 0 | 0 | 0 | 0 |
| 1.75 | 0 | 1.25 | 2.30 | 0 | 0 | 0 | 0 | 0 | 0 | 0 |
| 1.85 | 0 | 3.78 | 4.86 | 0.01 | 0 | 0 | 0 | 0 | 0 | 0 |
| 1.95 | 0 | 5.44 | 4.95 | 0.14 | 0 | 0 | 0 | 0 | 0 | 0 |
| 2.05 | 0.01 | 4.75 | 3.47 | 0.79 | 0 | 0 | 0 | 0 | 0 | 0 |
| 2.15 | 0.04 | 3.17 | 2.32 | 2.04 | 0 | 0 | 0 | 0 | 0 | 0 |
| 2.25 | 0.16 | 1.79 | 1.48 | 3.33 | 0 | 0 | 0 | 0 | 0 | 0 |
| 2.35 | 0.42 | 0.94 | 1.01 | 3.72 | 0 | 0 | 0 | 0 | 0 | 0 |
| 2.45 | 0.84 | 0.42 | 0.63 | 3.24 | 0 | 0 | 0 | 0 | 0 | 0 |
| 2.55 | 1.37 | 0.21 | 0.40 | 2.36 | 0.08 | 0 | 0 | 0 | 0 | 0 |
| 2.65 | 1.85 | 0.08 | 0.32 | 1.66 | 0.62 | 0 | 0 | 0 | 0 | 0 |
| 2.75 | 2.27 | 0.06 | 0.27 | 1.09 | 1.22 | 0.01 | 0 | 0 | 0 | 0 |
| 2.85 | 2.45 | 0.06 | 0.25 | 0.70 | 2.98 | 0.01 | 0 | 0 | 0 | 0 |
| 2.95 | 2.36 | 0.08 | 0.29 | 0.45 | 5.88 | 0.04 | 0 | 0.03 | 0.01 | 0 |
| 3.05 | 2.13 | 0.10 | 0.34 | 0.33 | 9.13 | 0.25 | 0 | 0.14 | 0.04 | 0 |
| 3.15 | 1.72 | 0.20 | 0.38 | 0.23 | 10.46 | 0.75 | 0 | 0.55 | 0.16 | 0.03 |
| 3.25 | 1.31 | 0.37 | 0.40 | 0.20 | 8.31 | 1.95 | 0 | 1.31 | 0.59 | 0.13 |
| 3.35 | 1.00 | 0.67 | 0.47 | 0.23 | 5.44 | 3.64 | 0 | 1.98 | 1.42 | 0.31 |
| 3.45 | 0.74 | 1.00 | 0.50 | 0.31 | 3.30 | 5.27 | 0 | 2.04 | 2.47 | 0.70 |
| 3.55 | 0.61 | 1.18 | 0.53 | 0.40 | 1.04 | 6.29 | 0 | 1.71 | 3.66 | 1.55 |
| 3.65 | 0.56 | 1.51 | 0.60 | 0.54 | 0.41 | 6.34 | 0 | 1.19 | 4.39 | 2.44 |
| 3.75 | 0.56 | 1.64 | 0.73 | 0.72 | 0.31 | 5.21 | 0 | 0.71 | 4.64 | 3.23 |
| 3.85 | 0.63 | 1.53 | 0.89 | 0.92 | 0.04 | 3.55 | 0 | 0.55 | 4.49 | 3.05 |
| 3.95 | 0.66 | 1.41 | 1.05 | 1.12 | 0 | 2.10 | 0.01 | 0.45 | 3.95 | 3.07 |
| 4.05 | 0.68 | 1.32 | 1.25 | 1.28 | 0.07 | 1.07 | 0.01 | 0.50 | 3.15 | 2.49 |
| 4.15 | 0.68 | 1.18 | 1.42 | 1.41 | 0.06 | 0.52 | 0.01 | 0.84 | 2.20 | 1.74 |
| 4.25 | 0.70 | 1.22 | 1.50 | 1.46 | 0.21 | 0.19 | 0.05 | 0.91 | 1.27 | 1.27 |
| 4.35 | 0.71 | 1.28 | 1.54 | 1.42 | 0.55 | 0.10 | 0.14 | 1.20 | 0.71 | 0.70 |
| 4.45 | 0.77 | 1.39 | 1.54 | 1.33 | 0.74 | 0.04 | 0.30 | 1.14 | 0.34 | 0.40 |
| 4.55 | 0.83 | 1.49 | 1.57 | 1.25 | 1.86 | 0.02 | 0.50 | 1.09 | 0.17 | 0.25 |
| 4.65 | 0.92 | 1.60 | 1.47 | 1.14 | 2.99 | 0 | 0.64 | 0.83 | 0.08 | 0.19 |
| 4.75 | 0.99 | 1.58 | 1.37 | 1.03 | 3.21 | 0 | 1.03 | 0.54 | 0.03 | 0.21 |
| 4.85 | 1.08 | 1.49 | 1.24 | 1.00 | 4.03 | 0 | 1.07 | 0.46 | 0.01 | 0.39 |
| 4.95 | 1.17 | 1.17 | 1.09 | 0.99 | 3.93 | 0 | 1.11 | 0.58 | 0 | 0.60 |
| 5.05 | 1.23 | 0.89 | 0.92 | 0.98 | 4.02 | 0.01 | 0.76 | 0.83 | 0 | 1.00 |
| 5.15 | 1.30 | 0.64 | 0.80 | 0.96 | 3.31 | 0 | 0.55 | 1.20 | 0 | 1.29 |
| 5.25 | 1.32 | 0.57 | 0.70 | 0.93 | 3.79 | 0.04 | 0.41 | 1.52 | 0 | 1.65 |
| 5.35 | 1.31 | 0.62 | 0.66 | 0.90 | 3.96 | 0.10 | 0.42 | 1.74 | 0 | 1.82 |
| 5.45 | 1.28 | 0.71 | 0.67 | 0.87 | 4.31 | 0.18 | 0.30 | 1.69 | 0 | 1.76 |
| 5.55 | 1.22 | 0.77 | 0.70 | 0.87 | 4.32 | 0.53 | 0.47 | 1.59 | 0 | 1.54 |
| 5.65 | 1.17 | 0.77 | 0.80 | 0.88 | 3.80 | 0.77 | 0.71 | 1.38 | 0.03 | 1.34 |
| 5.75 | 1.09 | 0.75 | 0.89 | 0.90 | 3.38 | 1.07 | 1.09 | 1.19 | 0.08 | 1.17 |
| 5.85 | 1.02 | 0.75 | 0.99 | 0.95 | 2.17 | 1.32 | 1.33 | 1.00 | 0.19 | 0.87 |
| 5.95 | 0.94 | 0.79 | 1.05 | 0.94 | 1.20 | 1.38 | 1.41 | 0.92 | 0.36 | 0.76 |

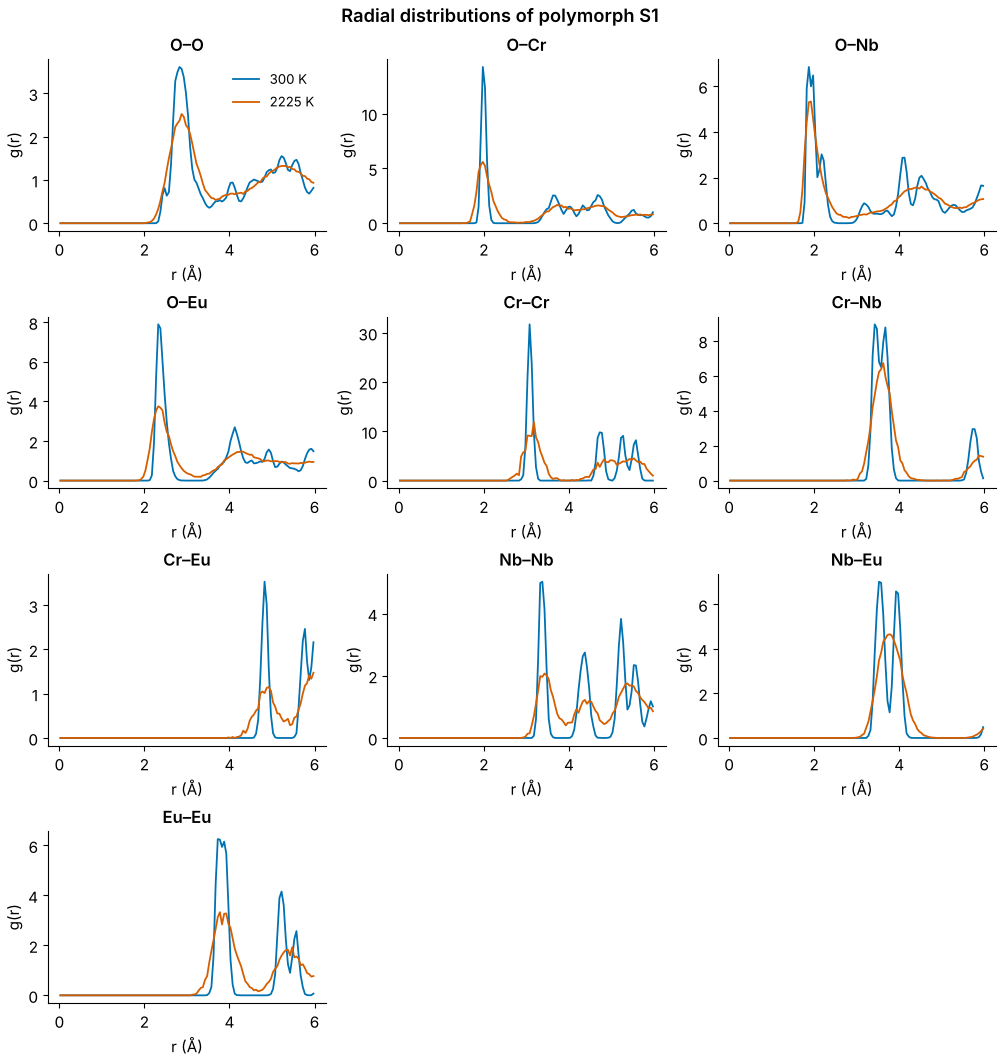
The radial distribution of each pair of elements in polymorph S1, at 300 and 2225 K.

The number of neighbours is the integral of 4πr²ρ g(r) out to the minimum after the first peak, on the finer steps. A peak under 0.8 doesn't count, and a pair is left out unless g(r), smoothed, then falls to under 1 and under 0.6 of the peak within the range gathered.

| T (K) | Pair | Peak (Å) | Height | Minimum (Å) | Of the second round the first | Of the first round the second |
| --- | --- | --- | --- | --- | --- | --- |
| 300 | O–O | 2.83 | 3.6 | 3.55 | 11.06 | 11.06 |
| 775 | O–O | 2.88 | 3.2 | 3.60 | 11.19 | 11.19 |
| 1250 | O–O | 2.83 | 2.9 | 3.65 | 11.32 | 11.32 |
| 1750 | O–O | 2.88 | 2.7 | 3.70 | 11.46 | 11.46 |
| 2225 | O–O | 2.88 | 2.5 | 3.70 | 11.34 | 11.34 |
| 300 | O–Cr | 1.98 | 14.2 | 2.40 | 0.38 | 6.00 |
| 775 | O–Cr | 1.98 | 9.7 | 2.75 | 0.37 | 6.00 |
| 1250 | O–Cr | 1.98 | 7.6 | 2.75 | 0.38 | 6.00 |
| 1750 | O–Cr | 1.98 | 6.3 | 2.75 | 0.37 | 5.99 |
| 2225 | O–Cr | 1.98 | 5.6 | 2.85 | 0.37 | 5.99 |
| 300 | O–Nb | 1.88 | 6.8 | 2.70 | 1.50 | 6.00 |
| 775 | O–Nb | 1.88 | 6.5 | 2.75 | 1.50 | 6.01 |
| 1250 | O–Nb | 1.88 | 5.9 | 2.75 | 1.50 | 6.01 |
| 1750 | O–Nb | 1.93 | 5.7 | 2.80 | 1.51 | 6.04 |
| 2225 | O–Nb | 1.93 | 5.3 | 2.85 | 1.52 | 6.09 |
| 300 | O–Eu | 2.33 | 7.9 | 3.10 | 1.50 | 8.00 |
| 775 | O–Eu | 2.38 | 6.0 | 3.20 | 1.50 | 8.00 |
| 1250 | O–Eu | 2.33 | 4.9 | 3.25 | 1.50 | 8.00 |
| 1750 | O–Eu | 2.38 | 4.2 | 3.25 | 1.50 | 7.99 |
| 2225 | O–Eu | 2.33 | 3.8 | 3.30 | 1.50 | 7.99 |
| 300 | Cr–Cr | 3.08 | 31.7 | 3.45 | 2.00 | 2.00 |
| 775 | Cr–Cr | 3.08 | 18.0 | 3.60 | 2.00 | 2.00 |
| 1250 | Cr–Cr | 3.12 | 15.3 | 3.65 | 2.00 | 2.00 |
| 1750 | Cr–Cr | 3.12 | 12.7 | 3.85 | 2.00 | 2.00 |
| 2225 | Cr–Cr | 3.18 | 11.9 | 3.95 | 2.00 | 2.00 |
| 300 | Cr–Nb | 3.43 | 8.9 | 4.15 | 8.00 | 2.00 |
| 775 | Cr–Nb | 3.58 | 8.2 | 4.45 | 8.00 | 2.00 |
| 1250 | Cr–Nb | 3.58 | 7.7 | 4.45 | 8.00 | 2.00 |
| 1750 | Cr–Nb | 3.58 | 7.2 | 4.70 | 8.00 | 2.00 |
| 2225 | Cr–Nb | 3.62 | 6.7 | 4.80 | 8.00 | 2.00 |
| 300 | Cr–Eu | 4.83 | 3.5 | 5.25 | 2.00 | 0.67 |
| 775 | Cr–Eu | 4.83 | 2.3 | 5.30 | 2.00 | 0.67 |
| 1250 | Cr–Eu | 4.83 | 1.6 | 5.35 | 2.01 | 0.67 |
| 1750 | Cr–Eu | 4.88 | 1.4 | 5.40 | 2.04 | 0.68 |
| 2225 | Cr–Eu | 4.93 | 1.2 | 5.45 | 2.09 | 0.70 |
| 300 | Nb–Nb | 3.38 | 5.0 | 3.80 | 2.00 | 2.00 |
| 775 | Nb–Nb | 3.38 | 3.9 | 3.85 | 2.00 | 2.00 |
| 1250 | Nb–Nb | 3.38 | 3.1 | 3.90 | 2.01 | 2.01 |
| 1750 | Nb–Nb | 3.43 | 2.8 | 3.95 | 2.03 | 2.03 |
| 2225 | Nb–Nb | 3.43 | 2.1 | 4.00 | 2.12 | 2.12 |
| 1250 | Nb–Eu | 3.62 | 4.8 | 4.90 | 6.00 | 8.00 |
| 1750 | Nb–Eu | 3.73 | 4.5 | 4.95 | 6.00 | 8.00 |
| 2225 | Nb–Eu | 3.78 | 4.7 | 5.35 | 6.00 | 8.00 |
| 300 | Eu–Eu | 3.73 | 6.3 | 4.40 | 4.00 | 4.00 |
| 775 | Eu–Eu | 3.78 | 5.4 | 4.60 | 4.00 | 4.00 |
| 1250 | Eu–Eu | 3.83 | 4.3 | 4.65 | 4.00 | 4.00 |
| 1750 | Eu–Eu | 3.83 | 3.9 | 4.70 | 4.01 | 4.01 |
| 2225 | Eu–Eu | 3.78 | 3.3 | 4.70 | 4.01 | 4.01 |

### Vibrational spectra

Each element's spectrum is the power of the Fourier transform of its velocities, in overlapping windows of 4 ps, with the frequencies corrected for the time step. For comparison the 1296 harmonic modes of the same box were found at 0 K by finite displacements, up to 25.3 THz, and none is imaginary beyond 0.3i THz. The difference between the two is from expansion and anharmonic motion.

The spectrum of O in 1/THz, smoothed by a Gaussian of σ = 0.30 THz, up to 28.8 THz and without the empty rows:

| THz | Harmonic | 300 K | 775 K | 1250 K | 1750 K | 2225 K |
| --- | --- | --- | --- | --- | --- | --- |
| 0.25 | 0.001 | 0.000 | 0.000 | 0.000 | 0.000 | 0.000 |
| 0.75 | 0.000 | 0.000 | 0.000 | 0.000 | 0.001 | 0.001 |
| 1.25 | 0.001 | 0.001 | 0.001 | 0.002 | 0.002 | 0.004 |
| 1.75 | 0.003 | 0.003 | 0.004 | 0.005 | 0.005 | 0.008 |
| 2.25 | 0.005 | 0.005 | 0.006 | 0.008 | 0.009 | 0.012 |
| 2.75 | 0.008 | 0.008 | 0.009 | 0.010 | 0.013 | 0.016 |
| 3.25 | 0.009 | 0.009 | 0.011 | 0.013 | 0.016 | 0.020 |
| 3.75 | 0.012 | 0.013 | 0.014 | 0.016 | 0.020 | 0.025 |
| 4.25 | 0.014 | 0.016 | 0.018 | 0.022 | 0.027 | 0.034 |
| 4.75 | 0.018 | 0.023 | 0.025 | 0.030 | 0.035 | 0.042 |
| 5.25 | 0.026 | 0.032 | 0.035 | 0.039 | 0.043 | 0.048 |
| 5.75 | 0.039 | 0.047 | 0.048 | 0.046 | 0.049 | 0.051 |
| 6.25 | 0.053 | 0.054 | 0.047 | 0.049 | 0.055 | 0.057 |
| 6.75 | 0.040 | 0.044 | 0.051 | 0.058 | 0.064 | 0.063 |
| 7.25 | 0.048 | 0.059 | 0.067 | 0.067 | 0.070 | 0.066 |
| 7.75 | 0.076 | 0.073 | 0.072 | 0.070 | 0.071 | 0.068 |
| 8.25 | 0.073 | 0.074 | 0.076 | 0.074 | 0.072 | 0.069 |
| 8.75 | 0.080 | 0.079 | 0.075 | 0.072 | 0.071 | 0.069 |
| 9.25 | 0.074 | 0.075 | 0.068 | 0.068 | 0.068 | 0.067 |
| 9.75 | 0.069 | 0.070 | 0.065 | 0.066 | 0.064 | 0.065 |
| 10.25 | 0.064 | 0.066 | 0.062 | 0.063 | 0.060 | 0.064 |
| 10.75 | 0.064 | 0.062 | 0.059 | 0.059 | 0.060 | 0.063 |
| 11.25 | 0.059 | 0.057 | 0.061 | 0.062 | 0.062 | 0.064 |
| 11.75 | 0.054 | 0.058 | 0.067 | 0.065 | 0.064 | 0.064 |
| 12.25 | 0.068 | 0.063 | 0.067 | 0.066 | 0.063 | 0.063 |
| 12.75 | 0.065 | 0.062 | 0.065 | 0.065 | 0.063 | 0.063 |
| 13.25 | 0.065 | 0.064 | 0.067 | 0.065 | 0.062 | 0.061 |
| 13.75 | 0.069 | 0.066 | 0.066 | 0.063 | 0.059 | 0.056 |
| 14.25 | 0.060 | 0.061 | 0.061 | 0.061 | 0.056 | 0.051 |
| 14.75 | 0.072 | 0.067 | 0.060 | 0.054 | 0.050 | 0.046 |
| 15.25 | 0.073 | 0.057 | 0.046 | 0.044 | 0.043 | 0.042 |
| 15.75 | 0.035 | 0.033 | 0.035 | 0.038 | 0.040 | 0.040 |
| 16.25 | 0.020 | 0.026 | 0.031 | 0.037 | 0.039 | 0.038 |
| 16.75 | 0.024 | 0.029 | 0.032 | 0.037 | 0.039 | 0.038 |
| 17.25 | 0.027 | 0.030 | 0.036 | 0.040 | 0.040 | 0.038 |
| 17.75 | 0.032 | 0.036 | 0.044 | 0.044 | 0.041 | 0.036 |
| 18.25 | 0.040 | 0.047 | 0.052 | 0.044 | 0.039 | 0.035 |
| 18.75 | 0.063 | 0.062 | 0.050 | 0.040 | 0.035 | 0.032 |
| 19.25 | 0.073 | 0.057 | 0.038 | 0.032 | 0.030 | 0.028 |
| 19.75 | 0.041 | 0.034 | 0.029 | 0.027 | 0.027 | 0.026 |
| 20.25 | 0.021 | 0.022 | 0.024 | 0.024 | 0.025 | 0.025 |
| 20.75 | 0.019 | 0.022 | 0.022 | 0.023 | 0.023 | 0.023 |
| 21.25 | 0.023 | 0.022 | 0.020 | 0.022 | 0.022 | 0.023 |
| 21.75 | 0.017 | 0.018 | 0.019 | 0.022 | 0.022 | 0.023 |
| 22.25 | 0.013 | 0.016 | 0.020 | 0.024 | 0.023 | 0.024 |
| 22.75 | 0.012 | 0.017 | 0.025 | 0.027 | 0.026 | 0.023 |
| 23.25 | 0.019 | 0.028 | 0.034 | 0.030 | 0.026 | 0.022 |
| 23.75 | 0.051 | 0.048 | 0.038 | 0.028 | 0.022 | 0.019 |
| 24.25 | 0.068 | 0.046 | 0.029 | 0.020 | 0.017 | 0.015 |
| 24.75 | 0.032 | 0.021 | 0.016 | 0.013 | 0.012 | 0.011 |
| 25.25 | 0.006 | 0.007 | 0.008 | 0.009 | 0.009 | 0.009 |
| 25.75 | 0.001 | 0.003 | 0.005 | 0.006 | 0.007 | 0.007 |
| 26.25 | 0.000 | 0.002 | 0.003 | 0.005 | 0.005 | 0.006 |
| 26.75 | 0.000 | 0.001 | 0.003 | 0.004 | 0.004 | 0.004 |
| 27.25 | 0.000 | 0.001 | 0.002 | 0.003 | 0.003 | 0.004 |
| 27.75 | 0.000 | 0.001 | 0.002 | 0.002 | 0.003 | 0.003 |
| 28.25 | 0.000 | 0.001 | 0.001 | 0.002 | 0.002 | 0.003 |
| 28.75 | 0.000 | 0.000 | 0.001 | 0.002 | 0.002 | 0.002 |

The spectrum of Cr in 1/THz, smoothed by a Gaussian of σ = 0.30 THz, up to 28.8 THz and without the empty rows:

| THz | Harmonic | 300 K | 775 K | 1250 K | 1750 K | 2225 K |
| --- | --- | --- | --- | --- | --- | --- |
| 0.25 | 0.002 | 0.000 | 0.000 | 0.000 | 0.000 | 0.000 |
| 0.75 | 0.000 | 0.000 | 0.000 | 0.000 | 0.001 | 0.002 |
| 1.25 | 0.001 | 0.001 | 0.004 | 0.003 | 0.005 | 0.007 |
| 1.75 | 0.006 | 0.005 | 0.008 | 0.009 | 0.010 | 0.015 |
| 2.25 | 0.011 | 0.009 | 0.012 | 0.016 | 0.018 | 0.025 |
| 2.75 | 0.020 | 0.019 | 0.019 | 0.021 | 0.029 | 0.038 |
| 3.25 | 0.025 | 0.025 | 0.028 | 0.034 | 0.047 | 0.052 |
| 3.75 | 0.042 | 0.043 | 0.042 | 0.049 | 0.051 | 0.059 |
| 4.25 | 0.043 | 0.042 | 0.043 | 0.054 | 0.059 | 0.076 |
| 4.75 | 0.046 | 0.055 | 0.061 | 0.074 | 0.084 | 0.099 |
| 5.25 | 0.088 | 0.091 | 0.092 | 0.094 | 0.107 | 0.114 |
| 5.75 | 0.099 | 0.102 | 0.112 | 0.102 | 0.122 | 0.116 |
| 6.25 | 0.104 | 0.107 | 0.110 | 0.102 | 0.110 | 0.116 |
| 6.75 | 0.076 | 0.079 | 0.092 | 0.101 | 0.113 | 0.121 |
| 7.25 | 0.080 | 0.085 | 0.105 | 0.114 | 0.121 | 0.126 |
| 7.75 | 0.105 | 0.099 | 0.114 | 0.118 | 0.121 | 0.127 |
| 8.25 | 0.111 | 0.107 | 0.124 | 0.121 | 0.119 | 0.119 |
| 8.75 | 0.108 | 0.114 | 0.120 | 0.118 | 0.113 | 0.110 |
| 9.25 | 0.090 | 0.103 | 0.107 | 0.116 | 0.112 | 0.099 |
| 9.75 | 0.104 | 0.116 | 0.108 | 0.114 | 0.104 | 0.086 |
| 10.25 | 0.125 | 0.130 | 0.111 | 0.110 | 0.094 | 0.076 |
| 10.75 | 0.118 | 0.115 | 0.106 | 0.094 | 0.081 | 0.065 |
| 11.25 | 0.092 | 0.093 | 0.096 | 0.080 | 0.068 | 0.055 |
| 11.75 | 0.086 | 0.098 | 0.087 | 0.072 | 0.055 | 0.046 |
| 12.25 | 0.112 | 0.102 | 0.072 | 0.061 | 0.043 | 0.037 |
| 12.75 | 0.099 | 0.078 | 0.049 | 0.041 | 0.034 | 0.030 |
| 13.25 | 0.058 | 0.044 | 0.032 | 0.029 | 0.027 | 0.024 |
| 13.75 | 0.028 | 0.025 | 0.023 | 0.022 | 0.019 | 0.020 |
| 14.25 | 0.017 | 0.016 | 0.017 | 0.017 | 0.016 | 0.017 |
| 14.75 | 0.013 | 0.015 | 0.016 | 0.015 | 0.014 | 0.014 |
| 15.25 | 0.022 | 0.017 | 0.013 | 0.012 | 0.011 | 0.012 |
| 15.75 | 0.015 | 0.011 | 0.009 | 0.009 | 0.009 | 0.010 |
| 16.25 | 0.006 | 0.006 | 0.006 | 0.008 | 0.008 | 0.009 |
| 16.75 | 0.005 | 0.004 | 0.004 | 0.006 | 0.007 | 0.007 |
| 17.25 | 0.002 | 0.003 | 0.004 | 0.005 | 0.006 | 0.006 |
| 17.75 | 0.002 | 0.002 | 0.004 | 0.005 | 0.006 | 0.006 |
| 18.25 | 0.002 | 0.003 | 0.004 | 0.005 | 0.005 | 0.005 |
| 18.75 | 0.003 | 0.003 | 0.004 | 0.004 | 0.004 | 0.005 |
| 19.25 | 0.003 | 0.003 | 0.003 | 0.004 | 0.004 | 0.004 |
| 19.75 | 0.002 | 0.002 | 0.003 | 0.003 | 0.004 | 0.004 |
| 20.25 | 0.001 | 0.001 | 0.003 | 0.003 | 0.004 | 0.004 |
| 20.75 | 0.001 | 0.002 | 0.003 | 0.003 | 0.003 | 0.004 |
| 21.25 | 0.003 | 0.003 | 0.003 | 0.003 | 0.003 | 0.003 |
| 21.75 | 0.003 | 0.003 | 0.003 | 0.003 | 0.003 | 0.003 |
| 22.25 | 0.002 | 0.002 | 0.003 | 0.003 | 0.003 | 0.003 |
| 22.75 | 0.002 | 0.002 | 0.003 | 0.003 | 0.003 | 0.003 |
| 23.25 | 0.001 | 0.002 | 0.003 | 0.003 | 0.003 | 0.003 |
| 23.75 | 0.002 | 0.003 | 0.003 | 0.003 | 0.002 | 0.002 |
| 24.25 | 0.005 | 0.003 | 0.003 | 0.002 | 0.002 | 0.002 |
| 24.75 | 0.004 | 0.002 | 0.002 | 0.002 | 0.002 | 0.002 |
| 25.25 | 0.001 | 0.001 | 0.001 | 0.001 | 0.001 | 0.001 |
| 25.75 | 0.000 | 0.001 | 0.001 | 0.001 | 0.001 | 0.001 |
| 26.25 | 0.000 | 0.000 | 0.001 | 0.001 | 0.001 | 0.001 |
| 26.75 | 0.000 | 0.000 | 0.001 | 0.001 | 0.001 | 0.001 |
| 27.25 | 0.000 | 0.000 | 0.000 | 0.001 | 0.001 | 0.001 |
| 27.75 | 0.000 | 0.000 | 0.000 | 0.001 | 0.001 | 0.001 |
| 28.25 | 0.000 | 0.000 | 0.000 | 0.000 | 0.001 | 0.001 |
| 28.75 | 0.000 | 0.000 | 0.000 | 0.000 | 0.001 | 0.001 |

The spectrum of Nb in 1/THz, smoothed by a Gaussian of σ = 0.30 THz, up to 28.8 THz and without the empty rows:

| THz | Harmonic | 300 K | 775 K | 1250 K | 1750 K | 2225 K |
| --- | --- | --- | --- | --- | --- | --- |
| 0.25 | 0.004 | 0.000 | 0.000 | 0.000 | 0.000 | 0.001 |
| 0.75 | 0.000 | 0.000 | 0.001 | 0.001 | 0.002 | 0.005 |
| 1.25 | 0.003 | 0.004 | 0.007 | 0.010 | 0.013 | 0.023 |
| 1.75 | 0.019 | 0.017 | 0.024 | 0.037 | 0.036 | 0.054 |
| 2.25 | 0.041 | 0.036 | 0.047 | 0.063 | 0.068 | 0.083 |
| 2.75 | 0.071 | 0.061 | 0.075 | 0.083 | 0.094 | 0.112 |
| 3.25 | 0.093 | 0.090 | 0.105 | 0.110 | 0.120 | 0.132 |
| 3.75 | 0.124 | 0.130 | 0.124 | 0.129 | 0.130 | 0.139 |
| 4.25 | 0.132 | 0.135 | 0.134 | 0.142 | 0.143 | 0.148 |
| 4.75 | 0.141 | 0.151 | 0.145 | 0.143 | 0.147 | 0.146 |
| 5.25 | 0.133 | 0.146 | 0.146 | 0.136 | 0.143 | 0.130 |
| 5.75 | 0.136 | 0.151 | 0.145 | 0.125 | 0.127 | 0.111 |
| 6.25 | 0.148 | 0.145 | 0.117 | 0.107 | 0.107 | 0.100 |
| 6.75 | 0.091 | 0.091 | 0.092 | 0.098 | 0.097 | 0.090 |
| 7.25 | 0.075 | 0.085 | 0.095 | 0.095 | 0.090 | 0.081 |
| 7.75 | 0.105 | 0.096 | 0.096 | 0.091 | 0.081 | 0.068 |
| 8.25 | 0.091 | 0.088 | 0.089 | 0.080 | 0.068 | 0.057 |
| 8.75 | 0.089 | 0.087 | 0.075 | 0.065 | 0.054 | 0.048 |
| 9.25 | 0.070 | 0.062 | 0.051 | 0.047 | 0.044 | 0.039 |
| 9.75 | 0.039 | 0.038 | 0.036 | 0.036 | 0.035 | 0.032 |
| 10.25 | 0.028 | 0.029 | 0.029 | 0.029 | 0.028 | 0.028 |
| 10.75 | 0.024 | 0.024 | 0.024 | 0.023 | 0.024 | 0.024 |
| 11.25 | 0.020 | 0.019 | 0.021 | 0.020 | 0.022 | 0.022 |
| 11.75 | 0.016 | 0.017 | 0.019 | 0.020 | 0.020 | 0.021 |
| 12.25 | 0.017 | 0.016 | 0.017 | 0.018 | 0.018 | 0.019 |
| 12.75 | 0.014 | 0.014 | 0.015 | 0.016 | 0.017 | 0.017 |
| 13.25 | 0.012 | 0.012 | 0.014 | 0.015 | 0.016 | 0.016 |
| 13.75 | 0.011 | 0.011 | 0.013 | 0.014 | 0.014 | 0.015 |
| 14.25 | 0.009 | 0.011 | 0.012 | 0.013 | 0.013 | 0.013 |
| 14.75 | 0.012 | 0.012 | 0.012 | 0.012 | 0.012 | 0.012 |
| 15.25 | 0.012 | 0.010 | 0.010 | 0.011 | 0.012 | 0.012 |
| 15.75 | 0.007 | 0.007 | 0.009 | 0.011 | 0.012 | 0.013 |
| 16.25 | 0.006 | 0.008 | 0.010 | 0.012 | 0.013 | 0.013 |
| 16.75 | 0.009 | 0.010 | 0.011 | 0.013 | 0.013 | 0.014 |
| 17.25 | 0.010 | 0.011 | 0.013 | 0.014 | 0.014 | 0.014 |
| 17.75 | 0.011 | 0.013 | 0.016 | 0.016 | 0.016 | 0.014 |
| 18.25 | 0.015 | 0.018 | 0.020 | 0.017 | 0.015 | 0.013 |
| 18.75 | 0.023 | 0.023 | 0.020 | 0.016 | 0.014 | 0.012 |
| 19.25 | 0.030 | 0.023 | 0.015 | 0.012 | 0.012 | 0.011 |
| 19.75 | 0.018 | 0.013 | 0.011 | 0.010 | 0.010 | 0.010 |
| 20.25 | 0.007 | 0.008 | 0.009 | 0.009 | 0.009 | 0.010 |
| 20.75 | 0.008 | 0.009 | 0.009 | 0.009 | 0.008 | 0.009 |
| 21.25 | 0.009 | 0.009 | 0.008 | 0.008 | 0.008 | 0.008 |
| 21.75 | 0.007 | 0.007 | 0.007 | 0.008 | 0.007 | 0.008 |
| 22.25 | 0.006 | 0.006 | 0.007 | 0.008 | 0.007 | 0.007 |
| 22.75 | 0.005 | 0.005 | 0.007 | 0.007 | 0.007 | 0.007 |
| 23.25 | 0.004 | 0.006 | 0.008 | 0.008 | 0.007 | 0.006 |
| 23.75 | 0.010 | 0.011 | 0.009 | 0.007 | 0.006 | 0.005 |
| 24.25 | 0.017 | 0.012 | 0.008 | 0.006 | 0.004 | 0.004 |
| 24.75 | 0.010 | 0.006 | 0.004 | 0.004 | 0.003 | 0.003 |
| 25.25 | 0.003 | 0.003 | 0.002 | 0.002 | 0.002 | 0.003 |
| 25.75 | 0.001 | 0.001 | 0.001 | 0.002 | 0.002 | 0.002 |
| 26.25 | 0.000 | 0.000 | 0.001 | 0.001 | 0.001 | 0.002 |
| 26.75 | 0.000 | 0.000 | 0.001 | 0.001 | 0.001 | 0.001 |
| 27.25 | 0.000 | 0.000 | 0.001 | 0.001 | 0.001 | 0.001 |
| 27.75 | 0.000 | 0.000 | 0.000 | 0.001 | 0.001 | 0.001 |
| 28.25 | 0.000 | 0.000 | 0.000 | 0.001 | 0.001 | 0.001 |
| 28.75 | 0.000 | 0.000 | 0.000 | 0.000 | 0.001 | 0.001 |

The spectrum of Eu in 1/THz, smoothed by a Gaussian of σ = 0.30 THz, up to 28.8 THz and without the empty rows:

| THz | Harmonic | 300 K | 775 K | 1250 K | 1750 K | 2225 K |
| --- | --- | --- | --- | --- | --- | --- |
| 0.25 | 0.007 | 0.000 | 0.000 | 0.000 | 0.001 | 0.001 |
| 0.75 | 0.001 | 0.001 | 0.002 | 0.003 | 0.005 | 0.011 |
| 1.25 | 0.007 | 0.009 | 0.016 | 0.023 | 0.029 | 0.051 |
| 1.75 | 0.042 | 0.041 | 0.056 | 0.087 | 0.095 | 0.139 |
| 2.25 | 0.103 | 0.109 | 0.142 | 0.187 | 0.216 | 0.250 |
| 2.75 | 0.222 | 0.223 | 0.267 | 0.293 | 0.329 | 0.339 |
| 3.25 | 0.339 | 0.324 | 0.376 | 0.378 | 0.360 | 0.333 |
| 3.75 | 0.392 | 0.395 | 0.358 | 0.312 | 0.267 | 0.237 |
| 4.25 | 0.257 | 0.251 | 0.214 | 0.188 | 0.176 | 0.164 |
| 4.75 | 0.155 | 0.160 | 0.142 | 0.131 | 0.129 | 0.119 |
| 5.25 | 0.114 | 0.124 | 0.107 | 0.101 | 0.099 | 0.084 |
| 5.75 | 0.095 | 0.102 | 0.086 | 0.075 | 0.069 | 0.059 |
| 6.25 | 0.087 | 0.082 | 0.058 | 0.049 | 0.045 | 0.041 |
| 6.75 | 0.039 | 0.037 | 0.030 | 0.030 | 0.031 | 0.030 |
| 7.25 | 0.015 | 0.019 | 0.021 | 0.022 | 0.025 | 0.023 |
| 7.75 | 0.018 | 0.019 | 0.019 | 0.020 | 0.021 | 0.019 |
| 8.25 | 0.017 | 0.019 | 0.020 | 0.018 | 0.017 | 0.015 |
| 8.75 | 0.020 | 0.019 | 0.017 | 0.014 | 0.014 | 0.012 |
| 9.25 | 0.013 | 0.013 | 0.011 | 0.010 | 0.011 | 0.010 |
| 9.75 | 0.007 | 0.009 | 0.009 | 0.008 | 0.009 | 0.008 |
| 10.25 | 0.006 | 0.007 | 0.007 | 0.007 | 0.007 | 0.007 |
| 10.75 | 0.006 | 0.006 | 0.006 | 0.005 | 0.006 | 0.005 |
| 11.25 | 0.005 | 0.005 | 0.005 | 0.005 | 0.005 | 0.005 |
| 11.75 | 0.004 | 0.004 | 0.004 | 0.004 | 0.004 | 0.004 |
| 12.25 | 0.004 | 0.004 | 0.004 | 0.004 | 0.004 | 0.004 |
| 12.75 | 0.003 | 0.003 | 0.003 | 0.003 | 0.003 | 0.003 |
| 13.25 | 0.002 | 0.002 | 0.003 | 0.002 | 0.003 | 0.003 |
| 13.75 | 0.002 | 0.002 | 0.002 | 0.002 | 0.002 | 0.002 |
| 14.25 | 0.001 | 0.001 | 0.002 | 0.002 | 0.002 | 0.002 |
| 14.75 | 0.001 | 0.001 | 0.001 | 0.001 | 0.002 | 0.002 |
| 15.25 | 0.001 | 0.001 | 0.001 | 0.001 | 0.002 | 0.002 |
| 15.75 | 0.000 | 0.001 | 0.001 | 0.001 | 0.001 | 0.001 |
| 16.25 | 0.000 | 0.000 | 0.001 | 0.001 | 0.001 | 0.001 |
| 16.75 | 0.000 | 0.001 | 0.001 | 0.001 | 0.001 | 0.001 |
| 17.25 | 0.000 | 0.001 | 0.001 | 0.001 | 0.001 | 0.001 |
| 17.75 | 0.000 | 0.001 | 0.001 | 0.001 | 0.001 | 0.001 |
| 18.25 | 0.001 | 0.001 | 0.001 | 0.001 | 0.001 | 0.001 |
| 18.75 | 0.001 | 0.001 | 0.001 | 0.001 | 0.001 | 0.001 |
| 19.25 | 0.001 | 0.001 | 0.001 | 0.001 | 0.001 | 0.001 |
| 19.75 | 0.001 | 0.001 | 0.001 | 0.001 | 0.001 | 0.001 |
| 20.25 | 0.000 | 0.000 | 0.001 | 0.001 | 0.001 | 0.001 |
| 20.75 | 0.000 | 0.001 | 0.001 | 0.001 | 0.001 | 0.001 |
| 21.25 | 0.001 | 0.001 | 0.001 | 0.001 | 0.001 | 0.001 |
| 21.75 | 0.001 | 0.001 | 0.000 | 0.000 | 0.000 | 0.001 |
| 23.75 | 0.000 | 0.000 | 0.001 | 0.000 | 0.000 | 0.000 |
| 24.25 | 0.001 | 0.001 | 0.000 | 0.000 | 0.000 | 0.000 |

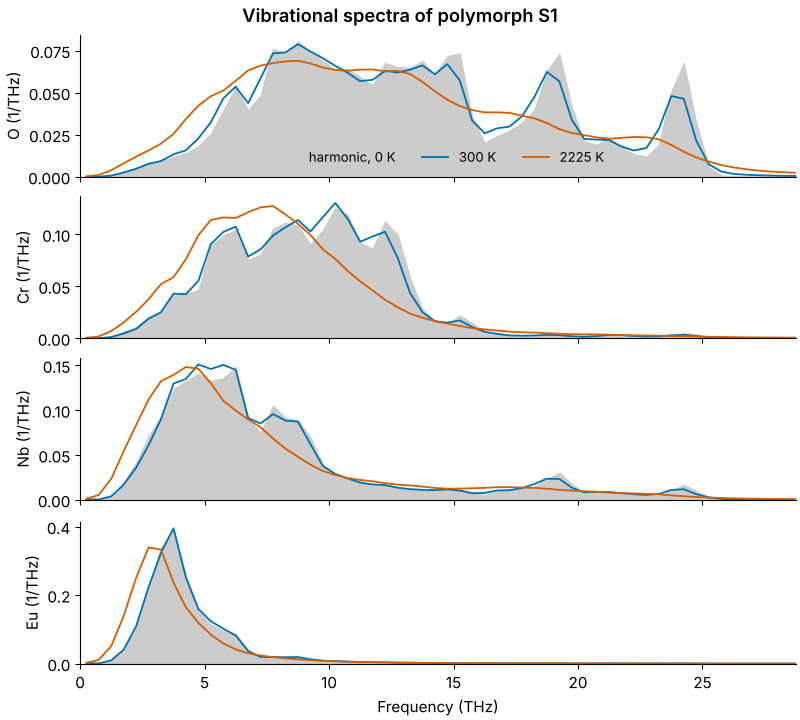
Each element's vibrational spectrum in polymorph S1, from its velocities at 300 and 2225 K, over the harmonic spectrum of the same box at 0 K (grey). Each curve has an area of 1.

Each element's mean frequency is the first moment of its spectrum before smoothing, from 0.2 THz to a quarter above the highest harmonic mode. Broad tails count in it, so it can rise while the peaks fall. The table has it in THz, with the error from the scatter between parts of the run, and its change from the harmonic one.

| Element | Harmonic | 300 K | 775 K | 1250 K | 1750 K | 2225 K |
| --- | --- | --- | --- | --- | --- | --- |
| O | 13.45 | 13.28 ± 0.03 (−1.3%) | 13.12 ± 0.03 (−2.5%) | 12.94 ± 0.04 (−3.8%) | 12.69 ± 0.03 (−5.7%) | 12.44 ± 0.03 (−7.5%) |
| Cr | 9.21 | 9.15 ± 0.05 (−0.7%) | 8.90 ± 0.06 (−3.3%) | 8.77 ± 0.02 (−4.7%) | 8.44 ± 0.07 (−8.3%) | 8.19 ± 0.06 (−11.1%) |
| Nb | 7.87 | 7.84 ± 0.02 (−0.3%) | 7.74 ± 0.04 (−1.7%) | 7.61 ± 0.05 (−3.4%) | 7.46 ± 0.06 (−5.2%) | 7.24 ± 0.04 (−8.0%) |
| Eu | 4.31 | 4.37 ± 0.02 (+1.4%) | 4.21 ± 0.03 (−2.2%) | 4.08 ± 0.03 (−5.3%) | 4.04 ± 0.03 (−6.2%) | 3.87 ± 0.03 (−10.1%) |

## Ion migration in Eu3Nb4CrO16, polymorph S1

Barriers to a vacancy's hops by the climbing-image nudged elastic band, in a learned interatomic potential that is given the cell's charge. It asks whether any ion moves easily enough to conduct. Only single vacancies are followed. Interstitials, the cost of making a vacancy, its trapping by dopants, grain boundaries and electronic conduction are left out, and the nuclei are classical. The runs with vacancies failed. No barrier was checked in DFT.

### The cell

The hops below are between the numbered atoms of the cell as the potential relaxed it.

Relaxed again in the learned potential, the cell has 48 atoms, with a = 5.246, b = 5.539 and c = 19.933 Å, α = 90.0°, β = 94.7° and γ = 90.0°. Its volume is 12.025 Å³ per atom, the same as in r²SCAN+rVV10. This is the smallest cell with its shortest edges, and all directions below refer to it.

| Atom | Element | x | y | z |
| --- | --- | --- | --- | --- |
| 1 | O | 0.5061 | 0.0605 | 0.3107 |
| 2 | O | 0.5165 | 0.9395 | 0.4301 |
| 3 | O | 0.9939 | 0.0605 | 0.6893 |
| 4 | O | 0.9835 | 0.9395 | 0.5699 |
| 5 | O | 0.9031 | 0.5866 | 0.4337 |
| 6 | O | 0.1191 | 0.4137 | 0.3072 |
| 7 | O | 0.5969 | 0.5866 | 0.5663 |
| 8 | O | 0.3809 | 0.4137 | 0.6928 |
| 9 | O | 0.0165 | 0.0605 | 0.4301 |
| 10 | O | 0.0061 | 0.9395 | 0.3107 |
| 11 | O | 0.4835 | 0.0605 | 0.5699 |
| 12 | O | 0.4939 | 0.9395 | 0.6893 |
| 13 | O | 0.0969 | 0.4134 | 0.5663 |
| 14 | O | 0.8809 | 0.5863 | 0.6928 |
| 15 | O | 0.4031 | 0.4134 | 0.4337 |
| 16 | O | 0.6191 | 0.5863 | 0.3072 |
| 17 | O | 0.4544 | 0.0617 | 0.8279 |
| 18 | O | 0.3865 | 0.8732 | 0.9364 |
| 19 | O | 0.0456 | 0.0617 | 0.1721 |
| 20 | O | 0.1135 | 0.8732 | 0.0636 |
| 21 | O | 0.9065 | 0.6203 | 0.9485 |
| 22 | O | 0.0855 | 0.4086 | 0.8243 |
| 23 | O | 0.5935 | 0.6203 | 0.0515 |
| 24 | O | 0.4145 | 0.4086 | 0.1757 |
| 25 | O | 0.8865 | 0.1268 | 0.9364 |
| 26 | O | 0.9544 | 0.9383 | 0.8279 |
| 27 | O | 0.6135 | 0.1268 | 0.0636 |
| 28 | O | 0.5456 | 0.9383 | 0.1721 |
| 29 | O | 0.0935 | 0.3797 | 0.0515 |
| 30 | O | 0.9145 | 0.5914 | 0.1757 |
| 31 | O | 0.4065 | 0.3797 | 0.9485 |
| 32 | O | 0.5855 | 0.5914 | 0.8243 |
| 33 | Cr | 0.7500 | 0.3548 | 0.0000 |
| 34 | Cr | 0.2500 | 0.6452 | 0.0000 |
| 35 | Nb | 0.2387 | 0.1967 | 0.6295 |
| 36 | Nb | 0.7387 | 0.8033 | 0.6295 |
| 37 | Nb | 0.2613 | 0.1967 | 0.3705 |
| 38 | Nb | 0.7613 | 0.8033 | 0.3705 |
| 39 | Nb | 0.3045 | 0.1838 | 0.1120 |
| 40 | Nb | 0.8045 | 0.8162 | 0.1120 |
| 41 | Nb | 0.1955 | 0.1838 | 0.8880 |
| 42 | Nb | 0.6955 | 0.8162 | 0.8880 |
| 43 | Eu | 0.7500 | 0.2595 | 0.5000 |
| 44 | Eu | 0.2269 | 0.7402 | 0.7590 |
| 45 | Eu | 0.2500 | 0.7405 | 0.5000 |
| 46 | Eu | 0.7269 | 0.2598 | 0.7590 |
| 47 | Eu | 0.2731 | 0.7402 | 0.2410 |
| 48 | Eu | 0.7731 | 0.2598 | 0.2410 |

### Hops of an O vacancy

Taking out one O ion leaves a cell of charge +2, by the nominal charges, and that was given to the potential. The box was 3×2×1 cells, with 288 sites and a width of 11.1 Å. All energies are differences at one charge. In P2/c the cell's 32 O sites are of 8 kinds, with 257 distinct hops of up to 6.5 Å. The shortest, and any others needed to join the sites, were calculated, 48 in all. A longer hop, or a way through another element's sites, can be easier, so the barriers below are upper bounds in that respect.

For each hop both ends were relaxed, and a band of seven images between them was relaxed with its highest image climbing to the saddle, until no nudged force was over 0.03 eV/Å. Each band follows, with the moving ion's fractional coordinates. Energies are measured from the lowest point of all the bands, which is the vacancy's lowest form and can lie between two sites. A band can settle on a ridge or fail to converge, so those that failed, and those within 0.25 eV of the highest crossing, were tried twice more from other starts. The lowest is kept.

Hop 1 takes the ion from the site of atom 18 in cell [0 −1 0] to that of atom 17. At the highest image its neighbours are Nb at 1.94, Nb at 1.96, O at 2.58, O at 2.61, O at 2.67, Eu at 2.79 Å. The tries that converged had saddles at 0.390, 0.390 and 0.390 eV.

| Path (Å) | x | y | z | Energy (eV) |
| --- | --- | --- | --- | --- |
| 0.00 | 0.393 | -0.090 | 0.920 | 0.318 |
| 0.20 | 0.396 | -0.081 | 0.913 | 0.331 |
| 0.39 | 0.401 | -0.070 | 0.906 | 0.353 |
| 0.57 | 0.404 | -0.060 | 0.900 | 0.368 |
| 0.73 | 0.408 | -0.052 | 0.894 | 0.378 |
| 0.86 | 0.411 | -0.044 | 0.888 | 0.384 |
| 0.98 | 0.414 | -0.036 | 0.884 | 0.387 |
| 1.09 | 0.417 | -0.030 | 0.879 | 0.389 |
| 1.20 | 0.421 | -0.023 | 0.875 | 0.390 |

Hop 2 takes the ion from the site of atom 4 in cell [0 −1 0] to that of atom 3. At the highest image its neighbours are Nb at 1.95, Nb at 1.96, O at 2.73, O at 2.74, O at 2.81, O at 2.82 Å. The tries that converged had saddles at 0.091, 0.092 and 0.093 eV.

| Path (Å) | x | y | z | Energy (eV) |
| --- | --- | --- | --- | --- |
| 0.00 | 1.004 | -0.005 | 0.611 | 0.071 |
| 0.16 | 1.000 | -0.002 | 0.617 | 0.076 |
| 0.32 | 0.996 | 0.001 | 0.623 | 0.085 |
| 0.48 | 0.992 | 0.002 | 0.628 | 0.091 |
| 0.62 | 0.987 | 0.002 | 0.632 | 0.091 |
| 0.76 | 0.983 | 0.002 | 0.636 | 0.086 |
| 0.89 | 0.979 | 0.002 | 0.640 | 0.077 |
| 1.03 | 0.976 | 0.004 | 0.644 | 0.068 |
| 1.16 | 0.974 | 0.005 | 0.649 | 0.064 |

Hop 3 takes the ion from the site of atom 29 in cell [1 0 1] to that of atom 21. At the highest image its neighbours are Cr at 1.79, Cr at 1.79, O at 2.53, O at 2.54, O at 2.59, O at 2.60 Å.

| Path (Å) | x | y | z | Energy (eV) |
| --- | --- | --- | --- | --- |
| 0.00 | 1.093 | 0.384 | 1.047 | 1.240 |
| 0.37 | 1.077 | 0.402 | 1.041 | 1.491 |
| 0.75 | 1.050 | 0.434 | 1.030 | 2.179 |
| 1.15 | 1.023 | 0.468 | 1.017 | 2.670 |
| 1.56 | 0.999 | 0.501 | 1.000 | 2.910 |
| 1.94 | 0.977 | 0.532 | 0.985 | 2.697 |
| 2.32 | 0.952 | 0.563 | 0.972 | 2.249 |
| 2.70 | 0.925 | 0.595 | 0.960 | 1.564 |
| 3.10 | 0.907 | 0.616 | 0.953 | 1.240 |

Hop 4 takes the ion from the site of atom 15 in cell [0 1 0] to that of atom 2. At the highest image its neighbours are Nb at 1.89, Eu at 2.23, O at 2.51, Eu at 2.52, O at 2.58, O at 2.67 Å. The tries that converged had saddles at 1.091, 1.018 and 1.018 eV.

| Path (Å) | x | y | z | Energy (eV) |
| --- | --- | --- | --- | --- |
| 0.00 | 0.414 | 1.396 | 0.438 | 0.064 |
| 0.43 | 0.416 | 1.365 | 0.437 | 0.120 |
| 0.87 | 0.424 | 1.309 | 0.437 | 0.386 |
| 1.32 | 0.435 | 1.240 | 0.438 | 0.756 |
| 1.79 | 0.447 | 1.165 | 0.439 | 0.988 |
| 2.26 | 0.460 | 1.089 | 0.439 | 1.018 |
| 2.68 | 0.480 | 1.052 | 0.435 | 0.933 |
| 3.10 | 0.500 | 1.017 | 0.430 | 0.443 |
| 3.51 | 0.511 | 0.989 | 0.426 | 0.218 |

Hop 5 takes the ion from the site of atom 14 in cell [0 −1 0] to that of atom 3. At the highest image its neighbours are Nb at 1.85, Eu at 2.20, O at 2.55, O at 2.57, O at 2.71, O at 2.92 Å. The tries that converged had saddles at 1.116, 1.116 and 1.117 eV.

| Path (Å) | x | y | z | Energy (eV) |
| --- | --- | --- | --- | --- |
| 0.00 | 0.891 | -0.398 | 0.697 | 0.071 |
| 0.38 | 0.893 | -0.373 | 0.696 | 0.110 |
| 0.77 | 0.900 | -0.331 | 0.696 | 0.331 |
| 1.16 | 0.912 | -0.280 | 0.696 | 0.681 |
| 1.55 | 0.924 | -0.222 | 0.696 | 0.991 |
| 1.94 | 0.935 | -0.162 | 0.696 | 1.116 |
| 2.37 | 0.955 | -0.100 | 0.693 | 0.931 |
| 2.81 | 0.977 | -0.041 | 0.689 | 0.441 |
| 3.24 | 0.988 | 0.010 | 0.686 | 0.241 |

Hop 6 takes the ion from the site of atom 32 in cell [0 −1 0] to that of atom 17. At the highest image its neighbours are Nb at 1.83, Eu at 2.20, O at 2.43, O at 2.58, O at 2.71, Eu at 2.90 Å. The tries that converged had saddles at 0.939, 0.939 and 0.939 eV.

| Path (Å) | x | y | z | Energy (eV) |
| --- | --- | --- | --- | --- |
| 0.00 | 0.580 | -0.380 | 0.821 | 0.317 |
| 0.32 | 0.573 | -0.351 | 0.822 | 0.368 |
| 0.62 | 0.563 | -0.311 | 0.822 | 0.529 |
| 0.91 | 0.554 | -0.268 | 0.821 | 0.720 |
| 1.19 | 0.545 | -0.224 | 0.821 | 0.875 |
| 1.48 | 0.537 | -0.177 | 0.820 | 0.939 |
| 1.97 | 0.516 | -0.098 | 0.821 | 0.757 |
| 2.49 | 0.483 | -0.029 | 0.826 | 0.273 |
| 3.01 | 0.463 | 0.027 | 0.830 | 0.000 |

Hop 7 takes the ion from the site of atom 12 in cell [0 −1 0] to that of atom 3. At the highest image its neighbours are Nb at 1.90, Eu at 2.19, O at 2.57, O at 2.65, O at 2.69, Eu at 2.76 Å. The tries that converged had saddles at 1.442, 1.440 and 1.497 eV.

| Path (Å) | x | y | z | Energy (eV) |
| --- | --- | --- | --- | --- |
| 0.00 | 0.513 | -0.048 | 0.693 | 0.071 |
| 0.57 | 0.566 | -0.042 | 0.693 | 0.220 |
| 1.14 | 0.653 | -0.031 | 0.695 | 0.801 |
| 1.72 | 0.747 | -0.011 | 0.695 | 1.302 |
| 2.29 | 0.840 | 0.011 | 0.693 | 1.440 |
| 2.74 | 0.895 | 0.032 | 0.690 | 1.292 |
| 3.18 | 0.940 | 0.050 | 0.686 | 0.631 |
| 3.63 | 0.969 | 0.054 | 0.684 | 0.164 |
| 4.07 | 0.988 | 0.053 | 0.685 | 0.071 |

Hop 8 takes the ion from the site of atom 9 in cell [0 1 0] to that of atom 2. At the highest image its neighbours are Nb at 1.90, Eu at 2.19, O at 2.56, O at 2.65, O at 2.69, Eu at 2.76 Å. The tries that converged had saddles at 1.432, 1.432 and 1.437 eV.

| Path (Å) | x | y | z | Energy (eV) |
| --- | --- | --- | --- | --- |
| 0.00 | 0.037 | 1.047 | 0.433 | 0.064 |
| 0.59 | 0.093 | 1.042 | 0.435 | 0.239 |
| 1.16 | 0.181 | 1.033 | 0.436 | 0.829 |
| 1.72 | 0.272 | 1.014 | 0.436 | 1.297 |
| 2.27 | 0.361 | 0.991 | 0.434 | 1.432 |
| 2.72 | 0.414 | 0.970 | 0.431 | 1.292 |
| 3.16 | 0.460 | 0.952 | 0.426 | 0.638 |
| 3.59 | 0.492 | 0.946 | 0.425 | 0.161 |
| 4.02 | 0.510 | 0.947 | 0.426 | 0.064 |

Hop 9 takes the ion from the site of atom 26 in cell [0 −1 0] to that of atom 17. At the highest image its neighbours are Nb at 1.83, Eu at 2.19, O at 2.51, O at 2.52, O at 2.85, O at 2.90 Å. The tries that converged had saddles at 1.521, 1.521 and 1.521 eV.

| Path (Å) | x | y | z | Energy (eV) |
| --- | --- | --- | --- | --- |
| 0.00 | 0.939 | -0.051 | 0.826 | 0.318 |
| 0.40 | 0.890 | -0.041 | 0.825 | 0.481 |
| 0.82 | 0.825 | -0.027 | 0.824 | 0.946 |
| 1.23 | 0.756 | -0.011 | 0.824 | 1.376 |
| 1.64 | 0.688 | 0.007 | 0.825 | 1.521 |
| 2.05 | 0.620 | 0.027 | 0.828 | 1.358 |
| 2.46 | 0.558 | 0.044 | 0.831 | 0.960 |
| 2.88 | 0.503 | 0.058 | 0.834 | 0.484 |
| 3.30 | 0.465 | 0.064 | 0.833 | 0.317 |

Hop 10 takes the ion from the site of atom 24 in cell [0 0 0] to that of atom 19. At the highest image its neighbours are Nb at 1.83, O at 2.49, O at 2.61, Eu at 2.72, O at 2.81, O at 2.82 Å. The tries that converged had saddles at 0.766, 0.766 and 0.766 eV.

| Path (Å) | x | y | z | Energy (eV) |
| --- | --- | --- | --- | --- |
| 0.00 | 0.383 | 0.375 | 0.177 | 0.318 |
| 0.33 | 0.352 | 0.348 | 0.181 | 0.368 |
| 0.65 | 0.314 | 0.316 | 0.183 | 0.516 |
| 0.96 | 0.273 | 0.283 | 0.185 | 0.686 |
| 1.28 | 0.232 | 0.248 | 0.185 | 0.766 |
| 1.70 | 0.181 | 0.198 | 0.184 | 0.659 |
| 2.13 | 0.132 | 0.147 | 0.180 | 0.407 |
| 2.56 | 0.086 | 0.101 | 0.173 | 0.134 |
| 2.98 | 0.052 | 0.068 | 0.168 | 0.000 |

Hop 11 takes the ion from the site of atom 31 in cell [0 0 −1] to that of atom 29. At the highest image its neighbours are Cr at 1.93, Nb at 2.23, Nb at 2.27, O at 2.65, O at 2.65, O at 2.65 Å. The tries that converged had saddles at 2.080, 2.263 and 2.263 eV.

| Path (Å) | x | y | z | Energy (eV) |
| --- | --- | --- | --- | --- |
| 0.00 | 0.390 | 0.376 | -0.045 | 1.240 |
| 0.38 | 0.366 | 0.357 | -0.035 | 1.345 |
| 0.77 | 0.333 | 0.337 | -0.025 | 1.635 |
| 1.17 | 0.294 | 0.320 | -0.014 | 1.950 |
| 1.59 | 0.252 | 0.310 | -0.001 | 2.080 |
| 2.00 | 0.213 | 0.318 | 0.012 | 1.988 |
| 2.41 | 0.172 | 0.335 | 0.023 | 1.682 |
| 2.82 | 0.136 | 0.356 | 0.035 | 1.361 |
| 3.24 | 0.110 | 0.376 | 0.045 | 1.241 |

Hop 12 takes the ion from the site of atom 27 in cell [0 0 0] to that of atom 23. At the highest image its neighbours are Cr at 1.85, Nb at 1.98, O at 2.53, O at 2.60, O at 2.66, Cr at 2.68 Å. The tries that converged had saddles at 2.012, 2.012 and 2.012 eV.

| Path (Å) | x | y | z | Energy (eV) |
| --- | --- | --- | --- | --- |
| 0.00 | 0.614 | 0.138 | 0.064 | 1.240 |
| 0.39 | 0.609 | 0.186 | 0.067 | 1.383 |
| 0.77 | 0.599 | 0.244 | 0.068 | 1.672 |
| 1.16 | 0.588 | 0.306 | 0.070 | 1.911 |
| 1.56 | 0.572 | 0.369 | 0.069 | 2.012 |
| 2.06 | 0.559 | 0.445 | 0.066 | 1.787 |
| 2.58 | 0.573 | 0.518 | 0.064 | 1.048 |
| 3.10 | 0.591 | 0.580 | 0.057 | 0.471 |
| 3.61 | 0.596 | 0.605 | 0.053 | 0.390 |

Hop 13 takes the ion from the site of atom 16 in cell [−1 0 0] to that of atom 6. At the highest image its neighbours are Nb at 2.03, Eu at 2.29, O at 2.57, O at 2.58, Nb at 2.75, Eu at 2.90 Å. The tries that converged had saddles at 1.170, 1.170 and 1.170 eV.

| Path (Å) | x | y | z | Energy (eV) |
| --- | --- | --- | --- | --- |
| 0.00 | -0.356 | 0.581 | 0.305 | 0.241 |
| 0.44 | -0.301 | 0.567 | 0.307 | 0.403 |
| 0.90 | -0.230 | 0.549 | 0.312 | 0.770 |
| 1.37 | -0.153 | 0.531 | 0.316 | 1.061 |
| 1.84 | -0.083 | 0.508 | 0.321 | 1.170 |
| 2.25 | -0.031 | 0.477 | 0.324 | 0.968 |
| 2.64 | 0.015 | 0.449 | 0.320 | 0.585 |
| 3.05 | 0.055 | 0.432 | 0.314 | 0.341 |
| 3.48 | 0.090 | 0.416 | 0.308 | 0.241 |

Hop 14 takes the ion from the site of atom 13 in cell [0 0 0] to that of atom 7. At the highest image its neighbours are Nb at 2.04, Eu at 2.29, O at 2.57, O at 2.58, Nb at 2.75, Eu at 2.88 Å. The tries that converged had saddles at 1.150, 1.149 and 1.149 eV.

| Path (Å) | x | y | z | Energy (eV) |
| --- | --- | --- | --- | --- |
| 0.00 | 0.121 | 0.418 | 0.564 | 0.218 |
| 0.45 | 0.176 | 0.431 | 0.566 | 0.373 |
| 0.91 | 0.248 | 0.449 | 0.571 | 0.738 |
| 1.38 | 0.325 | 0.467 | 0.575 | 1.033 |
| 1.85 | 0.396 | 0.490 | 0.580 | 1.149 |
| 2.26 | 0.446 | 0.522 | 0.582 | 0.951 |
| 2.66 | 0.493 | 0.550 | 0.580 | 0.563 |
| 3.07 | 0.533 | 0.568 | 0.573 | 0.316 |
| 3.50 | 0.568 | 0.584 | 0.567 | 0.220 |

Hop 15 takes the ion from the site of atom 32 in cell [0 0 0] to that of atom 22. At the highest image its neighbours are Nb at 2.25, Eu at 2.28, O at 2.55, O at 2.57, Nb at 2.59, Eu at 2.68 Å. The tries that converged had saddles at 1.498, 1.498 and 1.499 eV.

| Path (Å) | x | y | z | Energy (eV) |
| --- | --- | --- | --- | --- |
| 0.00 | 0.561 | 0.589 | 0.825 | 0.001 |
| 0.39 | 0.532 | 0.576 | 0.829 | 0.107 |
| 0.79 | 0.495 | 0.559 | 0.835 | 0.480 |
| 1.18 | 0.453 | 0.532 | 0.838 | 1.139 |
| 1.56 | 0.412 | 0.497 | 0.837 | 1.498 |
| 2.09 | 0.334 | 0.465 | 0.835 | 1.165 |
| 2.60 | 0.251 | 0.448 | 0.831 | 0.696 |
| 3.10 | 0.171 | 0.431 | 0.826 | 0.224 |
| 3.60 | 0.105 | 0.415 | 0.823 | 0.000 |

Hop 16 takes the ion from the site of atom 15 in cell [0 0 0] to that of atom 9. At the highest image its neighbours are Nb at 1.85, O at 2.50, Eu at 2.55, O at 2.58, O at 2.75, O at 2.95 Å. The tries that converged had saddles at 0.861, 0.861 and 0.861 eV.

| Path (Å) | x | y | z | Energy (eV) |
| --- | --- | --- | --- | --- |
| 0.00 | 0.384 | 0.400 | 0.439 | 0.064 |
| 0.56 | 0.371 | 0.386 | 0.439 | 0.125 |
| 1.11 | 0.321 | 0.348 | 0.444 | 0.337 |
| 1.63 | 0.257 | 0.301 | 0.448 | 0.689 |
| 2.14 | 0.192 | 0.247 | 0.450 | 0.861 |
| 2.65 | 0.139 | 0.184 | 0.448 | 0.750 |
| 3.16 | 0.090 | 0.128 | 0.443 | 0.592 |
| 3.67 | 0.048 | 0.088 | 0.435 | 0.370 |
| 4.19 | 0.016 | 0.060 | 0.428 | 0.219 |

Hop 17 takes the ion from the site of atom 14 in cell [0 0 0] to that of atom 12. At the highest image its neighbours are Nb at 1.84, O at 2.50, Eu at 2.55, O at 2.57, O at 2.70, O at 2.94 Å. The tries that converged had saddles at 0.914, 0.914 and 0.914 eV.

| Path (Å) | x | y | z | Energy (eV) |
| --- | --- | --- | --- | --- |
| 0.00 | 0.863 | 0.599 | 0.698 | 0.071 |
| 0.71 | 0.832 | 0.627 | 0.700 | 0.188 |
| 1.40 | 0.754 | 0.685 | 0.706 | 0.614 |
| 2.08 | 0.667 | 0.754 | 0.708 | 0.914 |
| 2.49 | 0.624 | 0.805 | 0.708 | 0.826 |
| 2.90 | 0.584 | 0.854 | 0.705 | 0.681 |
| 3.30 | 0.550 | 0.890 | 0.700 | 0.544 |
| 3.71 | 0.517 | 0.921 | 0.693 | 0.339 |
| 4.13 | 0.493 | 0.941 | 0.688 | 0.240 |

Hop 18 takes the ion from the site of atom 29 in cell [0 1 0] to that of atom 20. At the highest image its neighbours are Nb at 1.92, Cr at 2.20, Nb at 2.40, O at 2.47, O at 2.52, O at 2.56 Å. The tries that converged had saddles at 2.234, 2.236 and 2.234 eV.

| Path (Å) | x | y | z | Energy (eV) |
| --- | --- | --- | --- | --- |
| 0.00 | 0.094 | 1.378 | 0.051 | 0.390 |
| 0.49 | 0.096 | 1.367 | 0.051 | 0.423 |
| 0.96 | 0.090 | 1.321 | 0.050 | 0.709 |
| 1.44 | 0.075 | 1.253 | 0.050 | 1.388 |
| 1.91 | 0.059 | 1.182 | 0.051 | 2.008 |
| 2.38 | 0.043 | 1.112 | 0.055 | 2.234 |
| 2.87 | 0.057 | 1.034 | 0.056 | 2.063 |
| 3.38 | 0.085 | 0.959 | 0.057 | 1.542 |
| 3.89 | 0.111 | 0.896 | 0.061 | 1.240 |

Hop 19 takes the ion from the site of atom 15 in cell [0 0 0] to that of atom 6. At the highest image its neighbours are Nb at 1.76, O at 2.60, O at 2.61, O at 2.92, O at 2.93, Eu at 3.11 Å. The tries that converged had saddles at 0.822, 0.822 and 0.822 eV.

| Path (Å) | x | y | z | Energy (eV) |
| --- | --- | --- | --- | --- |
| 0.00 | 0.398 | 0.409 | 0.428 | 0.241 |
| 0.41 | 0.369 | 0.426 | 0.416 | 0.349 |
| 0.80 | 0.332 | 0.441 | 0.401 | 0.571 |
| 1.18 | 0.296 | 0.450 | 0.386 | 0.754 |
| 1.55 | 0.261 | 0.452 | 0.371 | 0.822 |
| 1.96 | 0.224 | 0.449 | 0.354 | 0.739 |
| 2.36 | 0.185 | 0.440 | 0.338 | 0.533 |
| 2.75 | 0.149 | 0.425 | 0.323 | 0.312 |
| 3.13 | 0.123 | 0.409 | 0.312 | 0.218 |

Hop 20 takes the ion from the site of atom 31 in cell [0 0 −1] to that of atom 27. At the highest image its neighbours are Cr at 1.87, Nb at 2.10, O at 2.49, O at 2.56, Cr at 2.60, O at 2.62 Å. The tries that converged had saddles at 2.322, 2.322 and 2.322 eV.

| Path (Å) | x | y | z | Energy (eV) |
| --- | --- | --- | --- | --- |
| 0.00 | 0.413 | 0.376 | -0.050 | 0.390 |
| 0.55 | 0.405 | 0.350 | -0.042 | 0.516 |
| 1.09 | 0.398 | 0.308 | -0.026 | 1.033 |
| 1.62 | 0.411 | 0.266 | -0.007 | 1.894 |
| 2.13 | 0.445 | 0.230 | 0.012 | 2.322 |
| 2.60 | 0.489 | 0.197 | 0.026 | 2.155 |
| 3.06 | 0.537 | 0.165 | 0.039 | 1.810 |
| 3.51 | 0.583 | 0.139 | 0.052 | 1.408 |
| 3.95 | 0.620 | 0.129 | 0.062 | 1.241 |

Hop 21 takes the ion from the site of atom 19 in cell [0 1 0] to that of atom 10. At the highest image its neighbours are Eu at 2.11, Eu at 2.11, O at 2.76, O at 2.76, O at 2.80, O at 2.84 Å. The tries that converged had saddles at 2.051, 2.051 and 2.052 eV.

| Path (Å) | x | y | z | Energy (eV) |
| --- | --- | --- | --- | --- |
| 0.00 | 0.046 | 1.056 | 0.177 | 0.072 |
| 0.62 | 0.040 | 1.036 | 0.191 | 0.462 |
| 1.23 | 0.025 | 1.014 | 0.216 | 1.502 |
| 1.83 | 0.025 | 1.004 | 0.243 | 2.051 |
| 2.18 | 0.022 | 0.995 | 0.259 | 1.902 |
| 2.53 | 0.016 | 0.983 | 0.273 | 1.468 |
| 2.88 | 0.005 | 0.969 | 0.286 | 0.880 |
| 3.22 | 0.000 | 0.955 | 0.298 | 0.422 |
| 3.56 | 0.003 | 0.945 | 0.306 | 0.318 |

Hop 22 takes the ion from the site of atom 29 in cell [0 0 0] to that of atom 24. At the highest image its neighbours are Nb at 1.76, O at 2.60, O at 2.60, O at 2.72, O at 2.84, Cr at 2.86 Å. The tries that converged had saddles at 1.585, 1.585 and 1.585 eV.

| Path (Å) | x | y | z | Energy (eV) |
| --- | --- | --- | --- | --- |
| 0.00 | 0.105 | 0.381 | 0.054 | 0.002 |
| 0.37 | 0.138 | 0.393 | 0.063 | 0.161 |
| 0.74 | 0.181 | 0.408 | 0.074 | 0.493 |
| 1.08 | 0.221 | 0.421 | 0.086 | 0.826 |
| 1.42 | 0.255 | 0.428 | 0.099 | 1.181 |
| 1.76 | 0.284 | 0.429 | 0.113 | 1.482 |
| 2.11 | 0.314 | 0.427 | 0.128 | 1.585 |
| 2.63 | 0.364 | 0.418 | 0.150 | 1.420 |
| 3.17 | 0.410 | 0.400 | 0.170 | 1.241 |

Hop 23 takes the ion from the site of atom 11 in cell [0 1 0] to that of atom 2. At the highest image its neighbours are Eu at 2.11, Eu at 2.11, O at 2.77, O at 2.80, O at 2.82, O at 2.85 Å. The tries that converged had saddles at 1.993, 1.993 and 1.993 eV.

| Path (Å) | x | y | z | Energy (eV) |
| --- | --- | --- | --- | --- |
| 0.00 | 0.484 | 1.055 | 0.564 | 0.064 |
| 0.47 | 0.479 | 1.045 | 0.556 | 0.226 |
| 0.95 | 0.488 | 1.026 | 0.539 | 0.971 |
| 1.43 | 0.500 | 1.009 | 0.521 | 1.712 |
| 1.91 | 0.504 | 0.996 | 0.500 | 1.993 |
| 2.36 | 0.508 | 0.986 | 0.481 | 1.713 |
| 2.80 | 0.516 | 0.971 | 0.463 | 1.016 |
| 3.26 | 0.523 | 0.955 | 0.446 | 0.266 |
| 3.73 | 0.517 | 0.944 | 0.436 | 0.064 |

Hop 24 takes the ion from the site of atom 23 in cell [0 0 0] to that of atom 20. At the highest image its neighbours are Cr at 1.81, Nb at 2.20, O at 2.49, O at 2.52, Nb at 2.56, O at 2.70 Å.

| Path (Å) | x | y | z | Energy (eV) |
| --- | --- | --- | --- | --- |
| 0.00 | 0.591 | 0.620 | 0.051 | 0.390 |
| 0.50 | 0.579 | 0.633 | 0.052 | 0.456 |
| 1.00 | 0.533 | 0.679 | 0.059 | 0.983 |
| 1.48 | 0.479 | 0.729 | 0.067 | 1.686 |
| 1.97 | 0.418 | 0.778 | 0.073 | 2.288 |
| 2.45 | 0.345 | 0.809 | 0.074 | 2.638 |
| 2.97 | 0.265 | 0.828 | 0.072 | 2.359 |
| 3.49 | 0.183 | 0.844 | 0.070 | 1.662 |
| 4.03 | 0.112 | 0.868 | 0.063 | 1.241 |

Hop 25 takes the ion from the site of atom 13 in cell [1 0 0] to that of atom 5. At the highest image its neighbours are Eu at 2.04, Eu at 2.04, O at 2.73, O at 2.73, O at 2.86, O at 2.86 Å.

| Path (Å) | x | y | z | Energy (eV) |
| --- | --- | --- | --- | --- |
| 0.00 | 1.094 | 0.410 | 0.563 | 0.220 |
| 0.43 | 1.087 | 0.415 | 0.550 | 0.572 |
| 0.86 | 1.063 | 0.442 | 0.534 | 1.700 |
| 1.31 | 1.033 | 0.472 | 0.517 | 2.453 |
| 1.75 | 0.999 | 0.501 | 0.500 | 2.691 |
| 2.18 | 0.966 | 0.529 | 0.482 | 2.440 |
| 2.60 | 0.937 | 0.557 | 0.466 | 1.718 |
| 3.03 | 0.913 | 0.585 | 0.450 | 0.596 |
| 3.47 | 0.905 | 0.591 | 0.437 | 0.219 |

Hop 26 takes the ion from the site of atom 22 in cell [1 0 0] to that of atom 14. At the highest image its neighbours are Eu at 2.03, Eu at 2.04, O at 2.70, O at 2.71, O at 2.83, O at 2.88 Å.

| Path (Å) | x | y | z | Energy (eV) |
| --- | --- | --- | --- | --- |
| 0.00 | 1.081 | 0.404 | 0.822 | 0.239 |
| 0.41 | 1.072 | 0.406 | 0.809 | 0.629 |
| 0.83 | 1.050 | 0.432 | 0.794 | 1.687 |
| 1.27 | 1.022 | 0.460 | 0.778 | 2.348 |
| 1.71 | 0.988 | 0.490 | 0.760 | 2.580 |
| 2.15 | 0.952 | 0.520 | 0.742 | 2.328 |
| 2.60 | 0.920 | 0.551 | 0.725 | 1.570 |
| 3.04 | 0.894 | 0.580 | 0.710 | 0.416 |
| 3.48 | 0.882 | 0.590 | 0.696 | 0.002 |

Hop 27 takes the ion from the site of atom 31 in cell [0 0 0] to that of atom 21. At the highest image its neighbours are Cr at 1.85, Nb at 1.96, O at 2.45, O at 2.49, Cr at 2.50, O at 2.52 Å.

| Path (Å) | x | y | z | Energy (eV) |
| --- | --- | --- | --- | --- |
| 0.00 | 0.406 | 0.375 | 0.949 | 1.240 |
| 0.48 | 0.435 | 0.404 | 0.942 | 1.429 |
| 0.96 | 0.479 | 0.448 | 0.937 | 2.081 |
| 1.45 | 0.537 | 0.494 | 0.935 | 2.699 |
| 1.94 | 0.614 | 0.525 | 0.934 | 2.879 |
| 2.43 | 0.696 | 0.548 | 0.935 | 2.735 |
| 2.92 | 0.777 | 0.575 | 0.940 | 2.223 |
| 3.42 | 0.853 | 0.599 | 0.945 | 1.574 |
| 3.91 | 0.910 | 0.618 | 0.949 | 1.241 |

Hop 28 takes the ion from the site of atom 24 in cell [0 0 0] to that of atom 23. At the highest image its neighbours are Nb at 1.88, O at 2.60, O at 2.60, Nb at 2.61, O at 2.65, O at 2.83 Å. The tries that converged had saddles at 2.042, 2.041 and 2.042 eV.

| Path (Å) | x | y | z | Energy (eV) |
| --- | --- | --- | --- | --- |
| 0.00 | 0.416 | 0.417 | 0.172 | 1.240 |
| 0.41 | 0.434 | 0.435 | 0.163 | 1.330 |
| 0.80 | 0.454 | 0.455 | 0.149 | 1.623 |
| 1.18 | 0.472 | 0.472 | 0.134 | 1.928 |
| 1.57 | 0.488 | 0.486 | 0.119 | 2.041 |
| 2.12 | 0.510 | 0.512 | 0.098 | 1.753 |
| 2.68 | 0.541 | 0.547 | 0.078 | 0.838 |
| 3.24 | 0.571 | 0.586 | 0.063 | 0.188 |
| 3.77 | 0.592 | 0.617 | 0.052 | 0.001 |

Hop 29 takes the ion from the site of atom 14 in cell [0 0 0] to that of atom 3. At the highest image its neighbours are Nb at 1.98, Eu at 2.27, O at 2.55, O at 2.71, Eu at 2.79, O at 2.89 Å. The tries that converged had saddles at 1.537, 1.536 and 1.536 eV.

| Path (Å) | x | y | z | Energy (eV) |
| --- | --- | --- | --- | --- |
| 0.00 | 0.879 | 0.582 | 0.692 | 0.071 |
| 0.69 | 0.897 | 0.549 | 0.686 | 0.263 |
| 1.37 | 0.925 | 0.481 | 0.679 | 1.041 |
| 2.04 | 0.951 | 0.389 | 0.681 | 1.536 |
| 2.49 | 0.950 | 0.321 | 0.681 | 1.428 |
| 2.93 | 0.949 | 0.254 | 0.681 | 1.170 |
| 3.37 | 0.951 | 0.187 | 0.681 | 0.772 |
| 3.83 | 0.961 | 0.121 | 0.684 | 0.383 |
| 4.31 | 0.982 | 0.069 | 0.689 | 0.241 |

Hop 30 takes the ion from the site of atom 25 in cell [−1 1 0] to that of atom 18. At the highest image its neighbours are Nb at 1.84, Cr at 2.12, O at 2.49, O at 2.53, O at 2.53, Nb at 2.75 Å. The tries that converged had saddles at 2.176, 2.177 and 2.176 eV.

| Path (Å) | x | y | z | Energy (eV) |
| --- | --- | --- | --- | --- |
| 0.00 | -0.125 | 1.123 | 0.941 | 0.390 |
| 0.57 | -0.097 | 1.117 | 0.942 | 0.457 |
| 1.13 | -0.029 | 1.083 | 0.946 | 1.022 |
| 1.68 | 0.046 | 1.034 | 0.948 | 1.873 |
| 2.22 | 0.127 | 0.990 | 0.949 | 2.176 |
| 2.86 | 0.228 | 0.952 | 0.948 | 1.898 |
| 3.50 | 0.315 | 0.915 | 0.941 | 1.242 |
| 4.13 | 0.386 | 0.885 | 0.935 | 0.473 |
| 4.74 | 0.397 | 0.877 | 0.934 | 0.390 |

Hop 31 takes the ion from the site of atom 15 in cell [0 0 0] to that of atom 2. At the highest image its neighbours are Nb at 1.99, Eu at 2.28, O at 2.55, O at 2.70, Eu at 2.75, Nb at 2.89 Å. The tries that converged had saddles at 1.540, 1.540 and 1.541 eV.

| Path (Å) | x | y | z | Energy (eV) |
| --- | --- | --- | --- | --- |
| 0.00 | 0.402 | 0.417 | 0.433 | 0.064 |
| 0.50 | 0.412 | 0.436 | 0.429 | 0.158 |
| 1.01 | 0.431 | 0.471 | 0.423 | 0.457 |
| 1.53 | 0.455 | 0.531 | 0.420 | 1.203 |
| 2.06 | 0.475 | 0.602 | 0.422 | 1.540 |
| 2.62 | 0.474 | 0.687 | 0.422 | 1.402 |
| 3.19 | 0.473 | 0.775 | 0.422 | 1.008 |
| 3.78 | 0.481 | 0.862 | 0.424 | 0.455 |
| 4.38 | 0.505 | 0.933 | 0.430 | 0.219 |

Hop 32 takes the ion from the site of atom 32 in cell [0 0 0] to that of atom 18. At the highest image its neighbours are Nb at 1.79, O at 2.40, O at 2.47, Eu at 2.53, O at 2.65, O at 2.79 Å. The tries that converged had saddles at 1.881, 1.881 and 1.881 eV.

| Path (Å) | x | y | z | Energy (eV) |
| --- | --- | --- | --- | --- |
| 0.00 | 0.594 | 0.591 | 0.820 | 0.390 |
| 0.60 | 0.580 | 0.590 | 0.826 | 0.461 |
| 1.19 | 0.534 | 0.614 | 0.841 | 0.964 |
| 1.78 | 0.483 | 0.654 | 0.860 | 1.598 |
| 2.37 | 0.441 | 0.699 | 0.880 | 1.881 |
| 2.87 | 0.415 | 0.736 | 0.899 | 1.581 |
| 3.37 | 0.395 | 0.784 | 0.916 | 0.835 |
| 3.87 | 0.387 | 0.838 | 0.929 | 0.211 |
| 4.36 | 0.394 | 0.879 | 0.941 | 0.000 |

Hop 33 takes the ion from the site of atom 8 in cell [0 0 0] to that of atom 7. At the highest image its neighbours are Nb at 2.04, Nb at 2.05, O at 2.54, O at 2.55, O at 2.82, O at 2.83 Å. The tries that converged had saddles at 0.826, 0.823 and 0.822 eV.

| Path (Å) | x | y | z | Energy (eV) |
| --- | --- | --- | --- | --- |
| 0.00 | 0.389 | 0.422 | 0.690 | 0.219 |
| 0.49 | 0.414 | 0.442 | 0.680 | 0.308 |
| 0.98 | 0.446 | 0.465 | 0.666 | 0.539 |
| 1.46 | 0.471 | 0.484 | 0.649 | 0.725 |
| 1.95 | 0.488 | 0.500 | 0.629 | 0.822 |
| 2.43 | 0.506 | 0.516 | 0.610 | 0.728 |
| 2.91 | 0.531 | 0.534 | 0.593 | 0.550 |
| 3.39 | 0.563 | 0.557 | 0.579 | 0.329 |
| 3.88 | 0.589 | 0.578 | 0.570 | 0.240 |

Hop 34 takes the ion from the site of atom 26 in cell [0 0 0] to that of atom 21. At the highest image its neighbours are Nb at 1.95, Nb at 2.23, O at 2.37, Cr at 2.42, O at 2.48, O at 2.67 Å.

| Path (Å) | x | y | z | Energy (eV) |
| --- | --- | --- | --- | --- |
| 0.00 | 0.953 | 0.947 | 0.826 | 1.240 |
| 0.50 | 0.981 | 0.901 | 0.838 | 1.413 |
| 1.00 | 1.009 | 0.856 | 0.854 | 1.759 |
| 1.53 | 1.025 | 0.816 | 0.874 | 2.206 |
| 2.05 | 1.028 | 0.782 | 0.895 | 2.466 |
| 2.58 | 1.005 | 0.733 | 0.912 | 2.247 |
| 3.10 | 0.970 | 0.684 | 0.927 | 1.550 |
| 3.62 | 0.932 | 0.642 | 0.940 | 0.649 |
| 4.14 | 0.906 | 0.620 | 0.950 | 0.318 |

Hop 35 takes the ion from the site of atom 27 in cell [0 0 1] to that of atom 25. At the highest image its neighbours are Cr at 1.76, Nb at 2.39, Nb at 2.39, O at 2.62, O at 2.62, O at 2.73 Å. The tries that converged had saddles at 2.292, 2.075 and 2.075 eV.

| Path (Å) | x | y | z | Energy (eV) |
| --- | --- | --- | --- | --- |
| 0.00 | 0.611 | 0.131 | 1.064 | 0.390 |
| 0.43 | 0.622 | 0.112 | 1.056 | 0.571 |
| 0.87 | 0.658 | 0.088 | 1.044 | 1.234 |
| 1.31 | 0.696 | 0.067 | 1.031 | 1.745 |
| 1.74 | 0.727 | 0.049 | 1.016 | 2.004 |
| 2.18 | 0.750 | 0.038 | 1.000 | 2.075 |
| 2.87 | 0.791 | 0.060 | 0.974 | 1.869 |
| 3.58 | 0.851 | 0.094 | 0.953 | 1.068 |
| 4.29 | 0.889 | 0.131 | 0.936 | 0.390 |

Hop 36 takes the ion from the site of atom 32 in cell [0 0 0] to that of atom 17. At the highest image its neighbours are Nb at 2.21, Eu at 2.24, O at 2.48, Eu at 2.52, O at 2.60, O at 2.85 Å.

| Path (Å) | x | y | z | Energy (eV) |
| --- | --- | --- | --- | --- |
| 0.00 | 0.588 | 0.586 | 0.825 | 0.318 |
| 0.57 | 0.568 | 0.550 | 0.831 | 0.558 |
| 1.15 | 0.533 | 0.490 | 0.834 | 1.764 |
| 1.73 | 0.495 | 0.417 | 0.833 | 2.473 |
| 2.22 | 0.487 | 0.340 | 0.833 | 2.202 |
| 2.71 | 0.490 | 0.263 | 0.833 | 1.668 |
| 3.19 | 0.492 | 0.186 | 0.834 | 0.876 |
| 3.68 | 0.482 | 0.116 | 0.832 | 0.196 |
| 4.18 | 0.463 | 0.067 | 0.828 | 0.000 |

Hop 37 takes the ion from the site of atom 26 in cell [−1 0 0] to that of atom 18. At the highest image its neighbours are Nb at 1.92, Cr at 2.39, O at 2.43, O at 2.47, O at 2.47, Nb at 2.55 Å. The tries that converged had saddles at 2.087, 2.087 and 2.087 eV.

| Path (Å) | x | y | z | Energy (eV) |
| --- | --- | --- | --- | --- |
| 0.00 | -0.053 | 0.950 | 0.830 | 0.390 |
| 0.65 | -0.025 | 0.935 | 0.834 | 0.486 |
| 1.31 | 0.039 | 0.891 | 0.851 | 0.976 |
| 1.95 | 0.106 | 0.859 | 0.871 | 1.632 |
| 2.59 | 0.177 | 0.843 | 0.893 | 2.087 |
| 3.05 | 0.239 | 0.840 | 0.906 | 1.731 |
| 3.51 | 0.302 | 0.845 | 0.916 | 1.011 |
| 3.96 | 0.353 | 0.859 | 0.927 | 0.476 |
| 4.41 | 0.384 | 0.875 | 0.936 | 0.317 |

Hop 38 takes the ion from the site of atom 27 in cell [0 1 1] to that of atom 18. At the highest image its neighbours are Cr at 2.11, Nb at 2.42, Nb at 2.47, O at 2.48, Cr at 2.56, O at 2.56 Å.

| Path (Å) | x | y | z | Energy (eV) |
| --- | --- | --- | --- | --- |
| 0.00 | 0.607 | 1.123 | 1.061 | 0.390 |
| 0.57 | 0.595 | 1.100 | 1.054 | 0.505 |
| 1.13 | 0.589 | 1.057 | 1.038 | 1.235 |
| 1.69 | 0.600 | 1.013 | 1.020 | 2.212 |
| 2.25 | 0.594 | 0.972 | 1.000 | 2.640 |
| 2.82 | 0.541 | 0.935 | 0.982 | 2.179 |
| 3.40 | 0.477 | 0.910 | 0.965 | 1.221 |
| 3.97 | 0.420 | 0.893 | 0.949 | 0.539 |
| 4.53 | 0.393 | 0.877 | 0.939 | 0.390 |

Hop 39 takes the ion from the site of atom 21 in cell [0 0 0] to that of atom 18. At the highest image its neighbours are Nb at 1.81, Cr at 2.19, O at 2.38, O at 2.44, Cr at 2.44, O at 2.74 Å.

| Path (Å) | x | y | z | Energy (eV) |
| --- | --- | --- | --- | --- |
| 0.00 | 0.908 | 0.615 | 0.949 | 0.390 |
| 0.51 | 0.891 | 0.627 | 0.951 | 0.441 |
| 1.01 | 0.835 | 0.648 | 0.954 | 0.855 |
| 1.51 | 0.757 | 0.669 | 0.955 | 1.578 |
| 2.02 | 0.676 | 0.696 | 0.956 | 2.237 |
| 2.53 | 0.597 | 0.735 | 0.956 | 2.554 |
| 3.14 | 0.510 | 0.789 | 0.951 | 2.156 |
| 3.75 | 0.435 | 0.841 | 0.944 | 1.575 |
| 4.38 | 0.374 | 0.885 | 0.936 | 1.240 |

Hop 40 takes the ion from the site of atom 30 in cell [0 0 0] to that of atom 16. At the highest image its neighbours are Eu at 2.19, Eu at 2.42, Eu at 2.56, O at 2.58, O at 2.59, O at 2.63 Å.

| Path (Å) | x | y | z | Energy (eV) |
| --- | --- | --- | --- | --- |
| 0.00 | 0.908 | 0.591 | 0.178 | 0.241 |
| 0.44 | 0.871 | 0.617 | 0.188 | 0.417 |
| 0.90 | 0.835 | 0.638 | 0.202 | 1.103 |
| 1.36 | 0.811 | 0.638 | 0.219 | 2.075 |
| 1.83 | 0.783 | 0.637 | 0.237 | 2.467 |
| 2.34 | 0.751 | 0.641 | 0.257 | 2.028 |
| 2.85 | 0.720 | 0.638 | 0.277 | 0.965 |
| 3.37 | 0.674 | 0.614 | 0.292 | 0.225 |
| 3.90 | 0.627 | 0.584 | 0.305 | 0.000 |

Hop 41 takes the ion from the site of atom 15 in cell [0 0 0] to that of atom 13. At the highest image its neighbours are Eu at 2.22, Eu at 2.52, Eu at 2.52, O at 2.60, O at 2.60, O at 2.63 Å.

| Path (Å) | x | y | z | Energy (eV) |
| --- | --- | --- | --- | --- |
| 0.00 | 0.397 | 0.415 | 0.435 | 0.219 |
| 0.48 | 0.355 | 0.387 | 0.447 | 0.398 |
| 0.96 | 0.312 | 0.361 | 0.461 | 0.993 |
| 1.45 | 0.280 | 0.354 | 0.480 | 2.026 |
| 1.96 | 0.250 | 0.355 | 0.500 | 2.548 |
| 2.45 | 0.222 | 0.354 | 0.519 | 2.072 |
| 2.94 | 0.190 | 0.360 | 0.538 | 1.044 |
| 3.43 | 0.146 | 0.386 | 0.553 | 0.411 |
| 3.93 | 0.103 | 0.415 | 0.565 | 0.219 |

Hop 42 takes the ion from the site of atom 14 in cell [0 0 0] to that of atom 4. At the highest image its neighbours are Nb at 1.79, O at 2.43, O at 2.60, Nb at 2.76, O at 2.77, Eu at 2.83 Å. The tries that converged had saddles at 1.775, 1.775 and 1.775 eV.

| Path (Å) | x | y | z | Energy (eV) |
| --- | --- | --- | --- | --- |
| 0.00 | 0.902 | 0.571 | 0.698 | 0.064 |
| 0.74 | 0.916 | 0.581 | 0.690 | 0.296 |
| 1.48 | 0.939 | 0.633 | 0.672 | 0.911 |
| 2.22 | 0.971 | 0.704 | 0.650 | 1.467 |
| 2.96 | 0.995 | 0.775 | 0.626 | 1.775 |
| 3.60 | 1.001 | 0.830 | 0.604 | 1.560 |
| 4.24 | 0.997 | 0.877 | 0.586 | 1.107 |
| 4.89 | 0.984 | 0.924 | 0.571 | 0.499 |
| 5.53 | 0.975 | 0.959 | 0.562 | 0.241 |

Hop 43 takes the ion from the site of atom 15 in cell [0 0 0] to that of atom 1. At the highest image its neighbours are Nb at 1.79, O at 2.44, O at 2.60, O at 2.77, Nb at 2.77, Eu at 2.82 Å. The tries that converged had saddles at 1.756, 1.756 and 1.756 eV.

| Path (Å) | x | y | z | Energy (eV) |
| --- | --- | --- | --- | --- |
| 0.00 | 0.424 | 0.427 | 0.439 | 0.071 |
| 0.75 | 0.439 | 0.419 | 0.431 | 0.284 |
| 1.50 | 0.461 | 0.368 | 0.414 | 0.899 |
| 2.25 | 0.493 | 0.296 | 0.392 | 1.455 |
| 2.99 | 0.517 | 0.225 | 0.367 | 1.756 |
| 3.64 | 0.523 | 0.168 | 0.345 | 1.536 |
| 4.30 | 0.519 | 0.121 | 0.326 | 1.074 |
| 4.94 | 0.506 | 0.075 | 0.311 | 0.470 |
| 5.58 | 0.497 | 0.041 | 0.303 | 0.219 |

Hop 44 takes the ion from the site of atom 22 in cell [1 0 0] to that of atom 3. At the highest image its neighbours are Eu at 2.19, Eu at 2.43, O at 2.53, O at 2.55, Nb at 2.57, O at 2.60 Å.

| Path (Å) | x | y | z | Energy (eV) |
| --- | --- | --- | --- | --- |
| 0.00 | 1.087 | 0.411 | 0.824 | 0.071 |
| 0.81 | 1.087 | 0.413 | 0.825 | 0.088 |
| 1.61 | 1.105 | 0.380 | 0.814 | 0.225 |
| 2.41 | 1.138 | 0.323 | 0.789 | 1.575 |
| 3.23 | 1.149 | 0.294 | 0.757 | 2.813 |
| 3.97 | 1.132 | 0.228 | 0.734 | 2.190 |
| 4.71 | 1.091 | 0.164 | 0.720 | 1.254 |
| 5.45 | 1.038 | 0.105 | 0.704 | 0.389 |
| 6.19 | 0.992 | 0.062 | 0.690 | 0.000 |

Hop 45 takes the ion from the site of atom 19 in cell [0 0 0] to that of atom 6. At the highest image its neighbours are Eu at 2.14, O at 2.49, O at 2.54, O at 2.59, Eu at 2.69, O at 2.74 Å.

| Path (Å) | x | y | z | Energy (eV) |
| --- | --- | --- | --- | --- |
| 0.00 | 0.043 | 0.062 | 0.173 | 0.240 |
| 0.55 | 0.076 | 0.092 | 0.183 | 0.546 |
| 1.09 | 0.122 | 0.136 | 0.199 | 1.401 |
| 1.63 | 0.153 | 0.181 | 0.218 | 2.608 |
| 2.18 | 0.167 | 0.225 | 0.239 | 3.368 |
| 2.74 | 0.173 | 0.268 | 0.261 | 2.582 |
| 3.31 | 0.164 | 0.321 | 0.280 | 1.278 |
| 3.88 | 0.141 | 0.375 | 0.296 | 0.535 |
| 4.44 | 0.118 | 0.416 | 0.307 | 0.317 |

Hop 46 takes the ion from the site of atom 13 in cell [0 0 0] to that of atom 9. At the highest image its neighbours are Eu at 2.19, O at 2.55, Eu at 2.59, O at 2.59, Nb at 2.59, O at 2.60 Å.

| Path (Å) | x | y | z | Energy (eV) |
| --- | --- | --- | --- | --- |
| 0.00 | 0.097 | 0.416 | 0.566 | 0.064 |
| 0.65 | 0.111 | 0.397 | 0.560 | 0.172 |
| 1.29 | 0.144 | 0.349 | 0.544 | 0.745 |
| 1.93 | 0.165 | 0.302 | 0.522 | 2.009 |
| 2.56 | 0.167 | 0.270 | 0.497 | 2.882 |
| 3.21 | 0.147 | 0.212 | 0.474 | 2.143 |
| 3.87 | 0.105 | 0.151 | 0.458 | 1.214 |
| 4.53 | 0.054 | 0.097 | 0.442 | 0.499 |
| 5.19 | 0.014 | 0.062 | 0.431 | 0.220 |

Hop 47 takes the ion from the site of atom 9 in cell [1 0 0] to that of atom 1. At the highest image its neighbours are Nb at 2.00, O at 2.41, O at 2.41, Eu at 2.61, Nb at 2.65, Eu at 2.70 Å.

| Path (Å) | x | y | z | Energy (eV) |
| --- | --- | --- | --- | --- |
| 0.00 | 1.018 | 0.056 | 0.430 | 0.071 |
| 0.66 | 0.975 | 0.084 | 0.422 | 0.363 |
| 1.33 | 0.914 | 0.126 | 0.406 | 1.074 |
| 2.00 | 0.851 | 0.154 | 0.387 | 1.836 |
| 2.67 | 0.763 | 0.161 | 0.368 | 2.436 |
| 3.31 | 0.678 | 0.154 | 0.353 | 1.850 |
| 3.95 | 0.611 | 0.127 | 0.335 | 1.068 |
| 4.60 | 0.550 | 0.086 | 0.319 | 0.376 |
| 5.27 | 0.505 | 0.056 | 0.311 | 0.065 |

Hop 48 takes the ion from the site of atom 19 in cell [0 0 0] to that of atom 1. At the highest image its neighbours are Eu at 2.25, O at 2.42, O at 2.50, O at 2.53, Nb at 2.56, O at 2.59 Å.

| Path (Å) | x | y | z | Energy (eV) |
| --- | --- | --- | --- | --- |
| 0.00 | 0.044 | 0.057 | 0.173 | 0.071 |
| 0.70 | 0.057 | 0.065 | 0.177 | 0.166 |
| 1.38 | 0.124 | 0.101 | 0.194 | 1.083 |
| 2.06 | 0.197 | 0.132 | 0.216 | 2.523 |
| 2.74 | 0.258 | 0.149 | 0.241 | 3.534 |
| 3.39 | 0.327 | 0.142 | 0.264 | 2.700 |
| 4.05 | 0.396 | 0.117 | 0.281 | 1.573 |
| 4.71 | 0.459 | 0.081 | 0.297 | 0.683 |
| 5.36 | 0.506 | 0.053 | 0.309 | 0.318 |

A hop's forward barrier is its saddle less its start, and its backward one the saddle less its end. The last column is the furthest that any other atom ends from where it began, which is large when the hop rearranges its surroundings.

| Hop | Length (Å) | Start (eV) | Saddle (eV) | End (eV) | Forward (eV) | Back (eV) | Steps | Others move (Å) |
| --- | --- | --- | --- | --- | --- | --- | --- | --- |
| 1 | 2.45 | 0.318 | 0.390 | 0.390 | 0.073 | 0.000 | 42 | 0.22 |
| 2 | 2.47 | 0.071 | 0.091 | 0.064 | 0.020 | 0.027 | 39 | 0.36 |
| 3 | 2.57 | 1.240 | 2.910 | 1.240 | 1.670 | 1.670 | 58 | 0.45 |
| 4 | 2.69 | 0.064 | 1.018 | 0.218 | 0.954 | 0.799 | 119 | 0.98 |
| 5 | 2.69 | 0.071 | 1.116 | 0.241 | 1.046 | 0.876 | 65 | 1.01 |
| 6 | 2.70 | 0.317 | 0.939 | 0.000 | 0.621 | 0.938 | 69 | 0.51 |
| 7 | 2.71 | 0.071 | 1.440 | 0.071 | 1.369 | 1.369 | 99 | 1.02 |
| 8 | 2.71 | 0.064 | 1.432 | 0.064 | 1.369 | 1.369 | 112 | 0.99 |
| 9 | 2.71 | 0.318 | 1.521 | 0.317 | 1.203 | 1.203 | 56 | 0.51 |
| 10 | 2.72 | 0.318 | 0.766 | 0.000 | 0.448 | 0.766 | 71 | 0.57 |
| 11 | 2.73 | 1.240 | 2.080 | 1.241 | 0.839 | 0.839 | 48 | 0.43 |
| 12 | 2.75 | 1.240 | 2.012 | 0.390 | 0.772 | 1.622 | 61 | 1.06 |
| 13 | 2.79 | 0.241 | 1.170 | 0.241 | 0.929 | 0.929 | 72 | 0.47 |
| 14 | 2.79 | 0.218 | 1.149 | 0.220 | 0.931 | 0.929 | 74 | 0.47 |
| 15 | 2.81 | 0.001 | 1.498 | 0.000 | 1.498 | 1.498 | 73 | 0.52 |
| 16 | 2.81 | 0.064 | 0.861 | 0.219 | 0.797 | 0.642 | 106 | 0.95 |
| 17 | 2.82 | 0.071 | 0.914 | 0.240 | 0.843 | 0.674 | 117 | 0.97 |
| 18 | 2.82 | 0.390 | 2.234 | 1.240 | 1.845 | 0.994 | 63 | 1.10 |
| 19 | 2.82 | 0.241 | 0.822 | 0.218 | 0.581 | 0.603 | 78 | 0.60 |
| 20 | 2.83 | 0.390 | 2.322 | 1.241 | 1.931 | 1.081 | 71 | 1.04 |
| 21 | 2.87 | 0.072 | 2.051 | 0.318 | 1.979 | 1.733 | 67 | 0.85 |
| 22 | 2.88 | 0.002 | 1.585 | 1.241 | 1.583 | 0.344 | 77 | 0.60 |
| 23 | 2.88 | 0.064 | 1.993 | 0.064 | 1.929 | 1.928 | 77 | 0.81 |
| 24 | 2.91 | 0.390 | 2.638 | 1.241 | 2.248 | 1.397 | 64 | 1.06 |
| 25 | 2.91 | 0.220 | 2.691 | 0.219 | 2.471 | 2.472 | 59 | 0.44 |
| 26 | 2.92 | 0.239 | 2.580 | 0.002 | 2.341 | 2.578 | 48 | 0.50 |
| 27 | 2.94 | 1.240 | 2.879 | 1.241 | 1.639 | 1.638 | 53 | 0.45 |
| 28 | 2.96 | 1.240 | 2.041 | 0.001 | 0.801 | 2.041 | 63 | 0.50 |
| 29 | 2.97 | 0.071 | 1.536 | 0.241 | 1.465 | 1.296 | 59 | 0.87 |
| 30 | 2.98 | 0.390 | 2.176 | 0.390 | 1.786 | 1.786 | 89 | 1.18 |
| 31 | 2.98 | 0.064 | 1.540 | 0.219 | 1.477 | 1.321 | 69 | 0.84 |
| 32 | 2.98 | 0.390 | 1.881 | 0.000 | 1.490 | 1.881 | 76 | 0.98 |
| 33 | 3.01 | 0.219 | 0.822 | 0.240 | 0.603 | 0.582 | 61 | 0.44 |
| 34 | 3.01 | 1.240 | 2.466 | 0.318 | 1.226 | 2.148 | 55 | 0.56 |
| 35 | 3.01 | 0.390 | 2.075 | 0.390 | 1.684 | 1.685 | 116 | 1.07 |
| 36 | 3.02 | 0.318 | 2.473 | 0.000 | 2.155 | 2.472 | 80 | 0.51 |
| 37 | 3.02 | 0.390 | 2.087 | 0.317 | 1.696 | 1.770 | 80 | 1.07 |
| 38 | 3.05 | 0.390 | 2.640 | 0.390 | 2.250 | 2.250 | 84 | 1.07 |
| 39 | 3.06 | 0.390 | 2.554 | 1.240 | 2.164 | 1.314 | 65 | 1.18 |
| 40 | 3.15 | 0.241 | 2.467 | 0.000 | 2.226 | 2.467 | 63 | 0.51 |
| 41 | 3.20 | 0.219 | 2.548 | 0.219 | 2.329 | 2.329 | 47 | 0.44 |
| 42 | 3.21 | 0.064 | 1.775 | 0.241 | 1.711 | 1.534 | 93 | 0.81 |
| 43 | 3.22 | 0.071 | 1.756 | 0.219 | 1.685 | 1.537 | 81 | 0.79 |
| 44 | 3.31 | 0.071 | 2.813 | 0.000 | 2.743 | 2.813 | 388 | 0.87 |
| 45 | 3.32 | 0.240 | 3.368 | 0.317 | 3.127 | 3.050 | 62 | 0.44 |
| 46 | 3.34 | 0.064 | 2.882 | 0.220 | 2.818 | 2.662 | 74 | 0.84 |
| 47 | 3.43 | 0.071 | 2.436 | 0.065 | 2.366 | 2.371 | 56 | 0.93 |
| 48 | 3.52 | 0.071 | 3.534 | 0.318 | 3.463 | 3.217 | 84 | 0.88 |

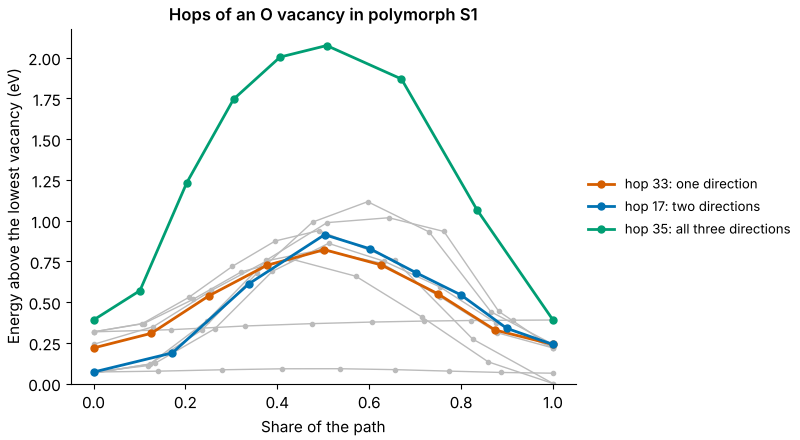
The energy along the ten lowest hops of an O vacancy in polymorph S1, and 1 more that opens a way across, with a point for each image of the band. The coloured ones are those that first open a way across the crystal.

The ends also give a vacancy's energy on each kind of site. Where the lowest and highest differ, the vacancy can relax in more than one way.

| Atoms | Lowest end (eV) | Highest end (eV) |
| --- | --- | --- |
| 22, 24, 30 and 32 | 0.000 | 0.002 |
| 2, 4, 9 and 11 | 0.064 | 0.065 |
| 1, 3, 10 and 12 | 0.071 | 0.072 |
| 5, 7, 13 and 15 | 0.218 | 0.220 |
| 6, 8, 14 and 16 | 0.239 | 0.241 |
| 17, 19, 26 and 28 | 0.317 | 0.318 |
| 18, 20, 25 and 27 | 0.390 | 0.390 |
| 21, 23, 29 and 31 | 1.240 | 1.241 |

An easy hop may only rattle a vacancy between two sites. So the hops and their copies under the symmetry were added in order of their saddles, until they joined a site to its own image in another cell. That saddle, measured from the lowest vacancy, is the barrier to crossing the crystal.

| Crosses | Barrier (eV) | Set by hop |
| --- | --- | --- |
| along [1 0 0] | 0.822 | 33 |
| within the (0 0 1) planes | 0.914 | 17 |
| in all three directions | 2.075 | 35 |

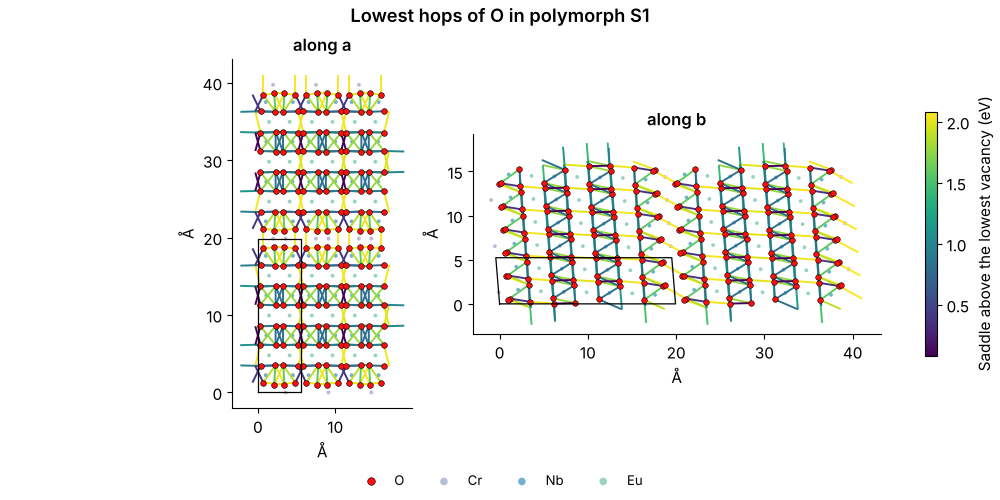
The O sites of polymorph S1 (outlined) and the hops between them whose saddles lie at most 2.07 eV above the lowest vacancy, drawn as straight lines and coloured by that height. They cross the crystal in all three directions. The black outline is the smallest cell (a, b, c = 5.25, 5.54, 19.93 Å; α, β, γ = 90°, 95°, 90°), whose axes needn't be the conventional cell's. Hops that overlap in projection may lie at different depths.

A vacancy's strain and charge reach its images, so the limiting hops were found again in 4×3×1 cells (576 sites, 16.6 Å wide). The largest of the changes in a hop's forward barrier, its backward barrier and its saddle's height above the band's lowest point is taken as the error, or 0.01 eV if it's less.

| Hop | The band's energies in the larger box (eV) | Forward and back there (eV) | In the first box (eV) |
| --- | --- | --- | --- |
| 17 | 0.000, 0.052, 0.265, 0.654, 0.856, 0.734, 0.558, 0.329, 0.174 | 0.856, 0.682 | 0.843, 0.674 |
| 33 | 0.000, 0.065, 0.240, 0.408, 0.537, 0.596, 0.442, 0.165, -0.001 | 0.596, 0.597 | 0.603, 0.582 |
| 35 | 0.000, 0.348, 1.146, 1.579, 1.693, 1.578, 1.138, 0.339, 0.000 | 1.693, 1.693 | 1.684, 1.685 |

An O vacancy crosses the crystal along [1 0 0] over 0.82 ± 0.02 eV, within the (0 0 1) planes over 0.91 ± 0.01 eV and in all three directions over 2.07 ± 0.01 eV. The error is the change in the limiting hop's own barrier in a larger box,
  though a way in more directions may need an earlier row's hop too, and share its error. It leaves out any change in that hop's height above the lowest vacancy, and the potential's own error.

With no vacancies put in, no diffusion of O through the framework was resolved in 40 ps at up to 2225 K.

### Hops of an Eu vacancy

Taking out one Eu ion leaves a cell of charge -3, by the nominal charges, and that was given to the potential. The box was 3×2×1 cells, with 288 sites and a width of 11.1 Å. All energies are differences at one charge. In P2/c the cell's 6 Eu sites are of 2 kinds, with 11 distinct hops of up to 6.5 Å. All were calculated. A longer hop, or a way through another element's sites, can be easier, so the barriers below are upper bounds in that respect.

For each hop both ends were relaxed, and a band of seven images between them was relaxed with its highest image climbing to the saddle, until no nudged force was over 0.03 eV/Å. Each band follows, with the moving ion's fractional coordinates. Energies are measured from the lowest point of all the bands, which is the vacancy's lowest form and can lie between two sites. A band can settle on a ridge or fail to converge, so those that failed, and those within 0.25 eV of the highest crossing, were tried twice more from other starts. The lowest is kept.

Hop 1 takes the ion from the site of atom 48 in cell [0 0 0] to that of atom 47. At the highest image its neighbours are O at 2.07, O at 2.12, O at 2.24, O at 2.36, O at 2.98, O at 3.02 Å. The tries that converged had saddles at 2.500, 2.494 and 2.501 eV.

| Path (Å) | x | y | z | Energy (eV) |
| --- | --- | --- | --- | --- |
| 0.00 | 0.760 | 0.274 | 0.241 | 0.000 |
| 0.84 | 0.706 | 0.340 | 0.242 | 0.559 |
| 1.67 | 0.642 | 0.443 | 0.243 | 1.751 |
| 2.50 | 0.580 | 0.567 | 0.237 | 2.494 |
| 3.02 | 0.514 | 0.608 | 0.238 | 2.275 |
| 3.52 | 0.437 | 0.638 | 0.239 | 1.637 |
| 4.02 | 0.367 | 0.670 | 0.241 | 0.835 |
| 4.53 | 0.313 | 0.707 | 0.242 | 0.187 |
| 5.04 | 0.284 | 0.730 | 0.242 | 0.000 |

Hop 2 takes the ion from the site of atom 45 in cell [0 0 0] to that of atom 43. At the highest image its neighbours are O at 2.08, O at 2.09, O at 2.40, O at 2.54, O at 2.61, O at 2.77 Å. The tries that converged had saddles at 2.764, 2.767 and 2.762 eV.

| Path (Å) | x | y | z | Energy (eV) |
| --- | --- | --- | --- | --- |
| 0.00 | 0.263 | 0.727 | 0.500 | 0.109 |
| 0.62 | 0.296 | 0.692 | 0.500 | 0.392 |
| 1.26 | 0.352 | 0.636 | 0.497 | 1.191 |
| 1.92 | 0.430 | 0.579 | 0.496 | 2.151 |
| 2.58 | 0.517 | 0.512 | 0.500 | 2.762 |
| 3.20 | 0.585 | 0.436 | 0.505 | 2.162 |
| 3.83 | 0.649 | 0.373 | 0.504 | 1.253 |
| 4.48 | 0.702 | 0.312 | 0.500 | 0.435 |
| 5.14 | 0.737 | 0.273 | 0.500 | 0.109 |

Hop 3 takes the ion from the site of atom 45 in cell [0 −1 0] to that of atom 43. At the highest image its neighbours are O at 2.12, O at 2.13, O at 2.32, O at 2.37, O at 2.89, O at 2.95 Å. The tries that converged had saddles at 3.776, 3.777 and 3.777 eV.

| Path (Å) | x | y | z | Energy (eV) |
| --- | --- | --- | --- | --- |
| 0.00 | 0.258 | -0.255 | 0.501 | 0.109 |
| 0.70 | 0.282 | -0.209 | 0.501 | 0.612 |
| 1.41 | 0.327 | -0.121 | 0.503 | 2.013 |
| 2.11 | 0.388 | -0.033 | 0.502 | 3.005 |
| 2.81 | 0.499 | 0.014 | 0.500 | 3.776 |
| 3.49 | 0.611 | 0.056 | 0.498 | 2.956 |
| 4.16 | 0.675 | 0.135 | 0.497 | 1.886 |
| 4.83 | 0.720 | 0.215 | 0.498 | 0.562 |
| 5.51 | 0.742 | 0.255 | 0.499 | 0.110 |

Hop 4 takes the ion from the site of atom 48 in cell [0 1 0] to that of atom 47. At the highest image its neighbours are O at 2.11, O at 2.14, O at 2.24, O at 2.61, O at 2.63, O at 2.78 Å. The tries that converged had saddles at 3.855, 3.855 and 3.896 eV.

| Path (Å) | x | y | z | Energy (eV) |
| --- | --- | --- | --- | --- |
| 0.00 | 0.768 | 1.256 | 0.241 | 0.000 |
| 0.62 | 0.749 | 1.239 | 0.241 | 0.297 |
| 1.23 | 0.696 | 1.188 | 0.242 | 1.487 |
| 1.87 | 0.614 | 1.132 | 0.243 | 3.072 |
| 2.50 | 0.509 | 1.093 | 0.245 | 3.855 |
| 3.28 | 0.405 | 1.015 | 0.247 | 3.180 |
| 4.06 | 0.354 | 0.910 | 0.247 | 2.290 |
| 4.83 | 0.310 | 0.808 | 0.244 | 0.723 |
| 5.60 | 0.280 | 0.744 | 0.242 | 0.000 |

Hop 5 takes the ion from the site of atom 46 in cell [0 0 0] to that of atom 43. At the highest image its neighbours are O at 2.16, O at 2.23, O at 2.24, O at 2.32, O at 2.45, O at 2.46 Å.

| Path (Å) | x | y | z | Energy (eV) |
| --- | --- | --- | --- | --- |
| 0.00 | 0.725 | 0.261 | 0.759 | 0.108 |
| 0.90 | 0.724 | 0.287 | 0.736 | 1.149 |
| 1.79 | 0.728 | 0.308 | 0.696 | 3.891 |
| 2.70 | 0.732 | 0.308 | 0.655 | 4.372 |
| 3.64 | 0.737 | 0.282 | 0.632 | 4.293 |
| 4.59 | 0.745 | 0.306 | 0.608 | 4.373 |
| 5.53 | 0.747 | 0.308 | 0.566 | 4.000 |
| 6.46 | 0.752 | 0.287 | 0.524 | 1.151 |
| 7.39 | 0.753 | 0.261 | 0.501 | 0.000 |

Hop 6 takes the ion from the site of atom 43 in cell [−1 0 0] to that of atom 43. At the highest image its neighbours are O at 2.14, O at 2.14, O at 2.20, O at 2.21, O at 2.70, O at 2.71 Å.

| Path (Å) | x | y | z | Energy (eV) |
| --- | --- | --- | --- | --- |
| 0.00 | -0.250 | 0.259 | 0.500 | 0.108 |
| 0.85 | -0.175 | 0.272 | 0.501 | 1.019 |
| 1.72 | -0.039 | 0.282 | 0.499 | 3.940 |
| 2.59 | 0.112 | 0.278 | 0.499 | 5.711 |
| 3.48 | 0.249 | 0.266 | 0.500 | 6.091 |
| 4.35 | 0.381 | 0.277 | 0.500 | 5.751 |
| 5.22 | 0.531 | 0.282 | 0.501 | 4.103 |
| 6.10 | 0.670 | 0.273 | 0.499 | 1.122 |
| 6.98 | 0.750 | 0.258 | 0.500 | 0.108 |

Hop 7 takes the ion from the site of atom 44 in cell [−1 0 0] to that of atom 44. At the highest image its neighbours are O at 2.12, O at 2.15, O at 2.18, O at 2.20, O at 2.68, O at 2.75 Å.

| Path (Å) | x | y | z | Energy (eV) |
| --- | --- | --- | --- | --- |
| 0.00 | -0.772 | 0.740 | 0.759 | 0.000 |
| 0.84 | -0.695 | 0.726 | 0.761 | 0.930 |
| 1.68 | -0.562 | 0.717 | 0.758 | 3.750 |
| 2.53 | -0.416 | 0.723 | 0.758 | 5.603 |
| 3.40 | -0.280 | 0.733 | 0.759 | 6.002 |
| 4.25 | -0.149 | 0.720 | 0.760 | 5.670 |
| 5.11 | -0.004 | 0.717 | 0.761 | 4.084 |
| 5.98 | 0.138 | 0.727 | 0.758 | 1.147 |
| 6.87 | 0.226 | 0.742 | 0.759 | 0.000 |

Hop 8 takes the ion from the site of atom 45 in cell [0 −1 0] to that of atom 45. At the highest image its neighbours are O at 2.16, O at 2.16, O at 2.18, O at 2.18, O at 2.61, O at 2.61 Å.

| Path (Å) | x | y | z | Energy (eV) |
| --- | --- | --- | --- | --- |
| 0.00 | 0.250 | -0.258 | 0.500 | 0.109 |
| 0.84 | 0.250 | -0.179 | 0.500 | 1.146 |
| 1.69 | 0.250 | -0.048 | 0.500 | 3.923 |
| 2.56 | 0.250 | 0.095 | 0.500 | 6.274 |
| 3.43 | 0.250 | 0.232 | 0.500 | 7.273 |
| 4.32 | 0.250 | 0.373 | 0.500 | 6.339 |
| 5.21 | 0.250 | 0.518 | 0.500 | 4.104 |
| 6.10 | 0.250 | 0.654 | 0.500 | 1.260 |
| 7.00 | 0.250 | 0.742 | 0.500 | 0.109 |

Hop 9 takes the ion from the site of atom 44 in cell [0 −1 0] to that of atom 44. At the highest image its neighbours are O at 2.14, O at 2.15, O at 2.17, O at 2.18, O at 2.59, O at 2.61 Å.

| Path (Å) | x | y | z | Energy (eV) |
| --- | --- | --- | --- | --- |
| 0.00 | 0.226 | -0.259 | 0.759 | 0.000 |
| 0.85 | 0.223 | -0.174 | 0.758 | 1.197 |
| 1.69 | 0.220 | -0.043 | 0.758 | 3.959 |
| 2.52 | 0.225 | 0.092 | 0.758 | 6.116 |
| 3.34 | 0.228 | 0.221 | 0.759 | 6.996 |
| 4.26 | 0.231 | 0.366 | 0.760 | 6.171 |
| 5.17 | 0.231 | 0.515 | 0.760 | 4.005 |
| 6.07 | 0.230 | 0.652 | 0.760 | 1.131 |
| 6.97 | 0.226 | 0.741 | 0.759 | 0.000 |

Hop 10 takes the ion from the site of atom 46 in cell [0 0 0] to that of atom 45. At the highest image its neighbours are O at 2.15, O at 2.16, O at 2.30, O at 2.31, O at 2.31, O at 2.32 Å.

| Path (Å) | x | y | z | Energy (eV) |
| --- | --- | --- | --- | --- |
| 0.00 | 0.728 | 0.262 | 0.758 | 0.109 |
| 1.17 | 0.718 | 0.300 | 0.741 | 1.274 |
| 2.34 | 0.694 | 0.359 | 0.699 | 4.605 |
| 3.51 | 0.628 | 0.417 | 0.654 | 6.815 |
| 4.66 | 0.492 | 0.501 | 0.628 | 8.041 |
| 5.81 | 0.354 | 0.586 | 0.602 | 6.776 |
| 6.97 | 0.285 | 0.643 | 0.558 | 4.534 |
| 8.13 | 0.262 | 0.701 | 0.516 | 1.150 |
| 9.30 | 0.249 | 0.737 | 0.501 | 0.001 |

Hop 11 takes the ion from the site of atom 44 in cell [1 −1 0] to that of atom 43. At the highest image its neighbours are O at 2.18, O at 2.20, O at 2.24, O at 2.37, O at 2.38, O at 2.68 Å.

| Path (Å) | x | y | z | Energy (eV) |
| --- | --- | --- | --- | --- |
| 0.00 | 1.221 | -0.256 | 0.756 | 0.109 |
| 1.45 | 1.225 | -0.250 | 0.747 | 1.674 |
| 2.91 | 1.213 | -0.249 | 0.712 | 5.394 |
| 4.36 | 1.176 | -0.266 | 0.649 | 7.061 |
| 5.81 | 1.134 | -0.243 | 0.636 | 7.957 |
| 7.28 | 0.961 | -0.161 | 0.595 | 9.780 |
| 9.42 | 0.822 | 0.080 | 0.538 | 6.875 |
| 11.57 | 0.755 | 0.199 | 0.513 | 2.904 |
| 13.72 | 0.756 | 0.256 | 0.502 | 0.001 |

A hop's forward barrier is its saddle less its start, and its backward one the saddle less its end. The last column is the furthest that any other atom ends from where it began, which is large when the hop rearranges its surroundings.

| Hop | Length (Å) | Start (eV) | Saddle (eV) | End (eV) | Forward (eV) | Back (eV) | Steps | Others move (Å) |
| --- | --- | --- | --- | --- | --- | --- | --- | --- |
| 1 | 3.74 | 0.000 | 2.494 | 0.000 | 2.493 | 2.493 | 90 | 0.28 |
| 2 | 3.74 | 0.109 | 2.762 | 0.109 | 2.653 | 2.654 | 81 | 0.28 |
| 3 | 3.89 | 0.109 | 3.776 | 0.110 | 3.667 | 3.666 | 83 | 0.34 |
| 4 | 3.89 | 0.000 | 3.855 | 0.000 | 3.855 | 3.855 | 72 | 0.35 |
| 5 | 5.17 | 0.108 | 4.373 | 0.000 | 4.265 | 4.373 | 105 | 0.36 |
| 6 | 5.25 | 0.108 | 6.091 | 0.108 | 5.982 | 5.982 | 82 | 0.30 |
| 7 | 5.25 | 0.000 | 6.002 | 0.000 | 6.001 | 6.001 | 71 | 0.31 |
| 8 | 5.54 | 0.109 | 7.273 | 0.109 | 7.164 | 7.164 | 70 | 0.28 |
| 9 | 5.54 | 0.000 | 6.996 | 0.000 | 6.996 | 6.996 | 68 | 0.28 |
| 10 | 6.16 | 0.109 | 8.041 | 0.001 | 7.932 | 8.040 | 98 | 0.31 |
| 11 | 6.25 | 0.109 | 9.780 | 0.001 | 9.671 | 9.779 | 228 | 0.28 |

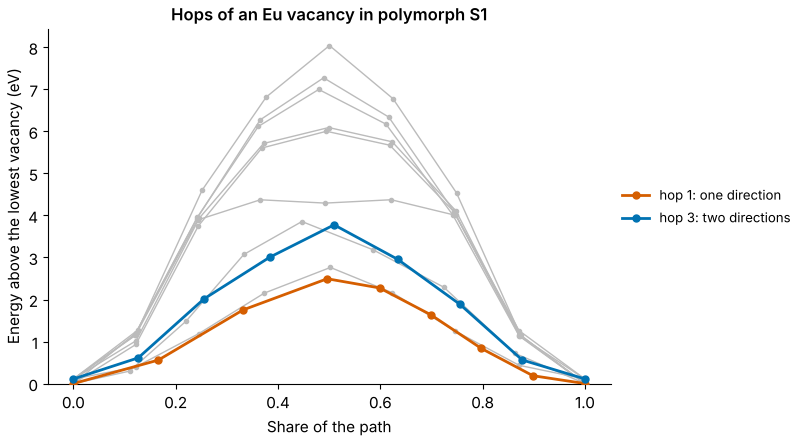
The energy along the ten lowest hops of an Eu vacancy in polymorph S1, with a point for each image of the band. The coloured ones are those that first open a way across the crystal.

The ends also give a vacancy's energy on each kind of site. Where the lowest and highest differ, the vacancy can relax in more than one way.

| Atoms | Lowest end (eV) | Highest end (eV) |
| --- | --- | --- |
| 44, 46, 47 and 48 | 0.000 | 0.001 |
| 43 and 45 | 0.108 | 0.110 |

An easy hop may only rattle a vacancy between two sites. So the hops and their copies under the symmetry were added in order of their saddles, until they joined a site to its own image in another cell. That saddle, measured from the lowest vacancy, is the barrier to crossing the crystal.

| Crosses | Barrier (eV) | Set by hop |
| --- | --- | --- |
| along [1 0 0] | 2.494 | 1 |
| within the (0 0 1) planes | 3.776 | 3 |

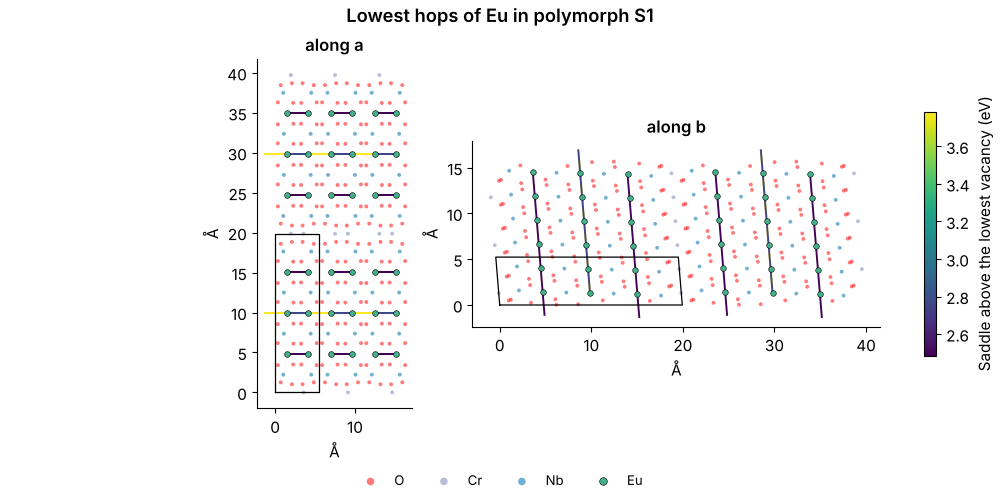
The Eu sites of polymorph S1 (outlined) and the hops between them whose saddles lie at most 3.78 eV above the lowest vacancy, drawn as straight lines and coloured by that height. They cross the crystal within the (0 0 1) planes. The black outline is the smallest cell (a, b, c = 5.25, 5.54, 19.93 Å; α, β, γ = 90°, 95°, 90°), whose axes needn't be the conventional cell's. Hops that overlap in projection may lie at different depths.

A vacancy's strain and charge reach its images, so the limiting hops were found again in 4×3×1 cells (576 sites, 16.6 Å wide). The largest of the changes in a hop's forward barrier, its backward barrier and its saddle's height above the band's lowest point is taken as the error, or 0.01 eV if it's less.

| Hop | The band's energies in the larger box (eV) | Forward and back there (eV) | In the first box (eV) |
| --- | --- | --- | --- |
| 1 | 0.000, 0.307, 1.108, 2.108, 2.536, 2.218, 1.265, 0.311, -0.001 | 2.536, 2.537 | 2.493, 2.493 |
| 3 | 0.000, 0.247, 1.218, 2.260, 3.055, 3.663, 2.529, 0.857, 0.001 | 3.663, 3.662 | 3.667, 3.666 |

An Eu vacancy crosses the crystal along [1 0 0] over 2.49 ± 0.04 eV and within the (0 0 1) planes over 3.78 ± 0.01 eV. The error is the change in the limiting hop's own barrier in a larger box,
  though a way in more directions may need an earlier row's hop too, and share its error. It leaves out any change in that hop's height above the lowest vacancy, and the potential's own error. No chain of the hops tried crosses it in the third direction.

With no vacancies put in, no diffusion of Eu through the framework was resolved in 40 ps at up to 2225 K.

### Hops of a Cr vacancy

Taking out one Cr ion leaves a cell of charge -3, by the nominal charges, and that was given to the potential. The box was 3×2×1 cells, with 288 sites and a width of 11.1 Å. All energies are differences at one charge. In P2/c the cell's 2 Cr sites are of 1 kind, with 4 distinct hops of up to 6.5 Å. All were calculated. A longer hop, or a way through another element's sites, can be easier, so the barriers below are upper bounds in that respect.

For each hop both ends were relaxed, and a band of seven images between them was relaxed with its highest image climbing to the saddle, until no nudged force was over 0.03 eV/Å. Each band follows, with the moving ion's fractional coordinates. Energies are measured from the lowest point of all the bands, which is the vacancy's lowest form and can lie between two sites. A band can settle on a ridge or fail to converge, so those that failed, and those within 0.25 eV of the highest crossing, were tried twice more from other starts. The lowest is kept.

Hop 2 takes the ion from the site of atom 34 in cell [0 −1 1] to that of atom 33. At the highest image its neighbours are O at 1.86, O at 1.86, O at 2.02, O at 2.02, O at 2.38, O at 2.38 Å. The tries that converged had saddles at 3.462, 3.367 and 3.366 eV.

| Path (Å) | x | y | z | Energy (eV) |
| --- | --- | --- | --- | --- |
| 0.00 | 0.250 | -0.353 | 1.000 | 0.000 |
| 0.83 | 0.299 | -0.265 | 1.006 | 1.663 |
| 1.66 | 0.366 | -0.145 | 1.013 | 2.364 |
| 2.50 | 0.405 | -0.056 | 1.008 | 2.887 |
| 3.31 | 0.499 | -0.001 | 1.000 | 3.366 |
| 4.16 | 0.596 | 0.057 | 0.992 | 2.880 |
| 4.99 | 0.635 | 0.146 | 0.987 | 2.348 |
| 5.82 | 0.701 | 0.265 | 0.994 | 1.641 |
| 6.65 | 0.749 | 0.354 | 1.000 | 0.000 |

Hop 3 takes the ion from the site of atom 33 in cell [−1 0 0] to that of atom 33. At the highest image its neighbours are O at 1.79, O at 1.83, O at 1.89, O at 1.98, O at 2.57, Nb at 2.70 Å.

| Path (Å) | x | y | z | Energy (eV) |
| --- | --- | --- | --- | --- |
| 0.00 | -0.252 | 0.353 | 1.000 | 0.000 |
| 1.08 | -0.144 | 0.287 | 1.004 | 2.018 |
| 2.15 | 0.009 | 0.192 | 1.005 | 3.454 |
| 3.24 | 0.166 | 0.131 | 1.001 | 3.644 |
| 4.33 | 0.265 | 0.103 | 1.000 | 2.908 |
| 5.42 | 0.414 | 0.146 | 1.002 | 4.185 |
| 6.36 | 0.536 | 0.205 | 0.994 | 2.901 |
| 7.31 | 0.660 | 0.294 | 0.996 | 1.806 |
| 8.25 | 0.750 | 0.353 | 1.000 | 0.001 |

A hop's forward barrier is its saddle less its start, and its backward one the saddle less its end. The last column is the furthest that any other atom ends from where it began, which is large when the hop rearranges its surroundings.

| Hop | Length (Å) | Start (eV) | Saddle (eV) | End (eV) | Forward (eV) | Back (eV) | Steps | Others move (Å) |
| --- | --- | --- | --- | --- | --- | --- | --- | --- |
| 1 | 3.08 | did not converge |  |  |  |  |  |  |
| 2 | 4.73 | 0.000 | 3.366 | 0.000 | 3.366 | 3.366 | 127 | 0.26 |
| 3 | 5.25 | 0.000 | 4.185 | 0.001 | 4.185 | 4.184 | 146 | 0.29 |
| 4 | 5.54 | did not converge |  |  |  |  |  |  |

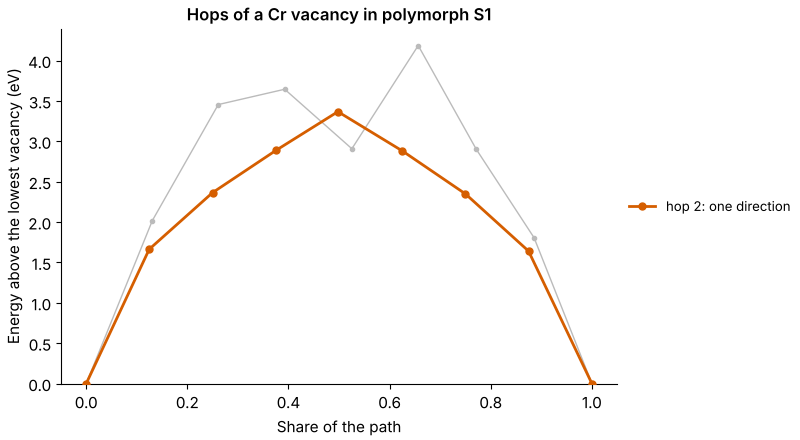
The energy along 2 hops of a Cr vacancy in polymorph S1, with a point for each image of the band. The coloured ones are those that first open a way across the crystal.

The ends also give a vacancy's energy on each kind of site. Where the lowest and highest differ, the vacancy can relax in more than one way.

| Atoms | Lowest end (eV) | Highest end (eV) |
| --- | --- | --- |
| 33 and 34 | 0.000 | 0.001 |

An easy hop may only rattle a vacancy between two sites. So the hops and their copies under the symmetry were added in order of their saddles, until they joined a site to its own image in another cell. That saddle, measured from the lowest vacancy, is the barrier to crossing the crystal.

| Crosses | Barrier (eV) | Set by hop |
| --- | --- | --- |
| along [1 0 0] | 3.366 | 2 |

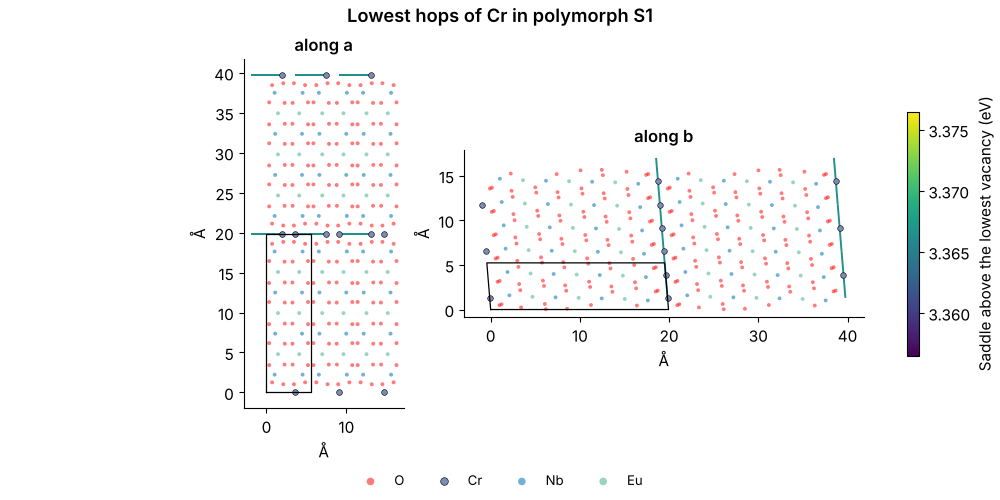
The Cr sites of polymorph S1 (outlined) and the hops between them whose saddles lie at most 3.37 eV above the lowest vacancy, drawn as straight lines and coloured by that height. They cross the crystal along [1 0 0]. The black outline is the smallest cell (a, b, c = 5.25, 5.54, 19.93 Å; α, β, γ = 90°, 95°, 90°), whose axes needn't be the conventional cell's. Hops that overlap in projection may lie at different depths.

A vacancy's strain and charge reach its images, so the limiting hop was found again in 4×3×1 cells (576 sites, 16.6 Å wide). The largest of the changes in a hop's forward barrier, its backward barrier and its saddle's height above the band's lowest point is taken as the error, or 0.01 eV if it's less.

| Hop | The band's energies in the larger box (eV) | Forward and back there (eV) | In the first box (eV) |
| --- | --- | --- | --- |
| 2 | 0.000, 1.028, 1.809, 2.412, 2.811, 3.259, 2.662, 2.087, 0.001 | 3.259, 3.259 | 3.366, 3.366 |

A Cr vacancy crosses the crystal along [1 0 0] over 3.37 ± 0.11 eV. The error is the change in the limiting hop's own barrier in a larger box,
  though a way in more directions may need an earlier row's hop too, and share its error. It leaves out any change in that hop's height above the lowest vacancy, and the potential's own error. The barrier in another direction isn't known, as the bands that would join the sites that way did not converge. Of the 4 bands, 2 did not converge and are left out, so an easier way may exist.

With no vacancies put in, no diffusion of Cr through the framework was resolved in 40 ps at up to 2225 K.

The runs with vacancies failed.

The potential refused 5 configurations in the runs with vacancies, and what depended on them is left out.

## Field gradients at the nuclei of Eu3Nb4CrO16, polymorph S1

A nucleus with a spin above 1/2 isn't spherical, so its energy depends on its direction in the gradient of the electric field at its site. That gradient is a traceless tensor, zero at a cubic site, and comes mostly from the atom's own p and d electrons close to the nucleus. It is therefore a sensitive mark of how a site is bonded. Its principal values are ordered so that |Vxx| ≤ |Vyy| ≤ |Vzz|, and it is described by Vzz and the asymmetry η = |Vxx − Vyy|/|Vzz|. The sign of Vzz means little where η is near 1.

VASP finds the tensor from the all-electron density that the PAW method rebuilds inside each atom. The structures are held as they were relaxed in r²SCAN+rVV10, and the dispersion term, which hardly touches the density, is left out here. Each run is made in r²SCAN+U and again in LAK, a meta-GGA of another design, and the difference is the error bar. Each functional has its own zero of total energy, so the two energies can't be compared. The bar shows how far a value hangs on the functional, and leaves out the error of the structure, vibrations and spin–orbit coupling. Like atoms' values are averaged. A gradient under 0.005×10²¹ V/m² is within the numerical noise, and gets no η or coupling.

The coupling C_Q = eQVzz/h sets the levels of H = h C_Q [3Iz² − I(I + 1) + η(Ix² − Iy²)]/(4I(2I − 1)), whose transitions in no magnetic field are the lines of quadrupole resonance. Nuclear constants, which are inputs: ¹⁷O, spin 5/2, Q = -25.6 mb; ⁵³Cr, spin 3/2, Q = -150 mb; ⁹³Nb, spin 9/2, Q = -320 mb.

In a magnet, the spin density at and around a nucleus gives it a field. The contact part has a share from the valence electrons and one from the core, which their exchange polarises. VASP estimates the core's share afterwards, and in PBE whatever the valence's functional. The field at an ion with a large moment also hangs strongly on how exchange is treated, so it is far less sure than the change between two meta-GGAs says. The core here is only what the PAW file freezes, so a semicore s shell that the file treats as valence counts in the valence share. The two shares have opposite signs at an ion with a large moment. The dipolar part, from the spin density round the nucleus, is a traceless tensor, of which the principal value of largest size is given. The orbital part is left out.

Polymorph S1 has the space group P2/c and 48 atoms in its cell.

Spins in S1 are collinear and opposed, the lowest order found in this cell; in EuNbO4 are parallel (ferromagnetic), as relaxed, which need not be the lowest order; in NbCrO4 are parallel (ferromagnetic), as relaxed, which need not be the lowest order. The atoms of S1 stay where they were relaxed with parallel spins, and ± leaves out relaxing them again. U − J is 2.9 eV on Cr (set by half of HSE06's gap) and 5.6 eV on Eu (set by HSE06's gap), in r²SCAN and LAK alike. The orbitals' filling isn't controlled, so a shell that can be filled in several ways need not be in the lowest, or in the same one in every run.

For reference, EuNbO4 and NbCrO4 are relaxed in the same way and put through the same calculation. They made up the lowest mixture of competing phases at 0 K in the learned potential of the structure search. DFT may favour another mixture, so a sample that split could hold other phases, with other spectra.

Values at Eu are in VASP's tables but aren't used, since they hang on shells that this calculation treats poorly.

### Eu3Nb4CrO16, polymorph S1

Within 0.02 Å its space group is P2/c, and its cell of 48 atoms has these vectors in Å, which fix x, y and z: a₁ = (0.4287, 0.0000, -5.2283); a₂ = (0.0000, -5.5386, 0.0000); a₃ = (-19.9329, 0.0000, 0.0000). Each atom's number in VASP's tables for this cell (a supercell has its own), its site and its fractional coordinates are:

```
  1 O1    0.50609 0.06047 0.31074
  2 O2    0.51651 0.93952 0.43013
  3 O1    0.99391 0.06047 0.68926
  4 O2    0.98349 0.93952 0.56987
  5 O3    0.90315 0.58664 0.43374
  6 O4    0.11909 0.41367 0.30720
  7 O3    0.59685 0.58664 0.56626
  8 O4    0.38091 0.41367 0.69280
  9 O2    0.01651 0.06048 0.43013
 10 O1    0.00609 0.93953 0.31074
 11 O2    0.48349 0.06048 0.56987
 12 O1    0.49391 0.93953 0.68926
 13 O3    0.09685 0.41336 0.56626
 14 O4    0.88091 0.58633 0.69280
 15 O3    0.40315 0.41336 0.43374
 16 O4    0.61909 0.58633 0.30720
 17 O5    0.45442 0.06171 0.82787
 18 O6    0.38646 0.87316 0.93642
 19 O5    0.04558 0.06171 0.17213
 20 O6    0.11354 0.87316 0.06358
 21 O7    0.90653 0.62033 0.94848
 22 O8    0.08555 0.40864 0.82428
 23 O7    0.59347 0.62033 0.05152
 24 O8    0.41445 0.40864 0.17572
 25 O6    0.88646 0.12684 0.93642
 26 O5    0.95442 0.93829 0.82787
 27 O6    0.61354 0.12684 0.06358
 28 O5    0.54558 0.93829 0.17213
 29 O7    0.09347 0.37967 0.05152
 30 O8    0.91445 0.59136 0.17572
 31 O7    0.40653 0.37967 0.94848
 32 O8    0.58555 0.59136 0.82428
 33 Cr1   0.75000 0.35480 0.00000
 34 Cr1   0.25000 0.64520 0.00000
 35 Nb1   0.23866 0.19673 0.62954
 36 Nb1   0.73866 0.80327 0.62954
 37 Nb1   0.26134 0.19673 0.37046
 38 Nb1   0.76134 0.80327 0.37046
 39 Nb2   0.30455 0.18382 0.11205
 40 Nb2   0.80455 0.81618 0.11205
 41 Nb2   0.19545 0.18382 0.88795
 42 Nb2   0.69545 0.81618 0.88795
 43 Eu1   0.75000 0.25944 0.50000
 44 Eu2   0.22688 0.74020 0.75900
 45 Eu1   0.25000 0.74056 0.50000
 46 Eu2   0.72688 0.25980 0.75900
 47 Eu2   0.27312 0.74020 0.24100
 48 Eu2   0.77312 0.25980 0.24100
```

| Site | Atoms in the cell | Neighbours (within 1.2 times either atom's nearest, as they are or scaled by covalent radii, with no atom but hydrogen between; a cation among anions lists only those) |
| --- | --- | --- |
| O1 | 4 | 2 Nb at 1.97–2.23 Å; 2 Eu at 2.33–2.51 Å |
| O2 | 4 | 2 Nb at 1.97–2.23 Å; 2 Eu at 2.33–2.51 Å |
| O3 | 4 | 1 Nb at 1.85 Å; 2 Eu at 2.32–2.42 Å |
| O4 | 4 | 1 Nb at 1.85 Å; 2 Eu at 2.32–2.42 Å |
| O5 | 4 | 2 Nb at 2.00–2.15 Å; 2 Eu at 2.33–2.49 Å |
| O6 | 4 | 1 Cr at 1.96 Å; 2 Nb at 1.98–2.18 Å |
| O7 | 4 | 1 Nb at 1.91 Å; 2 Cr at 2.00 Å |
| O8 | 4 | 1 Nb at 1.84 Å; 2 Eu at 2.35–2.40 Å |
| Cr1 | 2 | 6 O at 1.96–2.01 Å |
| Nb1 | 4 | 6 O at 1.85–2.23 Å |
| Nb2 | 4 | 6 O at 1.84–2.18 Å |
| Eu1 | 2 | 8 O at 2.32–2.51 Å |
| Eu2 | 4 | 8 O at 2.32–2.51 Å |

The main run is in r²SCAN+U, on a 5×4×2 mesh of k-points. Its settings, its last cycles and its gradients are:

```
ENCUT = 600
LASPH = True
EDIFF = 1.44e-05
ISMEAR = 0
SIGMA = 0.03
ISPIN = 2
LDAU = True
LDAUL = -1 2 -1 3
LDAUU = 0.0 2.9 0.0 5.6
METAGGA = R2SCAN
LEFG = True
LHYPERFINE = True
NGYROMAG = 1 1 1 1

       N       E                     dE             d eps       ncg     rms          rms(c)
DAV:   3    -0.813188607618E+03   -0.21865E-05   -0.22141E-05 19170   0.266E-02    0.401E-02
DAV:   4    -0.813188609126E+03   -0.15080E-05   -0.12674E-05 18180   0.213E-02    0.333E-02
DAV:   5    -0.813188612015E+03   -0.28890E-05   -0.70855E-06 17530   0.288E-02
   1 F= -.81318861E+03 E0= -.81318861E+03  d E =-.418916E-50  mag=     6.0000

Electric field gradients (V/A^2)
---------------------------------------------------------------------
 ion       V_xx      V_yy      V_zz      V_xy      V_xz      V_yz
---------------------------------------------------------------------
   1      -6.569    -5.244    11.813    10.382    -7.974    -1.096
   2      -6.477    -5.466    11.943    10.345    -7.939    -1.295
   3      -6.569    -5.244    11.813   -10.382    -7.974     1.096
   4      -6.477    -5.466    11.943   -10.345    -7.939     1.295
   5      -0.872    -3.390     4.263    -5.173    -3.011     2.194
   6      -0.934    -3.351     4.284    -5.531    -2.989     2.264
   7      -0.872    -3.390     4.263     5.173    -3.011    -2.194
   8      -0.934    -3.351     4.284     5.531    -2.989    -2.264
   9      -6.477    -5.467    11.944   -10.345    -7.938     1.295
  10      -6.568    -5.244    11.812   -10.380    -7.978     1.097
  11      -6.477    -5.467    11.944    10.345    -7.938    -1.295
  12      -6.568    -5.244    11.812    10.380    -7.978    -1.097
  13      -0.872    -3.390     4.262    -5.173    -3.011     2.194
  14      -0.935    -3.352     4.287    -5.530    -2.985     2.265
  15      -0.872    -3.390     4.262     5.173    -3.011    -2.194
  16      -0.935    -3.352     4.287     5.530    -2.985    -2.265
  17      -4.231   -18.633    22.864     6.886    -1.830    -0.770
  18       0.659    -5.876     5.217   -26.345   -20.124     7.148
  19      -4.231   -18.633    22.864    -6.886    -1.830     0.770
  20       0.659    -5.876     5.217    26.345   -20.124    -7.148
  21     -17.144    -6.329    23.473   -24.006     4.930    12.993
  22      -8.066     6.450     1.616    -0.319    -0.149     4.031
  23     -17.144    -6.329    23.473    24.006     4.930   -12.993
  24      -8.066     6.450     1.616     0.319    -0.149    -4.031
  25       0.654    -5.857     5.203    26.356   -20.144    -7.146
  26      -4.224   -18.616    22.841    -6.880    -1.846     0.777
  27       0.654    -5.857     5.203   -26.356   -20.144     7.146
  28      -4.224   -18.616    22.841     6.880    -1.846    -0.777
  29     -17.139    -6.325    23.464   -23.996     4.930    12.989
  30      -8.062     6.466     1.595    -0.331    -0.167     4.027
  31     -17.139    -6.325    23.464    23.996     4.930   -12.989
  32      -8.062     6.466     1.595     0.331    -0.167    -4.027
  33      -1.748    -2.791     4.539     0.000    13.874     0.000
  34      -1.715    -2.809     4.524     0.000    13.866    -0.000
  35    -123.623    41.178    82.445     0.651    -3.268    -0.093
  36    -123.623    41.179    82.444    -0.652    -3.268     0.092
  37    -123.623    41.178    82.445    -0.651    -3.268     0.093
  38    -123.623    41.179    82.444     0.652    -3.268    -0.092
  39     -40.761    51.829   -11.068   -38.347   -14.703    17.698
  40     -40.741    51.829   -11.088    38.343   -14.700   -17.693
  41     -40.761    51.829   -11.068    38.347   -14.703   -17.698
  42     -40.741    51.829   -11.088   -38.343   -14.700    17.693
  43      32.810    28.202   -61.012     0.000     9.568     0.000
  44      44.600    13.113   -57.713    -3.028    15.981    -8.770
  45      32.807    28.209   -61.016    -0.000     9.574     0.000
  46      44.601    13.108   -57.709     3.031    15.994     8.827
  47      44.600    13.113   -57.713     3.028    15.981     8.770
  48      44.601    13.108   -57.709    -3.031    15.994    -8.827
```

For an error bar it is repeated in LAK+U, on a 5×4×2 mesh of k-points. Its settings, its last cycles and its gradients are:

```
ENCUT = 600
LASPH = True
EDIFF = 1.44e-05
ISMEAR = 0
SIGMA = 0.03
ISPIN = 2
LDAU = True
LDAUL = -1 2 -1 3
LDAUU = 0.0 2.9 0.0 5.6
METAGGA = LAK
LEFG = True
LHYPERFINE = True
NGYROMAG = 1 1 1 1

       N       E                     dE             d eps       ncg     rms          rms(c)
DAV:   3     0.334399339681E+02   -0.37005E-05   -0.26574E-05 19650   0.256E-02    0.325E-02
DAV:   4     0.334399295144E+02   -0.44537E-05   -0.18706E-05 18650   0.318E-02    0.135E-02
DAV:   5     0.334399281009E+02   -0.14135E-05   -0.13065E-05 18660   0.181E-02
   1 F= 0.33439928E+02 E0= 0.33439928E+02  d E =-.478239E-45  mag=     6.0000

Electric field gradients (V/A^2)
---------------------------------------------------------------------
 ion       V_xx      V_yy      V_zz      V_xy      V_xz      V_yz
---------------------------------------------------------------------
   1      -5.362    -6.222    11.584    11.143    -9.464    -1.614
   2      -5.353    -6.371    11.725    11.128    -9.412    -1.825
   3      -5.362    -6.222    11.584   -11.143    -9.464     1.614
   4      -5.353    -6.371    11.725   -11.128    -9.412     1.825
   5      -0.238    -2.842     3.080    -7.203    -1.674     0.057
   6      -0.195    -2.894     3.089    -7.544    -1.637     0.146
   7      -0.238    -2.842     3.080     7.203    -1.674    -0.057
   8      -0.195    -2.894     3.089     7.544    -1.637    -0.146
   9      -5.354    -6.371    11.724   -11.129    -9.411     1.825
  10      -5.359    -6.224    11.583   -11.139    -9.469     1.615
  11      -5.354    -6.371    11.724    11.129    -9.411    -1.825
  12      -5.359    -6.224    11.583    11.139    -9.469    -1.615
  13      -0.238    -2.842     3.080    -7.205    -1.675     0.057
  14      -0.196    -2.897     3.093    -7.540    -1.632     0.147
  15      -0.238    -2.842     3.080     7.205    -1.675    -0.057
  16      -0.196    -2.897     3.093     7.540    -1.632    -0.147
  17      -3.365   -18.946    22.311     7.115    -2.937    -1.283
  18       0.664    -7.452     6.787   -23.938   -20.620     6.525
  19      -3.365   -18.946    22.311    -7.115    -2.937     1.283
  20       0.664    -7.452     6.787    23.938   -20.620    -6.525
  21     -16.544    -5.834    22.378   -23.521     5.422    10.776
  22      -7.212     7.547    -0.335    -2.748     1.020     1.711
  23     -16.544    -5.834    22.378    23.521     5.422   -10.776
  24      -7.212     7.547    -0.335     2.748     1.020    -1.711
  25       0.660    -7.432     6.772    23.950   -20.641    -6.522
  26      -3.357   -18.931    22.288    -7.107    -2.953     1.289
  27       0.660    -7.432     6.772   -23.950   -20.641     6.522
  28      -3.357   -18.931    22.288     7.107    -2.953    -1.289
  29     -16.542    -5.826    22.367   -23.512     5.420    10.771
  30      -7.206     7.566    -0.360    -2.758     1.003     1.707
  31     -16.542    -5.826    22.367    23.512     5.420   -10.771
  32      -7.206     7.566    -0.360     2.758     1.003    -1.707
  33      -2.063    -2.038     4.101    -0.000    14.687     0.000
  34      -2.029    -2.060     4.090    -0.000    14.674    -0.000
  35    -120.714    41.834    78.880     0.636    -1.639    -0.094
  36    -120.714    41.828    78.886    -0.637    -1.641     0.095
  37    -120.714    41.834    78.880    -0.636    -1.639     0.094
  38    -120.714    41.828    78.886     0.637    -1.641    -0.095
  39     -38.223    51.203   -12.981   -34.720   -13.124    18.916
  40     -38.204    51.197   -12.994    34.713   -13.121   -18.914
  41     -38.223    51.203   -12.981    34.720   -13.124   -18.916
  42     -38.204    51.197   -12.994   -34.713   -13.121    18.914
  43      34.669    31.046   -65.715     0.000     6.849     0.000
  44      47.638    14.916   -62.554    -2.544    13.039    -8.411
  45      34.682    31.066   -65.747    -0.000     6.815     0.000
  46      47.650    14.921   -62.571     2.552    13.080     8.521
  47      47.638    14.916   -62.554     2.544    13.039     8.411
  48      47.650    14.921   -62.571    -2.552    13.080    -8.521
```

At Nb1, atom 35 of the table, the tensor's principal values are 41.18, 82.50 and -123.68 V/Å². As 1 V/Å² is 10²⁰ V/m², Vzz = -12.368×10²¹ V/m², and η = |4.118 − (8.250)|/12.368 = 0.33. Its coupling is C_Q = eQVzz/h = 0.02418 × (-320) × (-12.368) = 95.696 MHz.

| Site | Atoms | Vzz (10²¹ V/m²) | η |
| --- | --- | --- | --- |
| O1 | 4 | -1.725 ± 0.077 | 0.86 ± 0.10 |
| O2 | 4 | -1.719 ± 0.080 | 0.88 ± 0.09 |
| O3 | 4 | +0.749 ± 0.146 | 0.99 ± 0.58 |
| O4 | 4 | -0.781 ± 0.147 | 0.97 ± 0.53 |
| O5 | 4 | +2.301 ± 0.027 | 0.86 ± 0.05 |
| O6 | 4 | +3.678 ± 0.139 | 0.70 ± <0.01 |
| O7 | 4 | -3.868 ± 0.134 | 0.49 ± 0.08 |
| O8 | 4 | +0.874 ± 0.043 | 0.85 ± 0.06 |
| Cr1 | 2 | +1.562 ± 0.040 | 0.64 ± 0.10 |
| Nb1 | 4 | -12.368 ± 0.295 | 0.33 ± 0.03 |
| Nb2 | 4 | +7.136 ± 0.226 | 0.57 ± 0.09 |

| Site | Nucleus | C_Q (MHz) | Lines with no applied or hyperfine field (MHz) |
| --- | --- | --- | --- |
| O1 | ¹⁷O | +1.07 ± 0.05 | 0.26, 0.29 |
| O2 | ¹⁷O | +1.06 ± 0.05 | 0.26, 0.29 |
| O3 | ¹⁷O | -0.464 ± 0.090 | 0.122, 0.123 |
| O4 | ¹⁷O | +0.483 ± 0.091 | 0.125, 0.129 |
| O5 | ¹⁷O | -1.42 ± 0.02 | 0.34, 0.39 |
| O6 | ¹⁷O | -2.28 ± 0.09 | 0.49, 0.63 |
| O7 | ¹⁷O | +2.39 ± 0.08 | 0.44, 0.69 |
| O8 | ¹⁷O | -0.541 ± 0.026 | 0.129, 0.147 |
| Cr1 | ⁵³Cr | -5.67 ± 0.15 | 3.02 |
| Nb1 | ⁹³Nb | +95.7 ± 2.3 | 6.8, 7.4, 11.7, 15.8 |
| Nb2 | ⁹³Nb | -55.2 ± 1.8 | 5.6, 4.4, 6.4, 9.0 |

No fields are given, since they need both runs, each with a net moment, by which VASP divides its couplings.

### EuNbO4, a competing phase

Within 0.02 Å its space group is C2/c, and its cell of 12 atoms has these vectors in Å, which fix x, y and z: a₁ = (3.3660, 0.0000, -3.8669); a₂ = (-3.7681, 0.0000, -3.8303); a₃ = (-3.5670, 5.5226, 0.0183). Each atom's number in VASP's tables for this cell (a supercell has its own), its site and its fractional coordinates are:

```
  1 O1    0.71858 0.94693 0.42184
  2 O1    0.20326 0.63123 0.42184
  3 O1    0.28142 0.05307 0.57816
  4 O1    0.79673 0.36878 0.57816
  5 O2    0.57380 0.72823 0.06166
  6 O2    0.98786 0.21011 0.06166
  7 O2    0.42620 0.27177 0.93834
  8 O2    0.01214 0.78989 0.93834
  9 Nb1   0.14382 0.10618 0.78764
 10 Nb1   0.85618 0.89382 0.21236
 11 Eu1   0.62145 0.62855 0.74290
 12 Eu1   0.37855 0.37145 0.25709
```

| Site | Atoms in the cell | Neighbours (within 1.2 times either atom's nearest, as they are or scaled by covalent radii, with no atom but hydrogen between; a cation among anions lists only those) |
| --- | --- | --- |
| O1 | 4 | 1 Nb at 1.85 Å; 2 Eu at 2.36–2.40 Å |
| O2 | 4 | 1 Nb at 1.93 Å; 2 Eu at 2.38–2.44 Å |
| Nb1 | 2 | 4 O at 1.85–1.93 Å |
| Eu1 | 2 | 8 O at 2.36–2.44 Å |

The main run is in r²SCAN+U, on a 5×5×4 mesh of k-points. Its settings, its last cycles and its gradients are:

```
ENCUT = 600
LASPH = True
EDIFF = 2.4e-06
ISMEAR = 0
SIGMA = 0.03
ISPIN = 2
LDAU = True
LDAUL = -1 -1 3
LDAUU = 0.0 0.0 5.6
METAGGA = R2SCAN
LEFG = True
LHYPERFINE = True
NGYROMAG = 1 1 1

       N       E                     dE             d eps       ncg     rms          rms(c)
DAV:  40    -0.216490347478E+03   -0.11470E-04   -0.64475E-06 13354   0.377E-02    0.549E-02
DAV:  41    -0.216490350952E+03   -0.34744E-05   -0.27892E-06 11472   0.167E-02    0.445E-02
DAV:  42    -0.216490351127E+03   -0.17423E-06   -0.11040E-06 10000   0.753E-03
   1 F= -.21649035E+03 E0= -.21649035E+03  d E =-.763039E-42  mag=    12.0000

Electric field gradients (V/A^2)
---------------------------------------------------------------------
 ion       V_xx      V_yy      V_zz      V_xy      V_xz      V_yz
---------------------------------------------------------------------
   1       2.837    -1.279    -1.558    -3.794    -0.690     9.716
   2       2.837    -1.281    -1.557     3.785    -0.692    -9.717
   3       2.838    -1.280    -1.558    -3.794    -0.690     9.716
   4       2.837    -1.281    -1.557     3.786    -0.693    -9.716
   5      -1.477   -10.203    11.680     8.202     7.573   -13.008
   6      -1.477   -10.204    11.681    -8.196     7.572    13.011
   7      -1.476   -10.203    11.679     8.203     7.573   -13.007
   8      -1.477   -10.204    11.680    -8.194     7.572    13.011
   9      19.529    59.510   -79.039    -0.000    41.142    -0.001
  10      19.529    59.510   -79.039    -0.000    41.142    -0.001
  11       4.977   -18.628    13.652    -0.005   -51.068     0.001
  12       4.977   -18.628    13.652    -0.007   -51.068     0.001
```

For an error bar it is repeated in LAK+U, on a 5×5×4 mesh of k-points. Its settings, its last cycles and its gradients are:

```
ENCUT = 600
LASPH = True
EDIFF = 2.4e-06
ISMEAR = 0
SIGMA = 0.03
ISPIN = 2
LDAU = True
LDAUL = -1 -1 3
LDAUU = 0.0 0.0 5.6
METAGGA = LAK
LEFG = True
LHYPERFINE = True
NGYROMAG = 1 1 1

       N       E                     dE             d eps       ncg     rms          rms(c)
DAV:  29     0.261659270228E+02   -0.37969E-04   -0.31528E-05 23984   0.120E-01    0.830E-02
DAV:  30     0.261659150592E+02   -0.11964E-04   -0.17944E-05 19656   0.375E-02    0.711E-02
DAV:  31     0.261659134371E+02   -0.16221E-05   -0.19530E-06 10904   0.128E-02
   1 F= 0.26165913E+02 E0= 0.26165913E+02  d E =-.332301E-55  mag=    12.0001

Electric field gradients (V/A^2)
---------------------------------------------------------------------
 ion       V_xx      V_yy      V_zz      V_xy      V_xz      V_yz
---------------------------------------------------------------------
   1       3.928    -0.904    -3.024    -6.833    -1.727     9.803
   2       3.929    -0.905    -3.023     6.826    -1.728    -9.804
   3       3.929    -0.904    -3.025    -6.832    -1.727     9.803
   4       3.929    -0.906    -3.023     6.827    -1.729    -9.803
   5      -3.190   -11.200    14.390     7.577     8.180   -14.347
   6      -3.190   -11.200    14.390    -7.571     8.179    14.350
   7      -3.189   -11.200    14.389     7.578     8.180   -14.347
   8      -3.190   -11.200    14.390    -7.570     8.179    14.350
   9      21.127    59.099   -80.226    -0.001    38.605    -0.001
  10      21.127    59.098   -80.225    -0.001    38.605    -0.000
  11       2.553   -19.658    17.104    -0.001   -55.024     0.002
  12       2.553   -19.658    17.104    -0.002   -55.025     0.001
```

In r²SCAN, every nucleus was given a gyromagnetic ratio of 1 MHz/T, so a coupling in MHz, times half of the cell's moment of 12.000 μB, is a field in tesla.

```
Fermi contact (isotropic) hyperfine coupling parameter (MHz)
 -------------------------------------------------------------
  ion      A_pw      A_1PS     A_1AE     A_1c      A_tot
 -------------------------------------------------------------
   1      -0.048    -0.048    -0.257     0.038    -0.258
   2      -0.048    -0.048    -0.257     0.038    -0.258
   3      -0.048    -0.048    -0.257     0.038    -0.258
   4      -0.048    -0.048    -0.257     0.038    -0.258
   5      -0.047    -0.047    -0.243     0.037    -0.243
   6      -0.047    -0.047    -0.243     0.037    -0.243
   7      -0.047    -0.047    -0.243     0.037    -0.243
   8      -0.047    -0.047    -0.243     0.037    -0.243
   9      -0.001    -0.001    -0.096     0.001    -0.096
  10      -0.001    -0.001    -0.096     0.001    -0.096
  11      14.921    14.931    84.026   -50.624    84.016
  12      14.921    14.931    84.026   -50.624    84.016

Dipolar hyperfine coupling parameters (MHz)
 ---------------------------------------------------------------------
  ion      A_xx      A_yy      A_zz      A_xy      A_xz      A_yz
 ---------------------------------------------------------------------
   1       0.021    -0.004    -0.017     0.044     0.008     0.078
   2       0.021    -0.004    -0.017    -0.044     0.008    -0.078
   3       0.021    -0.004    -0.017     0.044     0.008     0.078
   4       0.021    -0.004    -0.017    -0.044     0.008    -0.078
   5      -0.015    -0.001     0.017    -0.061     0.001     0.045
   6      -0.015    -0.001     0.017     0.061     0.001    -0.045
   7      -0.015    -0.001     0.017    -0.061     0.001     0.045
   8      -0.015    -0.001     0.017     0.061     0.001    -0.045
   9       0.023    -0.028     0.005    -0.000     0.009    -0.000
  10       0.023    -0.028     0.005    -0.000     0.009     0.000
  11      -0.050     0.009     0.041    -0.000    -0.014    -0.000
  12      -0.050     0.009     0.041    -0.000    -0.014    -0.000
```

In LAK, every nucleus was given a gyromagnetic ratio of 1 MHz/T, so a coupling in MHz, times half of the cell's moment of 12.000 μB, is a field in tesla.

```
Fermi contact (isotropic) hyperfine coupling parameter (MHz)
 -------------------------------------------------------------
  ion      A_pw      A_1PS     A_1AE     A_1c      A_tot
 -------------------------------------------------------------
   1      -0.048    -0.048    -0.315     0.034    -0.315
   2      -0.048    -0.048    -0.315     0.034    -0.315
   3      -0.048    -0.048    -0.315     0.034    -0.315
   4      -0.048    -0.048    -0.315     0.034    -0.315
   5      -0.048    -0.048    -0.300     0.035    -0.300
   6      -0.048    -0.048    -0.300     0.035    -0.300
   7      -0.048    -0.048    -0.300     0.035    -0.300
   8      -0.048    -0.048    -0.300     0.035    -0.300
   9      -0.001    -0.001    -0.062     0.002    -0.061
  10      -0.001    -0.001    -0.062     0.002    -0.061
  11      14.801    14.852    93.494   -50.638    93.443
  12      14.801    14.852    93.494   -50.638    93.443

Dipolar hyperfine coupling parameters (MHz)
 ---------------------------------------------------------------------
  ion      A_xx      A_yy      A_zz      A_xy      A_xz      A_yz
 ---------------------------------------------------------------------
   1       0.022    -0.005    -0.017     0.045     0.008     0.080
   2       0.022    -0.005    -0.017    -0.045     0.008    -0.080
   3       0.022    -0.005    -0.017     0.045     0.008     0.080
   4       0.022    -0.005    -0.017    -0.045     0.008    -0.080
   5      -0.015    -0.002     0.017    -0.064     0.000     0.046
   6      -0.015    -0.002     0.017     0.064     0.000    -0.046
   7      -0.015    -0.002     0.017    -0.064     0.000     0.046
   8      -0.015    -0.002     0.017     0.064     0.000    -0.046
   9       0.024    -0.028     0.004    -0.000     0.008    -0.000
  10       0.024    -0.028     0.004    -0.000     0.008     0.000
  11       0.003    -0.005     0.001     0.000    -0.006    -0.000
  12       0.003    -0.005     0.001     0.000    -0.006    -0.000
```

At Nb1, atom 9 of the table, the tensor's principal values are 34.44, 59.51 and -93.95 V/Å². As 1 V/Å² is 10²⁰ V/m², Vzz = -9.395×10²¹ V/m², and η = |3.444 − (5.951)|/9.395 = 0.27. Its coupling is C_Q = eQVzz/h = 0.02418 × (-320) × (-9.395) = 72.698 MHz.

| Site | Atoms | Vzz (10²¹ V/m²) | η |
| --- | --- | --- | --- |
| O1 | 4 | -1.148 ± 0.114 | 0.71 ± 0.28 |
| O2 | 4 | -2.188 ± 0.117 | 0.69 ± 0.20 |
| Nb1 | 2 | -9.395 ± 0.070 | 0.27 ± <0.01 |

| Site | Nucleus | C_Q (MHz) | Lines with no applied or hyperfine field (MHz) |
| --- | --- | --- | --- |
| O1 | ¹⁷O | +0.710 ± 0.070 | 0.154, 0.197 |
| O2 | ¹⁷O | +1.35 ± 0.07 | 0.29, 0.38 |
| Nb1 | ⁹³Nb | +72.7 ± 0.5 | 4.5, 5.7, 9.0, 12.0 |

A contact field is the valence coupling A_tot and the core's A_1c together. The table's values are r²SCAN's, but for its last column. At O1 the field is (-0.258 + (0.038)) × 6.000 = -1.32 T. A negative field opposes the cell's net magnetic moment. Moments are those inside a sphere round each atom.

| Site | Moment (μB) | Valence part (T) | Core part (T) | Contact field (T) | Largest dipolar part (T) | Contact field in LAK (T) |
| --- | --- | --- | --- | --- | --- | --- |
| O1 | -0.018 | -1.55 | +0.23 | -1.32 ± 0.37 | -0.56 | -1.69 |
| O2 | -0.018 | -1.46 | +0.22 | -1.24 ± 0.35 | -0.48 | -1.59 |
| Nb1 | -0.001 | -0.58 | +0.01 | -0.57 ± 0.22 | -0.17 | -0.35 |

### NbCrO4, a competing phase

Within 0.02 Å its space group is Pbcn, and its cell of 24 atoms has these vectors in Å, which fix x, y and z: a₁ = (-4.4815, 0.0000, 0.0000); a₂ = (0.0000, 0.0000, -4.8753); a₃ = (0.0000, -11.5452, 0.0000). Each atom's number in VASP's tables for this cell (a supercell has its own), its site and its fractional coordinates are:

```
  1 O1    0.76848 0.07786 0.19078
  2 O1    0.76848 0.57786 0.80922
  3 O2    0.74039 0.08319 0.44015
  4 O2    0.74039 0.58319 0.55985
  5 O2    0.75961 0.58319 0.05985
  6 O2    0.75961 0.08319 0.94015
  7 O1    0.73152 0.57786 0.30922
  8 O1    0.73152 0.07786 0.69078
  9 O1    0.26848 0.92214 0.30922
 10 O1    0.26848 0.42214 0.69078
 11 O2    0.24039 0.91681 0.05985
 12 O2    0.24039 0.41681 0.94015
 13 O2    0.25961 0.41681 0.44015
 14 O2    0.25961 0.91681 0.55985
 15 O1    0.23152 0.92214 0.80922
 16 O1    0.23152 0.42214 0.19078
 17 Cr1   0.00000 0.25000 0.06643
 18 Cr1   0.00000 0.75000 0.93357
 19 Cr1   0.50000 0.75000 0.43357
 20 Cr1   0.50000 0.25000 0.56643
 21 Nb1   0.00000 0.25000 0.32937
 22 Nb1   0.00000 0.75000 0.67063
 23 Nb1   0.50000 0.25000 0.82937
 24 Nb1   0.50000 0.75000 0.17063
```

| Site | Atoms in the cell | Neighbours (within 1.2 times either atom's nearest, as they are or scaled by covalent radii, with no atom but hydrogen between; a cation among anions lists only those) |
| --- | --- | --- |
| O1 | 8 | 1 Cr at 1.96 Å; 2 Nb at 2.01–2.08 Å |
| O2 | 8 | 1 Nb at 1.91 Å; 2 Cr at 1.95–1.99 Å |
| Cr1 | 4 | 6 O at 1.95–1.99 Å |
| Nb1 | 4 | 6 O at 1.91–2.08 Å |

The main run is in r²SCAN+U, on a 5×5×2 mesh of k-points. Its settings, its last cycles and its gradients are:

```
ENCUT = 600
LASPH = True
EDIFF = 4.8e-06
ISMEAR = 0
SIGMA = 0.03
ISPIN = 2
LDAU = True
LDAUL = -1 2 -1
LDAUU = 0.0 2.9 0.0
METAGGA = R2SCAN
LEFG = True
LHYPERFINE = True
NGYROMAG = 1 1 1

       N       E                     dE             d eps       ncg     rms          rms(c)
DAV:  21    -0.327552808166E+03   -0.95993E-05   -0.36285E-05 11008   0.687E-02    0.211E-01
DAV:  22    -0.327552820661E+03   -0.12495E-04   -0.83232E-05 14456   0.477E-02    0.746E-02
DAV:  23    -0.327552818928E+03    0.17327E-05   -0.87429E-06  8472   0.454E-02
   1 F= -.32755282E+03 E0= -.32755282E+03  d E =-.164300E-31  mag=    12.0000

Electric field gradients (V/A^2)
---------------------------------------------------------------------
 ion       V_xx      V_yy      V_zz      V_xy      V_xz      V_yz
---------------------------------------------------------------------
   1      -4.853     6.701    -1.849    -4.189    37.520   -11.849
   2      -4.853     6.701    -1.849     4.189    37.520    11.849
   3     -11.394     2.962     8.432   -23.250    12.210    11.434
   4     -11.394     2.962     8.432    23.250    12.210   -11.434
   5     -11.394     2.962     8.432   -23.250   -12.210   -11.434
   6     -11.394     2.962     8.432    23.250   -12.210    11.434
   7      -4.853     6.701    -1.849    -4.189   -37.520    11.849
   8      -4.853     6.701    -1.849     4.189   -37.520   -11.849
   9      -4.853     6.701    -1.849     4.189   -37.520   -11.849
  10      -4.853     6.701    -1.849    -4.189   -37.520    11.849
  11     -11.394     2.962     8.432    23.250   -12.210    11.434
  12     -11.394     2.962     8.432   -23.250   -12.210   -11.434
  13     -11.394     2.962     8.432    23.250    12.210   -11.434
  14     -11.394     2.962     8.432   -23.250    12.210    11.434
  15      -4.853     6.701    -1.849    -4.189    37.520   -11.849
  16      -4.853     6.701    -1.849     4.189    37.520    11.849
  17       6.270     1.855    -8.124    -0.000     7.350    -0.000
  18       6.270     1.855    -8.124    -0.000     7.350    -0.000
  19       6.270     1.855    -8.124     0.000    -7.350     0.000
  20       6.270     1.855    -8.124     0.000    -7.350     0.000
  21     -30.949     0.156    30.793     0.000   -13.653     0.000
  22     -30.949     0.156    30.793     0.000   -13.653     0.000
  23     -30.949     0.156    30.793     0.000    13.653    -0.000
  24     -30.949     0.156    30.793    -0.000    13.653     0.000
```

For an error bar it is repeated in LAK+U, on a 5×5×2 mesh of k-points. Its settings, its last cycles and its gradients are:

```
ENCUT = 600
LASPH = True
EDIFF = 4.8e-06
ISMEAR = 0
SIGMA = 0.03
ISPIN = 2
LDAU = True
LDAUL = -1 2 -1
LDAUU = 0.0 2.9 0.0
METAGGA = LAK
LEFG = True
LHYPERFINE = True
NGYROMAG = 1 1 1

       N       E                     dE             d eps       ncg     rms          rms(c)
DAV:  18    -0.909840254799E+02    0.12701E-03   -0.43682E-04 16888   0.166E-01    0.681E-02
DAV:  19    -0.909840180619E+02    0.74180E-05   -0.48183E-05 11832   0.602E-02    0.557E-02
DAV:  20    -0.909840142282E+02    0.38337E-05   -0.24652E-05 10136   0.576E-02
   1 F= -.90984014E+02 E0= -.90984014E+02  d E =-.948692E-37  mag=    12.0003

Electric field gradients (V/A^2)
---------------------------------------------------------------------
 ion       V_xx      V_yy      V_zz      V_xy      V_xz      V_yz
---------------------------------------------------------------------
   1      -4.459     5.462    -1.003    -2.866    36.711   -10.813
   2      -4.459     5.462    -1.003     2.866    36.711    10.813
   3     -11.006     3.909     7.098   -23.325    12.112     9.227
   4     -11.006     3.909     7.098    23.325    12.112    -9.227
   5     -11.006     3.909     7.098   -23.325   -12.112    -9.227
   6     -11.006     3.909     7.098    23.325   -12.112     9.227
   7      -4.459     5.462    -1.003    -2.866   -36.711    10.813
   8      -4.459     5.462    -1.003     2.866   -36.711   -10.813
   9      -4.459     5.462    -1.003     2.866   -36.711   -10.813
  10      -4.459     5.462    -1.003    -2.866   -36.711    10.813
  11     -11.006     3.909     7.098    23.325   -12.112     9.227
  12     -11.006     3.909     7.098   -23.325   -12.112    -9.227
  13     -11.006     3.909     7.098    23.325    12.112    -9.227
  14     -11.006     3.909     7.098   -23.325    12.112     9.227
  15      -4.459     5.462    -1.003    -2.866    36.711   -10.813
  16      -4.459     5.462    -1.003     2.866    36.711    10.813
  17       6.721     1.503    -8.223     0.000     7.433    -0.000
  18       6.721     1.503    -8.223     0.000     7.433    -0.000
  19       6.721     1.503    -8.223     0.000    -7.433     0.000
  20       6.721     1.503    -8.223     0.000    -7.433     0.000
  21     -28.646    -0.853    29.499    -0.000   -12.462    -0.000
  22     -28.646    -0.853    29.499     0.000   -12.462    -0.000
  23     -28.646    -0.853    29.499     0.000    12.462    -0.000
  24     -28.646    -0.853    29.499    -0.000    12.462     0.000
```

In r²SCAN, every nucleus was given a gyromagnetic ratio of 1 MHz/T, so a coupling in MHz, times half of the cell's moment of 12.000 μB, is a field in tesla.

```
Fermi contact (isotropic) hyperfine coupling parameter (MHz)
 -------------------------------------------------------------
  ion      A_pw      A_1PS     A_1AE     A_1c      A_tot
 -------------------------------------------------------------
   1       0.026     0.026     0.041    -0.025     0.041
   2       0.026     0.026     0.041    -0.025     0.041
   3       0.004     0.004    -0.053    -0.006    -0.053
   4       0.004     0.004    -0.053    -0.006    -0.053
   5       0.004     0.004    -0.053    -0.006    -0.053
   6       0.004     0.004    -0.053    -0.006    -0.053
   7       0.026     0.026     0.041    -0.025     0.041
   8       0.026     0.026     0.041    -0.025     0.041
   9       0.026     0.026     0.041    -0.025     0.041
  10       0.026     0.026     0.041    -0.025     0.041
  11       0.004     0.004    -0.053    -0.006    -0.053
  12       0.004     0.004    -0.053    -0.006    -0.053
  13       0.004     0.004    -0.053    -0.006    -0.053
  14       0.004     0.004    -0.053    -0.006    -0.053
  15       0.026     0.026     0.041    -0.025     0.041
  16       0.026     0.026     0.041    -0.025     0.041
  17       5.881     5.878     6.157    -9.219     6.160
  18       5.881     5.878     6.157    -9.219     6.160
  19       5.881     5.878     6.157    -9.219     6.160
  20       5.881     5.878     6.157    -9.219     6.160
  21       0.020     0.020     0.493    -0.025     0.494
  22       0.020     0.020     0.493    -0.025     0.494
  23       0.020     0.020     0.493    -0.025     0.494
  24       0.020     0.020     0.493    -0.025     0.494

Dipolar hyperfine coupling parameters (MHz)
 ---------------------------------------------------------------------
  ion      A_xx      A_yy      A_zz      A_xy      A_xz      A_yz
 ---------------------------------------------------------------------
   1       0.019    -0.021     0.002     0.030    -0.019     0.051
   2       0.019    -0.021     0.002    -0.030    -0.019    -0.051
   3       0.028    -0.017    -0.011     0.001    -0.017    -0.028
   4       0.028    -0.017    -0.011    -0.001    -0.017     0.028
   5       0.028    -0.017    -0.011     0.001     0.017     0.028
   6       0.028    -0.017    -0.011    -0.001     0.017    -0.028
   7       0.019    -0.021     0.002     0.030     0.019    -0.051
   8       0.019    -0.021     0.002    -0.030     0.019     0.051
   9       0.019    -0.021     0.002    -0.030     0.019     0.051
  10       0.019    -0.021     0.002     0.030     0.019    -0.051
  11       0.028    -0.017    -0.011    -0.001     0.017    -0.028
  12       0.028    -0.017    -0.011     0.001     0.017     0.028
  13       0.028    -0.017    -0.011    -0.001    -0.017     0.028
  14       0.028    -0.017    -0.011     0.001    -0.017    -0.028
  15       0.019    -0.021     0.002     0.030    -0.019     0.051
  16       0.019    -0.021     0.002    -0.030    -0.019    -0.051
  17       0.073    -0.066    -0.007    -0.000     0.009     0.000
  18       0.073    -0.066    -0.007    -0.000     0.009     0.000
  19       0.073    -0.066    -0.007    -0.000    -0.009     0.000
  20       0.073    -0.066    -0.007    -0.000    -0.009     0.000
  21       0.022     0.007    -0.030    -0.000    -0.042    -0.000
  22       0.022     0.007    -0.030    -0.000    -0.042    -0.000
  23       0.022     0.007    -0.030    -0.000     0.042    -0.000
  24       0.022     0.007    -0.030    -0.000     0.042    -0.000
```

In LAK, every nucleus was given a gyromagnetic ratio of 1 MHz/T, so a coupling in MHz, times half of the cell's moment of 12.000 μB, is a field in tesla.

```
Fermi contact (isotropic) hyperfine coupling parameter (MHz)
 -------------------------------------------------------------
  ion      A_pw      A_1PS     A_1AE     A_1c      A_tot
 -------------------------------------------------------------
   1       0.034     0.034     0.107    -0.031     0.107
   2       0.034     0.034     0.107    -0.031     0.107
   3       0.017     0.018     0.053    -0.016     0.053
   4       0.017     0.018     0.053    -0.016     0.053
   5       0.017     0.018     0.053    -0.016     0.053
   6       0.017     0.018     0.053    -0.016     0.053
   7       0.034     0.034     0.107    -0.031     0.107
   8       0.034     0.034     0.107    -0.031     0.107
   9       0.034     0.034     0.107    -0.031     0.107
  10       0.034     0.034     0.107    -0.031     0.107
  11       0.017     0.018     0.053    -0.016     0.053
  12       0.017     0.018     0.053    -0.016     0.053
  13       0.017     0.018     0.053    -0.016     0.053
  14       0.017     0.018     0.053    -0.016     0.053
  15       0.034     0.034     0.107    -0.031     0.107
  16       0.034     0.034     0.107    -0.031     0.107
  17       5.954     5.948     7.766    -9.273     7.771
  18       5.954     5.948     7.766    -9.273     7.771
  19       5.954     5.948     7.766    -9.273     7.771
  20       5.954     5.948     7.766    -9.273     7.771
  21       0.010     0.013    -0.219    -0.024    -0.223
  22       0.010     0.013    -0.219    -0.024    -0.223
  23       0.010     0.013    -0.219    -0.024    -0.223
  24       0.010     0.013    -0.219    -0.024    -0.223

Dipolar hyperfine coupling parameters (MHz)
 ---------------------------------------------------------------------
  ion      A_xx      A_yy      A_zz      A_xy      A_xz      A_yz
 ---------------------------------------------------------------------
   1       0.015    -0.012    -0.002     0.020    -0.018     0.040
   2       0.015    -0.012    -0.002    -0.020    -0.018    -0.040
   3       0.025    -0.020    -0.005    -0.003    -0.013    -0.017
   4       0.025    -0.020    -0.005     0.003    -0.013     0.017
   5       0.025    -0.020    -0.005    -0.003     0.013     0.017
   6       0.025    -0.020    -0.005     0.003     0.013    -0.017
   7       0.015    -0.012    -0.002     0.020     0.018    -0.040
   8       0.015    -0.012    -0.002    -0.020     0.018     0.040
   9       0.015    -0.012    -0.002    -0.020     0.018     0.040
  10       0.015    -0.012    -0.002     0.020     0.018    -0.040
  11       0.025    -0.020    -0.005     0.003     0.013    -0.017
  12       0.025    -0.020    -0.005    -0.003     0.013     0.017
  13       0.025    -0.020    -0.005     0.003    -0.013     0.017
  14       0.025    -0.020    -0.005    -0.003    -0.013    -0.017
  15       0.015    -0.012    -0.002     0.020    -0.018     0.040
  16       0.015    -0.012    -0.002    -0.020    -0.018    -0.040
  17       0.059    -0.059    -0.000    -0.000     0.010     0.000
  18       0.059    -0.059    -0.000    -0.000     0.010     0.000
  19       0.059    -0.059    -0.000    -0.000    -0.010     0.000
  20       0.059    -0.059    -0.000    -0.000    -0.010     0.000
  21       0.015     0.012    -0.027    -0.000    -0.039    -0.000
  22       0.015     0.012    -0.027    -0.000    -0.039    -0.000
  23       0.015     0.012    -0.027    -0.000     0.039    -0.000
  24       0.015     0.012    -0.027    -0.000     0.039    -0.000
```

At Nb1, atom 21 of the table, the tensor's principal values are 0.16, 33.68 and -33.83 V/Å². As 1 V/Å² is 10²⁰ V/m², Vzz = -3.383×10²¹ V/m², and η = |0.016 − (3.368)|/3.383 = 0.99. Its coupling is C_Q = eQVzz/h = 0.02418 × (-320) × (-3.383) = 26.179 MHz.

| Site | Atoms | Vzz (10²¹ V/m²) | η |
| --- | --- | --- | --- |
| O1 | 8 | -4.148 ± 0.134 | 0.85 ± <0.01 |
| O2 | 8 | -3.493 ± 0.121 | 0.18 ± 0.06 |
| Cr1 | 4 | -1.121 ± 0.008 | 0.67 ± 0.06 |
| Nb1 | 4 | -3.383 ± 0.178 | 0.99 ± 0.04 |

| Site | Nucleus | C_Q (MHz) | Lines with no applied or hyperfine field (MHz) |
| --- | --- | --- | --- |
| O1 | ¹⁷O | +2.57 ± 0.08 | 0.61, 0.70 |
| O2 | ¹⁷O | +2.16 ± 0.07 | 0.34, 0.64 |
| Cr1 | ⁵³Cr | +4.07 ± 0.03 | 2.18 |
| Nb1 | ⁹³Nb | +26.18 ± 1.37 | 3.96, 2.70, 2.72, 3.99 |

A contact field is the valence coupling A_tot and the core's A_1c together. The table's values are r²SCAN's, but for its last column. At Cr1 the field is (6.160 + (-9.219)) × 6.000 = -18.35 T. A negative field opposes the cell's net magnetic moment. Moments are those inside a sphere round each atom.

| Site | Moment (μB) | Valence part (T) | Core part (T) | Contact field (T) | Largest dipolar part (T) | Contact field in LAK (T) |
| --- | --- | --- | --- | --- | --- | --- |
| O1 | +0.011 | +0.25 | -0.15 | +0.10 ± 0.36 | -0.45 | +0.46 |
| O2 | +0.003 | -0.32 | -0.04 | -0.35 ± 0.58 | -0.26 | +0.22 |
| Cr1 | +2.428 | +36.96 | -55.31 | -18.35 ± 9.34 | +0.44 | -9.01 |
| Nb1 | +0.032 | +2.96 | -0.15 | +2.81 ± 4.30 | -0.32 | -1.48 |

### Mössbauer parameters from our DFT code

A Mössbauer spectrum senses three things at a nucleus. The electrons' density there moves the centre of the lines, which is the isomer shift. An electric field gradient splits them through the nucleus's quadrupole moment, and a magnetic field splits them through its magnetic moment.

The VASP runs don't give the electrons' total density at a nucleus, so a second plane-wave program, our DFT code, was given the same cell and atomic positions for S1 and EuNbO4. It was set to use r²SCAN and HSE06, a cutoff of 500 eV, Gaussian smearing and no spin–orbit coupling, with the atoms held still. Its PAW datasets are its own defaults, not VASP's. It was given no Hubbard U, since a value found for VASP doesn't carry over to it, so for S1 and EuNbO4 the two programs also differ in that. Spins in S1 and EuNbO4 were collinear and started from the same moments as in VASP's runs for the field gradients.

Our DFT code returns values at every nucleus. Those at Eu, which this study treats as a Mössbauer element, are listed below, rounded and with the atoms numbered as in VASP's tables. The column 'density' is the electrons' density at the nucleus in e/Å³. The column 'spin' is the density of spin-up minus spin-down electrons there, inner shells included, in the same unit, and 'moment' is the atom's spin moment in μB. The last six columns are the Cartesian components of the electric field gradient in 10²¹ V/m².

```
S1, r²SCAN, 4×3×1 k-points, smearing of 0.03 eV
warnings on these values: gradients_without_spin_orbit, stability_check_not_made
atom site       density      spin  moment       xx       yy       zz       xy       xz       yz
  43 Eu1    3675970.645   20.6960   5.933    3.672    2.836   -6.509    0.000    0.834    0.000
  44 Eu2    3675968.733  -20.6768  -5.938    4.910    1.235   -6.145    0.042    1.543   -0.695
  45 Eu1    3675970.269  -20.6953  -5.934    3.675    2.834   -6.509    0.000    0.836    0.000
  46 Eu2    3675967.958   20.7364   5.942    4.904    1.237   -6.141   -0.048    1.583    0.857
  47 Eu2    3675968.733  -20.6768  -5.938    4.910    1.235   -6.145   -0.042    1.543    0.695
  48 Eu2    3675967.958   20.7364   5.942    4.904    1.237   -6.141    0.048    1.583   -0.857

S1, HSE06, 4×3×1 k-points, smearing of 0.03 eV
warnings on these values: gradients_without_spin_orbit, stability_check_not_made
atom site       density      spin  moment       xx       yy       zz       xy       xz       yz
  43 Eu1    3671100.959    3.0535   5.891    3.475    2.928   -6.403    0.000    0.825    0.000
  44 Eu2    3671100.572   -3.0376  -5.889    4.617    1.408   -6.025   -0.183    1.460   -0.807
  45 Eu1    3671100.959   -3.0534  -5.891    3.475    2.928   -6.403    0.000    0.825    0.000
  46 Eu2    3671100.550    3.0804   5.890    4.617    1.407   -6.024    0.183    1.463    0.820
  47 Eu2    3671100.572   -3.0376  -5.889    4.617    1.408   -6.025    0.183    1.460    0.807
  48 Eu2    3671100.550    3.0804   5.890    4.617    1.407   -6.024   -0.183    1.463   -0.820
```

```
EuNbO4, r²SCAN, 4×4×3 k-points, smearing of 0.03 eV
warnings on these values: symmetry_narrowed_by_mesh, gradients_without_spin_orbit, stability_check_not_made
atom site       density      spin  moment       xx       yy       zz       xy       xz       yz
  11 Eu1    3675969.402   20.8727   5.953    0.911   -2.090    1.179    0.000   -5.312    0.000
  12 Eu1    3675969.402   20.8727   5.953    0.911   -2.090    1.179    0.000   -5.312    0.000

EuNbO4, HSE06, 4×4×3 k-points, smearing of 0.03 eV
warnings on these values: symmetry_narrowed_by_mesh, gradients_without_spin_orbit, stability_check_not_made
atom site       density      spin  moment       xx       yy       zz       xy       xz       yz
  11 Eu1    3671100.114    3.1576   5.907    0.564   -1.897    1.333    0.000   -5.291    0.000
  12 Eu1    3671100.114    3.1576   5.907    0.564   -1.897    1.333    0.000   -5.291    0.000
```

The warning gradients_without_spin_orbit means that spin–orbit coupling, which was left out, can change the field gradients at and near heavy atoms. The warning stability_check_not_made means that the run didn't test whether a lower electronic state lies close to the one that it found. The warning symmetry_narrowed_by_mesh means that the k-mesh has less symmetry than the crystal and the electrons take the mesh's, so like atoms can differ and a gradient can gain parts that the crystal's symmetry forbids.

Where a site has several atoms, its value is their mean. Where r²SCAN gives a and HSE06 gives b, the result is (a + b)/2 ± |a − b|/2. That ± shows how much the choice of functional matters. It leaves out any error that both runs share, such as from the structure or from the atoms' vibrations.

The isomer shift between two sites of one isotope is δ = α Δρ, where Δρ is the difference between the electrons' densities at their nuclei. The factor α depends on how the nucleus's size changes when it is excited, and can have either sign. These runs don't give α, so no shift is stated in mm/s, and whether a spectrometer would resolve two sites is left open. The ratios between one element's differences in density are still those between its differences in isomer shift. A measured line also moves with the atoms' vibrations (the second-order Doppler shift), which isn't included.

Nearly all of the density at a nucleus comes from the innermost shells, which bonding hardly changes, and its total depends on the functional. So a difference is only taken within one functional, from a calculated site that serves as the element's zero. The zero for Eu is Eu1 of EuNbO4. There r²SCAN's total minus HSE06's is 3675969.402 − 3671100.114 = +4869.288 e/Å³.

| Phase | Site | Atoms | r²SCAN | HSE06 | Density difference Δρ (e/Å³) |
| --- | --- | --- | --- | --- | --- |
| S1 | Eu1 | 2 | 3675970.457 − 3675969.402 = +1.055 | 3671100.959 − 3671100.114 = +0.845 | +0.95 ± 0.10 |
| S1 | Eu2 | 4 | 3675968.345 − 3675969.402 = -1.057 | 3671100.561 − 3671100.114 = +0.447 | -0.30 ± 0.75 |
| EuNbO4 | Eu1 | 2 | 3675969.402 − 3675969.402 = +0.000 | 3671100.114 − 3671100.114 = +0.000 | 0 (by definition) |

Between S1 and a competing phase, the two sites of Eu in the table that an isomer shift would separate least are Eu2 of S1 and Eu1 of EuNbO4. Their difference is 3675968.345 − 3675969.402 = -1.057 e/Å³ in r²SCAN and 3671100.561 − 3671100.114 = +0.447 e/Å³ in HSE06, or -0.30 ± 0.75 e/Å³, so the runs disagree about which is the higher.

The field gradient sets the quadrupole splitting, and our DFT code's is a second program's value to set beside VASP's. Each atom's tensor above is diagonalised by itself, and the site's eigenvalues are named so that |Vzz| ≥ |Vyy| ≥ |Vxx|. The asymmetry is η = (Vxx − Vyy)/Vzz. The eigenvalues are in 10²¹ V/m².

| Phase | Site | Functional | Vxx | Vyy | Vzz | η |
| --- | --- | --- | --- | --- | --- | --- |
| S1 | Eu1 | r²SCAN | +2.835 | +3.742 | -6.577 | (2.835 − 3.742)/(-6.577) = 0.138 |
| S1 | Eu1 | HSE06 | +2.928 | +3.543 | -6.471 | (2.928 − 3.543)/(-6.471) = 0.095 |
| S1 | Eu2 | r²SCAN | +1.314 | +5.125 | -6.439 | (1.314 − 5.125)/(-6.439) = 0.592 |
| S1 | Eu2 | HSE06 | +1.462 | +4.839 | -6.301 | (1.462 − 4.839)/(-6.301) = 0.536 |
| EuNbO4 | Eu1 | r²SCAN | -2.090 | -4.269 | +6.359 | (-2.090 − (-4.269))/6.359 = 0.343 |
| EuNbO4 | Eu1 | HSE06 | -1.897 | -4.356 | +6.253 | (-1.897 − (-4.356))/6.253 = 0.393 |

Taken together, the runs give these gradients.

| Phase | Site | Atoms | Vzz (10²¹ V/m²) | η |
| --- | --- | --- | --- | --- |
| S1 | Eu1 | 2 | -6.52 ± 0.05 | 0.12 ± 0.02 |
| S1 | Eu2 | 4 | -6.37 ± 0.07 | 0.56 ± 0.03 |
| EuNbO4 | Eu1 | 2 | +6.31 ± 0.05 | 0.37 ± 0.02 |

A spin density s at the nucleus makes the Fermi contact field B = (2/3) μ₀ μB s, which splits the lines magnetically while the spins are ordered. With SciPy's physical constants, 1 e/Å³ gives (2/3) × 1.25664×10⁻⁶ T m/A × 9.27401×10⁻²⁴ A m² × 10³⁰ m⁻³ = 7.769 T. Where a site's atoms have moments of at least 0.5 μB in every run, s is multiplied by the sign of the atom's moment, so that a negative field opposes that moment. Like atoms whose values then differ by more than 0.02 e/Å³ get separate rows, with their numbers.

| Phase | Site | Atoms | Cell's starting spins | r²SCAN | HSE06 | Contact field (T) |
| --- | --- | --- | --- | --- | --- | --- |
| S1 | Eu1 | 2 | opposed | 7.769 × 20.6957 = +160.78 | 7.769 × 3.0534 = +23.72 | +92.2 ± 68.5 |
| S1 | Eu2 | 2 (no. 44, 47) | opposed | 7.769 × 20.6768 = +160.64 | 7.769 × 3.0376 = +23.60 | +92.1 ± 68.5 |
| S1 | Eu2 | 2 (no. 46, 48) | opposed | 7.769 × 20.7364 = +161.10 | 7.769 × 3.0804 = +23.93 | +92.5 ± 68.6 |
| EuNbO4 | Eu1 | 2 | parallel | 7.769 × 20.8727 = +162.16 | 7.769 × 3.1576 = +24.53 | +93.3 ± 68.8 |

This is only the contact part of the hyperfine field. A measured splitting also holds the orbital and dipolar parts, which aren't included here. For S1 our DFT code started from opposed spins, whereas VASP's hyperfine runs started from parallel ones, so the two programs' fields can differ in what an atom's neighbours add. At Eu the contact field, which includes the inner shells' polarisation, hangs so strongly on the functional that neither its size nor its sign predicts a measured field.

### Pictures

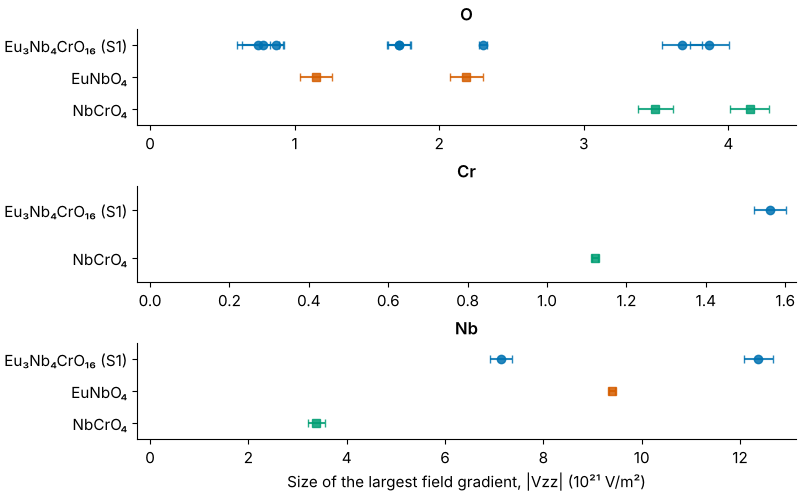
The size of the largest principal field gradient, |Vzz|, at each site of Eu3Nb4CrO16 (S1), as circles, and of its competing phases, as squares, in VASP's r²SCAN+U. A bar is the change to LAK. Each element has its own scale.

Each is the whole time from the start to the converged result. Like runs can differ several times over from one machine to another.

```
Our DFT code, r²SCAN, densities at the nuclei, Eu3Nb4CrO16 (S1), 48 atoms, 500 eV, 4×3×1 k-points: 5.5 min on 16 virtual CPU cores (Intel(R) Xeon(R) Processor @ 2.50GHz)
Our DFT code, HSE06, densities at the nuclei, Eu3Nb4CrO16 (S1), 48 atoms, 500 eV, 4×3×1 k-points: 87.5 min on 16 virtual CPU cores (Intel(R) Xeon(R) Processor @ 2.50GHz)
Our DFT code, r²SCAN, densities at the nuclei, EuNbO4, 12 atoms, 500 eV, 4×4×3 k-points: 0.28 min on 16 virtual CPU cores (Intel(R) Xeon(R) Processor @ 2.30GHz)
Our DFT code, HSE06, densities at the nuclei, EuNbO4, 12 atoms, 500 eV, 4×4×3 k-points: 3.1 min on 16 virtual CPU cores (Intel(R) Xeon(R) Processor @ 2.30GHz)
```

Further known sources of error: the PAW files or their frozen cores.

## Valence photoemission of Eu3Nb4CrO16, polymorph S1

An X-ray ejects a valence electron from close to a nucleus, where its orbital is much as in the free atom. So the spectrum is the density of filled states, with each element's s, p, d and f parts weighted by that atomic shell's cross-section: I(E) = Σ (σ/s) × D(E), with s the share that is explained below. The weights fall at different rates as the photons harden, so two photon energies tell the orbitals apart.

The states are from r²SCAN+U, at a cutoff of 500 eV, on the structure that r²SCAN+rVV10 relaxed, and are repeated in LAK, a meta-GGA of another design, for an error bar. Their energies are Kohn–Sham levels, which put localised bands at too small a binding energy. Spin–orbit splitting, satellites, lifetimes and the angle of emission are left out. Spectra are broadened to 0.6 eV at half height.

A cross-section is for a whole electron, while D(E) counts only the part of each state that lies inside the atoms' spheres. So each cross-section is divided by the share of the free atom's orbital that lies inside the same sphere. That is rough where the share is small, as for a cation's empty outer shells.

Nothing bound by more than 34 eV is shown.

Polymorph S1 has the space group P2/c and 48 atoms in its cell.

Spins in S1 are collinear and opposed, the lowest order found in this cell; in EuNbO4 are parallel (ferromagnetic), as relaxed, which need not be the lowest order; in NbCrO4 are parallel (ferromagnetic), as relaxed, which need not be the lowest order. The atoms of S1 stay where they were relaxed with parallel spins, and ± leaves out relaxing them again. U − J is 2.9 eV on Cr (set by half of HSE06's gap) and 5.6 eV on Eu (set by HSE06's gap), in r²SCAN and LAK alike. The orbitals' filling isn't controlled, so a shell that can be filled in several ways need not be in the lowest, or in the same one in every run.

For reference, EuNbO4 and NbCrO4 are relaxed in the same way and put through the same calculation. They made up the lowest mixture of competing phases at 0 K in the learned potential of the structure search. DFT may favour another mixture, so a sample that split could hold other phases, with other spectra.

The cross-sections are calculated for free atoms in their ground configurations, in the Hartree–Fock–Slater model, without relativity. For each electron of a shell l they are σ = (4π²αω/3)[l R(l − 1)² + (l + 1) R(l + 1)²]/(2l + 1), with R the radial dipole integral to the continuum. Each orbital is given the cross-section of the element's outermost shell of that kind. Where the filled s or p shell beneath is in the valence too, states within 6 eV of that deep band's peak are given the deep shell's cross-section instead. A d or f part with no such shell in the valence is mostly the neighbours' tails, and gets no weight.

| Shell | Level in the free atom (eV) | Barns per electron at 1.5 keV | Barns per electron at 6 keV | Radius set for the sphere (Å) | Share inside it |
| --- | --- | --- | --- | --- | --- |
| O 2s | -29.2 | 934 | 18.3 | 0.85 | 0.85 |
| O 2p | -14.2 | 63.5 | 0.31 | 0.85 | 0.778 |
| Cr 4s | -5.9 | 211 | 9.93 | 1.39 | 0.279 |
| Cr 4p | -3.2 | 46.3 | 0.737 | 1.39 | 0.0743 |
| Cr 3d | -6.5 | 173 | 0.605 | 1.39 | 0.927 |
| Nb 5s | -5.5 | 205 | 13.2 | 1.45 | 0.221 |
| Nb 5p | -3.0 | 75.9 | 2.58 | 1.45 | 0.0541 |
| Nb 4p | -38.5 | 2550 | 87.4 | 1.45 | 0.991 |
| Nb 4d | -6.1 | 677 | 5.91 | 1.45 | 0.828 |
| Eu 6p | -2.8 | 72.8 | 4.1 | 1.45 | 0.03 |
| Eu 5p | -27.3 | 1750 | 98.2 | 1.45 | 0.957 |
| Eu 5d | -4.6 | 692 | 15.1 | 1.45 | 0.615 |
| Eu 4f | -13.7 | 2410 | 10.2 | 1.45 | 0.995 |
| Eu 6s | -4.9 | 163 | 11.7 | 1.45 | 0.115 |

### Eu3Nb4CrO16, polymorph S1

In r²SCAN+U, on a 5×5×2 mesh, the highest filled level is at 5.5748 eV. The settings and the last cycles are below, and then, as a sample of VASP's projections, those of the highest filled band of spin up at the first k-point. The atoms are 32 O, 2 Cr, 8 Nb, 6 Eu, in that order.

```
ENCUT = 500
ISMEAR = 0
SIGMA = 0.03
ISPIN = 2
LDAU = True
LDAUL = -1 2 -1 3
LDAUU = 0.0 2.9 0.0 5.6
METAGGA = R2SCAN
LORBIT = 1
RWIGS = 0.85 1.39 1.45 1.45

       N       E                     dE             d eps       ncg     rms          rms(c)
DAV:   4    -0.813051016718E+03   -0.63016E-05   -0.43210E-05 18930   0.471E-02    0.306E-02
DAV:   5    -0.813051019817E+03   -0.30997E-05   -0.27376E-05 18150   0.255E-02
   1 F= -.81305102E+03 E0= -.81305102E+03  d E =-.441542E-53  mag=     6.0000

band   216 # energy    5.37705003 # occ.  1.00000000
ion      s     py     pz     px    dxy    dyz    dz2    dxz  x2-y2  fy3x2   fxyz   fyz2    fz3   fxz2   fzx2    fx3    tot
    1  0.000  0.000  0.000  0.000  0.000  0.000  0.000  0.000  0.000  0.000  0.000  0.000  0.000  0.000  0.000  0.000  0.000
    2  0.000  0.000  0.000  0.000  0.000  0.000  0.000  0.000  0.000  0.000  0.000  0.000  0.000  0.000  0.000  0.000  0.000
    3  0.000  0.000  0.000  0.000  0.000  0.000  0.000  0.000  0.000  0.000  0.000  0.000  0.000  0.000  0.000  0.000  0.000
    4  0.000  0.000  0.000  0.000  0.000  0.000  0.000  0.000  0.000  0.000  0.000  0.000  0.000  0.000  0.000  0.000  0.000
    5  0.000  0.000  0.000  0.000  0.000  0.000  0.000  0.000  0.000  0.000  0.000  0.000  0.000  0.000  0.000  0.000  0.000
    6  0.000  0.000  0.000  0.000  0.000  0.000  0.000  0.000  0.000  0.000  0.000  0.000  0.000  0.000  0.000  0.000  0.001
    7  0.000  0.000  0.000  0.000  0.000  0.000  0.000  0.000  0.000  0.000  0.000  0.000  0.000  0.000  0.000  0.000  0.000
    8  0.000  0.000  0.000  0.000  0.000  0.000  0.000  0.000  0.000  0.000  0.000  0.000  0.000  0.000  0.000  0.000  0.001
    9  0.000  0.000  0.000  0.000  0.000  0.000  0.000  0.000  0.000  0.000  0.000  0.000  0.000  0.000  0.000  0.000  0.000
   10  0.000  0.000  0.000  0.000  0.000  0.000  0.000  0.000  0.000  0.000  0.000  0.000  0.000  0.000  0.000  0.000  0.000
   11  0.000  0.000  0.000  0.000  0.000  0.000  0.000  0.000  0.000  0.000  0.000  0.000  0.000  0.000  0.000  0.000  0.000
   12  0.000  0.000  0.000  0.000  0.000  0.000  0.000  0.000  0.000  0.000  0.000  0.000  0.000  0.000  0.000  0.000  0.000
   13  0.000  0.000  0.000  0.000  0.000  0.000  0.000  0.000  0.000  0.000  0.000  0.000  0.000  0.000  0.000  0.000  0.000
   14  0.000  0.000  0.000  0.000  0.000  0.000  0.000  0.000  0.000  0.000  0.000  0.000  0.000  0.000  0.000  0.000  0.001
   15  0.000  0.000  0.000  0.000  0.000  0.000  0.000  0.000  0.000  0.000  0.000  0.000  0.000  0.000  0.000  0.000  0.000
   16  0.000  0.000  0.000  0.000  0.000  0.000  0.000  0.000  0.000  0.000  0.000  0.000  0.000  0.000  0.000  0.000  0.001
   17  0.000  0.000  0.002  0.000  0.000  0.000  0.000  0.000  0.000  0.000  0.000  0.000  0.000  0.000  0.000  0.000  0.002
   18  0.000  0.025  0.010  0.001  0.000  0.000  0.000  0.000  0.000  0.000  0.000  0.000  0.000  0.000  0.000  0.000  0.037
   19  0.000  0.000  0.002  0.000  0.000  0.000  0.000  0.000  0.000  0.000  0.000  0.000  0.000  0.000  0.000  0.000  0.002
   20  0.000  0.025  0.010  0.001  0.000  0.000  0.000  0.000  0.000  0.000  0.000  0.000  0.000  0.000  0.000  0.000  0.037
   21  0.000  0.000  0.003  0.019  0.000  0.000  0.000  0.000  0.000  0.000  0.000  0.000  0.000  0.000  0.000  0.000  0.022
   22  0.000  0.009  0.011  0.001  0.000  0.000  0.000  0.000  0.000  0.000  0.000  0.000  0.000  0.000  0.000  0.000  0.021
   23  0.000  0.000  0.003  0.019  0.000  0.000  0.000  0.000  0.000  0.000  0.000  0.000  0.000  0.000  0.000  0.000  0.022
   24  0.000  0.009  0.011  0.001  0.000  0.000  0.000  0.000  0.000  0.000  0.000  0.000  0.000  0.000  0.000  0.000  0.021
   25  0.000  0.025  0.010  0.001  0.000  0.000  0.000  0.000  0.000  0.000  0.000  0.000  0.000  0.000  0.000  0.000  0.037
   26  0.000  0.000  0.002  0.000  0.000  0.000  0.000  0.000  0.000  0.000  0.000  0.000  0.000  0.000  0.000  0.000  0.002
   27  0.000  0.025  0.010  0.001  0.000  0.000  0.000  0.000  0.000  0.000  0.000  0.000  0.000  0.000  0.000  0.000  0.037
   28  0.000  0.000  0.002  0.000  0.000  0.000  0.000  0.000  0.000  0.000  0.000  0.000  0.000  0.000  0.000  0.000  0.002
   29  0.000  0.000  0.003  0.019  0.000  0.000  0.000  0.000  0.000  0.000  0.000  0.000  0.000  0.000  0.000  0.000  0.022
   30  0.000  0.009  0.011  0.001  0.000  0.000  0.000  0.000  0.000  0.000  0.000  0.000  0.000  0.000  0.000  0.000  0.022
   31  0.000  0.000  0.003  0.019  0.000  0.000  0.000  0.000  0.000  0.000  0.000  0.000  0.000  0.000  0.000  0.000  0.022
   32  0.000  0.009  0.011  0.001  0.000  0.000  0.000  0.000  0.000  0.000  0.000  0.000  0.000  0.000  0.000  0.000  0.022
   33  0.000  0.005  0.000  0.000  0.000  0.000  0.018  0.002  0.222  0.001  0.001  0.000  0.000  0.000  0.000  0.000  0.248
   34  0.000  0.005  0.000  0.000  0.000  0.000  0.018  0.002  0.223  0.001  0.001  0.000  0.000  0.000  0.000  0.000  0.249
   35  0.000  0.000  0.000  0.000  0.000  0.000  0.000  0.000  0.000  0.000  0.000  0.000  0.000  0.000  0.000  0.000  0.000
   36  0.000  0.000  0.000  0.000  0.000  0.000  0.000  0.000  0.000  0.000  0.000  0.000  0.000  0.000  0.000  0.000  0.000
   37  0.000  0.000  0.000  0.000  0.000  0.000  0.000  0.000  0.000  0.000  0.000  0.000  0.000  0.000  0.000  0.000  0.000
   38  0.000  0.000  0.000  0.000  0.000  0.000  0.000  0.000  0.000  0.000  0.000  0.000  0.000  0.000  0.000  0.000  0.000
   39  0.000  0.001  0.000  0.002  0.000  0.001  0.001  0.000  0.000  0.000  0.000  0.000  0.000  0.000  0.000  0.000  0.008
   40  0.000  0.001  0.000  0.002  0.000  0.001  0.001  0.000  0.000  0.001  0.000  0.000  0.000  0.000  0.000  0.000  0.008
   41  0.000  0.001  0.000  0.002  0.000  0.001  0.001  0.000  0.000  0.000  0.000  0.000  0.000  0.000  0.000  0.000  0.008
   42  0.000  0.001  0.000  0.002  0.000  0.001  0.001  0.000  0.000  0.001  0.000  0.000  0.000  0.000  0.000  0.000  0.008
   43  0.000  0.000  0.000  0.000  0.000  0.000  0.000  0.000  0.000  0.000  0.000  0.000  0.000  0.000  0.000  0.000  0.000
   44  0.000  0.000  0.000  0.000  0.000  0.000  0.000  0.000  0.000  0.000  0.000  0.000  0.000  0.000  0.000  0.000  0.000
   45  0.000  0.000  0.000  0.000  0.000  0.000  0.000  0.000  0.000  0.000  0.000  0.000  0.000  0.000  0.000  0.000  0.000
   46  0.000  0.000  0.000  0.000  0.000  0.000  0.000  0.000  0.000  0.000  0.000  0.000  0.000  0.000  0.000  0.000  0.000
   47  0.000  0.000  0.000  0.000  0.000  0.000  0.000  0.000  0.000  0.000  0.000  0.000  0.000  0.000  0.000  0.000  0.000
   48  0.000  0.000  0.000  0.000  0.000  0.000  0.000  0.000  0.000  0.000  0.000  0.000  0.000  0.000  0.000  0.000  0.000
tot    0.002  0.156  0.103  0.099  0.001  0.006  0.038  0.004  0.448  0.003  0.002  0.002  0.000  0.001  0.001  0.000  0.865
```

In LAK+U, on a 5×5×2 mesh, the highest filled level is at 5.6535 eV. The settings and the last cycles are below, and then, as a sample of VASP's projections, those of the highest filled band of spin up at the first k-point. The atoms are 32 O, 2 Cr, 8 Nb, 6 Eu, in that order.

```
ENCUT = 500
ISMEAR = 0
SIGMA = 0.03
ISPIN = 2
LDAU = True
LDAUL = -1 2 -1 3
LDAUU = 0.0 2.9 0.0 5.6
METAGGA = LAK
LORBIT = 1
RWIGS = 0.85 1.39 1.45 1.45

       N       E                     dE             d eps       ncg     rms          rms(c)
DAV:   4     0.333952254617E+02   -0.19106E-04   -0.74256E-05 18930   0.451E-02    0.510E-02
DAV:   5     0.333952168474E+02   -0.86144E-05   -0.47663E-05 18400   0.393E-02
   1 F= 0.33395217E+02 E0= 0.33395217E+02  d E =-.375681E-52  mag=     6.0000

band   216 # energy    5.46324476 # occ.  1.00000000
ion      s     py     pz     px    dxy    dyz    dz2    dxz  x2-y2  fy3x2   fxyz   fyz2    fz3   fxz2   fzx2    fx3    tot
    1  0.000  0.000  0.001  0.002  0.000  0.000  0.000  0.000  0.000  0.000  0.000  0.000  0.000  0.000  0.000  0.000  0.002
    2  0.000  0.000  0.000  0.002  0.000  0.000  0.000  0.000  0.000  0.000  0.000  0.000  0.000  0.000  0.000  0.000  0.003
    3  0.000  0.000  0.001  0.002  0.000  0.000  0.000  0.000  0.000  0.000  0.000  0.000  0.000  0.000  0.000  0.000  0.002
    4  0.000  0.000  0.000  0.002  0.000  0.000  0.000  0.000  0.000  0.000  0.000  0.000  0.000  0.000  0.000  0.000  0.003
    5  0.000  0.001  0.002  0.001  0.000  0.000  0.000  0.000  0.000  0.000  0.000  0.000  0.000  0.000  0.000  0.000  0.004
    6  0.000  0.001  0.000  0.000  0.000  0.000  0.000  0.000  0.000  0.000  0.000  0.000  0.000  0.000  0.000  0.000  0.002
    7  0.000  0.001  0.002  0.001  0.000  0.000  0.000  0.000  0.000  0.000  0.000  0.000  0.000  0.000  0.000  0.000  0.004
    8  0.000  0.001  0.000  0.000  0.000  0.000  0.000  0.000  0.000  0.000  0.000  0.000  0.000  0.000  0.000  0.000  0.002
    9  0.000  0.000  0.001  0.002  0.000  0.000  0.000  0.000  0.000  0.000  0.000  0.000  0.000  0.000  0.000  0.000  0.003
   10  0.000  0.000  0.001  0.002  0.000  0.000  0.000  0.000  0.000  0.000  0.000  0.000  0.000  0.000  0.000  0.000  0.003
   11  0.000  0.000  0.001  0.002  0.000  0.000  0.000  0.000  0.000  0.000  0.000  0.000  0.000  0.000  0.000  0.000  0.003
   12  0.000  0.000  0.001  0.002  0.000  0.000  0.000  0.000  0.000  0.000  0.000  0.000  0.000  0.000  0.000  0.000  0.003
   13  0.000  0.002  0.002  0.001  0.000  0.000  0.000  0.000  0.000  0.000  0.000  0.000  0.000  0.000  0.000  0.000  0.005
   14  0.000  0.002  0.000  0.001  0.000  0.000  0.000  0.000  0.000  0.000  0.000  0.000  0.000  0.000  0.000  0.000  0.003
   15  0.000  0.002  0.002  0.001  0.000  0.000  0.000  0.000  0.000  0.000  0.000  0.000  0.000  0.000  0.000  0.000  0.005
   16  0.000  0.002  0.000  0.001  0.000  0.000  0.000  0.000  0.000  0.000  0.000  0.000  0.000  0.000  0.000  0.000  0.003
   17  0.000  0.001  0.001  0.004  0.000  0.000  0.000  0.000  0.000  0.000  0.000  0.000  0.000  0.000  0.000  0.000  0.007
   18  0.000  0.023  0.009  0.032  0.000  0.000  0.000  0.000  0.000  0.000  0.000  0.000  0.000  0.000  0.000  0.000  0.065
   19  0.000  0.001  0.001  0.004  0.000  0.000  0.000  0.000  0.000  0.000  0.000  0.000  0.000  0.000  0.000  0.000  0.007
   20  0.000  0.023  0.009  0.032  0.000  0.000  0.000  0.000  0.000  0.000  0.000  0.000  0.000  0.000  0.000  0.000  0.065
   21  0.000  0.026  0.003  0.019  0.000  0.000  0.000  0.000  0.000  0.000  0.000  0.000  0.000  0.000  0.000  0.000  0.048
   22  0.000  0.001  0.009  0.001  0.000  0.000  0.000  0.000  0.000  0.000  0.000  0.000  0.000  0.000  0.000  0.000  0.011
   23  0.000  0.026  0.003  0.019  0.000  0.000  0.000  0.000  0.000  0.000  0.000  0.000  0.000  0.000  0.000  0.000  0.048
   24  0.000  0.001  0.009  0.001  0.000  0.000  0.000  0.000  0.000  0.000  0.000  0.000  0.000  0.000  0.000  0.000  0.011
   25  0.000  0.023  0.009  0.033  0.000  0.000  0.000  0.000  0.000  0.000  0.000  0.000  0.000  0.000  0.000  0.000  0.066
   26  0.000  0.002  0.001  0.005  0.000  0.000  0.000  0.000  0.000  0.000  0.000  0.000  0.000  0.000  0.000  0.000  0.008
   27  0.000  0.023  0.009  0.033  0.000  0.000  0.000  0.000  0.000  0.000  0.000  0.000  0.000  0.000  0.000  0.000  0.066
   28  0.000  0.002  0.001  0.005  0.000  0.000  0.000  0.000  0.000  0.000  0.000  0.000  0.000  0.000  0.000  0.000  0.008
   29  0.000  0.025  0.004  0.019  0.000  0.000  0.000  0.000  0.000  0.000  0.000  0.000  0.000  0.000  0.000  0.000  0.048
   30  0.000  0.001  0.010  0.001  0.000  0.000  0.000  0.000  0.000  0.000  0.000  0.000  0.000  0.000  0.000  0.000  0.012
   31  0.000  0.025  0.004  0.019  0.000  0.000  0.000  0.000  0.000  0.000  0.000  0.000  0.000  0.000  0.000  0.000  0.048
   32  0.000  0.001  0.010  0.001  0.000  0.000  0.000  0.000  0.000  0.000  0.000  0.000  0.000  0.000  0.000  0.000  0.012
   33  0.000  0.000  0.001  0.000  0.019  0.076  0.000  0.000  0.000  0.000  0.000  0.000  0.000  0.000  0.000  0.000  0.097
   34  0.000  0.000  0.001  0.000  0.019  0.076  0.000  0.000  0.000  0.000  0.000  0.000  0.000  0.000  0.000  0.000  0.096
   35  0.000  0.000  0.000  0.000  0.000  0.000  0.000  0.000  0.000  0.000  0.000  0.000  0.000  0.000  0.000  0.000  0.001
   36  0.000  0.000  0.000  0.000  0.000  0.000  0.000  0.000  0.000  0.000  0.000  0.000  0.000  0.000  0.000  0.000  0.001
   37  0.000  0.000  0.000  0.000  0.000  0.000  0.000  0.000  0.000  0.000  0.000  0.000  0.000  0.000  0.000  0.000  0.001
   38  0.000  0.000  0.000  0.000  0.000  0.000  0.000  0.000  0.000  0.000  0.000  0.000  0.000  0.000  0.000  0.000  0.001
   39  0.000  0.000  0.000  0.000  0.000  0.001  0.000  0.001  0.000  0.001  0.000  0.000  0.001  0.001  0.000  0.000  0.005
   40  0.000  0.000  0.000  0.000  0.000  0.001  0.000  0.001  0.000  0.001  0.000  0.000  0.001  0.001  0.000  0.000  0.005
   41  0.000  0.000  0.000  0.000  0.000  0.001  0.000  0.001  0.000  0.001  0.000  0.000  0.001  0.001  0.000  0.000  0.005
   42  0.000  0.000  0.000  0.000  0.000  0.001  0.000  0.001  0.000  0.001  0.000  0.000  0.001  0.001  0.000  0.000  0.005
   43 -0.000  0.000  0.000  0.000  0.000  0.000  0.000  0.000  0.000  0.000  0.000  0.000  0.000  0.000  0.000  0.000  0.000
   44  0.000  0.000  0.001  0.000  0.000  0.000  0.000  0.000  0.000  0.000  0.000  0.000  0.000  0.000  0.000  0.000  0.002
   45 -0.000  0.000  0.000  0.000  0.000  0.000  0.000  0.000  0.000  0.000  0.000  0.000  0.000  0.000  0.000  0.000  0.000
   46  0.000  0.000  0.001  0.000  0.000  0.000  0.000  0.000  0.000  0.000  0.000  0.000  0.000  0.000  0.000  0.000  0.002
   47  0.000  0.000  0.001  0.000  0.000  0.000  0.000  0.000  0.000  0.000  0.000  0.000  0.000  0.000  0.000  0.000  0.002
   48  0.000  0.000  0.001  0.000  0.000  0.000  0.000  0.000  0.000  0.000  0.000  0.000  0.000  0.000  0.000  0.000  0.002
tot    0.000  0.220  0.113  0.253  0.040  0.154  0.002  0.004  0.000  0.006  0.000  0.000  0.004  0.004  0.002  0.001  0.803
```

The filled states of r²SCAN+U, per eV and atom, summed from VASP's projections with a Gaussian of standard deviation 0.15 eV, and the two spectra in barns per eV and atom, are below. Rows with next to no filled states are left out.

| Binding energy (eV) | O s | O p | Cr s | Cr p | Cr d | Nb s | Nb p | Nb d | Nb f | Eu p | Eu d | Eu f | At 1.5 keV | At 6 keV |
| --- | --- | --- | --- | --- | --- | --- | --- | --- | --- | --- | --- | --- | --- | --- |
| -0.2 | 0.000 | 0.005 | 0.000 | 0.000 | 0.005 | 0.000 | 0.000 | 0.000 | 0.000 | 0.000 | 0.000 | 0.000 | 4.57 | 0.0399 |
| 0.0 | 0.000 | 0.029 | 0.000 | 0.000 | 0.029 | 0.000 | 0.000 | 0.001 | 0.001 | 0.000 | 0.000 | 0.000 | 12.1 | 0.122 |
| 0.2 | 0.000 | 0.062 | 0.000 | 0.000 | 0.053 | 0.000 | 0.001 | 0.003 | 0.002 | 0.000 | 0.000 | 0.000 | 25.7 | 0.313 |
| 0.4 | 0.000 | 0.133 | 0.000 | 0.001 | 0.064 | 0.000 | 0.004 | 0.004 | 0.003 | 0.001 | 0.001 | 0.001 | 49.5 | 0.714 |
| 0.6 | 0.001 | 0.342 | 0.000 | 0.001 | 0.062 | 0.001 | 0.008 | 0.008 | 0.008 | 0.003 | 0.004 | 0.004 | 85.7 | 1.35 |
| 0.8 | 0.001 | 0.590 | 0.000 | 0.001 | 0.044 | 0.001 | 0.011 | 0.014 | 0.016 | 0.006 | 0.008 | 0.009 | 125 | 2.06 |
| 1.0 | 0.001 | 0.680 | 0.000 | 0.002 | 0.028 | 0.002 | 0.013 | 0.020 | 0.021 | 0.007 | 0.011 | 0.012 | 156 | 2.63 |
| 1.2 | 0.002 | 0.684 | 0.000 | 0.002 | 0.025 | 0.002 | 0.015 | 0.025 | 0.022 | 0.008 | 0.013 | 0.014 | 177 | 3.05 |
| 1.4 | 0.002 | 0.679 | 0.000 | 0.003 | 0.024 | 0.003 | 0.019 | 0.031 | 0.023 | 0.008 | 0.015 | 0.016 | 193 | 3.4 |
| 1.6 | 0.002 | 0.656 | 0.001 | 0.003 | 0.023 | 0.004 | 0.022 | 0.038 | 0.022 | 0.008 | 0.016 | 0.016 | 204 | 3.67 |
| 1.8 | 0.003 | 0.613 | 0.001 | 0.004 | 0.026 | 0.006 | 0.023 | 0.045 | 0.020 | 0.008 | 0.016 | 0.016 | 210 | 3.84 |
| 2.0 | 0.003 | 0.558 | 0.001 | 0.004 | 0.031 | 0.007 | 0.023 | 0.047 | 0.017 | 0.007 | 0.016 | 0.016 | 211 | 3.89 |
| 2.2 | 0.003 | 0.508 | 0.001 | 0.005 | 0.035 | 0.008 | 0.022 | 0.048 | 0.014 | 0.006 | 0.016 | 0.016 | 210 | 3.9 |
| 2.4 | 0.004 | 0.482 | 0.001 | 0.005 | 0.033 | 0.009 | 0.022 | 0.051 | 0.013 | 0.006 | 0.015 | 0.017 | 212 | 3.93 |
| 2.6 | 0.004 | 0.448 | 0.001 | 0.004 | 0.026 | 0.011 | 0.019 | 0.055 | 0.011 | 0.006 | 0.014 | 0.020 | 217 | 3.97 |
| 2.8 | 0.005 | 0.423 | 0.001 | 0.004 | 0.022 | 0.014 | 0.016 | 0.063 | 0.010 | 0.006 | 0.014 | 0.023 | 227 | 4.02 |
| 3.0 | 0.005 | 0.415 | 0.002 | 0.004 | 0.022 | 0.015 | 0.014 | 0.071 | 0.009 | 0.005 | 0.015 | 0.029 | 248 | 4.08 |
| 3.2 | 0.005 | 0.390 | 0.002 | 0.004 | 0.021 | 0.014 | 0.013 | 0.078 | 0.008 | 0.005 | 0.016 | 0.038 | 296 | 4.23 |
| 3.4 | 0.005 | 0.370 | 0.002 | 0.003 | 0.020 | 0.013 | 0.013 | 0.085 | 0.006 | 0.006 | 0.016 | 0.062 | 437 | 4.75 |
| 3.6 | 0.004 | 0.353 | 0.001 | 0.003 | 0.020 | 0.011 | 0.012 | 0.090 | 0.005 | 0.005 | 0.016 | 0.163 | 767 | 6.05 |
| 3.8 | 0.004 | 0.344 | 0.002 | 0.003 | 0.020 | 0.010 | 0.012 | 0.094 | 0.004 | 0.005 | 0.016 | 0.510 | 1190 | 7.77 |
| 4.0 | 0.003 | 0.355 | 0.002 | 0.003 | 0.021 | 0.010 | 0.011 | 0.101 | 0.004 | 0.005 | 0.015 | 0.665 | 1330 | 8.32 |
| 4.2 | 0.003 | 0.347 | 0.002 | 0.003 | 0.022 | 0.010 | 0.010 | 0.111 | 0.004 | 0.005 | 0.014 | 0.307 | 1100 | 7.34 |
| 4.4 | 0.003 | 0.364 | 0.002 | 0.003 | 0.021 | 0.009 | 0.009 | 0.133 | 0.003 | 0.005 | 0.013 | 0.161 | 982 | 6.9 |
| 4.6 | 0.003 | 0.407 | 0.002 | 0.004 | 0.020 | 0.009 | 0.009 | 0.163 | 0.003 | 0.006 | 0.014 | 0.394 | 1250 | 8.1 |
| 4.8 | 0.002 | 0.426 | 0.003 | 0.005 | 0.019 | 0.010 | 0.007 | 0.175 | 0.003 | 0.006 | 0.013 | 0.757 | 1450 | 8.82 |
| 5.0 | 0.002 | 0.337 | 0.003 | 0.005 | 0.018 | 0.009 | 0.004 | 0.139 | 0.002 | 0.003 | 0.009 | 0.440 | 1130 | 6.95 |
| 5.2 | 0.001 | 0.173 | 0.005 | 0.004 | 0.016 | 0.005 | 0.002 | 0.069 | 0.001 | 0.001 | 0.003 | 0.076 | 560 | 3.8 |
| 5.4 | 0.001 | 0.096 | 0.007 | 0.003 | 0.014 | 0.003 | 0.002 | 0.036 | 0.001 | 0.000 | 0.001 | 0.006 | 191 | 1.68 |
| 5.6 | 0.001 | 0.063 | 0.006 | 0.002 | 0.013 | 0.002 | 0.001 | 0.023 | 0.001 | 0.000 | 0.000 | 0.001 | 60.7 | 0.785 |
| 5.8 | 0.000 | 0.027 | 0.003 | 0.001 | 0.006 | 0.001 | 0.001 | 0.010 | 0.000 | 0.000 | 0.000 | 0.000 | 22.9 | 0.38 |
| 6.0 | 0.000 | 0.004 | 0.001 | 0.000 | 0.001 | 0.000 | 0.000 | 0.002 | 0.000 | 0.000 | 0.000 | 0.000 | 7.99 | 0.143 |
| 15.4 | 0.002 | 0.000 | 0.000 | 0.000 | 0.000 | 0.000 | 0.000 | 0.000 | 0.000 | 0.002 | 0.000 | 0.000 | 53.9 | 2.22 |
| 15.6 | 0.031 | 0.000 | 0.000 | 0.000 | 0.000 | 0.000 | 0.002 | 0.002 | 0.001 | 0.028 | 0.000 | 0.000 | 191 | 7.91 |
| 15.8 | 0.146 | 0.002 | 0.000 | 0.000 | 0.000 | 0.002 | 0.009 | 0.008 | 0.003 | 0.138 | 0.000 | 0.000 | 425 | 17.7 |
| 16.0 | 0.255 | 0.004 | 0.000 | 0.000 | 0.000 | 0.004 | 0.015 | 0.014 | 0.005 | 0.255 | 0.001 | 0.000 | 610 | 25.5 |
| 16.2 | 0.227 | 0.004 | 0.000 | 0.000 | 0.000 | 0.004 | 0.012 | 0.013 | 0.004 | 0.245 | 0.001 | 0.000 | 581 | 24.5 |
| 16.4 | 0.093 | 0.002 | 0.000 | 0.000 | 0.000 | 0.002 | 0.005 | 0.005 | 0.002 | 0.106 | 0.000 | 0.000 | 390 | 16.1 |
| 16.6 | 0.044 | 0.000 | 0.000 | 0.000 | 0.000 | 0.000 | 0.003 | 0.002 | 0.001 | 0.022 | 0.000 | 0.000 | 271 | 9.8 |
| 16.8 | 0.185 | 0.001 | 0.000 | 0.000 | 0.000 | 0.001 | 0.011 | 0.008 | 0.003 | 0.044 | 0.001 | 0.000 | 341 | 10.4 |
| 17.0 | 0.351 | 0.001 | 0.000 | 0.001 | 0.001 | 0.003 | 0.020 | 0.015 | 0.006 | 0.072 | 0.003 | 0.001 | 488 | 13.9 |
| 17.2 | 0.394 | 0.001 | 0.000 | 0.001 | 0.001 | 0.004 | 0.021 | 0.016 | 0.007 | 0.064 | 0.003 | 0.001 | 586 | 16 |
| 17.4 | 0.425 | 0.001 | 0.000 | 0.002 | 0.002 | 0.004 | 0.020 | 0.019 | 0.006 | 0.055 | 0.003 | 0.001 | 642 | 16.8 |
| 17.6 | 0.512 | 0.001 | 0.000 | 0.004 | 0.004 | 0.006 | 0.021 | 0.026 | 0.006 | 0.049 | 0.003 | 0.001 | 677 | 17 |
| 17.8 | 0.534 | 0.001 | 0.001 | 0.006 | 0.007 | 0.008 | 0.017 | 0.030 | 0.005 | 0.042 | 0.002 | 0.000 | 644 | 15.9 |
| 18.0 | 0.383 | 0.001 | 0.001 | 0.005 | 0.006 | 0.008 | 0.010 | 0.021 | 0.003 | 0.037 | 0.001 | 0.000 | 516 | 13.3 |
| 18.2 | 0.170 | 0.001 | 0.002 | 0.003 | 0.002 | 0.004 | 0.004 | 0.008 | 0.001 | 0.032 | 0.000 | 0.000 | 393 | 12 |
| 18.4 | 0.111 | 0.001 | 0.003 | 0.001 | 0.000 | 0.002 | 0.004 | 0.005 | 0.001 | 0.096 | 0.000 | 0.000 | 407 | 15.8 |
| 18.6 | 0.167 | 0.002 | 0.003 | 0.001 | 0.000 | 0.003 | 0.006 | 0.007 | 0.001 | 0.206 | 0.000 | 0.000 | 532 | 22.7 |
| 18.8 | 0.203 | 0.002 | 0.002 | 0.000 | 0.000 | 0.005 | 0.007 | 0.008 | 0.002 | 0.256 | 0.001 | 0.000 | 608 | 26.4 |
| 19.0 | 0.202 | 0.002 | 0.001 | 0.000 | 0.000 | 0.007 | 0.006 | 0.007 | 0.002 | 0.219 | 0.001 | 0.000 | 523 | 22.6 |
| 19.2 | 0.088 | 0.001 | 0.000 | 0.000 | 0.000 | 0.004 | 0.002 | 0.002 | 0.001 | 0.085 | 0.000 | 0.000 | 310 | 13.3 |
| 19.4 | 0.011 | 0.000 | 0.000 | 0.000 | 0.000 | 0.000 | 0.000 | 0.000 | 0.000 | 0.010 | 0.000 | 0.000 | 118 | 5.01 |
| 19.6 | 0.000 | 0.000 | 0.000 | 0.000 | 0.000 | 0.000 | 0.000 | 0.000 | 0.000 | 0.000 | 0.000 | 0.000 | 35.4 | 1.58 |
| 19.8 | 0.000 | 0.000 | 0.000 | 0.000 | 0.000 | 0.000 | 0.000 | 0.000 | 0.000 | 0.001 | 0.000 | 0.000 | 67.6 | 3.51 |
| 20.0 | 0.006 | 0.000 | 0.000 | 0.000 | 0.000 | 0.000 | 0.000 | 0.000 | 0.000 | 0.034 | 0.000 | 0.000 | 270 | 14.2 |
| 20.2 | 0.058 | 0.002 | 0.000 | 0.000 | 0.000 | 0.001 | 0.003 | 0.002 | 0.000 | 0.326 | 0.000 | 0.000 | 636 | 33.3 |
| 20.4 | 0.126 | 0.003 | 0.000 | 0.000 | 0.000 | 0.003 | 0.005 | 0.003 | 0.001 | 0.654 | 0.000 | 0.000 | 838 | 43.8 |
| 20.6 | 0.062 | 0.001 | 0.000 | 0.000 | 0.000 | 0.002 | 0.002 | 0.001 | 0.000 | 0.297 | 0.000 | 0.000 | 619 | 32.3 |
| 20.8 | 0.007 | 0.000 | 0.000 | 0.000 | 0.000 | 0.000 | 0.000 | 0.000 | 0.000 | 0.032 | 0.000 | 0.000 | 258 | 13.4 |
| 21.0 | 0.000 | 0.000 | 0.000 | 0.000 | 0.000 | 0.000 | 0.000 | 0.000 | 0.000 | 0.001 | 0.000 | 0.000 | 60.4 | 3.14 |
| 31.4 | 0.000 | 0.000 | 0.000 | 0.000 | 0.000 | 0.000 | 0.010 | 0.000 | 0.000 | 0.000 | 0.000 | 0.000 | 341 | 11.7 |
| 31.6 | 0.002 | 0.002 | 0.000 | 0.000 | 0.000 | 0.000 | 0.211 | 0.000 | 0.000 | 0.000 | 0.000 | 0.000 | 1230 | 42 |
| 31.8 | 0.016 | 0.009 | 0.000 | 0.000 | 0.000 | 0.000 | 1.120 | 0.000 | 0.000 | 0.000 | 0.000 | 0.000 | 2640 | 90.4 |
| 32.0 | 0.033 | 0.015 | 0.000 | 0.000 | 0.000 | 0.000 | 1.929 | 0.001 | 0.000 | 0.000 | 0.000 | 0.000 | 3430 | 117 |
| 32.2 | 0.023 | 0.009 | 0.000 | 0.000 | 0.000 | 0.000 | 1.169 | 0.001 | 0.000 | 0.000 | 0.000 | 0.000 | 2700 | 92.2 |
| 32.4 | 0.005 | 0.002 | 0.000 | 0.000 | 0.000 | 0.000 | 0.228 | 0.000 | 0.000 | 0.000 | 0.000 | 0.000 | 1280 | 43.7 |
| 32.6 | 0.000 | 0.000 | 0.000 | 0.000 | 0.000 | 0.000 | 0.011 | 0.000 | 0.000 | 0.000 | 0.000 | 0.000 | 360 | 12.3 |

The peaks at 1.5 keV are below. A peak's place in LAK is the energy that has the same share of the electrons above it.

| Phase | Binding energy (eV) | In LAK (eV) | Height (b/eV per atom) | Made of |
| --- | --- | --- | --- | --- |
| S1 | 4.0 ± <0.1 | 4.0 | 1330 | Eu f 86% |
| S1 | 4.8 ± <0.1 | 4.8 | 1450 | Eu f 85% |
| S1 | 16.1 ± 0.1 | 16.2 | 626 | Eu p 60%, O s 35% |
| S1 | 17.6 ± 0.4 | 18.0 | 677 | O s 78%, Eu p 13% |
| S1 | 18.8 ± 0.1 | 18.9 | 608 | Eu p 64%, O s 33% |
| S1 | 20.4 ± <0.1 | 20.4 | 838 | Eu p 89%, O s 10% |
| S1 | 32.0 ± 0.2 | 32.2 | 3430 | Nb p 99% |

### EuNbO4, a competing phase

In r²SCAN+U, on a 6×6×5 mesh, the highest filled level is at 5.1025 eV. The settings and the last cycles are below, and then, as a sample of VASP's projections, those of the highest filled band of spin up at the first k-point. The atoms are 8 O, 2 Nb, 2 Eu, in that order.

```
ENCUT = 500
ISMEAR = 0
SIGMA = 0.03
ISPIN = 2
LDAU = True
LDAUL = -1 -1 3
LDAUU = 0.0 0.0 5.6
METAGGA = R2SCAN
LORBIT = 1
RWIGS = 0.85 1.45 1.45

       N       E                     dE             d eps       ncg     rms          rms(c)
DAV:  28    -0.216446322029E+03   -0.15412E-04   -0.12520E-04 45002   0.956E-02    0.710E-01
DAV:  29    -0.216446317324E+03    0.47058E-05   -0.15518E-05 20784   0.281E-02
   1 F= -.21644632E+03 E0= -.21644632E+03  d E =-.576705E-50  mag=    11.9993

band    60 # energy    5.10253504 # occ.  1.00000000
ion      s     py     pz     px    dxy    dyz    dz2    dxz  x2-y2  fy3x2   fxyz   fyz2    fz3   fxz2   fzx2    fx3    tot
    1  0.000  0.011  0.088  0.006  0.000  0.000  0.000  0.000  0.000  0.000  0.000  0.000  0.000  0.000  0.000  0.000  0.106
    2  0.000  0.011  0.088  0.006  0.000  0.000  0.000  0.000  0.000  0.000  0.000  0.000  0.000  0.000  0.000  0.000  0.106
    3  0.000  0.011  0.088  0.006  0.000  0.000  0.000  0.000  0.000  0.000  0.000  0.000  0.000  0.000  0.000  0.000  0.106
    4  0.000  0.011  0.088  0.006  0.000  0.000  0.000  0.000  0.000  0.000  0.000  0.000  0.000  0.000  0.000  0.000  0.106
    5  0.000  0.000  0.027  0.046  0.000  0.000  0.000  0.000  0.000  0.000  0.000  0.000  0.000  0.000  0.000  0.000  0.073
    6  0.000  0.000  0.027  0.046  0.000  0.000  0.000  0.000  0.000  0.000  0.000  0.000  0.000  0.000  0.000  0.000  0.073
    7  0.000  0.000  0.027  0.046  0.000  0.000  0.000  0.000  0.000  0.000  0.000  0.000  0.000  0.000  0.000  0.000  0.073
    8  0.000  0.000  0.027  0.046  0.000  0.000  0.000  0.000  0.000  0.000  0.000  0.000  0.000  0.000  0.000  0.000  0.073
    9  0.000  0.000  0.010  0.000  0.001  0.000  0.000  0.000  0.000  0.000  0.000  0.000  0.002  0.001  0.000  0.000  0.015
   10  0.000  0.000  0.010  0.000  0.001  0.000  0.000  0.000  0.000  0.000  0.000  0.000  0.002  0.001  0.000  0.000  0.015
   11 -0.000  0.000  0.001  0.000  0.000  0.003  0.000  0.000  0.000  0.000  0.000  0.000  0.001  0.004  0.001  0.000  0.011
   12 -0.000  0.000  0.001  0.000  0.000  0.003  0.000  0.000  0.000  0.000  0.000  0.000  0.001  0.004  0.001  0.000  0.011
tot    0.000  0.046  0.485  0.209  0.002  0.007  0.000  0.000  0.000  0.000  0.000  0.000  0.006  0.011  0.003  0.001  0.769
```

In LAK+U, on a 6×6×5 mesh, the highest filled level is at 5.2730 eV. The settings and the last cycles are below, and then, as a sample of VASP's projections, those of the highest filled band of spin up at the first k-point. The atoms are 8 O, 2 Nb, 2 Eu, in that order.

```
ENCUT = 500
ISMEAR = 0
SIGMA = 0.03
ISPIN = 2
LDAU = True
LDAUL = -1 -1 3
LDAUU = 0.0 0.0 5.6
METAGGA = LAK
LORBIT = 1
RWIGS = 0.85 1.45 1.45

       N       E                     dE             d eps       ncg     rms          rms(c)
DAV:  29     0.261530737871E+02    0.13842E-04   -0.25803E-05 21336   0.675E-02    0.111E-01
DAV:  30     0.261530620759E+02   -0.11711E-04   -0.48859E-06 17400   0.420E-02
   1 F= 0.26153062E+02 E0= 0.26153062E+02  d E =-.530619E-20  mag=    12.0000

band    60 # energy    5.27302258 # occ.  1.00000000
ion      s     py     pz     px    dxy    dyz    dz2    dxz  x2-y2  fy3x2   fxyz   fyz2    fz3   fxz2   fzx2    fx3    tot
    1  0.000  0.012  0.091  0.006  0.000  0.000  0.000  0.000  0.000  0.000  0.000  0.000  0.000  0.000  0.000  0.000  0.108
    2  0.000  0.012  0.091  0.006  0.000  0.000  0.000  0.000  0.000  0.000  0.000  0.000  0.000  0.000  0.000  0.000  0.108
    3  0.000  0.012  0.091  0.006  0.000  0.000  0.000  0.000  0.000  0.000  0.000  0.000  0.000  0.000  0.000  0.000  0.108
    4  0.000  0.012  0.091  0.006  0.000  0.000  0.000  0.000  0.000  0.000  0.000  0.000  0.000  0.000  0.000  0.000  0.108
    5  0.000  0.000  0.027  0.044  0.000  0.000  0.000  0.000  0.000  0.000  0.000  0.000  0.000  0.000  0.000  0.000  0.071
    6  0.000  0.000  0.027  0.044  0.000  0.000  0.000  0.000  0.000  0.000  0.000  0.000  0.000  0.000  0.000  0.000  0.071
    7  0.000  0.000  0.027  0.044  0.000  0.000  0.000  0.000  0.000  0.000  0.000  0.000  0.000  0.000  0.000  0.000  0.071
    8  0.000  0.000  0.027  0.044  0.000  0.000  0.000  0.000  0.000  0.000  0.000  0.000  0.000  0.000  0.000  0.000  0.071
    9  0.000  0.000  0.010  0.000  0.001  0.000  0.000  0.000  0.000  0.000  0.000  0.000  0.002  0.001  0.000  0.000  0.014
   10  0.000  0.000  0.010  0.000  0.001  0.000  0.000  0.000  0.000  0.000  0.000  0.000  0.002  0.001  0.000  0.000  0.014
   11 -0.000  0.000  0.001  0.000  0.000  0.003  0.000  0.000  0.000  0.000  0.000  0.000  0.001  0.003  0.001  0.000  0.010
   12 -0.000  0.000  0.001  0.000  0.000  0.003  0.000  0.000  0.000  0.000  0.000  0.000  0.001  0.003  0.001  0.000  0.010
tot    0.000  0.047  0.492  0.200  0.002  0.007  0.000  0.000  0.000  0.000  0.000  0.000  0.006  0.010  0.003  0.001  0.767
```

The filled states of r²SCAN+U, per eV and atom, summed from VASP's projections with a Gaussian of standard deviation 0.15 eV, and the two spectra in barns per eV and atom, are below. Rows with next to no filled states are left out.

| Binding energy (eV) | O s | O p | Nb s | Nb p | Nb d | Nb f | Eu s | Eu p | Eu d | Eu f | At 1.5 keV | At 6 keV |
| --- | --- | --- | --- | --- | --- | --- | --- | --- | --- | --- | --- | --- |
| -0.2 | 0.000 | 0.005 | 0.000 | 0.000 | 0.000 | 0.000 | 0.000 | 0.000 | 0.000 | 0.000 | 8.28 | 0.139 |
| 0.0 | 0.000 | 0.071 | 0.000 | 0.001 | 0.001 | 0.001 | 0.000 | 0.001 | 0.001 | 0.001 | 29.9 | 0.507 |
| 0.2 | 0.001 | 0.333 | 0.000 | 0.005 | 0.005 | 0.006 | 0.000 | 0.003 | 0.004 | 0.005 | 70.3 | 1.2 |
| 0.4 | 0.002 | 0.627 | 0.001 | 0.009 | 0.013 | 0.014 | 0.001 | 0.007 | 0.008 | 0.011 | 114 | 1.96 |
| 0.6 | 0.002 | 0.687 | 0.003 | 0.010 | 0.017 | 0.019 | 0.001 | 0.008 | 0.011 | 0.013 | 144 | 2.5 |
| 0.8 | 0.002 | 0.624 | 0.003 | 0.009 | 0.017 | 0.019 | 0.001 | 0.008 | 0.013 | 0.015 | 161 | 2.88 |
| 1.0 | 0.002 | 0.626 | 0.003 | 0.010 | 0.020 | 0.020 | 0.001 | 0.010 | 0.016 | 0.018 | 180 | 3.35 |
| 1.2 | 0.003 | 0.670 | 0.005 | 0.015 | 0.029 | 0.022 | 0.001 | 0.012 | 0.021 | 0.020 | 206 | 3.96 |
| 1.4 | 0.003 | 0.676 | 0.008 | 0.020 | 0.041 | 0.022 | 0.002 | 0.012 | 0.025 | 0.020 | 228 | 4.49 |
| 1.6 | 0.004 | 0.624 | 0.010 | 0.023 | 0.050 | 0.018 | 0.003 | 0.011 | 0.023 | 0.020 | 241 | 4.8 |
| 1.8 | 0.004 | 0.588 | 0.011 | 0.026 | 0.058 | 0.014 | 0.004 | 0.009 | 0.020 | 0.022 | 246 | 4.87 |
| 2.0 | 0.004 | 0.532 | 0.012 | 0.026 | 0.062 | 0.012 | 0.004 | 0.007 | 0.019 | 0.024 | 245 | 4.73 |
| 2.2 | 0.004 | 0.453 | 0.013 | 0.023 | 0.062 | 0.010 | 0.003 | 0.006 | 0.018 | 0.024 | 241 | 4.49 |
| 2.4 | 0.004 | 0.405 | 0.013 | 0.019 | 0.070 | 0.008 | 0.002 | 0.006 | 0.016 | 0.026 | 247 | 4.39 |
| 2.6 | 0.005 | 0.420 | 0.015 | 0.017 | 0.088 | 0.008 | 0.002 | 0.007 | 0.017 | 0.033 | 270 | 4.56 |
| 2.8 | 0.005 | 0.428 | 0.015 | 0.015 | 0.101 | 0.008 | 0.003 | 0.008 | 0.019 | 0.039 | 307 | 4.85 |
| 3.0 | 0.004 | 0.423 | 0.014 | 0.014 | 0.113 | 0.008 | 0.003 | 0.008 | 0.022 | 0.050 | 392 | 5.25 |
| 3.2 | 0.004 | 0.428 | 0.013 | 0.013 | 0.127 | 0.008 | 0.004 | 0.008 | 0.024 | 0.087 | 646 | 6.21 |
| 3.4 | 0.004 | 0.386 | 0.010 | 0.010 | 0.125 | 0.006 | 0.004 | 0.006 | 0.022 | 0.305 | 1190 | 8.31 |
| 3.6 | 0.003 | 0.383 | 0.009 | 0.010 | 0.131 | 0.005 | 0.003 | 0.006 | 0.021 | 0.876 | 1750 | 10.6 |
| 3.8 | 0.003 | 0.419 | 0.010 | 0.010 | 0.148 | 0.005 | 0.003 | 0.008 | 0.023 | 0.813 | 1760 | 10.8 |
| 4.0 | 0.003 | 0.439 | 0.010 | 0.009 | 0.170 | 0.005 | 0.003 | 0.009 | 0.023 | 0.291 | 1370 | 9.17 |
| 4.2 | 0.002 | 0.440 | 0.008 | 0.006 | 0.192 | 0.005 | 0.005 | 0.008 | 0.021 | 0.227 | 1320 | 8.68 |
| 4.4 | 0.002 | 0.350 | 0.006 | 0.003 | 0.153 | 0.004 | 0.005 | 0.005 | 0.016 | 0.720 | 1700 | 9.63 |
| 4.6 | 0.001 | 0.205 | 0.005 | 0.002 | 0.080 | 0.002 | 0.004 | 0.002 | 0.008 | 1.021 | 1740 | 8.93 |
| 4.8 | 0.000 | 0.067 | 0.002 | 0.001 | 0.025 | 0.001 | 0.001 | 0.001 | 0.003 | 0.349 | 1100 | 5.4 |
| 5.0 | 0.000 | 0.006 | 0.000 | 0.000 | 0.002 | 0.000 | 0.000 | 0.000 | 0.000 | 0.027 | 403 | 1.94 |
| 5.2 | 0.000 | 0.000 | 0.000 | 0.000 | 0.000 | 0.000 | 0.000 | 0.000 | 0.000 | 0.000 | 83.5 | 0.403 |
| 15.0 | 0.007 | 0.000 | 0.000 | 0.000 | 0.000 | 0.000 | 0.000 | 0.008 | 0.000 | 0.000 | 86.9 | 3.68 |
| 15.2 | 0.061 | 0.001 | 0.001 | 0.004 | 0.004 | 0.001 | 0.000 | 0.066 | 0.000 | 0.000 | 224 | 9.51 |
| 15.4 | 0.140 | 0.003 | 0.002 | 0.008 | 0.009 | 0.002 | 0.000 | 0.155 | 0.000 | 0.000 | 370 | 15.7 |
| 15.6 | 0.143 | 0.003 | 0.003 | 0.008 | 0.009 | 0.003 | 0.000 | 0.163 | 0.000 | 0.000 | 441 | 18.7 |
| 15.8 | 0.127 | 0.002 | 0.002 | 0.007 | 0.008 | 0.002 | 0.000 | 0.139 | 0.000 | 0.000 | 475 | 19.6 |
| 16.0 | 0.192 | 0.003 | 0.002 | 0.011 | 0.011 | 0.003 | 0.000 | 0.149 | 0.001 | 0.000 | 560 | 21.9 |
| 16.2 | 0.325 | 0.003 | 0.003 | 0.019 | 0.019 | 0.005 | 0.000 | 0.191 | 0.001 | 0.001 | 681 | 25.1 |
| 16.4 | 0.361 | 0.003 | 0.005 | 0.020 | 0.020 | 0.006 | 0.001 | 0.178 | 0.002 | 0.001 | 755 | 26.5 |
| 16.6 | 0.401 | 0.003 | 0.005 | 0.021 | 0.021 | 0.006 | 0.001 | 0.155 | 0.003 | 0.001 | 777 | 25.6 |
| 16.8 | 0.460 | 0.002 | 0.006 | 0.022 | 0.024 | 0.007 | 0.001 | 0.120 | 0.004 | 0.001 | 772 | 23.4 |
| 17.0 | 0.508 | 0.002 | 0.007 | 0.022 | 0.026 | 0.008 | 0.001 | 0.070 | 0.005 | 0.001 | 735 | 20.5 |
| 17.2 | 0.488 | 0.002 | 0.009 | 0.017 | 0.025 | 0.007 | 0.002 | 0.054 | 0.005 | 0.001 | 651 | 17.7 |
| 17.4 | 0.326 | 0.002 | 0.009 | 0.010 | 0.015 | 0.005 | 0.002 | 0.062 | 0.003 | 0.001 | 522 | 15.3 |
| 17.6 | 0.166 | 0.001 | 0.005 | 0.005 | 0.007 | 0.003 | 0.001 | 0.082 | 0.001 | 0.000 | 402 | 13.7 |
| 17.8 | 0.103 | 0.001 | 0.003 | 0.004 | 0.004 | 0.001 | 0.001 | 0.102 | 0.001 | 0.000 | 336 | 13.3 |
| 18.0 | 0.094 | 0.001 | 0.002 | 0.004 | 0.004 | 0.001 | 0.001 | 0.109 | 0.001 | 0.000 | 315 | 13.4 |
| 18.2 | 0.085 | 0.001 | 0.001 | 0.004 | 0.004 | 0.001 | 0.000 | 0.108 | 0.000 | 0.000 | 317 | 13.9 |
| 18.4 | 0.091 | 0.001 | 0.001 | 0.004 | 0.003 | 0.001 | 0.000 | 0.118 | 0.000 | 0.000 | 343 | 15.1 |
| 18.6 | 0.106 | 0.001 | 0.001 | 0.005 | 0.004 | 0.001 | 0.000 | 0.139 | 0.000 | 0.000 | 391 | 17.3 |
| 18.8 | 0.133 | 0.001 | 0.002 | 0.006 | 0.005 | 0.002 | 0.000 | 0.173 | 0.000 | 0.000 | 427 | 18.9 |
| 19.0 | 0.133 | 0.001 | 0.003 | 0.005 | 0.004 | 0.002 | 0.000 | 0.163 | 0.000 | 0.000 | 407 | 18.2 |
| 19.2 | 0.077 | 0.001 | 0.003 | 0.002 | 0.002 | 0.001 | 0.000 | 0.102 | 0.000 | 0.000 | 371 | 17.6 |
| 19.4 | 0.025 | 0.001 | 0.001 | 0.001 | 0.000 | 0.000 | 0.000 | 0.166 | 0.000 | 0.000 | 427 | 22.2 |
| 19.6 | 0.019 | 0.002 | 0.000 | 0.001 | 0.001 | 0.000 | 0.000 | 0.344 | 0.000 | 0.000 | 562 | 30.3 |
| 19.8 | 0.031 | 0.002 | 0.000 | 0.002 | 0.001 | 0.000 | 0.000 | 0.353 | 0.000 | 0.000 | 659 | 35.6 |
| 20.0 | 0.048 | 0.002 | 0.001 | 0.002 | 0.001 | 0.000 | 0.000 | 0.344 | 0.000 | 0.000 | 697 | 37.2 |
| 20.2 | 0.070 | 0.002 | 0.001 | 0.003 | 0.002 | 0.001 | 0.000 | 0.390 | 0.000 | 0.000 | 663 | 35 |
| 20.4 | 0.056 | 0.001 | 0.001 | 0.002 | 0.001 | 0.001 | 0.000 | 0.275 | 0.000 | 0.000 | 491 | 25.7 |
| 20.6 | 0.015 | 0.000 | 0.000 | 0.000 | 0.000 | 0.000 | 0.000 | 0.066 | 0.000 | 0.000 | 244 | 12.7 |
| 20.8 | 0.001 | 0.000 | 0.000 | 0.000 | 0.000 | 0.000 | 0.000 | 0.004 | 0.000 | 0.000 | 74.8 | 3.88 |
| 31.0 | 0.000 | 0.000 | 0.000 | 0.004 | 0.000 | 0.000 | 0.000 | 0.000 | 0.000 | 0.000 | 339 | 11.6 |
| 31.2 | 0.003 | 0.001 | 0.000 | 0.163 | 0.000 | 0.000 | 0.000 | 0.000 | 0.000 | 0.000 | 1340 | 45.9 |
| 31.4 | 0.023 | 0.011 | 0.000 | 1.316 | 0.001 | 0.000 | 0.000 | 0.000 | 0.000 | 0.000 | 2970 | 101 |
| 31.6 | 0.043 | 0.020 | 0.000 | 2.249 | 0.002 | 0.000 | 0.000 | 0.000 | 0.000 | 0.000 | 3660 | 125 |
| 31.8 | 0.018 | 0.008 | 0.000 | 0.866 | 0.001 | 0.000 | 0.000 | 0.000 | 0.000 | 0.000 | 2530 | 86.4 |
| 32.0 | 0.002 | 0.001 | 0.000 | 0.072 | 0.000 | 0.000 | 0.000 | 0.000 | 0.000 | 0.000 | 979 | 33.4 |
| 32.2 | 0.000 | 0.000 | 0.000 | 0.001 | 0.000 | 0.000 | 0.000 | 0.000 | 0.000 | 0.000 | 212 | 7.23 |

The peaks at 1.5 keV are below. A peak's place in LAK is the energy that has the same share of the electrons above it.

| Phase | Binding energy (eV) | In LAK (eV) | Height (b/eV per atom) | Made of |
| --- | --- | --- | --- | --- |
| EuNbO4 | 3.7 ± 0.1 | 3.8 | 1840 | Eu f 88% |
| EuNbO4 | 4.5 ± 0.2 | 4.7 | 1810 | Eu f 92% |
| EuNbO4 | 16.7 ± 0.4 | 17.1 | 778 | O s 61%, Eu p 31% |
| EuNbO4 | 18.8 ± 0.2 | 19.0 | 427 | Eu p 66%, O s 31% |
| EuNbO4 | 20.0 ± 0.1 | 20.1 | 697 | Eu p 92% |
| EuNbO4 | 31.6 ± 0.3 | 31.9 | 3660 | Nb p 99% |

### NbCrO4, a competing phase

In r²SCAN+U, on a 6×6×3 mesh, the highest filled level is at 6.0462 eV. The settings and the last cycles are below, and then, as a sample of VASP's projections, those of the highest filled band of spin up at the first k-point. The atoms are 16 O, 4 Cr, 4 Nb, in that order.

```
ENCUT = 500
ISMEAR = 0
SIGMA = 0.03
ISPIN = 2
LDAU = True
LDAUL = -1 2 -1
LDAUU = 0.0 2.9 0.0
METAGGA = R2SCAN
LORBIT = 1
RWIGS = 0.85 1.39 1.45

       N       E                     dE             d eps       ncg     rms          rms(c)
DAV:  19    -0.327449480184E+03    0.50688E-04   -0.18266E-04 20184   0.110E-01    0.117E-01
DAV:  20    -0.327449491720E+03   -0.11537E-04   -0.10781E-04 17328   0.103E-01
   1 F= -.32744949E+03 E0= -.32744949E+03  d E =-.909643E-26  mag=    12.0003

band   108 # energy    5.95823634 # occ.  1.00000000
ion      s     py     pz     px    dxy    dyz    dz2    dxz  x2-y2  fy3x2   fxyz   fyz2    fz3   fxz2   fzx2    fx3    tot
    1  0.000  0.000  0.002  0.023  0.000  0.000  0.000  0.000  0.000  0.000  0.000  0.000  0.000  0.000  0.000  0.000  0.026
    2  0.000  0.000  0.002  0.023  0.000  0.000  0.000  0.000  0.000  0.000  0.000  0.000  0.000  0.000  0.000  0.000  0.026
    3  0.000  0.015  0.001  0.003  0.000  0.000  0.000  0.000  0.000  0.000  0.000  0.000  0.000  0.000  0.000  0.000  0.019
    4  0.000  0.015  0.001  0.003  0.000  0.000  0.000  0.000  0.000  0.000  0.000  0.000  0.000  0.000  0.000  0.000  0.019
    5  0.000  0.015  0.001  0.003  0.000  0.000  0.000  0.000  0.000  0.000  0.000  0.000  0.000  0.000  0.000  0.000  0.019
    6  0.000  0.015  0.001  0.003  0.000  0.000  0.000  0.000  0.000  0.000  0.000  0.000  0.000  0.000  0.000  0.000  0.019
    7  0.000  0.000  0.002  0.023  0.000  0.000  0.000  0.000  0.000  0.000  0.000  0.000  0.000  0.000  0.000  0.000  0.026
    8  0.000  0.000  0.002  0.023  0.000  0.000  0.000  0.000  0.000  0.000  0.000  0.000  0.000  0.000  0.000  0.000  0.026
    9  0.000  0.000  0.002  0.023  0.000  0.000  0.000  0.000  0.000  0.000  0.000  0.000  0.000  0.000  0.000  0.000  0.026
   10  0.000  0.000  0.002  0.023  0.000  0.000  0.000  0.000  0.000  0.000  0.000  0.000  0.000  0.000  0.000  0.000  0.026
   11  0.000  0.015  0.001  0.003  0.000  0.000  0.000  0.000  0.000  0.000  0.000  0.000  0.000  0.000  0.000  0.000  0.019
   12  0.000  0.015  0.001  0.003  0.000  0.000  0.000  0.000  0.000  0.000  0.000  0.000  0.000  0.000  0.000  0.000  0.019
   13  0.000  0.015  0.001  0.003  0.000  0.000  0.000  0.000  0.000  0.000  0.000  0.000  0.000  0.000  0.000  0.000  0.019
   14  0.000  0.015  0.001  0.003  0.000  0.000  0.000  0.000  0.000  0.000  0.000  0.000  0.000  0.000  0.000  0.000  0.019
   15  0.000  0.000  0.002  0.023  0.000  0.000  0.000  0.000  0.000  0.000  0.000  0.000  0.000  0.000  0.000  0.000  0.026
   16  0.000  0.000  0.002  0.023  0.000  0.000  0.000  0.000  0.000  0.000  0.000  0.000  0.000  0.000  0.000  0.000  0.026
   17  0.000  0.000  0.004  0.001  0.045  0.081  0.000  0.000  0.000  0.000  0.000  0.000  0.000  0.000  0.000  0.000  0.131
   18  0.000  0.000  0.004  0.001  0.045  0.081  0.000  0.000  0.000  0.000  0.000  0.000  0.000  0.000  0.000  0.000  0.131
   19  0.000  0.000  0.004  0.001  0.045  0.081  0.000  0.000  0.000  0.000  0.000  0.000  0.000  0.000  0.000  0.000  0.131
   20  0.000  0.000  0.004  0.001  0.045  0.081  0.000  0.000  0.000  0.000  0.000  0.000  0.000  0.000  0.000  0.000  0.131
   21  0.000  0.000  0.000  0.000  0.001  0.001  0.000  0.000  0.000  0.000  0.000  0.000  0.001  0.001  0.000  0.000  0.004
   22  0.000  0.000  0.000  0.000  0.001  0.001  0.000  0.000  0.000  0.000  0.000  0.000  0.001  0.001  0.000  0.000  0.004
   23  0.000  0.000  0.000  0.000  0.001  0.001  0.000  0.000  0.000  0.000  0.000  0.000  0.001  0.001  0.000  0.000  0.004
   24  0.000  0.000  0.000  0.000  0.001  0.001  0.000  0.000  0.000  0.000  0.000  0.000  0.001  0.001  0.000  0.000  0.004
tot    0.001  0.120  0.041  0.213  0.184  0.325  0.000  0.000  0.000  0.000  0.000  0.000  0.005  0.005  0.000  0.001  0.897
```

In LAK+U, on a 6×6×3 mesh, the highest filled level is at 6.1118 eV. The settings and the last cycles are below, and then, as a sample of VASP's projections, those of the highest filled band of spin up at the first k-point. The atoms are 16 O, 4 Cr, 4 Nb, in that order.

```
ENCUT = 500
ISMEAR = 0
SIGMA = 0.03
ISPIN = 2
LDAU = True
LDAUL = -1 2 -1
LDAUU = 0.0 2.9 0.0
METAGGA = LAK
LORBIT = 1
RWIGS = 0.85 1.39 1.45

       N       E                     dE             d eps       ncg     rms          rms(c)
DAV:  18    -0.909357531522E+02    0.53546E-04   -0.55190E-04 26160   0.200E-01    0.632E-02
DAV:  19    -0.909357321625E+02    0.20990E-04   -0.27274E-05 14176   0.789E-02
   1 F= -.90935732E+02 E0= -.90935732E+02  d E =-.193128E-17  mag=    12.0008

band   108 # energy    6.01116095 # occ.  1.00000000
ion      s     py     pz     px    dxy    dyz    dz2    dxz  x2-y2  fy3x2   fxyz   fyz2    fz3   fxz2   fzx2    fx3    tot
    1  0.000  0.000  0.002  0.029  0.000  0.000  0.000  0.000  0.000  0.000  0.000  0.000  0.000  0.000  0.000  0.000  0.032
    2  0.000  0.000  0.002  0.029  0.000  0.000  0.000  0.000  0.000  0.000  0.000  0.000  0.000  0.000  0.000  0.000  0.032
    3  0.000  0.014  0.001  0.002  0.000  0.000  0.000  0.000  0.000  0.000  0.000  0.000  0.000  0.000  0.000  0.000  0.018
    4  0.000  0.014  0.001  0.002  0.000  0.000  0.000  0.000  0.000  0.000  0.000  0.000  0.000  0.000  0.000  0.000  0.018
    5  0.000  0.014  0.001  0.002  0.000  0.000  0.000  0.000  0.000  0.000  0.000  0.000  0.000  0.000  0.000  0.000  0.018
    6  0.000  0.014  0.001  0.002  0.000  0.000  0.000  0.000  0.000  0.000  0.000  0.000  0.000  0.000  0.000  0.000  0.018
    7  0.000  0.000  0.002  0.029  0.000  0.000  0.000  0.000  0.000  0.000  0.000  0.000  0.000  0.000  0.000  0.000  0.032
    8  0.000  0.000  0.002  0.029  0.000  0.000  0.000  0.000  0.000  0.000  0.000  0.000  0.000  0.000  0.000  0.000  0.032
    9  0.000  0.000  0.002  0.029  0.000  0.000  0.000  0.000  0.000  0.000  0.000  0.000  0.000  0.000  0.000  0.000  0.032
   10  0.000  0.000  0.002  0.029  0.000  0.000  0.000  0.000  0.000  0.000  0.000  0.000  0.000  0.000  0.000  0.000  0.032
   11  0.000  0.014  0.001  0.002  0.000  0.000  0.000  0.000  0.000  0.000  0.000  0.000  0.000  0.000  0.000  0.000  0.018
   12  0.000  0.014  0.001  0.002  0.000  0.000  0.000  0.000  0.000  0.000  0.000  0.000  0.000  0.000  0.000  0.000  0.018
   13  0.000  0.014  0.001  0.002  0.000  0.000  0.000  0.000  0.000  0.000  0.000  0.000  0.000  0.000  0.000  0.000  0.018
   14  0.000  0.014  0.001  0.002  0.000  0.000  0.000  0.000  0.000  0.000  0.000  0.000  0.000  0.000  0.000  0.000  0.018
   15  0.000  0.000  0.002  0.029  0.000  0.000  0.000  0.000  0.000  0.000  0.000  0.000  0.000  0.000  0.000  0.000  0.032
   16  0.000  0.000  0.002  0.029  0.000  0.000  0.000  0.000  0.000  0.000  0.000  0.000  0.000  0.000  0.000  0.000  0.032
   17  0.000  0.000  0.004  0.001  0.042  0.070  0.000  0.000  0.000  0.000  0.000  0.000  0.000  0.000  0.000  0.000  0.118
   18  0.000  0.000  0.004  0.001  0.042  0.070  0.000  0.000  0.000  0.000  0.000  0.000  0.000  0.000  0.000  0.000  0.118
   19  0.000  0.000  0.004  0.001  0.042  0.070  0.000  0.000  0.000  0.000  0.000  0.000  0.000  0.000  0.000  0.000  0.118
   20  0.000  0.000  0.004  0.001  0.042  0.070  0.000  0.000  0.000  0.000  0.000  0.000  0.000  0.000  0.000  0.000  0.118
   21  0.000  0.000  0.000  0.000  0.001  0.001  0.000  0.000  0.000  0.000  0.000  0.000  0.001  0.001  0.000  0.000  0.005
   22  0.000  0.000  0.000  0.000  0.001  0.001  0.000  0.000  0.000  0.000  0.000  0.000  0.001  0.001  0.000  0.000  0.005
   23  0.000  0.000  0.000  0.000  0.001  0.001  0.000  0.000  0.000  0.000  0.000  0.000  0.001  0.001  0.000  0.000  0.005
   24  0.000  0.000  0.000  0.000  0.001  0.001  0.000  0.000  0.000  0.000  0.000  0.000  0.001  0.001  0.000  0.000  0.005
tot    0.001  0.117  0.042  0.254  0.172  0.284  0.000  0.000  0.000  0.000  0.000  0.000  0.006  0.006  0.000  0.002  0.884
```

The filled states of r²SCAN+U, per eV and atom, summed from VASP's projections with a Gaussian of standard deviation 0.15 eV, and the two spectra in barns per eV and atom, are below. Rows with next to no filled states are left out.

| Binding energy (eV) | O s | O p | Cr s | Cr p | Cr d | Cr f | Nb s | Nb p | Nb d | Nb f | At 1.5 keV | At 6 keV |
| --- | --- | --- | --- | --- | --- | --- | --- | --- | --- | --- | --- | --- |
| -0.4 | 0.000 | 0.001 | 0.000 | 0.000 | 0.001 | 0.000 | 0.000 | 0.000 | 0.000 | 0.000 | 4.15 | 0.0253 |
| -0.2 | 0.000 | 0.018 | 0.000 | 0.000 | 0.023 | 0.000 | 0.000 | 0.000 | 0.001 | 0.001 | 15.3 | 0.097 |
| 0.0 | 0.000 | 0.090 | 0.000 | 0.001 | 0.112 | 0.001 | 0.000 | 0.001 | 0.005 | 0.003 | 35.9 | 0.242 |
| 0.2 | 0.000 | 0.169 | 0.001 | 0.002 | 0.197 | 0.002 | 0.001 | 0.002 | 0.011 | 0.005 | 59.4 | 0.432 |
| 0.4 | 0.001 | 0.204 | 0.001 | 0.002 | 0.232 | 0.002 | 0.001 | 0.003 | 0.015 | 0.005 | 77.6 | 0.607 |
| 0.6 | 0.001 | 0.238 | 0.001 | 0.002 | 0.257 | 0.003 | 0.001 | 0.005 | 0.018 | 0.006 | 86.8 | 0.71 |
| 0.8 | 0.001 | 0.289 | 0.001 | 0.003 | 0.218 | 0.004 | 0.001 | 0.005 | 0.020 | 0.007 | 86.1 | 0.729 |
| 1.0 | 0.001 | 0.313 | 0.001 | 0.003 | 0.119 | 0.005 | 0.001 | 0.004 | 0.019 | 0.008 | 82.1 | 0.744 |
| 1.2 | 0.001 | 0.393 | 0.001 | 0.005 | 0.079 | 0.008 | 0.001 | 0.006 | 0.023 | 0.010 | 85.8 | 0.863 |
| 1.4 | 0.001 | 0.483 | 0.002 | 0.008 | 0.100 | 0.010 | 0.001 | 0.009 | 0.029 | 0.012 | 96.5 | 1.07 |
| 1.6 | 0.002 | 0.467 | 0.002 | 0.009 | 0.102 | 0.009 | 0.001 | 0.011 | 0.029 | 0.013 | 105 | 1.27 |
| 1.8 | 0.002 | 0.450 | 0.002 | 0.011 | 0.090 | 0.009 | 0.002 | 0.014 | 0.028 | 0.015 | 114 | 1.52 |
| 2.0 | 0.002 | 0.480 | 0.002 | 0.015 | 0.086 | 0.010 | 0.003 | 0.020 | 0.031 | 0.017 | 127 | 1.86 |
| 2.2 | 0.002 | 0.516 | 0.003 | 0.019 | 0.094 | 0.010 | 0.003 | 0.025 | 0.036 | 0.017 | 142 | 2.21 |
| 2.4 | 0.003 | 0.548 | 0.004 | 0.023 | 0.104 | 0.011 | 0.004 | 0.027 | 0.042 | 0.017 | 154 | 2.46 |
| 2.6 | 0.003 | 0.537 | 0.005 | 0.023 | 0.103 | 0.010 | 0.005 | 0.027 | 0.043 | 0.016 | 156 | 2.56 |
| 2.8 | 0.003 | 0.479 | 0.006 | 0.021 | 0.093 | 0.009 | 0.006 | 0.024 | 0.042 | 0.014 | 151 | 2.52 |
| 3.0 | 0.003 | 0.432 | 0.006 | 0.018 | 0.090 | 0.007 | 0.007 | 0.021 | 0.041 | 0.012 | 143 | 2.41 |
| 3.2 | 0.004 | 0.405 | 0.007 | 0.017 | 0.093 | 0.007 | 0.008 | 0.017 | 0.042 | 0.011 | 137 | 2.32 |
| 3.4 | 0.004 | 0.395 | 0.008 | 0.017 | 0.096 | 0.006 | 0.009 | 0.014 | 0.043 | 0.010 | 134 | 2.26 |
| 3.6 | 0.004 | 0.369 | 0.008 | 0.016 | 0.089 | 0.006 | 0.009 | 0.012 | 0.044 | 0.009 | 132 | 2.23 |
| 3.8 | 0.004 | 0.367 | 0.008 | 0.015 | 0.090 | 0.005 | 0.011 | 0.011 | 0.051 | 0.008 | 134 | 2.26 |
| 4.0 | 0.004 | 0.368 | 0.007 | 0.014 | 0.088 | 0.005 | 0.011 | 0.011 | 0.059 | 0.007 | 139 | 2.3 |
| 4.2 | 0.004 | 0.357 | 0.007 | 0.013 | 0.082 | 0.004 | 0.011 | 0.012 | 0.065 | 0.006 | 144 | 2.35 |
| 4.4 | 0.003 | 0.362 | 0.007 | 0.014 | 0.083 | 0.003 | 0.010 | 0.012 | 0.075 | 0.006 | 149 | 2.38 |
| 4.6 | 0.003 | 0.346 | 0.008 | 0.013 | 0.077 | 0.003 | 0.010 | 0.011 | 0.082 | 0.005 | 151 | 2.39 |
| 4.8 | 0.003 | 0.314 | 0.008 | 0.012 | 0.067 | 0.002 | 0.010 | 0.010 | 0.084 | 0.004 | 155 | 2.41 |
| 5.0 | 0.003 | 0.333 | 0.008 | 0.015 | 0.068 | 0.002 | 0.011 | 0.010 | 0.100 | 0.003 | 165 | 2.53 |
| 5.2 | 0.002 | 0.354 | 0.009 | 0.018 | 0.069 | 0.002 | 0.011 | 0.009 | 0.118 | 0.003 | 179 | 2.71 |
| 5.4 | 0.002 | 0.356 | 0.013 | 0.019 | 0.071 | 0.002 | 0.012 | 0.009 | 0.127 | 0.003 | 189 | 2.9 |
| 5.6 | 0.002 | 0.337 | 0.019 | 0.016 | 0.067 | 0.001 | 0.013 | 0.008 | 0.129 | 0.002 | 188 | 3 |
| 5.8 | 0.002 | 0.306 | 0.025 | 0.012 | 0.056 | 0.001 | 0.012 | 0.006 | 0.126 | 0.002 | 171 | 2.81 |
| 6.0 | 0.001 | 0.228 | 0.024 | 0.008 | 0.046 | 0.001 | 0.008 | 0.004 | 0.098 | 0.002 | 133 | 2.23 |
| 6.2 | 0.001 | 0.122 | 0.014 | 0.004 | 0.029 | 0.000 | 0.004 | 0.002 | 0.052 | 0.001 | 81.3 | 1.37 |
| 6.4 | 0.000 | 0.026 | 0.003 | 0.001 | 0.006 | 0.000 | 0.001 | 0.000 | 0.011 | 0.000 | 35.1 | 0.598 |
| 6.6 | 0.000 | 0.001 | 0.000 | 0.000 | 0.000 | 0.000 | 0.000 | 0.000 | 0.001 | 0.000 | 9.8 | 0.167 |
| 17.2 | 0.018 | 0.000 | 0.000 | 0.000 | 0.000 | 0.000 | 0.000 | 0.001 | 0.000 | 0.000 | 117 | 2.41 |
| 17.4 | 0.204 | 0.000 | 0.001 | 0.005 | 0.005 | 0.002 | 0.000 | 0.014 | 0.001 | 0.004 | 336 | 6.9 |
| 17.6 | 0.607 | 0.001 | 0.002 | 0.014 | 0.015 | 0.005 | 0.001 | 0.040 | 0.006 | 0.012 | 604 | 12.4 |
| 17.8 | 0.692 | 0.001 | 0.003 | 0.018 | 0.018 | 0.006 | 0.003 | 0.039 | 0.013 | 0.012 | 762 | 15.6 |
| 18.0 | 0.642 | 0.001 | 0.003 | 0.017 | 0.017 | 0.006 | 0.005 | 0.029 | 0.022 | 0.009 | 795 | 16.1 |
| 18.2 | 0.617 | 0.001 | 0.004 | 0.016 | 0.018 | 0.005 | 0.006 | 0.018 | 0.035 | 0.005 | 804 | 16.1 |
| 18.4 | 0.765 | 0.001 | 0.006 | 0.019 | 0.023 | 0.006 | 0.012 | 0.013 | 0.051 | 0.004 | 784 | 15.7 |
| 18.6 | 0.558 | 0.001 | 0.009 | 0.013 | 0.013 | 0.004 | 0.013 | 0.007 | 0.034 | 0.002 | 648 | 13.1 |
| 18.8 | 0.316 | 0.000 | 0.013 | 0.006 | 0.004 | 0.002 | 0.009 | 0.005 | 0.015 | 0.001 | 444 | 9.22 |
| 19.0 | 0.203 | 0.000 | 0.013 | 0.003 | 0.001 | 0.001 | 0.007 | 0.004 | 0.007 | 0.001 | 275 | 5.87 |
| 19.2 | 0.111 | 0.000 | 0.008 | 0.001 | 0.000 | 0.000 | 0.005 | 0.002 | 0.002 | 0.001 | 157 | 3.46 |
| 19.4 | 0.050 | 0.000 | 0.004 | 0.000 | 0.000 | 0.000 | 0.003 | 0.001 | 0.000 | 0.000 | 78.6 | 1.77 |
| 19.6 | 0.013 | 0.000 | 0.001 | 0.000 | 0.000 | 0.000 | 0.001 | 0.000 | 0.000 | 0.000 | 31.4 | 0.717 |
| 19.8 | 0.001 | 0.000 | 0.000 | 0.000 | 0.000 | 0.000 | 0.000 | 0.000 | 0.000 | 0.000 | 9.07 | 0.209 |
| 32.0 | 0.000 | 0.000 | 0.000 | 0.000 | 0.000 | 0.000 | 0.000 | 0.025 | 0.000 | 0.000 | 582 | 19.9 |
| 32.2 | 0.004 | 0.003 | 0.000 | 0.000 | 0.000 | 0.000 | 0.000 | 0.423 | 0.000 | 0.000 | 1830 | 62.7 |
| 32.4 | 0.022 | 0.011 | 0.000 | 0.000 | 0.000 | 0.000 | 0.000 | 1.748 | 0.000 | 0.000 | 3310 | 113 |
| 32.6 | 0.029 | 0.012 | 0.000 | 0.000 | 0.000 | 0.000 | 0.000 | 1.936 | 0.000 | 0.000 | 3430 | 117 |
| 32.8 | 0.009 | 0.003 | 0.000 | 0.000 | 0.000 | 0.000 | 0.000 | 0.532 | 0.000 | 0.000 | 2030 | 69.6 |
| 33.0 | 0.001 | 0.000 | 0.000 | 0.000 | 0.000 | 0.000 | 0.000 | 0.031 | 0.000 | 0.000 | 684 | 23.4 |

The peaks at 1.5 keV are below. A peak's place in LAK is the energy that has the same share of the electrons above it.

| Phase | Binding energy (eV) | In LAK (eV) | Height (b/eV per atom) | Made of |
| --- | --- | --- | --- | --- |
| NbCrO4 | 2.6 ± 0.1 | 2.5 | 156 | O p 27%, Nb p 23%, Nb d 22%, Cr d 12% |
| NbCrO4 | 5.5 ± 0.1 | 5.4 | 190 | Nb d 54%, O p 15% |
| NbCrO4 | 18.3 ± 0.4 | 18.7 | 804 | O s 90% |
| NbCrO4 | 32.5 ± 0.2 | 32.7 | 3610 | Nb p 99% |

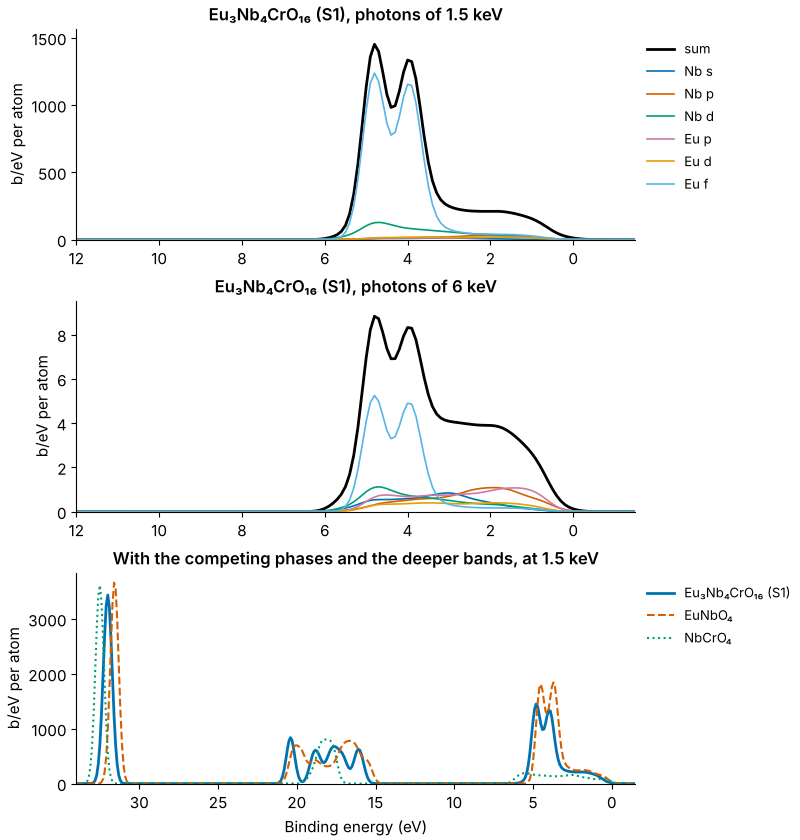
The valence photoemission of Eu3Nb4CrO16 (S1) in r²SCAN+U without spin–orbit coupling, by orbital at two photon energies, and beside its competing phases. Each crystal's energies are counted from its own valence top, or Fermi level if it has no gap, and lines are drawn 0.6 eV wide. The first two panels are scaled to the upper band, so a deeper peak may run off them.

Each is the whole time from the start to the converged result. Like runs can differ several times over from one machine to another.

```
```

